# Simulated properties of LiErAlPbBr9, polymorph F1 (part 1 of 2)

The nominal charges in LiErAlPbBr9 are Li +1, Er +3, Al +3, Pb +2 and Br -1. A structure search gave the polymorphs and their orderings their names. “The learned potential” is the interatomic potential of that search. PET-MAD and PET-OMat are open learned potentials, and are named wherever they're used. Our DFT code, like VASP, is a plane-wave DFT code. These logs supplement a report on the compound, whose other calculations supply the inputs that aren't derived here.

F1-1, one ordering of polymorph F1, as relaxed in r²SCAN+rVV10 with no U, in fractional coordinates:
P1; a 7.010, b 7.427, c 15.976, α 84.1, β 79.4, γ 89.4
Li 0.465 0.186 0.283
Li 0.928 0.054 0.365
Er 0.378 0.878 0.480
Er 0.831 0.703 0.597
Al 0.524 0.551 0.100
Al 0.243 0.211 0.867
Pb 0.005 0.352 0.151
Pb 0.760 0.389 0.827
Br 0.810 0.025 0.220
Br 0.984 0.124 0.974
Br 0.505 0.024 0.870
Br 0.920 0.741 0.754
Br 0.636 0.541 0.230
Br 0.020 0.038 0.536
Br 0.568 0.199 0.431
Br 0.729 0.698 0.435
Br 0.181 0.549 0.534
Br 0.117 0.364 0.309
Br 0.480 0.872 0.641
Br 0.330 0.508 0.879
Br 0.263 0.736 0.098
Br 0.668 0.371 0.659
Br 0.276 0.879 0.324
Br 0.129 0.215 0.740
Br 0.444 0.249 0.091
Br 0.785 0.634 0.994
Li has 6 Br at 2.61–3.09 Å; Er has 6 Br at 2.71–2.82 Å; Al has 4 Br at 2.28–2.35 Å; Pb has 5 or 6 Br at 2.80–3.41 Å (uncounted ones from 3.46).
By those neighbours, the Li polyhedra share edges with one another and form chains; the Er polyhedra share edges with one another and form chains; no two Al share an anion; no two Pb share an anion. All the bonds between cations and anions together form sheets.

A calculation below may use another cell or other axes, or relax the structure again.

## Magnetism of LiErAlPbBr9, polymorph F1

The report has this polymorph's magnetic study, which fixed its Hubbard U as follows.

Our DFT code, linear response in r²SCAN+U, polymorph F1, in a first state, with U in = Er 4.0 eV, cell repeated 1×1×1
Crystal: 26 atoms, lattice volume = 813.013 Å³
The response gave no U.

U by element, polymorph F1. The U used comes from the state before the last search, as the mean over that element's sites, and the last column is how far it moves when recalculated in that search's lowest state
element  U used (eV)  from              change (eV)
Er       3.91         matched to HSE06  -0.01

## Charges and bonding of LiErAlPbBr9 in polymorph F1

Values are for ordering F1-1 (P1) alone. It stands for 100% of this polymorph's weight at 300 K, which includes any orderings that have no DFT of their own.

Bader's analysis divides space at the surfaces across which the electron density has no gradient, so that each nucleus has a basin. The basins were found in the density of all electrons, rebuilt from the projector-augmented waves, with the weights of Yu and Trinkle in critic2. The smooth valence density was then added up in them, since a grid can't resolve the cusps at the nuclei.

The cell has 26 atoms, and these vectors in Å, which fix the axes x, y and z and all fractional coordinates: a₁ = (7.0097, -0.0007, 0.0052); a₂ = (0.0769, 7.4263, -0.0048); a₃ = (2.9367, 1.6245, 15.6191). The 4f electrons of Er are kept in the core, so their levels, moments and transitions are left out. The density is that of r²SCAN+rVV10 in VASP at 600 eV, on a 4×3×2 mesh of k-points, and is tabulated on a grid of 120×128×270 points.

```
       N       E                     dE             d eps       ncg     rms          rms(c)
DAV:   1    -0.475487270323E+03   -0.47549E+03   -0.46731E+00  4830   0.114E+01    0.293E+00
DAV:   2    -0.475462203088E+03    0.25067E-01   -0.28033E-01  5490   0.232E+00    0.196E+00
DAV:   3    -0.475456581012E+03    0.56221E-02   -0.12842E-01  5355   0.153E+00    0.673E-01
DAV:   4    -0.475454904122E+03    0.16769E-02   -0.23031E-02  5055   0.527E-01    0.303E-01
DAV:   5    -0.475454836831E+03    0.67291E-04   -0.36645E-03  5700   0.224E-01    0.788E-02
DAV:   6    -0.475454806812E+03    0.30018E-04   -0.57166E-04  5520   0.904E-02    0.548E-02
DAV:   7    -0.475454824343E+03   -0.17530E-04   -0.16879E-04  4425   0.440E-02    0.129E-02
DAV:   8    -0.475454822837E+03    0.15059E-05   -0.14074E-05  2775   0.251E-02
   1 F= -.47545482E+03 E0= -.47545482E+03  d E =-.473903E-44
```

This is critic2's table, with the atoms in order of atomic number. Volumes are in bohr³, each of 0.14818 Å³. The last column has the valence electrons in each basin, and the columns cp, ncp and mult, which label the sites, aren't used. Nor are Pop and Lap, the sums of the whole density and its Laplacian, which the cusps spoil.

```
* Integrated atomic properties
# Integrable properties 1 to 4
# Id   cp   ncp   Name  Z   mult     Volume            Pop             Lap          electrons
  1    1    1      Li   3   --   2.71093710E+01  2.09054669E+00  5.82621737E-02  2.09079112E+00
  2    2    2      Li   3   --   2.75959144E+01  2.08693000E+00 -2.64156934E-02  2.08726020E+00
  3    3    3      Al   13  --   3.67051319E+01  1.07008996E+01  1.86623585E-01  7.00325940E-01
  4    4    4      Al   13  --   3.65368384E+01  1.12138971E+01  1.91293230E-01  7.00862768E-01
  5    5    5      Br   35  --   2.74796127E+02  3.45176309E+01 -2.89402119E-01  7.69497974E+00
  6    6    6      Br   35  --   2.73713874E+02  4.31387278E+01  1.90991515E+00  7.75207472E+00
  7    7    7      Br   35  --   2.78268286E+02  3.49084745E+01 -9.90164724E-01  7.73274959E+00
  8    8    8      Br   35  --   2.68075944E+02  3.42340035E+01  6.59260720E-01  7.60671483E+00
  9    9    9      Br   35  --   2.49693162E+02  3.52215130E+01 -5.34020018E-01  7.73375198E+00
  10   10   10     Br   35  --   2.53260630E+02  3.48073239E+01  6.61688684E-01  7.69646080E+00
  11   11   11     Br   35  --   2.71723131E+02  3.43271056E+01 -3.64745343E-02  7.74759214E+00
  12   12   12     Br   35  --   2.55806679E+02  3.41902634E+01 -2.62231708E+00  7.68895694E+00
  13   13   13     Br   35  --   2.65344557E+02  3.59417006E+01  6.73377347E-01  7.66001549E+00
  14   14   14     Br   35  --   2.69971361E+02  3.43146943E+01 -4.52944429E-01  7.67844761E+00
  15   15   15     Br   35  --   2.63437751E+02  3.45590446E+01 -4.59619948E-02  7.66462794E+00
  16   16   16     Br   35  --   2.72597341E+02  3.51963988E+01 -1.49326300E-01  7.73445844E+00
  17   17   17     Br   35  --   2.85415229E+02  3.43792763E+01  2.81073349E-01  7.74327725E+00
  18   18   18     Br   35  --   2.62052191E+02  3.47917155E+01  1.34837055E+00  7.59505640E+00
  19   19   19     Br   35  --   2.65826500E+02  3.43749604E+01 -1.12360915E-01  7.74946752E+00
  20   20   20     Br   35  --   2.58640966E+02  3.42160428E+01 -5.81125874E-01  7.70605110E+00
  21   21   21     Br   35  --   2.62674695E+02  3.45359672E+01 -6.78276861E-01  7.76260515E+00
  22   22   22     Br   35  --   2.74175687E+02  3.51766476E+01  1.25649566E-01  7.75279260E+00
  23   23   23     Er   68  --   1.02595011E+02  6.25639472E+01  3.39178329E-01  7.04008002E+00
  24   24   24     Er   68  --   1.02662783E+02  6.84973163E+01  2.00963087E+00  7.04051044E+00
  25   25   25     Pb   82  --   1.76565443E+02  7.76196983E+01 -5.22709862E-01  1.48370170E+01
  26   26   26     Pb   82  --   1.71243196E+02  7.90648673E+01 -1.40282314E+00  1.48030713E+01
------------------------------------------------------------------------------------------------
  Sum                            5.48648780E+03  9.46669593E+02 -3.89279720E-11  1.87999999E+02
```

critic2 took 7.2 s, reading the grids included, with 16 threads (Intel(R) Xeon(R) Processor).

The basins hold 188.000 of the cell's 188 valence electrons, and fill 813.01 of its 813.01 Å³. An atom's charge is the valence count that the calculation gives it, less the electrons N in its basin. Its radius is that of a sphere of the basin's volume.

| Site | Atoms | Fractional position | Valence | N | Charge (e) | Volume (Å³) | Radius (Å) |
| --- | --- | --- | --- | --- | --- | --- | --- |
| Li1 | 1 | 0.465 0.186 0.283 | 3 | 2.091 | +0.909 | 4.02 | 0.99 |
| Li2 | 1 | 0.928 0.054 0.365 | 3 | 2.087 | +0.913 | 4.09 | 0.99 |
| Er1 | 1 | 0.378 0.878 0.480 | 9 | 7.040 | +1.960 | 15.20 | 1.54 |
| Er2 | 1 | 0.831 0.703 0.597 | 9 | 7.040 | +1.960 | 15.21 | 1.54 |
| Al1 | 1 | 0.524 0.551 0.100 | 3 | 0.700 | +2.300 | 5.44 | 1.09 |
| Al2 | 1 | 0.243 0.211 0.867 | 3 | 0.701 | +2.299 | 5.41 | 1.09 |
| Pb1 | 1 | 0.005 0.352 0.151 | 16 | 14.837 | +1.163 | 26.16 | 1.84 |
| Pb2 | 1 | 0.760 0.389 0.827 | 16 | 14.803 | +1.197 | 25.38 | 1.82 |
| Br1 | 1 | 0.810 0.025 0.220 | 7 | 7.695 | -0.695 | 40.72 | 2.13 |
| Br2 | 1 | 0.984 0.124 0.974 | 7 | 7.752 | -0.752 | 40.56 | 2.13 |
| Br3 | 1 | 0.505 0.024 0.870 | 7 | 7.733 | -0.733 | 41.24 | 2.14 |
| Br4 | 1 | 0.920 0.741 0.754 | 7 | 7.607 | -0.607 | 39.72 | 2.12 |
| Br5 | 1 | 0.636 0.541 0.230 | 7 | 7.734 | -0.734 | 37.00 | 2.07 |
| Br6 | 1 | 0.020 0.038 0.536 | 7 | 7.697 | -0.697 | 37.53 | 2.08 |
| Br7 | 1 | 0.568 0.199 0.431 | 7 | 7.748 | -0.748 | 40.27 | 2.13 |
| Br8 | 1 | 0.729 0.698 0.435 | 7 | 7.689 | -0.689 | 37.91 | 2.08 |
| Br9 | 1 | 0.181 0.549 0.534 | 7 | 7.660 | -0.660 | 39.32 | 2.11 |
| Br10 | 1 | 0.117 0.364 0.309 | 7 | 7.678 | -0.678 | 40.01 | 2.12 |
| Br11 | 1 | 0.480 0.872 0.641 | 7 | 7.665 | -0.665 | 39.04 | 2.10 |
| Br12 | 1 | 0.330 0.508 0.879 | 7 | 7.734 | -0.734 | 40.39 | 2.13 |
| Br13 | 1 | 0.263 0.736 0.098 | 7 | 7.743 | -0.743 | 42.29 | 2.16 |
| Br14 | 1 | 0.668 0.371 0.659 | 7 | 7.595 | -0.595 | 38.83 | 2.10 |
| Br15 | 1 | 0.276 0.879 0.324 | 7 | 7.750 | -0.750 | 39.39 | 2.11 |
| Br16 | 1 | 0.129 0.215 0.740 | 7 | 7.706 | -0.706 | 38.33 | 2.09 |
| Br17 | 1 | 0.444 0.249 0.091 | 7 | 7.763 | -0.763 | 38.92 | 2.10 |
| Br18 | 1 | 0.785 0.634 0.994 | 7 | 7.753 | -0.753 | 40.63 | 2.13 |

For an error bar the charges were found again in r²SCAN with lighter settings: 500 eV, a 2×2×1 mesh, a grid of 100×108×240 points and no rVV10.

```
* Integrated atomic properties
# Integrable properties 1 to 4
# Id   cp   ncp   Name  Z   mult     Volume            Pop             Lap          electrons
  1    1    1      Li   3   --   2.73313273E+01  2.09122380E+00  1.09970386E-01  2.09115427E+00
  2    2    2      Li   3   --   2.77992064E+01  2.08742776E+00  5.66398701E-01  2.08747914E+00
  3    3    3      Al   13  --   3.68306506E+01  1.04563830E+01  2.79467646E-01  7.02834559E-01
  4    4    4      Al   13  --   3.66761796E+01  1.07638313E+01  8.24853151E-01  7.03840154E-01
  5    5    5      Br   35  --   2.74701920E+02  3.60536472E+01  2.81274400E-03  7.69582399E+00
  6    6    6      Br   35  --   2.73770687E+02  3.45096412E+01 -5.54607767E-01  7.75181750E+00
  7    7    7      Br   35  --   2.78058468E+02  3.41646776E+01 -1.53380028E+00  7.73221365E+00
  8    8    8      Br   35  --   2.68240005E+02  5.97458374E+01  1.17995647E+01  7.60809097E+00
  9    9    9      Br   35  --   2.49695951E+02  3.42247451E+01 -6.60446922E-01  7.73374850E+00
  10   10   10     Br   35  --   2.53106125E+02  3.97011836E+01 -9.52342929E-01  7.69608255E+00
  11   11   11     Br   35  --   2.71633364E+02  3.41993613E+01 -7.82948798E-01  7.74771021E+00
  12   12   12     Br   35  --   2.55799749E+02  3.41899924E+01  4.43385361E+00  7.68933814E+00
  13   13   13     Br   35  --   2.65088664E+02  3.69137877E+01  7.90048665E-01  7.65959280E+00
  14   14   14     Br   35  --   2.69970941E+02  3.45404368E+01 -1.12034359E+00  7.67963366E+00
  15   15   15     Br   35  --   2.63475753E+02  4.33069969E+01  3.21974286E+00  7.66503456E+00
  16   16   16     Br   35  --   2.72478453E+02  4.63578530E+01 -4.23705717E+00  7.73418516E+00
  17   17   17     Br   35  --   2.85207879E+02  3.41689731E+01  2.97703075E+00  7.74262794E+00
  18   18   18     Br   35  --   2.62154281E+02  3.73556134E+01  1.19610091E+00  7.59635467E+00
  19   19   19     Br   35  --   2.65808236E+02  3.44945660E+01  2.47046770E+00  7.74981646E+00
  20   20   20     Br   35  --   2.58790651E+02  3.44608291E+01 -6.04379538E-01  7.70627925E+00
  21   21   21     Br   35  --   2.62662281E+02  3.46417353E+01 -6.40862112E-01  7.76218074E+00
  22   22   22     Br   35  --   2.74252904E+02  3.41451399E+01  2.32820188E-01  7.75267524E+00
  23   23   23     Er   68  --   1.02656549E+02  6.80119063E+01 -5.00738321E+00  7.03989585E+00
  24   24   24     Er   68  --   1.02779530E+02  6.89387309E+01 -1.47958050E+01  7.04029178E+00
  25   25   25     Pb   82  --   1.76427678E+02  7.73839616E+01  1.01301449E+00  1.48330193E+01
  26   26   26     Pb   82  --   1.71090368E+02  7.99023689E+01  9.73830898E-01  1.47982794E+01
------------------------------------------------------------------------------------------------
  Sum                            5.48648780E+03  9.96810851E+02 -1.00142117E-12  1.88000000E+02
```

critic2 took 5.9 s, reading the grids included, with 16 threads (Intel(R) Xeon(R) Processor).

Then they were found with those settings in the hybrid HSE06.

```
       N       E                     dE             d eps       ncg     rms          rms(c)
DAV:   1    -0.114887115000E+03   -0.11489E+03   -0.72703E+00  1485   0.223E+01    0.767E+00
DAV:   2    -0.114854641884E+03    0.32473E-01   -0.31558E-01  1695   0.342E+00    0.742E+00
DAV:   3    -0.114802439337E+03    0.52203E-01   -0.70816E-02  1455   0.212E+00    0.580E+00
DAV:   4    -0.114784893729E+03    0.17546E-01   -0.30334E-02  1620   0.139E+00    0.455E+00
DAV:   5    -0.114778967265E+03    0.59265E-02   -0.89201E-03  1110   0.793E-01    0.343E+00
DAV:   6    -0.114776914448E+03    0.20528E-02   -0.50590E-03  1455   0.509E-01    0.254E+00
DAV:   7    -0.114776132309E+03    0.78214E-03   -0.10688E-03   840   0.283E-01    0.190E+00
DAV:   8    -0.114775807734E+03    0.32457E-03   -0.58113E-04   810   0.204E-01    0.143E+00
DAV:   9    -0.114775674499E+03    0.13324E-03   -0.29391E-04   750   0.167E-01    0.106E+00
DAV:  10    -0.114775616892E+03    0.57607E-04   -0.18978E-04   660   0.142E-01    0.795E-01
DAV:  11    -0.114775598347E+03    0.18545E-04   -0.16582E-04   660   0.125E-01    0.590E-01
DAV:  12    -0.114775595937E+03    0.24100E-05   -0.12996E-04   660   0.125E-01    0.441E-01
DAV:  13    -0.114775599209E+03   -0.32721E-05   -0.10831E-04   660   0.117E-01    0.326E-01
DAV:  14    -0.114775604724E+03   -0.55151E-05   -0.81368E-05   660   0.106E-01
   1 F= -.11477560E+03 E0= -.11477560E+03  d E =-.499403-123
```

```
* Integrated atomic properties
# Integrable properties 1 to 4
# Id   cp   ncp   Name  Z   mult     Volume            Pop             Lap          electrons
  1    1    1      Li   3   --   2.77503424E+01  2.09849641E+00  9.76685621E-02  2.09819290E+00
  2    2    2      Li   3   --   2.82440204E+01  2.09464469E+00 -3.96753605E-02  2.09446573E+00
  3    3    3      Al   13  --   3.76338351E+01  1.04800862E+01  2.85540539E-01  7.26175340E-01
  4    4    4      Al   13  --   3.74797314E+01  1.07875690E+01  8.29183375E-01  7.27181862E-01
  5    5    5      Br   35  --   2.75073688E+02  3.60595926E+01 -5.24504534E-02  7.70103272E+00
  6    6    6      Br   35  --   2.73964257E+02  3.45096255E+01 -5.77327107E-01  7.75242104E+00
  7    7    7      Br   35  --   2.78126176E+02  3.41629305E+01 -1.52099289E+00  7.73129308E+00
  8    8    8      Br   35  --   2.68787268E+02  5.97541824E+01  1.17856292E+01  7.61689751E+00
  9    9    9      Br   35  --   2.49751446E+02  3.42233969E+01 -6.56929925E-01  7.73208340E+00
  10   10   10     Br   35  --   2.52968109E+02  3.97020040E+01 -3.24735477E-01  7.69654425E+00
  11   11   11     Br   35  --   2.71422189E+02  3.41993185E+01 -7.63200313E-01  7.74676716E+00
  12   12   12     Br   35  --   2.55692796E+02  3.41912660E+01  4.38479413E+00  7.69027626E+00
  13   13   13     Br   35  --   2.65080753E+02  3.69162619E+01  7.71860146E-01  7.66197461E+00
  14   14   14     Br   35  --   2.70264659E+02  3.45458693E+01 -1.24393440E+00  7.68417231E+00
  15   15   15     Br   35  --   2.63440779E+02  4.33091411E+01  3.19484735E+00  7.66723831E+00
  16   16   16     Br   35  --   2.72840434E+02  4.63573836E+01 -3.51265508E+00  7.73439299E+00
  17   17   17     Br   35  --   2.85243460E+02  3.41661373E+01  2.99562412E+00  7.74028168E+00
  18   18   18     Br   35  --   2.62613918E+02  3.73633329E+01  7.72748745E-01  7.60415553E+00
  19   19   19     Br   35  --   2.65596301E+02  3.44943264E+01  2.52514204E+00  7.74872810E+00
  20   20   20     Br   35  --   2.58865041E+02  3.44603598E+01 -5.42135773E-01  7.70620137E+00
  21   21   21     Br   35  --   2.62955238E+02  3.46405504E+01 -6.22663238E-01  7.76097968E+00
  22   22   22     Br   35  --   2.74404457E+02  3.41444596E+01  4.07642332E-01  7.75259651E+00
  23   23   23     Er   68  --   1.02697124E+02  6.80037683E+01 -4.99806846E+00  7.03206351E+00
  24   24   24     Er   68  --   1.02813366E+02  6.89306262E+01 -1.47790429E+01  7.03263824E+00
  25   25   25     Pb   82  --   1.74036857E+02  7.73483184E+01  1.14472922E+00  1.47977099E+01
  26   26   26     Pb   82  --   1.68741553E+02  7.98665988E+01  4.38401674E-01  1.47635364E+01
------------------------------------------------------------------------------------------------
  Sum                            5.48648780E+03  9.96810247E+02  2.98848168E-11  1.88000000E+02
```

The error bar is the root of the sum of the squares of the two changes in each element's mean. It covers the settings and the choice between these two functionals, and not the choice of how to divide space.

| Element | First run (e) | Lighter settings (e) | HSE06 (e) | ± |
| --- | --- | --- | --- | --- |
| Li | +0.911 | +0.911 | +0.904 | 0.007 |
| Er | +1.960 | +1.960 | +1.968 | 0.008 |
| Al | +2.299 | +2.297 | +2.273 | 0.024 |
| Pb | +1.180 | +1.184 | +1.219 | 0.035 |
| Br | -0.706 | -0.706 | -0.707 | 0.001 |

Hirshfeld's rule divides space otherwise. It shares the density at each point among the atoms in proportion to their free, neutral densities, and usually gives smaller charges. Here it was applied to the smooth valence density of the first run.

```
* Integrated atomic properties
# Integrable properties 1 to 4
# Id   cp   ncp   Name  Z   mult     Volume            Pop             Lap          electrons
  1    1    1      Li   3   --   1.16987679E+02  2.93116803E+00  1.74183051E+00  2.90145069E+00
  2    2    2      Li   3   --   1.20680101E+02  2.92425041E+00  1.75186741E+00  2.89584037E+00
  3    3    3      Al   13  --   1.68539478E+02  1.27531624E+01  2.79151847E+00  2.73929335E+00
  4    4    4      Al   13  --   1.72966532E+02  1.32799972E+01  2.85498271E+00  2.75265548E+00
  5    5    5      Br   35  --   2.20969213E+02  3.40108355E+01 -9.48950763E-01  7.20032001E+00
  6    6    6      Br   35  --   2.25366366E+02  4.25052206E+01 -9.86288444E-01  7.12399587E+00
  7    7    7      Br   35  --   2.31375976E+02  3.42829097E+01 -9.04579185E-01  7.11230282E+00
  8    8    8      Br   35  --   2.26331318E+02  3.38041030E+01 -7.50737519E-01  7.17904911E+00
  9    9    9      Br   35  --   2.02240477E+02  3.45260473E+01 -1.09635599E+00  7.04698123E+00
  10   10   10     Br   35  --   2.04305404E+02  3.42384953E+01 -1.04138145E+00  7.13188579E+00
  11   11   11     Br   35  --   2.15674296E+02  3.37572927E+01 -1.04143022E+00  7.18673256E+00
  12   12   12     Br   35  --   2.05714324E+02  3.36239956E+01 -1.03187603E+00  7.12625746E+00
  13   13   13     Br   35  --   2.19801249E+02  3.54451738E+01 -8.76491489E-01  7.16410850E+00
  14   14   14     Br   35  --   2.17176736E+02  3.38007228E+01 -9.65711562E-01  7.17659811E+00
  15   15   15     Br   35  --   2.19637713E+02  3.40693185E+01 -8.56476360E-01  7.17542369E+00
  16   16   16     Br   35  --   2.26637062E+02  3.45645748E+01 -9.59875438E-01  7.10823269E+00
  17   17   17     Br   35  --   2.35515267E+02  3.37460730E+01 -9.08343969E-01  7.11495300E+00
  18   18   18     Br   35  --   2.21165911E+02  3.43523370E+01 -7.74585818E-01  7.15819802E+00
  19   19   19     Br   35  --   2.11451039E+02  3.38036671E+01 -1.04054687E+00  7.18746224E+00
  20   20   20     Br   35  --   2.16048781E+02  3.35915499E+01 -9.13566342E-01  7.08716840E+00
  21   21   21     Br   35  --   2.11553514E+02  3.38485109E+01 -1.10294661E+00  7.08271981E+00
  22   22   22     Br   35  --   2.25952532E+02  3.45437636E+01 -9.54713049E-01  7.12521667E+00
  23   23   23     Er   68  --   2.30565338E+02  6.40413199E+01  2.53610071E+00  8.52241405E+00
  24   24   24     Er   68  --   2.35914747E+02  6.99907117E+01  2.60562290E+00  8.53477609E+00
  25   25   25     Pb   82  --   2.53656219E+02  7.83820491E+01  1.38844065E+00  1.55886514E+01
  26   26   26     Pb   82  --   2.50260529E+02  7.98523434E+01  1.48449375E+00  1.55773116E+01
------------------------------------------------------------------------------------------------
  Sum                            5.48648780E+03  9.46669593E+02  4.53003635E-10  1.87999999E+02
```

critic2 took 13.4 s, reading the grids included, with 16 threads (Intel(R) Xeon(R) Processor).

| Element | Valence | Mean N | Hirshfeld charge (e) | Bader charge (e) |
| --- | --- | --- | --- | --- |
| Li | 3 | 2.899 | +0.101 | +0.911 |
| Er | 9 | 8.529 | +0.471 | +1.960 |
| Al | 3 | 2.746 | +0.254 | +2.299 |
| Pb | 16 | 15.583 | +0.417 | +1.180 |
| Br | 7 | 7.138 | -0.138 | -0.706 |

The nominal charges are oxidation states that were assumed with the composition, and not calculated, so they need not be this structure's. Against them the mean Bader charges are Li +0.91 for +1 (91%), Er +1.96 for +3 (65%), Al +2.30 for +3 (77%), Pb +1.18 for +2 (59%) and Br -0.71 for -1 (71%).

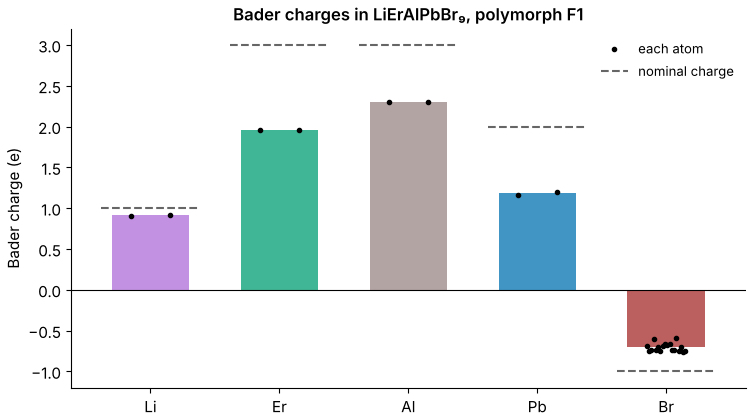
The Bader charge of each atom (dots) and each element's mean (bars), with the assumed nominal charges (dashed).

Neighbours are pairs with no third atom in the sphere that they span, and within 1.2 times either atom's nearest distance, with each distance scaled by the two covalent radii. A contact with under a fifth of the density of the densest one between the same elements is left out, as is one whose line dips twice. Along each pair's straight line the density of all electrons was interpolated, and its least value found. That lies close to the bond critical point of an unbent bond. It is low where closed shells touch, and higher where electrons are shared. Its place divides the distance into two radii.

| Pair | Distance (Å) | In the cell | Least density (e/Å³) | First radius (Å) | Second radius (Å) |
| --- | --- | --- | --- | --- | --- |
| Al1–Br13 | 2.277 | 1 | 0.449 | 0.82 | 1.46 |
| Al2–Br3 | 2.294 | 1 | 0.433 | 0.83 | 1.47 |
| Al1–Br18 | 2.301 | 1 | 0.425 | 0.83 | 1.47 |
| Al2–Br2 | 2.307 | 1 | 0.420 | 0.83 | 1.48 |
| Al2–Br16 | 2.313 | 1 | 0.417 | 0.83 | 1.48 |
| Al2–Br12 | 2.333 | 1 | 0.400 | 0.84 | 1.49 |
| Al1–Br5 | 2.335 | 1 | 0.399 | 0.84 | 1.49 |
| Al1–Br17 | 2.348 | 1 | 0.388 | 0.85 | 1.50 |
| Er1–Br15 | 2.713 | 1 | 0.353 | 1.30 | 1.41 |
| Er1–Br7 | 2.717 | 1 | 0.351 | 1.28 | 1.44 |
| Er2–Br4 | 2.734 | 1 | 0.336 | 1.28 | 1.45 |
| Er2–Br14 | 2.739 | 1 | 0.333 | 1.29 | 1.45 |
| Er2–Br11 | 2.759 | 1 | 0.318 | 1.30 | 1.46 |
| Er2–Br9 | 2.759 | 1 | 0.318 | 1.30 | 1.46 |
| Er1–Br8 | 2.794 | 1 | 0.294 | 1.31 | 1.48 |
| Er1–Br9 | 2.796 | 1 | 0.294 | 1.31 | 1.48 |
| Er1–Br11 | 2.797 | 1 | 0.292 | 1.31 | 1.48 |
| Er1–Br6 | 2.801 | 1 | 0.289 | 1.32 | 1.48 |
| Er2–Br8 | 2.805 | 1 | 0.288 | 1.32 | 1.49 |
| Er2–Br6 | 2.822 | 1 | 0.277 | 1.33 | 1.50 |
| Pb1–Br10 | 2.797 | 1 | 0.328 | 1.34 | 1.45 |
| Pb1–Br1 | 2.816 | 1 | 0.316 | 1.35 | 1.46 |
| Pb2–Br14 | 2.884 | 1 | 0.276 | 1.38 | 1.50 |
| Pb2–Br4 | 2.897 | 1 | 0.269 | 1.39 | 1.51 |
| Pb2–Br16 | 3.044 | 1 | 0.204 | 1.46 | 1.58 |
| Pb1–Br5 | 3.056 | 1 | 0.197 | 1.47 | 1.59 |
| Pb2–Br12 | 3.122 | 1 | 0.175 | 1.50 | 1.62 |
| Pb1–Br17 | 3.164 | 1 | 0.160 | 1.55 | 1.61 |
| Pb2–Br3 | 3.207 | 1 | 0.151 | 1.57 | 1.64 |
| Pb1–Br13 | 3.342 | 1 | 0.118 | 1.64 | 1.70 |
| Pb2–Br18 | 3.406 | 1 | 0.101 | 1.67 | 1.74 |
| Li1–Br7 | 2.606 | 1 | 0.092 | 0.83 | 1.77 |
| Li1–Br15 | 2.608 | 1 | 0.092 | 0.83 | 1.77 |
| Li2–Br1 | 2.629 | 1 | 0.088 | 0.84 | 1.79 |
| Li2–Br10 | 2.652 | 1 | 0.083 | 0.85 | 1.80 |
| Li1–Br10 | 2.750 | 1 | 0.067 | 0.88 | 1.87 |
| Li2–Br15 | 2.751 | 1 | 0.065 | 0.88 | 1.87 |
| Li1–Br1 | 2.752 | 1 | 0.067 | 0.88 | 1.87 |
| Li2–Br7 | 2.801 | 1 | 0.058 | 0.90 | 1.90 |
| Li1–Br5 | 2.893 | 1 | 0.046 | 0.93 | 1.97 |
| Li2–Br6 | 2.917 | 1 | 0.043 | 0.93 | 1.98 |
| Li2–Br8 | 3.013 | 1 | 0.036 | 0.96 | 2.05 |
| Li1–Br17 | 3.092 | 1 | 0.030 | 0.99 | 2.10 |
| Li1–Er1 | 3.647 | 1 | 0.054 | 0.98 | 2.66 |

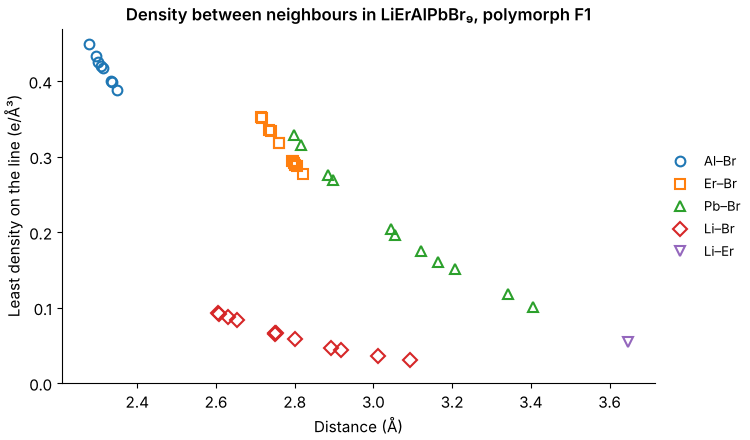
The least electron density on the straight line between each pair of neighbours, against their distance.

This is the density in e/Å³ along the densest contact of each pair of elements, against the share of the way from the first atom to the second.

| Share | Al–Br, 2.28 Å | Er–Br, 2.71 Å | Pb–Br, 2.80 Å | Li–Br, 2.61 Å | Li–Er, 3.65 Å |
| --- | --- | --- | --- | --- | --- |
| 0.15 | 12.7 | 25.7 | 22.8 | 1.54 | 0.366 |
| 0.20 | 3.92 | 8.14 | 9.65 | 0.466 | 0.0942 |
| 0.25 | 1.3 | 3.78 | 3.89 | 0.167 | 0.0561 |
| 0.30 | 0.596 | 1.81 | 1.65 | 0.097 | 0.0561 |
| 0.35 | 0.452 | 0.885 | 0.796 | 0.0978 | 0.0624 |
| 0.40 | 0.471 | 0.494 | 0.466 | 0.128 | 0.0694 |
| 0.45 | 0.545 | 0.364 | 0.347 | 0.182 | 0.0753 |
| 0.50 | 0.655 | 0.365 | 0.333 | 0.265 | 0.0805 |
| 0.55 | 0.809 | 0.446 | 0.39 | 0.391 | 0.0875 |
| 0.60 | 1.01 | 0.601 | 0.516 | 0.581 | 0.105 |
| 0.65 | 1.28 | 0.842 | 0.731 | 0.855 | 0.163 |
| 0.70 | 1.7 | 1.18 | 1.05 | 1.24 | 0.361 |
| 0.75 | 2.9 | 1.73 | 1.56 | 1.9 | 0.995 |
| 0.80 | 8.12 | 3.55 | 3.1 | 4.24 | 2.81 |
| 0.85 | 31.3 | 14.2 | 12.3 | 17.3 | 7.89 |

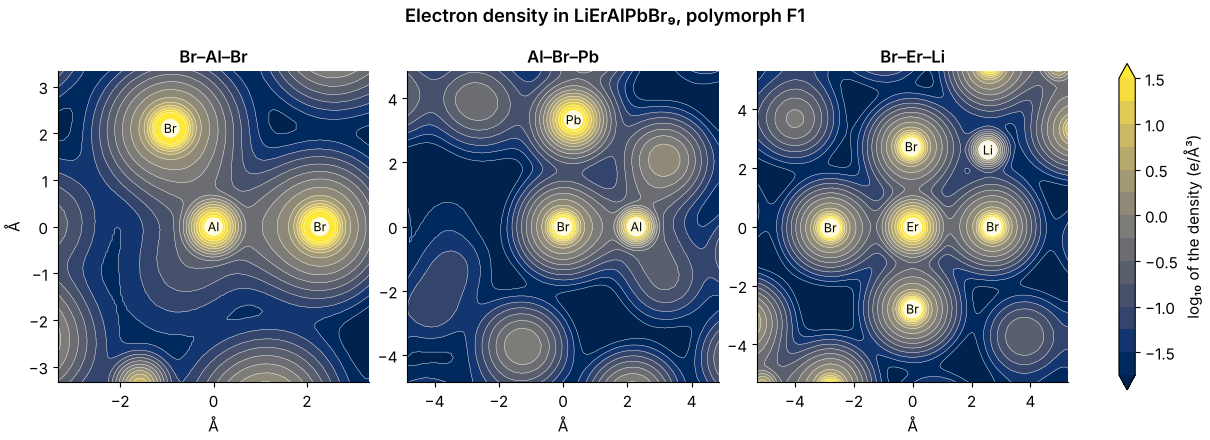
The density of all electrons in planes through Br–Al–Br, Al–Br–Pb and Br–Er–Li, with contours a quarter of a decade apart. Atoms within 0.35 Å of a plane are labelled.

The electron localisation function, ELF, is near 1 where electrons pair, 0.5 in a uniform gas, and near 0 between closed shells. It was found from the smooth valence orbitals on a grid of 42×48×96 points, so it is only qualitative near a nucleus, and means nothing inside the cores. These are its values along the same lines.

| Share | Al–Br | Er–Br | Pb–Br | Li–Br | Li–Er |
| --- | --- | --- | --- | --- | --- |
| 0.25 | 0.55 | 0.32 | 0.20 | 0.11 | 0.01 |
| 0.30 | 0.73 | 0.36 | 0.32 | 0.00 | 0.04 |
| 0.35 | 0.82 | 0.31 | 0.38 | 0.08 | 0.07 |
| 0.40 | 0.85 | 0.24 | 0.29 | 0.39 | 0.08 |
| 0.45 | 0.87 | 0.25 | 0.24 | 0.69 | 0.08 |
| 0.50 | 0.87 | 0.43 | 0.35 | 0.81 | 0.08 |
| 0.55 | 0.87 | 0.68 | 0.57 | 0.85 | 0.07 |
| 0.60 | 0.86 | 0.82 | 0.74 | 0.87 | 0.05 |
| 0.65 | 0.84 | 0.86 | 0.82 | 0.88 | 0.06 |
| 0.70 | 0.81 | 0.87 | 0.84 | 0.88 | 0.15 |
| 0.75 | 0.75 | 0.84 | 0.83 | 0.86 | 0.30 |

| Pair | Mean ELF where the density is least |
| --- | --- |
| Al–Br | 0.82 |
| Er–Br | 0.28 |
| Pb–Br | 0.19 |
| Li–Br | 0.02 |
| Li–Er | 0.02 |

Only the outer shell of Al counts in this ELF, which raises it beside that element even where a bond is ionic. A high value there doesn't show covalent bonding.

Its maxima above 0.6 that lie over 0.45 Å from every nucleus mark bonding pairs, lone pairs, or the closed outer shell of an anion or a cation. One this close to a heavy atom can lie inside its core. In a void with almost no density the function is unreliable. Those over 0.5 Å beyond the nearest atom's covalent radius aren't listed. This is the highest beside each site.

| Nearest site | ELF | Fractional position | Distance (Å) | Next nearest | Its distance (Å) |
| --- | --- | --- | --- | --- | --- |
| Br16 | 0.91 | 0.190 0.292 0.708 | 0.79 | Al2 | 2.63 |
| Br5 | 0.91 | 0.667 0.646 0.240 | 0.85 | Al1 | 2.76 |
| Br12 | 0.91 | 0.286 0.583 0.844 | 0.84 | Al2 | 2.76 |
| Br3 | 0.91 | 0.524 0.979 0.823 | 0.84 | Al2 | 2.65 |
| Br2 | 0.91 | 0.952 0.021 0.969 | 0.81 | Al2 | 2.68 |
| Br18 | 0.91 | 0.786 0.750 0.979 | 0.87 | Al1 | 2.73 |
| Br13 | 0.91 | 0.238 0.771 0.052 | 0.80 | Al1 | 2.74 |
| Br17 | 0.91 | 0.452 0.229 0.042 | 0.81 | Al1 | 2.74 |
| Br6 | 0.91 | 0.000 0.125 0.562 | 0.80 | Br14 | 3.21 |
| Br14 | 0.91 | 0.714 0.271 0.646 | 0.84 | Br6 | 3.13 |
| Br10 | 0.91 | 0.095 0.458 0.333 | 0.83 | Li2 | 3.19 |
| Br8 | 0.91 | 0.738 0.604 0.417 | 0.79 | Br7 | 3.22 |
| Br4 | 0.90 | 0.857 0.812 0.781 | 0.80 | Br3 | 3.11 |
| Br11 | 0.90 | 0.405 0.833 0.688 | 0.85 | Er2 | 3.26 |
| Br9 | 0.90 | 0.238 0.479 0.562 | 0.81 | Er1 | 3.20 |
| Br1 | 0.90 | 0.833 0.938 0.188 | 0.87 | Br5 | 3.22 |
| Br7 | 0.90 | 0.548 0.292 0.458 | 0.85 | Li1 | 3.13 |
| Br15 | 0.90 | 0.286 0.792 0.292 | 0.87 | Br5 | 3.14 |
| Al1 | 0.87 | 0.405 0.646 0.094 | 1.10 | Br13 | 1.19 |

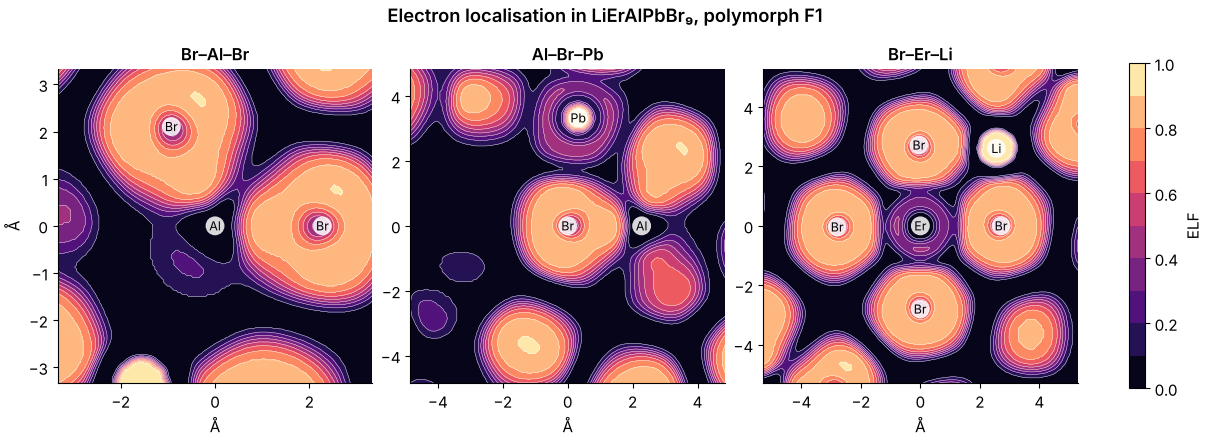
The electron localisation function of the valence electrons in planes through Br–Al–Br, Al–Br–Pb and Br–Er–Li. Atoms within 0.35 Å of a plane are labelled, and values inside their cores mean nothing. Any specks or ragged edges where the density is low are numerical noise.

VASP averages an electron's electrostatic energy in the smooth density over a small sphere round each nucleus. Between atoms of one element, a lower energy tends to bind the core electrons more tightly. It isn't a core level, which also feels exchange and correlation, and the true shape of the atom's own shells inside its sphere. So calculated core levels can split by more or less. These are VASP's values in eV, with the atoms in order of atomic number.

```
 average (electrostatic) potential at core
       1 -44.7930       2 -44.8065       3 -83.2518       4 -83.1815       5 -68.6978
       6 -69.5186       7 -69.5012       8 -69.1579       9 -69.7321      10 -69.3082
      11 -68.7166      12 -69.2979      13 -69.0381      14 -68.7280      15 -69.0528
      16 -69.6167      17 -69.3630      18 -69.1755      19 -68.7090      20 -69.5313
      21 -69.7433      22 -69.5267      23 -41.7636      24 -41.8900      25 -60.6533
      26 -60.9433
```

| Site | Energy at the core (eV) | Below the element's mean (eV) | Madelung potential of the Bader charges (V) | Of the nominal charges (V) |
| --- | --- | --- | --- | --- |
| Li1 | -44.793 | -0.01 | -7.41 | -9.44 |
| Li2 | -44.806 | +0.01 | -7.97 | -10.35 |
| Er1 | -41.764 | -0.06 | -13.44 | -20.76 |
| Er2 | -41.890 | +0.06 | -13.23 | -20.38 |
| Al1 | -83.252 | +0.04 | -16.03 | -20.53 |
| Al2 | -83.181 | -0.04 | -16.16 | -20.70 |
| Pb1 | -60.653 | -0.14 | -7.25 | -12.08 |
| Pb2 | -60.943 | +0.15 | -7.03 | -11.31 |
| Br1 | -68.698 | -0.55 | +5.17 | +6.92 |
| Br2 | -69.519 | +0.27 | +8.09 | +11.61 |
| Br3 | -69.501 | +0.26 | +7.39 | +10.40 |
| Br4 | -69.158 | -0.09 | +5.02 | +8.59 |
| Br5 | -69.732 | +0.49 | +7.61 | +9.92 |
| Br6 | -69.308 | +0.06 | +6.37 | +8.81 |
| Br7 | -68.717 | -0.53 | +5.94 | +7.01 |
| Br8 | -69.298 | +0.05 | +6.15 | +8.55 |
| Br9 | -69.038 | -0.21 | +5.51 | +8.24 |
| Br10 | -68.728 | -0.52 | +5.05 | +6.52 |
| Br11 | -69.053 | -0.19 | +5.98 | +9.05 |
| Br12 | -69.617 | +0.37 | +8.58 | +12.24 |
| Br13 | -69.363 | +0.12 | +7.31 | +10.16 |
| Br14 | -69.175 | -0.07 | +4.92 | +8.18 |
| Br15 | -68.709 | -0.54 | +6.31 | +7.62 |
| Br16 | -69.531 | +0.29 | +7.04 | +9.75 |
| Br17 | -69.743 | +0.50 | +9.22 | +12.65 |
| Br18 | -69.527 | +0.28 | +8.09 | +11.56 |

The Madelung potentials are Ewald sums over point charges at the other nuclei. A higher one binds electrons more tightly, but it leaves out the atom's own charge and the shapes of its neighbours, so it need not follow small shifts. Their energy, E = ½ Σ qV, is -4.66 eV per atom with the Bader charges and -9.26 with the nominal ones.

## Elastic constants of LiErAlPbBr9, polymorph F1

The elastic tensor says how hard the crystal is to deform in each way, and so whether it is mechanically stable, how stiff a polycrystal or a film of it would be, and how fast sound travels in it. It is found here by straining the cell a little, relaxing the atoms and reading the stress.

The values are for this polymorph's structure F1-1.

### The set-up

The calculations are in VASP, with the projector augmented-wave method, plane waves up to 600 eV and r²SCAN+rVV10. The cell has 26 atoms, and its k-mesh is 3×3×1, centred on Γ. There is no spin polarisation or spin–orbit coupling. The 4f electrons of Er are frozen in the core, as in the trivalent ion, so any moment of theirs, its coupling to strain and any change of valence are left out. Every distorted cell keeps that mesh and the same Fourier grids, of which the finer is 180×192×400, so that the errors of the grids cancel between cells. VASP calculates one fixed geometry at a time, which is called a point, and a quasi-Newton optimiser outside it moves the atoms between points, with a first guess at the curvatures that it corrects as it goes. The first point of a run starts from rough orbitals in PBE.

These settings move the minimum a little, so the cell was relaxed again, from where an earlier relaxation had ended, and then the atoms alone. The points' volumes were 813.01, 829.37, 812.08, 812.64, 812.64, 812.64, 812.64, 812.64, 812.64, 812.64, 812.64, 812.64, 812.64 and 812.64 Å³. The second is a deliberate change, which tests the stress against the energy. A soft crystal's stress depends strongly on where its atoms sit, so the limit on forces is 3 meV/Å, or 6 after eight points. VASP's input for the last of these points was:

```
ENCUT = 600
PREC = Normal
LASPH = True
GGA_COMPAT = False
LMAXMIX = 6
LREAL = False
ISIF = 2
ALGO = Normal
EDIFF = 1.3e-06
NELM = 100
NELMIN = 5
NBANDS = 118
ISMEAR = 0
SIGMA = 0.03
NGXF = 180
NGYF = 192
NGZF = 400
NGX = 48
NGY = 48
NGZ = 100
AMIX = 0.4
AMIX_MAG = 0.6
BMIX_MAG = 0.3
AMIN = 0.1
METAGGA = R2SCAN
LUSE_VDW = True
IVDW_NL = 2
BPARAM = 11.95
CPARAM = 0.0093
```

At the first point the electrons settled in these cycles, whose columns are the step, the energy in eV, its change, the change of the band energy, the number of evaluations, and the residuals of the orbitals and of the density:

```
DAV:   1    -0.475501955604E+03   -0.47550E+03   -0.48771E+00  1888   0.117E+01    0.288E+00
DAV:   2    -0.475466879525E+03    0.35076E-01   -0.39353E-01  2296   0.410E+00    0.204E+00
DAV:   3    -0.475456354783E+03    0.10525E-01   -0.18489E-01  2264   0.185E+00    0.710E-01
DAV:   4    -0.475452591718E+03    0.37631E-02   -0.35088E-02  2216   0.787E-01    0.539E-01
DAV:   5    -0.475452799163E+03   -0.20744E-03   -0.51740E-03  2240   0.328E-01    0.125E-01
DAV:   6    -0.475452660641E+03    0.13852E-03   -0.13161E-03  2264   0.174E-01    0.967E-02
DAV:   7    -0.475452659369E+03    0.12719E-05   -0.15295E-04  2112   0.495E-02    0.780E-02
DAV:   8    -0.475452666016E+03   -0.66469E-05   -0.46467E-05  2000   0.292E-02    0.172E-02
DAV:   9    -0.475452673656E+03   -0.76407E-05   -0.94225E-06  1544   0.147E-02    0.118E-02
DAV:  10    -0.475452678740E+03   -0.50833E-05   -0.14130E-06  1008   0.953E-03    0.222E-03
DAV:  11    -0.475452679241E+03   -0.50182E-06   -0.67779E-07   808   0.102E-02
```

For each point the next listing has VASP's last cycle, its energy in eV and its stress, and then the largest force. The stress is in kbar, in the order xx, yy, zz, xy, yz, zx, and is positive in compression. Below, stresses are multiplied by −0.1, to be in GPa and positive in tension, and are put in the order xx, yy, zz, yz, xz, xy.

```
point 1
DAV:  11    -0.475452679241E+03   -0.50182E-06   -0.67779E-07   808   0.102E-02
   1 F= -.47545268E+03 E0= -.47545268E+03  d E =-.121141E-36
  in kB      -0.24615    -0.18938    -0.23358     0.01780    -0.04935     0.05715
  largest force 13.3 meV/Å
point 2
DAV:   9    -0.475439152180E+03   -0.46208E-06   -0.17035E-06   976   0.104E-02
   1 F= -.47543915E+03 E0= -.47543915E+03  d E =-.143670E-29
  in kB      -2.44768    -2.33595    -2.33895    -0.09784    -0.10191    -0.02193
  largest force 66.1 meV/Å
point 3
DAV:  10    -0.475452871303E+03   -0.12329E-05   -0.68267E-07   824   0.115E-02
   1 F= -.47545287E+03 E0= -.47545287E+03  d E =-.927162E-27
  in kB      -0.04669    -0.06687    -0.03092    -0.03183    -0.01856    -0.00805
  largest force 21.5 meV/Å
point 4
DAV:   8    -0.475452998706E+03   -0.11664E-06   -0.67144E-07   808   0.104E-02
   1 F= -.47545300E+03 E0= -.47545300E+03  d E =-.417197E-26
  in kB      -0.17144    -0.14590    -0.14642     0.00256     0.01252    -0.00558
  largest force 10.1 meV/Å
point 5
DAV:   5    -0.475452998932E+03   -0.63881E-07   -0.20158E-07   720   0.490E-03
   1 F= -.47545300E+03 E0= -.47545300E+03  d E =-.315851E-25
  in kB      -0.17373    -0.14687    -0.14873     0.00472     0.01343    -0.00556
  largest force 9.8 meV/Å
point 6
DAV:   8    -0.475452474050E+03   -0.91992E-06   -0.25919E-06  1040   0.783E-03
   1 F= -.47545247E+03 E0= -.47545247E+03  d E =-.374661E-24
  in kB      -0.10328    -0.06788    -0.14316     0.07197     0.01032    -0.01721
  largest force 23.4 meV/Å
point 7
DAV:   7    -0.475453023019E+03    0.76604E-06   -0.16031E-06   920   0.930E-03
   1 F= -.47545302E+03 E0= -.47545302E+03  d E =-.883554E-25
  in kB      -0.17341    -0.15427    -0.19692     0.01571    -0.00323     0.01021
  largest force 15.4 meV/Å
point 8
DAV:   7    -0.475453044731E+03    0.68533E-06   -0.68189E-07   768   0.976E-03
   1 F= -.47545304E+03 E0= -.47545304E+03  d E =-.129809E-24
  in kB      -0.14607    -0.13223    -0.15940     0.02808    -0.00684     0.00957
  largest force 7.0 meV/Å
point 9
DAV:   6    -0.475453061979E+03   -0.11985E-07   -0.99468E-07   760   0.697E-03
   1 F= -.47545306E+03 E0= -.47545306E+03  d E =-.110418E-24
  in kB      -0.14793    -0.13388    -0.15987     0.01937    -0.00213     0.00497
  largest force 3.1 meV/Å
point 10
DAV:   7    -0.475453030218E+03   -0.62952E-06   -0.79151E-07   776   0.110E-02
   1 F= -.47545303E+03 E0= -.47545303E+03  d E =-.114034E-24
  in kB      -0.17774    -0.13518    -0.16896     0.00906    -0.00260    -0.00736
  largest force 8.4 meV/Å
point 11
DAV:   7    -0.475453057238E+03    0.68745E-06   -0.17627E-06   704   0.141E-02
   1 F= -.47545306E+03 E0= -.47545306E+03  d E =-.827711E-25
  in kB      -0.17056    -0.13014    -0.16584     0.02083    -0.01001    -0.00867
  largest force 8.1 meV/Å
point 12
DAV:   6    -0.475453037613E+03   -0.67580E-06   -0.11573E-06   768   0.930E-03
   1 F= -.47545304E+03 E0= -.47545304E+03  d E =-.966586E-25
  in kB      -0.17947    -0.13374    -0.17156     0.02973    -0.01870    -0.00449
  largest force 4.7 meV/Å
point 13
DAV:   6    -0.475453062356E+03    0.31989E-06   -0.13530E-06   768   0.929E-03
   1 F= -.47545306E+03 E0= -.47545306E+03  d E =-.115337E-24
  in kB      -0.16662    -0.13701    -0.16972     0.02512    -0.01074     0.00220
  largest force 3.2 meV/Å
point 14
DAV:   5    -0.475453062581E+03   -0.10088E-07   -0.16636E-07   696   0.479E-03
   1 F= -.47545306E+03 E0= -.47545306E+03  d E =-.115994E-24
  in kB      -0.16346    -0.13450    -0.16657     0.02523    -0.01050     0.00229
  largest force 3.5 meV/Å
```

The last point's cell, and its atoms' positions in Å and forces in eV/Å, follow. The atoms are in the order 2 Li, 2 Al, 18 Br, 2 Er and 2 Pb.

```
  volume of cell :      812.64
      direct lattice vectors                 reciprocal lattice vectors
     7.006488103 -0.004220865 -0.002172046     0.142715729 -0.001390113 -0.026737139
     0.071662913  7.426923536 -0.003621989     0.000076813  0.134637755 -0.013855636
     2.941025507  1.605264129 15.614950401     0.000019870  0.000031037  0.064034257

 POSITION                                       TOTAL-FORCE (eV/Angst)
 -----------------------------------------------------------------------------------
      4.10231      1.82987      4.42732         0.001004     -0.000531      0.000343
      7.57987      0.98463      5.70954         0.003360     -0.000171     -0.000796
      4.00521      4.25076      1.55957        -0.000337      0.000501      0.000242
      4.26818      2.95826     13.52888        -0.000388      0.000186      0.000184
      6.32055      0.53544      3.43980         0.000041     -0.000912     -0.000685
      9.76752      2.48266     15.20896        -0.000062      0.000480      0.000099
      6.09813      1.57601     13.57303        -0.000276      0.000177      0.000105
      8.72299      6.70955     11.76488        -0.000464      0.000136      0.000071
      5.16856      4.38610      3.58049        -0.000462      0.000304      0.000105
      1.72697      1.14075      8.37740        -0.000483      0.000107      0.000413
      5.26496      2.16788      6.73182        -0.000079     -0.000071     -0.000150
      6.43704      5.87975      6.79519        -0.000539      0.000232      0.000055
      2.87773      4.93127      8.33256        -0.000327      0.000120      0.000024
      1.75715      3.19605      4.83315         0.000485      0.000389     -0.000097
      5.31817      7.51372     10.00471        -0.000180      0.000265      0.000033
      4.93767      5.18678     13.70660         0.000045      0.000147     -0.000178
      2.18343      5.61671      1.52765         0.000020     -0.000012     -0.000187
      6.64385      3.81779     10.29241        -0.000480      0.000411      0.000088
      2.94124      7.04767      5.05679        -0.000316      0.000097      0.000131
      3.09324      2.78326     11.54469        -0.000091      0.000070      0.000208
      3.39455      1.98855      1.41514        -0.000300     -0.000003     -0.000211
      8.47123      6.30114     15.51013        -0.000007      0.000015     -0.000133
      4.12414      7.28495      7.48660        -0.000228      0.000207      0.000191
      7.63031      6.17674      9.31643        -0.000375      0.000289      0.000202
      0.49874      2.85252      2.35684         0.001046     -0.001982     -0.002217
      7.79254      4.21607     12.91193        -0.000607     -0.000450      0.002159
 -----------------------------------------------------------------------------------
    total drift:                                0.012330     -0.006081      0.006274
```

This is the unstrained structure of polymorph F1. Reduced by its symmetry, with the conventional cell in Å and degrees and one atom of each site, it is:

```
P1; a 7.006, b 7.427, c 15.970, α 84.2, β 79.4, γ 89.5
Li 0.465 0.185 0.284
Li 0.928 0.054 0.366
Er 0.378 0.877 0.480
Er 0.831 0.703 0.597
Al 0.524 0.551 0.100
Al 0.243 0.211 0.866
Pb 0.004 0.351 0.151
Pb 0.761 0.389 0.827
Br 0.809 0.025 0.220
Br 0.984 0.124 0.974
Br 0.505 0.025 0.869
Br 0.921 0.741 0.754
Br 0.636 0.541 0.230
Br 0.021 0.038 0.537
Br 0.568 0.199 0.431
Br 0.729 0.698 0.435
Br 0.181 0.549 0.534
Br 0.117 0.363 0.310
Br 0.481 0.873 0.641
Br 0.331 0.509 0.878
Br 0.263 0.735 0.098
Br 0.668 0.372 0.659
Br 0.275 0.879 0.324
Br 0.129 0.215 0.739
Br 0.444 0.248 0.091
Br 0.786 0.634 0.994
Li has 6 Br at 2.60–3.10 Å; Er has 6 Br at 2.71–2.82 Å; Al has 4 Br at 2.28–2.35 Å; Pb has 5 or 6 Br at 2.80–3.40 Å.
```

Tensors and directions refer to the frame that has x along a and y in the plane of a and b. In it the conventional cell's vectors, in Å, are:

```
a = 7.0065 -0.0042 -0.0022
b = 0.0717 7.4269 -0.0036
c = 2.9410 1.6053 15.6150
```

### The strained cells

Hooke's law in Voigt's notation is σ = C ε, where the indices 1 to 6 stand for xx, yy, zz, yz, xz and xy, and a shear is the engineering strain, twice the tensor's entry. The symmetry of this cell leaves 21 independent constants. Each strain gives six stresses, and 6 strains fix them all. Each is taken with both signs, and half the difference of the two stresses is used, which cancels the stress at rest and the term of second order. In each run the first point has the atoms carried along by the strain, and the later ones relax them at a fixed cell. The last geometry is calculated again, from its own orbitals, since the stress settles later than the energy. The forces' change between such repeats is their noise, and can take them a little over the limit.

Strain 1 is ε₁ = 1%.

```
point 1
DAV:  11    -0.475436766001E+03   -0.48756E-06   -0.64385E-07   888   0.101E-02
   1 F= -.47543677E+03 E0= -.47543677E+03  d E =-.195906E-19
  in kB      -6.40933    -2.82765    -2.65285     0.95028    -0.07009     0.45897
  largest force 170.8 meV/Å
point 2
DAV:   9    -0.475445222848E+03    0.72480E-06   -0.11479E-06   848   0.110E-02
   1 F= -.47544522E+03 E0= -.47544522E+03  d E =-.634954E-22
  in kB      -2.91438    -0.83869    -0.88498     0.12096     0.25088     0.04726
  largest force 20.9 meV/Å
point 3
DAV:   9    -0.475444424497E+03   -0.38412E-07   -0.48358E-06  1144   0.901E-03
   1 F= -.47544442E+03 E0= -.47544442E+03  d E =-.120668E-22
  in kB      -2.76549    -0.74339    -0.77429    -0.15991     0.15590     0.03606
  largest force 43.3 meV/Å
point 4
DAV:   9    -0.475445444777E+03    0.71705E-08   -0.75892E-07   784   0.102E-02
   1 F= -.47544544E+03 E0= -.47544544E+03  d E =-.710490E-21
  in kB      -3.09225    -0.90165    -0.89798     0.10397     0.17060     0.07947
  largest force 15.1 meV/Å
point 5
DAV:   7    -0.475445381880E+03    0.34955E-06   -0.21330E-06   912   0.904E-03
   1 F= -.47544538E+03 E0= -.47544538E+03  d E =-.889281E-22
  in kB      -3.17014    -0.95853    -0.97896     0.06513     0.12606     0.07437
  largest force 14.1 meV/Å
point 6
DAV:   7    -0.475445534984E+03   -0.44083E-07   -0.25293E-06   992   0.806E-03
   1 F= -.47544553E+03 E0= -.47544553E+03  d E =-.159290E-21
  in kB      -3.10605    -0.91021    -0.94190     0.07437     0.15902     0.07598
  largest force 7.3 meV/Å
point 7
DAV:   8    -0.475445445935E+03   -0.95996E-06   -0.45167E-07   736   0.780E-03
   1 F= -.47544545E+03 E0= -.47544545E+03  d E =-.116004E-21
  in kB      -3.10041    -0.93054    -0.96143     0.05817     0.17216     0.07731
  largest force 12.0 meV/Å
point 8
DAV:  10    -0.475445568768E+03   -0.68096E-06   -0.23677E-07   704   0.605E-03
   1 F= -.47544557E+03 E0= -.47544557E+03  d E =-.167538E-21
  in kB      -3.08415    -0.91557    -0.93542     0.07784     0.16966     0.07655
  largest force 4.8 meV/Å
point 9
DAV:   7    -0.475445483266E+03   -0.10667E-06   -0.93443E-07   792   0.647E-03
   1 F= -.47544548E+03 E0= -.47544548E+03  d E =-.107382E-21
  in kB      -3.06672    -0.90371    -0.91634     0.09502     0.18006     0.06882
  largest force 13.8 meV/Å
point 10
DAV:   6    -0.475445568870E+03   -0.58418E-06   -0.32673E-06  1000   0.902E-03
   1 F= -.47544557E+03 E0= -.47544557E+03  d E =-.130534E-21
  in kB      -3.08462    -0.90914    -0.93082     0.08736     0.17180     0.07231
  largest force 5.3 meV/Å
point 11
DAV:   5    -0.475445568957E+03   -0.51194E-07   -0.27952E-07   720   0.612E-03
   1 F= -.47544557E+03 E0= -.47544557E+03  d E =-.131767E-21
  in kB      -3.08519    -0.91014    -0.93061     0.08719     0.17139     0.07244
  largest force 6.5 meV/Å
```

The last point's cell, positions and forces are:

```
  volume of cell :      820.77
      direct lattice vectors                 reciprocal lattice vectors
     7.076553000 -0.004220900 -0.002172000     0.141302702 -0.001390113 -0.026737139
     0.072379500  7.426923500 -0.003622000     0.000076054  0.134637755 -0.013855636
     2.970435800  1.605264100 15.614950400     0.000019672  0.000031037  0.064034257

 POSITION                                       TOTAL-FORCE (eV/Angst)
 -----------------------------------------------------------------------------------
      4.13469      1.81326      4.42365         0.004131     -0.001834      0.000447
      7.65642      0.98079      5.70760        -0.000352      0.000727     -0.000467
      4.04547      4.24049      1.56395         0.000212      0.000518      0.000458
      4.31904      2.97452     13.52267        -0.000096      0.000164      0.000110
      6.38948      0.54307      3.43759        -0.000297      0.000459     -0.000157
      9.88689      2.50093     15.20400         0.000001      0.000438      0.000605
      6.14595      1.58534     13.56704         0.000168      0.000081      0.000713
      8.78828      6.71262     11.76535         0.000227     -0.000160      0.000553
      5.21513      4.37465      3.58229        -0.000646     -0.000231     -0.000675
      1.74917      1.13705      8.37239        -0.000029     -0.000145      0.000019
      5.30344      2.15985      6.73012         0.000379      0.000234      0.000567
      6.48717      5.88372      6.79926         0.000163     -0.000080      0.000061
      2.88905      4.93913      8.33658         0.000137     -0.000149      0.000162
      1.77098      3.18963      4.84071        -0.000067      0.001176     -0.000271
      5.37659      7.50587     10.00339         0.000366      0.000053      0.000206
      5.01308      5.19490     13.69506        -0.000108      0.000153      0.000647
      2.22650      5.61190      1.53009        -0.000536     -0.000615     -0.000705
      6.72939      3.81501     10.28457         0.000032     -0.000063     -0.000129
      2.97610      7.04170      5.06264         0.000347      0.000151     -0.000485
      3.13369      2.80061     11.54349        -0.000070      0.000002      0.000327
      3.41488      1.98407      1.42726        -0.000602     -0.000139     -0.000518
      8.54459      6.28946     15.51559        -0.000731     -0.000537     -0.000392
      4.16146      7.28100      7.49386        -0.000233      0.000196      0.000323
      7.70200      6.18371      9.31062        -0.000134      0.000150      0.000067
      0.50619      2.86385      2.36698        -0.003258     -0.000665     -0.005613
      7.87195      4.20776     12.90577         0.000996      0.000119      0.004145
 -----------------------------------------------------------------------------------
    total drift:                               -0.002118     -0.012075      0.005880
```

Strain 1 reversed is ε₁ = −1%.

```
point 1
DAV:  11    -0.475436545626E+03   -0.74629E-07   -0.69696E-07   816   0.109E-02
   1 F= -.47543655E+03 E0= -.47543655E+03  d E =-.699019E-40
  in kB       6.51600     2.76114     2.49716    -1.06216     0.06509    -0.55375
  largest force 180.6 meV/Å
point 2
DAV:  10    -0.475444857670E+03   -0.26776E-06   -0.52583E-07   768   0.863E-03
   1 F= -.47544486E+03 E0= -.47544486E+03  d E =-.189404E-29
  in kB       2.87322     0.73472     0.77098    -0.08658    -0.26090    -0.13148
  largest force 10.8 meV/Å
point 3
DAV:   7    -0.475444920100E+03    0.18409E-06   -0.24431E-06  1056   0.102E-02
   1 F= -.47544492E+03 E0= -.47544492E+03  d E =-.706299E-29
  in kB       2.97033     0.72644     0.64434    -0.03654    -0.22012    -0.13435
  largest force 17.2 meV/Å
point 4
DAV:   8    -0.475444929150E+03   -0.12767E-05   -0.48047E-07   768   0.686E-03
   1 F= -.47544493E+03 E0= -.47544493E+03  d E =-.301110E-29
  in kB       3.06670     0.80632     0.73962    -0.04880    -0.23183    -0.12451
  largest force 15.1 meV/Å
point 5
DAV:   7    -0.475445035980E+03   -0.38905E-06   -0.83610E-07   824   0.621E-03
   1 F= -.47544504E+03 E0= -.47544504E+03  d E =-.426100E-29
  in kB       3.04205     0.81530     0.79147    -0.06972    -0.24731    -0.12525
  largest force 5.1 meV/Å
point 6
DAV:   7    -0.475445049112E+03   -0.72272E-06   -0.11348E-06   816   0.600E-03
   1 F= -.47544505E+03 E0= -.47544505E+03  d E =-.428820E-29
  in kB       3.02422     0.79880     0.76163    -0.05803    -0.24380    -0.12979
  largest force 5.0 meV/Å
point 7
DAV:   6    -0.475445057605E+03   -0.99153E-08   -0.20600E-06   792   0.103E-02
   1 F= -.47544506E+03 E0= -.47544506E+03  d E =-.571689E-29
  in kB       3.01475     0.80591     0.75986    -0.04894    -0.24136    -0.12866
  largest force 3.9 meV/Å
point 8
DAV:   7    -0.475444868118E+03    0.12384E-05   -0.47700E-06  1240   0.112E-02
   1 F= -.47544487E+03 E0= -.47544487E+03  d E =-.437635E-29
  in kB       3.02380     0.77214     0.74266    -0.04961    -0.21013    -0.12582
  largest force 11.0 meV/Å
point 9
DAV:   7    -0.475445050383E+03   -0.82442E-07   -0.93486E-07   824   0.774E-03
   1 F= -.47544505E+03 E0= -.47544505E+03  d E =-.304067E-29
  in kB       3.02302     0.80313     0.75559    -0.05666    -0.23959    -0.13599
  largest force 5.8 meV/Å
point 10
DAV:   5    -0.475445050356E+03   -0.22163E-07   -0.39555E-07   704   0.690E-03
   1 F= -.47544505E+03 E0= -.47544505E+03  d E =-.303716E-29
  in kB       3.02653     0.80795     0.75948    -0.05739    -0.23960    -0.13554
  largest force 5.9 meV/Å
```

The last point's cell, positions and forces are:

```
  volume of cell :      804.52
      direct lattice vectors                 reciprocal lattice vectors
     6.936423200 -0.004220900 -0.002172000     0.144157303 -0.001390114 -0.026737139
     0.070946300  7.426923500 -0.003622000     0.000077590  0.134637755 -0.013855636
     2.911615200  1.605264100 15.614950400     0.000020070  0.000031037  0.064034257

 POSITION                                       TOTAL-FORCE (eV/Angst)
 -----------------------------------------------------------------------------------
      4.05064      1.81835      4.42740        -0.005505     -0.000831     -0.001966
      7.50163      0.98819      5.70899         0.000498      0.000080      0.002326
      3.96587      4.26124      1.55630         0.000382      0.001908      0.000305
      4.22593      2.94960     13.53259         0.000686     -0.000792     -0.000008
      6.24959      0.52479      3.43811         0.000216      0.000323      0.000152
      9.65834      2.47208     15.21312         0.001417      0.002643      0.000463
      6.05739      1.57276     13.57671         0.000762      0.001665      0.001224
      8.65639      6.71450     11.76497        -0.000090      0.001271      0.000462
      5.12049      4.39434      3.58051        -0.000083     -0.000130      0.000444
      1.70271      1.14597      8.38101         0.000008     -0.000118     -0.000876
      5.21689      2.17202      6.72488        -0.000392     -0.000251     -0.001035
      6.38487      5.87414      6.79361        -0.000285     -0.000385      0.000039
      2.86496      4.92320      8.33471        -0.000234     -0.000021      0.000365
      1.74284      3.19445      4.82781         0.001127     -0.001000      0.000566
      5.25843      7.52537     10.00621        -0.000295     -0.000952     -0.000211
      4.87091      5.18625     13.71302         0.000588      0.000820     -0.002060
      2.14212      5.62254      1.52612         0.000892     -0.000304     -0.000175
      6.56257      3.82333     10.30369         0.000902     -0.000179      0.000515
      2.89862      7.03755      5.05546         0.000003     -0.001242      0.000326
      3.05877      2.77205     11.54524         0.000021     -0.000439      0.000133
      3.37388      1.99399      1.40056        -0.000209      0.000635     -0.001689
      8.40016      6.31577     15.50707         0.000337      0.000626      0.000122
      4.08447      7.28638      7.48147         0.000096      0.000421      0.000177
      7.55712      6.17280      9.32384         0.000079     -0.000016     -0.000484
      0.48756      2.84220      2.34862         0.002741     -0.002132      0.001655
      7.72190      4.23102     12.92053        -0.003663     -0.001601     -0.000769
 -----------------------------------------------------------------------------------
    total drift:                               -0.005016     -0.008126      0.017637
```

Strain 2 is ε₂ = 1%.

```
point 1
DAV:  11    -0.475436091656E+03   -0.33740E-06   -0.71644E-07   848   0.111E-02
   1 F= -.47543609E+03 E0= -.47543609E+03  d E =-.107213E-30
  in kB      -2.84476    -6.73430    -1.77031    -0.68231     0.45514     0.40409
  largest force 200.7 meV/Å
point 2
DAV:   8    -0.475449146940E+03   -0.17629E-06   -0.49433E-06  1304   0.147E-02
   1 F= -.47544915E+03 E0= -.47544915E+03  d E =-.254059E-30
  in kB      -0.85651    -1.39384    -0.83370    -0.02018     0.02677    -0.02003
  largest force 13.1 meV/Å
point 3
DAV:   7    -0.475449319153E+03    0.77445E-06   -0.32742E-06  1120   0.987E-03
   1 F= -.47544932E+03 E0= -.47544932E+03  d E =-.374118E-29
  in kB      -0.94257    -1.61376    -0.80695    -0.09454     0.04407     0.02274
  largest force 12.1 meV/Å
point 4
DAV:  12    -0.475446755920E+03   -0.93312E-06   -0.45574E-07   744   0.706E-03
   1 F= -.47544676E+03 E0= -.47544676E+03  d E =-.945231E-29
  in kB      -1.12761    -2.35274    -0.95740    -0.26666     0.14434     0.11154
  largest force 54.9 meV/Å
point 5
DAV:  10    -0.475449320000E+03   -0.12916E-05   -0.24795E-06   976   0.940E-03
   1 F= -.47544932E+03 E0= -.47544932E+03  d E =-.634706E-29
  in kB      -0.96500    -1.77632    -0.87163    -0.10444     0.07734     0.03340
  largest force 23.2 meV/Å
point 6
DAV:   8    -0.475449355705E+03    0.15012E-07   -0.37257E-07   760   0.772E-03
   1 F= -.47544936E+03 E0= -.47544936E+03  d E =-.136718E-29
  in kB      -0.97914    -1.77201    -0.87317    -0.08255     0.06266     0.01848
  largest force 17.8 meV/Å
point 7
DAV:   7    -0.475449302133E+03    0.23915E-06   -0.74797E-06  1376   0.115E-02
   1 F= -.47544930E+03 E0= -.47544930E+03  d E =-.847283E-30
  in kB      -0.96879    -1.69786    -0.86404    -0.07198     0.04745     0.00447
  largest force 15.9 meV/Å
point 8
DAV:   9    -0.475449288702E+03   -0.49043E-06   -0.45541E-07   760   0.790E-03
   1 F= -.47544929E+03 E0= -.47544929E+03  d E =-.812063E-30
  in kB      -0.98584    -1.66008    -0.86257    -0.06679     0.06375    -0.00715
  largest force 20.0 meV/Å
point 9
DAV:   7    -0.475449379004E+03   -0.12542E-05   -0.48534E-06  1168   0.901E-03
   1 F= -.47544938E+03 E0= -.47544938E+03  d E =-.117403E-29
  in kB      -0.95669    -1.68903    -0.86101    -0.08403     0.07224     0.01208
  largest force 15.4 meV/Å
point 10
DAV:   9    -0.475449407628E+03    0.10201E-05   -0.38497E-07   720   0.659E-03
   1 F= -.47544941E+03 E0= -.47544941E+03  d E =-.100868E-29
  in kB      -0.97448    -1.70798    -0.86718    -0.07575     0.06382     0.00427
  largest force 17.0 meV/Å
point 11
DAV:  12    -0.475449365609E+03   -0.12011E-05   -0.14788E-07   672   0.466E-03
   1 F= -.47544937E+03 E0= -.47544937E+03  d E =-.386675E-30
  in kB      -0.98640    -1.71543    -0.83284    -0.08126     0.04924     0.01540
  largest force 15.1 meV/Å
point 12
DAV:   8    -0.475449488737E+03   -0.57066E-06   -0.41786E-07   720   0.704E-03
   1 F= -.47544949E+03 E0= -.47544949E+03  d E =-.834618E-30
  in kB      -0.97237    -1.70752    -0.86006    -0.08641     0.07032     0.01819
  largest force 6.0 meV/Å
point 13
DAV:   5    -0.475449489446E+03   -0.13441E-07   -0.17371E-07   704   0.428E-03
   1 F= -.47544949E+03 E0= -.47544949E+03  d E =-.849917E-30
  in kB      -0.97232    -1.70771    -0.85957    -0.08630     0.07007     0.01814
  largest force 5.7 meV/Å
```

The last point's cell, positions and forces are:

```
  volume of cell :      820.77
      direct lattice vectors                 reciprocal lattice vectors
     7.006488100 -0.004263100 -0.002172000     0.142715729 -0.001376350 -0.026737139
     0.071662900  7.501192700 -0.003622000     0.000076814  0.133304709 -0.013855636
     2.941025500  1.621316700 15.614950400     0.000019869  0.000030730  0.064034257

 POSITION                                       TOTAL-FORCE (eV/Angst)
 -----------------------------------------------------------------------------------
      4.09029      1.84334      4.43565         0.002369     -0.002557      0.002422
      7.58291      1.02423      5.70721        -0.004140     -0.001235      0.003775
      4.00754      4.28642      1.56171         0.000281     -0.000242     -0.000336
      4.27180      2.98449     13.52766         0.000377      0.000222     -0.000092
      6.31992      0.56169      3.44498        -0.000609     -0.000489     -0.001934
      9.77623      2.51110     15.21308         0.000139      0.000789     -0.000156
      6.10763      1.60905     13.56739         0.000223      0.000650     -0.000206
      8.72074      6.76002     11.76541         0.000187      0.000858     -0.000435
      5.17376      4.43072      3.58050        -0.000158     -0.000250      0.000009
      1.72328      1.13594      8.38443         0.001024      0.000125     -0.000196
      5.25777      2.17577      6.73840         0.000286     -0.000239      0.000611
      6.42907      5.94674      6.79487         0.001083      0.000654     -0.000432
      2.87753      4.99963      8.32760         0.000797      0.000225     -0.000000
      1.76085      3.22530      4.83478        -0.000844     -0.001442      0.000727
      5.31957      7.58387     10.00507         0.000722      0.000708     -0.000112
      4.93766      5.21567     13.69998         0.000390      0.000754     -0.001016
      2.18380      5.64996      1.52700        -0.000578     -0.000134     -0.000300
      6.64764      3.87126     10.28336         0.000204      0.000852     -0.000201
      2.93569      7.13198      5.05602         0.000684     -0.000998      0.000374
      3.09136      2.80043     11.54610         0.000235      0.000309     -0.000607
      3.39770      2.02241      1.42140        -0.000386      0.000318     -0.000106
      8.47119      6.34789     15.50779        -0.000409      0.000429      0.000175
      4.12214      7.35894      7.48693         0.000087      0.000216     -0.000053
      7.62739      6.23865      9.31391         0.000340      0.000185     -0.000018
      0.49642      2.87952      2.35822        -0.000921      0.000676     -0.002381
      7.79644      4.25803     12.90310        -0.001382     -0.000383      0.000490
 -----------------------------------------------------------------------------------
    total drift:                               -0.007021      0.004717      0.012216
```

Strain 2 reversed is ε₂ = −1%.

```
point 1
DAV:  11    -0.475435051475E+03   -0.52901E-06   -0.10029E-06   888   0.111E-02
   1 F= -.47543505E+03 E0= -.47543505E+03  d E =-.181616E-29
  in kB       2.74238     7.03918     1.54224     0.88648    -0.55414    -0.46251
  largest force 219.5 meV/Å
point 2
DAV:   9    -0.475447891588E+03   -0.11738E-05   -0.85054E-07   768   0.602E-03
   1 F= -.47544789E+03 E0= -.47544789E+03  d E =-.226450E-22
  in kB       0.73278     1.80039     0.59206     0.25625    -0.11006    -0.03230
  largest force 18.4 meV/Å
point 3
DAV:   8    -0.475447618294E+03   -0.11668E-05   -0.25553E-06  1040   0.101E-02
   1 F= -.47544762E+03 E0= -.47544762E+03  d E =-.514309E-21
  in kB       0.66656     1.62634     0.61794     0.17872    -0.08826    -0.03335
  largest force 15.3 meV/Å
point 4
DAV:   8    -0.475447835087E+03   -0.25871E-06   -0.41680E-07   736   0.752E-03
   1 F= -.47544784E+03 E0= -.47544784E+03  d E =-.404673E-21
  in kB       0.73729     1.76594     0.63253     0.19782    -0.08131    -0.03873
  largest force 12.7 meV/Å
point 5
DAV:   8    -0.475445744629E+03    0.77354E-06   -0.84829E-06  1424   0.160E-02
   1 F= -.47544574E+03 E0= -.47544574E+03  d E =-.348851E-22
  in kB       0.98511     2.24629     0.62630     0.23957    -0.06069    -0.08251
  largest force 43.8 meV/Å
point 6
DAV:   8    -0.475447770786E+03    0.11749E-05   -0.24792E-06  1040   0.986E-03
   1 F= -.47544777E+03 E0= -.47544777E+03  d E =-.145746E-21
  in kB       0.77369     1.83873     0.61934     0.20909    -0.07977    -0.04594
  largest force 29.9 meV/Å
point 7
DAV:   8    -0.475447922752E+03   -0.11355E-05   -0.68031E-07   736   0.105E-02
   1 F= -.47544792E+03 E0= -.47544792E+03  d E =-.642792E-21
  in kB       0.76189     1.82690     0.61851     0.21816    -0.08121    -0.04713
  largest force 12.2 meV/Å
point 8
DAV:  12    -0.475447739569E+03   -0.56412E-06   -0.23410E-07   712   0.554E-03
   1 F= -.47544774E+03 E0= -.47544774E+03  d E =-.975901E-21
  in kB       0.77406     1.84155     0.60315     0.22541    -0.09066    -0.05047
  largest force 27.6 meV/Å
point 9
DAV:   8    -0.475447927349E+03    0.40101E-06   -0.53580E-07   752   0.780E-03
   1 F= -.47544793E+03 E0= -.47544793E+03  d E =-.103334E-20
  in kB       0.74222     1.80022     0.61055     0.20811    -0.09633    -0.03783
  largest force 15.0 meV/Å
point 10
DAV:   7    -0.475447932302E+03    0.10054E-05   -0.11240E-06   800   0.648E-03
   1 F= -.47544793E+03 E0= -.47544793E+03  d E =-.922019E-21
  in kB       0.75883     1.81406     0.62703     0.20560    -0.09034    -0.03322
  largest force 14.9 meV/Å
point 11
DAV:  10    -0.475447967594E+03    0.41485E-06   -0.14699E-07   704   0.474E-03
   1 F= -.47544797E+03 E0= -.47544797E+03  d E =-.120992E-20
  in kB       0.75169     1.78643     0.61449     0.20418    -0.07462    -0.03725
  largest force 10.9 meV/Å
point 12
DAV:   7    -0.475447985530E+03    0.12827E-05   -0.13392E-06   800   0.673E-03
   1 F= -.47544799E+03 E0= -.47544799E+03  d E =-.753994E-21
  in kB       0.74175     1.77450     0.59846     0.20720    -0.07424    -0.03486
  largest force 7.7 meV/Å
point 13
DAV:   6    -0.475447997872E+03   -0.25309E-06   -0.18718E-06   760   0.942E-03
   1 F= -.47544800E+03 E0= -.47544800E+03  d E =-.937154E-21
  in kB       0.75230     1.79642     0.60830     0.21124    -0.08243    -0.03509
  largest force 4.2 meV/Å
point 14
DAV:   7    -0.475447840816E+03   -0.55360E-06   -0.19822E-06   904   0.880E-03
   1 F= -.47544784E+03 E0= -.47544784E+03  d E =-.103113E-20
  in kB       0.74511     1.81544     0.64977     0.22825    -0.13146    -0.03027
  largest force 13.0 meV/Å
point 15
DAV:   7    -0.475447998623E+03   -0.54555E-07   -0.93023E-07   808   0.628E-03
   1 F= -.47544800E+03 E0= -.47544800E+03  d E =-.828285E-21
  in kB       0.72862     1.78626     0.60364     0.21661    -0.08881    -0.03414
  largest force 5.2 meV/Å
point 16
DAV:   5    -0.475447998774E+03   -0.18961E-07   -0.29339E-07   680   0.591E-03
   1 F= -.47544800E+03 E0= -.47544800E+03  d E =-.829137E-21
  in kB       0.74296     1.79930     0.61797     0.21650    -0.08950    -0.03393
  largest force 5.2 meV/Å
```

The last point's cell, positions and forces are:

```
  volume of cell :      804.52
      direct lattice vectors                 reciprocal lattice vectors
     7.006488100 -0.004178700 -0.002172000     0.142715729 -0.001404155 -0.026737139
     0.071662900  7.352654300 -0.003622000     0.000076814  0.135997732 -0.013855636
     2.941025500  1.589211500 15.614950400     0.000019869  0.000031350  0.064034257

 POSITION                                       TOTAL-FORCE (eV/Angst)
 -----------------------------------------------------------------------------------
      4.10480      1.81362      4.42328        -0.003325      0.001388      0.001352
      7.57979      0.97581      5.71076         0.001856     -0.000037     -0.001629
      4.00560      4.21183      1.55665         0.000393      0.000145      0.000087
      4.26751      2.92940     13.53010         0.000066     -0.000056      0.000011
      6.32255      0.51267      3.43979         0.000362     -0.001282      0.000502
      9.76306      2.45066     15.20577        -0.000205     -0.000529     -0.000710
      6.09190      1.54095     13.57780         0.000405      0.000895     -0.000891
      8.72381      6.65728     11.76399        -0.000200      0.001352     -0.000002
      5.16672      4.34123      3.57842         0.000018     -0.001535      0.000517
      1.72796      1.14493      8.37185        -0.000077      0.000364     -0.000888
      5.26749      2.16063      6.72653         0.000229     -0.000206      0.000259
      6.44116      5.81226      6.79709        -0.000043     -0.000092      0.000519
      2.87475      4.86253      8.33787        -0.000079     -0.000044      0.000534
      1.75652      3.17614      4.82658         0.000338     -0.000877     -0.000428
      5.31298      7.44085     10.00585        -0.000209      0.000572     -0.000299
      4.94011      5.15512     13.71338        -0.000037      0.000636      0.001195
      2.18600      5.58011      1.52494        -0.000232     -0.000543      0.001361
      6.64036      3.76225     10.30241        -0.000288      0.000733      0.000861
      2.94087      6.96578      5.05933         0.000715     -0.000541      0.000191
      3.09751      2.76406     11.54376         0.000098      0.002145     -0.000495
      3.39399      1.95161      1.40883         0.000511     -0.000910     -0.000874
      8.47520      6.24873     15.51169         0.000054      0.000652      0.000807
      4.12382      7.20940      7.48699         0.000049      0.000123      0.000319
      7.62972      6.11403      9.31867         0.000157      0.000011      0.000153
      0.50129      2.82333      2.35013         0.000827      0.000544      0.001662
      7.79082      4.17151     12.92010        -0.001386     -0.002906     -0.004115
 -----------------------------------------------------------------------------------
    total drift:                                0.002993      0.003650      0.003393
```

Strain 3 is ε₃ = 1%.

```
point 1
DAV:  11    -0.475434725523E+03   -0.22680E-06   -0.78609E-07   808   0.111E-02
   1 F= -.47543473E+03 E0= -.47543473E+03  d E =-.569168E-33
  in kB      -2.63381    -1.73307    -7.24105    -0.27361    -0.12160    -0.82400
  largest force 193.6 meV/Å
point 2
DAV:  10    -0.475447472520E+03   -0.23599E-06   -0.92403E-07   816   0.116E-02
   1 F= -.47544747E+03 E0= -.47544747E+03  d E =-.186465E-24
  in kB      -0.94153    -0.81503    -1.98632     0.08564     0.14810    -0.02065
  largest force 18.0 meV/Å
point 3
DAV:   8    -0.475447519106E+03    0.49093E-06   -0.13639E-06   896   0.823E-03
   1 F= -.47544752E+03 E0= -.47544752E+03  d E =-.431940E-24
  in kB      -0.89294    -0.78416    -2.19066     0.10062     0.14521    -0.08186
  largest force 21.8 meV/Å
point 4
DAV:   9    -0.475447781271E+03   -0.70229E-06   -0.72397E-07   768   0.928E-03
   1 F= -.47544778E+03 E0= -.47544778E+03  d E =-.190311E-23
  in kB      -0.99540    -0.81704    -2.39554     0.07805     0.12621    -0.10440
  largest force 16.8 meV/Å
point 5
DAV:   8    -0.475447559596E+03   -0.11008E-05   -0.94163E-07   856   0.763E-03
   1 F= -.47544756E+03 E0= -.47544756E+03  d E =-.257167E-24
  in kB      -1.02855    -0.85080    -2.37204     0.06638     0.10700    -0.07771
  largest force 22.7 meV/Å
point 6
DAV:   8    -0.475447792260E+03   -0.10976E-05   -0.61690E-07   760   0.908E-03
   1 F= -.47544779E+03 E0= -.47544779E+03  d E =-.553942E-24
  in kB      -0.98628    -0.81507    -2.22974     0.08629     0.10898    -0.07175
  largest force 12.9 meV/Å
point 7
DAV:   9    -0.475447619642E+03   -0.59653E-06   -0.32226E-07   768   0.657E-03
   1 F= -.47544762E+03 E0= -.47544762E+03  d E =-.553731E-24
  in kB      -0.95813    -0.81281    -2.16447     0.08389     0.09111    -0.03487
  largest force 25.8 meV/Å
point 8
DAV:  10    -0.475447878588E+03   -0.86714E-06   -0.62513E-07   696   0.765E-03
   1 F= -.47544788E+03 E0= -.47544788E+03  d E =-.720229E-24
  in kB      -0.96606    -0.80892    -2.27009     0.08078     0.11462    -0.07964
  largest force 7.2 meV/Å
point 9
DAV:   7    -0.475447654337E+03    0.76391E-06   -0.18319E-06   920   0.101E-02
   1 F= -.47544765E+03 E0= -.47544765E+03  d E =-.196797E-23
  in kB      -0.96062    -0.81373    -2.27958     0.05956     0.08852    -0.05544
  largest force 19.9 meV/Å
point 10
DAV:   8    -0.475447881181E+03    0.43872E-06   -0.51397E-07   720   0.831E-03
   1 F= -.47544788E+03 E0= -.47544788E+03  d E =-.100684E-23
  in kB      -0.97246    -0.80626    -2.24331     0.07760     0.09455    -0.06606
  largest force 9.8 meV/Å
point 11
DAV:   8    -0.475447854351E+03   -0.66510E-06   -0.55659E-07   720   0.780E-03
   1 F= -.47544785E+03 E0= -.47544785E+03  d E =-.144054E-23
  in kB      -0.96593    -0.80421    -2.25927     0.07458     0.10705    -0.06210
  largest force 10.4 meV/Å
point 12
DAV:   6    -0.475447867952E+03   -0.69465E-06   -0.53469E-06  1208   0.112E-02
   1 F= -.47544787E+03 E0= -.47544787E+03  d E =-.160636E-23
  in kB      -0.97878    -0.81262    -2.26316     0.07204     0.11323    -0.05562
  largest force 7.4 meV/Å
point 13
DAV:   7    -0.475447843470E+03    0.10744E-05   -0.93471E-07   808   0.704E-03
   1 F= -.47544784E+03 E0= -.47544784E+03  d E =-.925920E-24
  in kB      -0.97615    -0.81243    -2.23521     0.06484     0.08901    -0.06455
  largest force 8.6 meV/Å
point 14
DAV:   6    -0.475447898574E+03   -0.95396E-06   -0.88625E-06  1464   0.130E-02
   1 F= -.47544790E+03 E0= -.47544790E+03  d E =-.784307E-24
  in kB      -0.97878    -0.80293    -2.24209     0.07709     0.09896    -0.07099
  largest force 6.3 meV/Å
point 15
DAV:   9    -0.475447390823E+03    0.65804E-07   -0.94199E-07   832   0.128E-02
   1 F= -.47544739E+03 E0= -.47544739E+03  d E =-.263863E-23
  in kB      -0.97112    -0.81293    -2.28903     0.10979     0.11809    -0.09656
  largest force 24.7 meV/Å
point 16
DAV:   7    -0.475447916762E+03   -0.12896E-05   -0.93381E-06  1600   0.169E-02
   1 F= -.47544792E+03 E0= -.47544792E+03  d E =-.141035E-23
  in kB      -0.98292    -0.81880    -2.26188     0.08265     0.10337    -0.07157
  largest force 5.7 meV/Å
point 17
DAV:   5    -0.475447914366E+03   -0.46592E-07   -0.54956E-07   704   0.836E-03
   1 F= -.47544791E+03 E0= -.47544791E+03  d E =-.140271E-23
  in kB      -0.96824    -0.80350    -2.24632     0.08246     0.10337    -0.07129
  largest force 5.7 meV/Å
```

The last point's cell, positions and forces are:

```
  volume of cell :      820.77
      direct lattice vectors                 reciprocal lattice vectors
     7.006488100 -0.004220900 -0.002193700     0.142715729 -0.001390113 -0.026472415
     0.071662900  7.426923500 -0.003658200     0.000076814  0.134637756 -0.013718451
     2.941025500  1.605264100 15.771099900     0.000019869  0.000031037  0.063400254

 POSITION                                       TOTAL-FORCE (eV/Angst)
 -----------------------------------------------------------------------------------
      4.11275      1.80142      4.48204        -0.001252      0.001637      0.002811
      7.58193      0.97878      5.76013        -0.001835      0.003160     -0.000586
      4.00993      4.23824      1.57043         0.000452      0.000415      0.000269
      4.26201      2.97140     13.66839         0.000064     -0.000045     -0.000044
      6.32104      0.52309      3.48364        -0.000079      0.000255     -0.001389
      9.76478      2.49278     15.34951        -0.000877      0.000724      0.000752
      6.09614      1.59344     13.70046        -0.001615     -0.001148      0.000415
      8.71055      6.72832     11.86850         0.000470     -0.002163      0.000800
      5.17292      4.37415      3.59428        -0.000012      0.001898      0.000020
      1.73020      1.14558      8.45659         0.002195     -0.000272      0.001241
      5.26770      2.15971      6.78279         0.001710     -0.000266      0.000599
      6.43691      5.87170      6.88786         0.001955      0.000357     -0.001231
      2.87621      4.93741      8.43199         0.001857     -0.000293      0.000991
      1.76462      3.17845      4.86187         0.001044      0.000602      0.001355
      5.31753      7.53695     10.08200         0.001966      0.000340      0.001098
      4.93308      5.19976     13.84704        -0.001235      0.000080     -0.000515
      2.18509      5.60251      1.55237         0.000542      0.001444     -0.000536
      6.64253      3.83560     10.40664        -0.000021     -0.000878     -0.000271
      2.94289      7.02844      5.13334         0.000807      0.000458      0.000472
      3.09089      2.79822     11.67949        -0.001464     -0.001946      0.001382
      3.39691      1.97792      1.42203        -0.000280      0.000562     -0.000366
      8.46687      6.29533     15.67025        -0.000800      0.000200     -0.001012
      4.12419      7.28409      7.56419         0.000119      0.000167     -0.000170
      7.62950      6.18922      9.41257         0.000517      0.000099      0.000311
      0.50404      2.83322      2.38593        -0.000414     -0.002334     -0.003458
      7.78507      4.23913     13.02815        -0.003814     -0.003051     -0.002935
 -----------------------------------------------------------------------------------
    total drift:                                0.005880     -0.009270      0.015227
```

Strain 3 reversed is ε₃ = −1%.

```
point 1
DAV:  11    -0.475434056956E+03   -0.26833E-06   -0.88638E-07   848   0.113E-02
   1 F= -.47543406E+03 E0= -.47543406E+03  d E =-.385017E-45
  in kB       2.51469     1.57720     7.49338     0.35783     0.14755     1.00148
  largest force 204.2 meV/Å
point 2
DAV:   9    -0.475446358173E+03   -0.12895E-05   -0.10646E-06   888   0.696E-03
   1 F= -.47544636E+03 E0= -.47544636E+03  d E =-.834018E-28
  in kB       0.68402     0.60412     2.23094    -0.04403    -0.17665     0.17135
  largest force 25.2 meV/Å
point 3
DAV:   9    -0.475445321983E+03   -0.11263E-05   -0.97950E-07   800   0.108E-02
   1 F= -.47544532E+03 E0= -.47544532E+03  d E =-.850317E-24
  in kB       0.69352     0.70446     1.97041     0.12182    -0.13887     0.02173
  largest force 60.5 meV/Å
point 4
DAV:   9    -0.475446864109E+03    0.65440E-06   -0.84387E-07   792   0.101E-02
   1 F= -.47544686E+03 E0= -.47544686E+03  d E =-.823142E-26
  in kB       0.65894     0.66398     2.28102    -0.00844    -0.16748     0.08010
  largest force 19.4 meV/Å
point 5
DAV:  11    -0.475444847540E+03    0.62144E-06   -0.48443E-07   824   0.869E-03
   1 F= -.47544485E+03 E0= -.47544485E+03  d E =-.231808E-26
  in kB       0.83341     0.83748     2.38566     0.11625    -0.09142     0.00022
  largest force 41.6 meV/Å
point 6
DAV:  12    -0.475446941028E+03    0.38270E-06   -0.65869E-07   744   0.864E-03
   1 F= -.47544694E+03 E0= -.47544694E+03  d E =-.128634E-25
  in kB       0.75460     0.71429     2.28163     0.02746    -0.12934     0.08851
  largest force 13.0 meV/Å
point 7
DAV:   8    -0.475446765080E+03   -0.94747E-06   -0.13505E-06   920   0.769E-03
   1 F= -.47544677E+03 E0= -.47544677E+03  d E =-.130043E-25
  in kB       0.78218     0.70071     2.32542     0.02693    -0.08782     0.08924
  largest force 19.9 meV/Å
point 8
DAV:   8    -0.475446996269E+03    0.25148E-06   -0.46018E-07   824   0.731E-03
   1 F= -.47544700E+03 E0= -.47544700E+03  d E =-.655061E-26
  in kB       0.74708     0.67041     2.27026     0.00486    -0.10259     0.09553
  largest force 12.0 meV/Å
point 9
DAV:   7    -0.475446971517E+03   -0.12822E-06   -0.13461E-06   808   0.800E-03
   1 F= -.47544697E+03 E0= -.47544697E+03  d E =-.123479E-25
  in kB       0.74122     0.68563     2.28781     0.01034    -0.10605     0.09427
  largest force 19.6 meV/Å
point 10
DAV:   8    -0.475447059322E+03    0.96565E-07   -0.40413E-07   720   0.737E-03
   1 F= -.47544706E+03 E0= -.47544706E+03  d E =-.975355E-26
  in kB       0.73212     0.68839     2.28403     0.01912    -0.12572     0.10556
  largest force 6.8 meV/Å
point 11
DAV:   7    -0.475447068119E+03    0.93500E-06   -0.15189E-06   736   0.143E-02
   1 F= -.47544707E+03 E0= -.47544707E+03  d E =-.547473E-26
  in kB       0.73704     0.69503     2.29308     0.01673    -0.12728     0.10070
  largest force 5.2 meV/Å
point 12
DAV:   9    -0.475445729999E+03   -0.42201E-06   -0.17425E-06   880   0.797E-03
   1 F= -.47544573E+03 E0= -.47544573E+03  d E =-.416719E-26
  in kB       0.69118     0.66095     2.15023    -0.02827    -0.07816     0.07145
  largest force 20.8 meV/Å
point 13
DAV:   9    -0.475447020738E+03    0.53335E-06   -0.12045E-06   824   0.751E-03
   1 F= -.47544702E+03 E0= -.47544702E+03  d E =-.670638E-26
  in kB       0.71785     0.67913     2.26333     0.01376    -0.11753     0.09702
  largest force 11.8 meV/Å
point 14
DAV:  10    -0.475447057021E+03    0.54697E-06   -0.48158E-07   720   0.692E-03
   1 F= -.47544706E+03 E0= -.47544706E+03  d E =-.787529E-26
  in kB       0.72761     0.68329     2.25720     0.01044    -0.11872     0.09738
  largest force 3.6 meV/Å
point 15
DAV:   7    -0.475446911057E+03   -0.10464E-05   -0.43151E-06  1224   0.996E-03
   1 F= -.47544691E+03 E0= -.47544691E+03  d E =-.129852E-25
  in kB       0.75159     0.70025     2.23893    -0.00372    -0.16933     0.09426
  largest force 12.6 meV/Å
point 16
DAV:   7    -0.475447067706E+03    0.66592E-06   -0.10337E-06   816   0.695E-03
   1 F= -.47544707E+03 E0= -.47544707E+03  d E =-.106303E-25
  in kB       0.73604     0.68913     2.25055     0.01065    -0.12935     0.09652
  largest force 5.9 meV/Å
point 17
DAV:   5    -0.475447067399E+03   -0.25180E-07   -0.25334E-07   672   0.551E-03
   1 F= -.47544707E+03 E0= -.47544707E+03  d E =-.105838E-25
  in kB       0.74194     0.69439     2.25629     0.01044    -0.13058     0.09642
  largest force 5.6 meV/Å
```

The last point's cell, positions and forces are:

```
  volume of cell :      804.52
      direct lattice vectors                 reciprocal lattice vectors
     7.006488100 -0.004220900 -0.002150300     0.142715729 -0.001390113 -0.027007211
     0.071662900  7.426923500 -0.003585800     0.000076814  0.134637755 -0.013995592
     2.941025500  1.605264100 15.458800900     0.000019869  0.000031037  0.064681067

 POSITION                                       TOTAL-FORCE (eV/Angst)
 -----------------------------------------------------------------------------------
      4.10604      1.83850      4.37426        -0.001394     -0.000652      0.001017
      7.58219      1.01463      5.66031         0.002634      0.001894     -0.004518
      4.00219      4.25870      1.54782        -0.000034      0.000132     -0.000210
      4.27361      2.94603     13.38718        -0.000183     -0.000245     -0.000211
      6.32498      0.54663      3.40132        -0.000041     -0.001935      0.000599
      9.77045      2.47120     15.06624        -0.000556     -0.000401     -0.000403
      6.09957      1.55978     13.44217        -0.000354      0.000315     -0.000877
      8.73270      6.69314     11.66040        -0.000336      0.000547      0.000043
      5.16639      4.39464      3.56488        -0.000441     -0.001718      0.000501
      1.71938      1.13773      8.29791         0.000382      0.000280      0.000194
      5.26038      2.17589      6.68357        -0.000176     -0.000012      0.000353
      6.43177      5.88716      6.70638         0.000726      0.001039     -0.000610
      2.87480      4.92643      8.23555        -0.000021      0.000545      0.000222
      1.75738      3.21733      4.79997        -0.000839     -0.001324      0.001236
      5.31446      7.49172      9.93006        -0.000080      0.000468     -0.000279
      4.94086      5.17473     13.56475        -0.000050      0.000401      0.000176
      2.18329      5.62638      1.50085        -0.000156     -0.000886      0.000141
      6.64150      3.80158     10.17856        -0.000258      0.000658     -0.000485
      2.93670      7.06592      4.98369         0.000784     -0.000661     -0.000358
      3.09376      2.77049     11.40829         0.000211      0.001264     -0.000574
      3.39426      1.99495      1.40437         0.000032     -0.001186      0.000436
      8.47720      6.30455     15.34971         0.000171     -0.000552      0.000569
      4.12090      7.28559      7.41241        -0.000020     -0.000275     -0.000205
      7.62637      6.16610      9.22085        -0.000091     -0.000321     -0.000111
      0.49633      2.87079      2.32650        -0.001009      0.002061      0.002166
      7.79883      4.19430     12.79461         0.001100      0.000563      0.001190
 -----------------------------------------------------------------------------------
    total drift:                                0.008890      0.007570     -0.002010
```

Strain 4 is ε₄ = 1.5%.

```
point 1
DAV:  11    -0.475444196951E+03    0.55215E-07   -0.82522E-07   856   0.117E-02
   1 F= -.47544420E+03 E0= -.47544420E+03  d E =-.254659E-31
  in kB      -0.21878     0.66852    -0.30090     0.72111    -2.33496    -0.45733
  largest force 60.7 meV/Å
point 2
DAV:   8    -0.475449552424E+03    0.17583E-06   -0.82133E-06  1488   0.155E-02
   1 F= -.47544955E+03 E0= -.47544955E+03  d E =-.677527E-28
  in kB       0.19998    -0.00039     0.18574     0.14599    -0.82236     0.03737
  largest force 15.8 meV/Å
point 3
DAV:  12    -0.475449256943E+03   -0.65483E-06   -0.31185E-07   720   0.695E-03
   1 F= -.47544926E+03 E0= -.47544926E+03  d E =-.935787E-26
  in kB       0.20052    -0.00441     0.17461     0.10860    -0.87890     0.05994
  largest force 19.1 meV/Å
point 4
DAV:   8    -0.475449660469E+03   -0.80061E-06   -0.70156E-07   864   0.652E-03
   1 F= -.47544966E+03 E0= -.47544966E+03  d E =-.350458E-26
  in kB       0.18057     0.01460     0.16554     0.15158    -0.87824     0.02788
  largest force 3.6 meV/Å
point 5
DAV:  14    -0.475449620609E+03   -0.15083E-07   -0.15493E-07   656   0.424E-03
   1 F= -.47544962E+03 E0= -.47544962E+03  d E =-.749010E-26
  in kB       0.16516    -0.01137     0.13462     0.11687    -0.93948     0.06174
  largest force 7.2 meV/Å
point 6
DAV:  14    -0.475449674722E+03   -0.19736E-07   -0.12459E-07   704   0.372E-03
   1 F= -.47544967E+03 E0= -.47544967E+03  d E =-.991064E-26
  in kB       0.17388    -0.00521     0.15200     0.12959    -0.90524     0.04089
  largest force 12.1 meV/Å
point 7
DAV:  14    -0.475449617482E+03   -0.84077E-07   -0.16254E-07   720   0.420E-03
   1 F= -.47544962E+03 E0= -.47544962E+03  d E =-.121749E-25
  in kB       0.18370     0.00689     0.13977     0.13662    -0.89662     0.05301
  largest force 11.9 meV/Å
point 8
DAV:  14    -0.475449652495E+03   -0.80709E-08   -0.76889E-08   688   0.310E-03
   1 F= -.47544965E+03 E0= -.47544965E+03  d E =-.657872E-26
  in kB       0.17954    -0.00092     0.15702     0.13008    -0.90852     0.05425
  largest force 10.0 meV/Å
point 9
DAV:  14    -0.475449597875E+03   -0.56965E-07   -0.11708E-07   688   0.378E-03
   1 F= -.47544960E+03 E0= -.47544960E+03  d E =-.665019E-26
  in kB       0.15693    -0.00400     0.12846     0.12256    -0.91712     0.04232
  largest force 18.8 meV/Å
point 10
DAV:  14    -0.475449690399E+03   -0.11087E-07   -0.11947E-07   688   0.385E-03
   1 F= -.47544969E+03 E0= -.47544969E+03  d E =-.113908E-25
  in kB       0.17697    -0.00047     0.13909     0.12834    -0.90308     0.04774
  largest force 3.6 meV/Å
point 11
DAV:  14    -0.475449690463E+03   -0.14843E-08   -0.98667E-09   616   0.122E-03
   1 F= -.47544969E+03 E0= -.47544969E+03  d E =-.111439E-25
  in kB       0.17708    -0.00055     0.13925     0.12840    -0.90296     0.04774
  largest force 3.5 meV/Å
```

The last point's cell, positions and forces are:

```
  volume of cell :      812.60
      direct lattice vectors                 reciprocal lattice vectors
     7.006488100 -0.004237200 -0.002203700     0.142715729 -0.001189652 -0.026728217
     0.071662900  7.426896300  0.052079900     0.000076814  0.134749253 -0.014866255
     2.941025500  1.722376200 15.626989900     0.000019870 -0.000449245  0.064037626

 POSITION                                       TOTAL-FORCE (eV/Angst)
 -----------------------------------------------------------------------------------
      4.10599      1.86668      4.42078        -0.000719     -0.003248     -0.001105
      7.58072      1.02487      5.71715        -0.000452      0.000698     -0.002210
      4.01072      4.27495      1.57992         0.000100      0.000130      0.000178
      4.26917      3.05205     13.56435        -0.000012      0.000043      0.000193
      6.32664      0.57083      3.45233        -0.000156      0.000048     -0.000458
      9.77309      2.59994     15.25516         0.000406     -0.000020      0.000417
      6.09523      1.66429     13.61102         0.000318      0.000117      0.000489
      8.71690      6.78767     11.80730         0.000077     -0.000130     -0.000029
      5.17429      4.42587      3.59796        -0.000046      0.000166     -0.000064
      1.72262      1.20336      8.37112         0.000130      0.000117      0.000147
      5.25949      2.22243      6.73062        -0.000447      0.000063     -0.000579
      6.43055      5.93402      6.84584        -0.000109      0.000133      0.000646
      2.87065      4.99005      8.38397         0.000100      0.000177      0.000482
      1.75795      3.23997      4.84834        -0.000200     -0.000059      0.000034
      5.31163      7.57594     10.05825         0.000049      0.000054     -0.000140
      4.94127      5.28096     13.73050         0.000388     -0.000160      0.000635
      2.19145      5.64385      1.54757        -0.000084      0.000186      0.000117
      6.64523      3.87958     10.34015         0.000250      0.000241      0.000252
      2.94274      7.08940      5.10776        -0.000501     -0.000054      0.000276
      3.08966      2.85634     11.58591         0.000543      0.000325     -0.000030
      3.39678      2.01186      1.44492        -0.000011      0.000008      0.000784
      8.47428      6.41992     15.53524         0.000018     -0.000257      0.000283
      4.11875      7.34177      7.53957        -0.000040      0.000023      0.000285
      7.62364      6.24038      9.36384        -0.000062      0.000105      0.000073
      0.50309      2.88958      2.37341         0.000121      0.000755     -0.001008
      7.79378      4.29574     12.95816         0.000339      0.000539      0.000333
 -----------------------------------------------------------------------------------
    total drift:                                0.005990     -0.011818     -0.008373
```

Strain 4 reversed is ε₄ = −1.5%.

```
point 1
DAV:  11    -0.475444284625E+03   -0.90518E-07   -0.89678E-07   840   0.113E-02
   1 F= -.47544428E+03 E0= -.47544428E+03  d E =-.482215E-24
  in kB      -0.02015    -0.84581     0.10246    -0.63919     2.29967     0.44791
  largest force 61.1 meV/Å
point 2
DAV:   9    -0.475449501637E+03    0.41694E-06   -0.17154E-06   848   0.899E-03
   1 F= -.47544950E+03 E0= -.47544950E+03  d E =-.854975E-24
  in kB      -0.49280    -0.23846    -0.29299    -0.08913     0.80874    -0.01391
  largest force 15.6 meV/Å
point 3
DAV:  10    -0.475449671737E+03   -0.48606E-06   -0.12355E-06   720   0.118E-02
   1 F= -.47544967E+03 E0= -.47544967E+03  d E =-.110825E-22
  in kB      -0.46785    -0.15695    -0.30144    -0.06869     0.84834    -0.07861
  largest force 23.0 meV/Å
point 4
DAV:   8    -0.475449841763E+03    0.11059E-05   -0.10094E-06   824   0.801E-03
   1 F= -.47544984E+03 E0= -.47544984E+03  d E =-.306073E-23
  in kB      -0.45540    -0.21704    -0.29769    -0.08383     0.89823    -0.04134
  largest force 14.5 meV/Å
point 5
DAV:   7    -0.475449829074E+03    0.28868E-06   -0.20173E-06   880   0.986E-03
   1 F= -.47544983E+03 E0= -.47544983E+03  d E =-.201959E-23
  in kB      -0.43872    -0.20445    -0.26809    -0.08845     0.90770    -0.03749
  largest force 6.7 meV/Å
point 6
DAV:   7    -0.475449867008E+03    0.45490E-06   -0.69493E-07   760   0.683E-03
   1 F= -.47544987E+03 E0= -.47544987E+03  d E =-.111224E-23
  in kB      -0.45769    -0.19628    -0.23701    -0.08660     0.85654    -0.04990
  largest force 12.1 meV/Å
point 7
DAV:   7    -0.475449723684E+03    0.94961E-06   -0.11898E-05  1600   0.121E-02
   1 F= -.47544972E+03 E0= -.47544972E+03  d E =-.181008E-23
  in kB      -0.49393    -0.18648    -0.23440    -0.07198     0.79163    -0.05110
  largest force 23.1 meV/Å
point 8
DAV:   7    -0.475449896282E+03   -0.93038E-06   -0.19360E-06   880   0.759E-03
   1 F= -.47544990E+03 E0= -.47544990E+03  d E =-.216492E-23
  in kB      -0.46834    -0.19854    -0.24807    -0.08173     0.84791    -0.03464
  largest force 6.3 meV/Å
point 9
DAV:   6    -0.475449862904E+03    0.54796E-06   -0.71512E-06  1368   0.130E-02
   1 F= -.47544986E+03 E0= -.47544986E+03  d E =-.331685E-23
  in kB      -0.46999    -0.23018    -0.27518    -0.08189     0.85676    -0.02865
  largest force 9.6 meV/Å
point 10
DAV:   6    -0.475449904016E+03    0.20904E-06   -0.29760E-06   896   0.108E-02
   1 F= -.47544990E+03 E0= -.47544990E+03  d E =-.237778E-23
  in kB      -0.44537    -0.20793    -0.26872    -0.08320     0.86545    -0.03403
  largest force 4.1 meV/Å
point 11
DAV:   5    -0.475449904692E+03   -0.31037E-07   -0.23057E-07   720   0.587E-03
   1 F= -.47544990E+03 E0= -.47544990E+03  d E =-.227777E-23
  in kB      -0.44843    -0.21189    -0.27143    -0.08286     0.86591    -0.03387
  largest force 5.6 meV/Å
```

The last point's cell, positions and forces are:

```
  volume of cell :      812.60
      direct lattice vectors                 reciprocal lattice vectors
     7.006488100 -0.004204600 -0.002140300     0.142715730 -0.001590731 -0.026749070
     0.071662900  7.426950700 -0.059323900     0.000076814  0.134541406 -0.012846576
     2.941025500  1.488152000 15.602910900     0.000019869  0.000511322  0.064038092

 POSITION                                       TOTAL-FORCE (eV/Angst)
 -----------------------------------------------------------------------------------
      4.10987      1.76633      4.41344        -0.000708      0.000561      0.002149
      7.58204      0.93741      5.69966        -0.003661      0.002225      0.000656
      4.00314      4.22568      1.54207         0.000233      0.000000     -0.000100
      4.26326      2.87256     13.49389         0.000115     -0.000467     -0.000311
      6.31900      0.49074      3.42151         0.000249     -0.000520     -0.000134
      9.75961      2.37055     15.16324         0.000162     -0.000338     -0.000264
      6.09696      1.49557     13.53394         0.000350     -0.000423      0.000135
      8.72482      6.63893     11.72634         0.000267     -0.000182     -0.000319
      5.16631      4.33894      3.56541         0.000316      0.000932     -0.000439
      1.73015      1.08149      8.38190        -0.000380     -0.000428     -0.000926
      5.26950      2.10932      6.72220         0.000172      0.000073      0.000724
      6.44235      5.82399      6.74882        -0.000136     -0.000687      0.000102
      2.88342      4.87578      8.28824         0.000094     -0.000127     -0.000742
      1.76254      3.14094      4.81569         0.000641     -0.000075      0.000336
      5.32345      7.46018      9.95090        -0.000032     -0.000182     -0.000254
      4.93019      5.10047     13.68435         0.000131     -0.000410      0.000714
      2.17708      5.58646      1.51433         0.000069     -0.000199     -0.000996
      6.63790      3.76335     10.24852        -0.000004     -0.000257     -0.000454
      2.93882      6.99442      5.00781        -0.000092      0.000317      0.000224
      3.09163      2.71833     11.50532         0.000209     -0.000854     -0.000006
      3.39628      1.96423      1.38105        -0.000136     -0.000416     -0.000121
      8.46978      6.18739     15.48849         0.000032     -0.000441     -0.000413
      4.12853      7.22932      7.43460        -0.000025     -0.000028      0.000146
      7.63547      6.11888      9.27220         0.000158     -0.000328      0.000168
      0.49764      2.81292      2.34063        -0.000755     -0.000458      0.004212
      7.78655      4.14325     12.86936         0.002731      0.002711     -0.004087
 -----------------------------------------------------------------------------------
    total drift:                                0.007395     -0.000775      0.009124
```

Strain 5 is ε₅ = 1.5%.

```
point 1
DAV:  11    -0.475438981042E+03   -0.91868E-06   -0.65231E-07   824   0.101E-02
   1 F= -.47543898E+03 E0= -.47543898E+03  d E =-.224172E-25
  in kB       0.70922     0.55730    -1.39836    -0.07515    -0.45013    -3.71119
  largest force 188.6 meV/Å
point 2
DAV:   8    -0.475448722653E+03    0.53254E-06   -0.83661E-06  1520   0.184E-02
   1 F= -.47544872E+03 E0= -.47544872E+03  d E =-.412942E-25
  in kB       0.09472    -0.08774    -0.21156     0.18744     0.01150    -1.01604
  largest force 11.7 meV/Å
point 3
DAV:  13    -0.475448638127E+03    0.78915E-06   -0.53144E-07   704   0.777E-03
   1 F= -.47544864E+03 E0= -.47544864E+03  d E =-.113558E-24
  in kB       0.07874    -0.04502    -0.25666     0.20651     0.05724    -1.03179
  largest force 25.0 meV/Å
point 4
DAV:   9    -0.475448862094E+03   -0.79608E-06   -0.57587E-07   752   0.713E-03
   1 F= -.47544886E+03 E0= -.47544886E+03  d E =-.151929E-24
  in kB       0.06626    -0.04021    -0.28702     0.19690     0.02762    -1.11872
  largest force 16.2 meV/Å
point 5
DAV:   7    -0.475448646299E+03   -0.11229E-06   -0.23628E-06   944   0.914E-03
   1 F= -.47544865E+03 E0= -.47544865E+03  d E =-.294010E-24
  in kB       0.06330    -0.02434    -0.38873     0.18030     0.03680    -1.15604
  largest force 21.5 meV/Å
point 6
DAV:   8    -0.475448865712E+03   -0.92234E-06   -0.69227E-07   904   0.780E-03
   1 F= -.47544887E+03 E0= -.47544887E+03  d E =-.177308E-24
  in kB       0.09625    -0.03305    -0.29647     0.18291     0.03508    -1.09242
  largest force 13.3 meV/Å
point 7
DAV:   8    -0.475448877068E+03   -0.11820E-05   -0.32556E-07   720   0.669E-03
   1 F= -.47544888E+03 E0= -.47544888E+03  d E =-.176387E-24
  in kB       0.08837    -0.04832    -0.30773     0.18755     0.05492    -1.08409
  largest force 17.1 meV/Å
point 8
DAV:   6    -0.475448917706E+03    0.17959E-07   -0.12638E-05  1888   0.137E-02
   1 F= -.47544892E+03 E0= -.47544892E+03  d E =-.243422E-24
  in kB       0.07795    -0.04752    -0.31014     0.18845     0.04247    -1.09501
  largest force 9.6 meV/Å
point 9
DAV:   6    -0.475448926460E+03    0.10012E-05   -0.45030E-06  1080   0.113E-02
   1 F= -.47544893E+03 E0= -.47544893E+03  d E =-.466843E-24
  in kB       0.07844    -0.05035    -0.29793     0.18814     0.04077    -1.10023
  largest force 9.8 meV/Å
point 10
DAV:   7    -0.475448916810E+03    0.59267E-06   -0.67347E-07   760   0.730E-03
   1 F= -.47544892E+03 E0= -.47544892E+03  d E =-.208480E-24
  in kB       0.08162    -0.04769    -0.27523     0.18874     0.03696    -1.09929
  largest force 6.0 meV/Å
point 11
DAV:   7    -0.475448917561E+03    0.18683E-06   -0.88077E-07   760   0.106E-02
   1 F= -.47544892E+03 E0= -.47544892E+03  d E =-.175361E-24
  in kB       0.07394    -0.03929    -0.28220     0.18751     0.03919    -1.08662
  largest force 7.9 meV/Å
point 12
DAV:   7    -0.475448912184E+03    0.24728E-06   -0.67828E-07   776   0.684E-03
   1 F= -.47544891E+03 E0= -.47544891E+03  d E =-.219824E-24
  in kB       0.08073    -0.03389    -0.31159     0.19135     0.04026    -1.08491
  largest force 10.7 meV/Å
point 13
DAV:   6    -0.475448933123E+03   -0.24503E-06   -0.29832E-06   984   0.946E-03
   1 F= -.47544893E+03 E0= -.47544893E+03  d E =-.303770E-24
  in kB       0.08996    -0.04628    -0.30011     0.19435     0.03519    -1.09334
  largest force 4.3 meV/Å
point 14
DAV:   5    -0.475448933423E+03    0.10985E-07   -0.19046E-07   696   0.499E-03
   1 F= -.47544893E+03 E0= -.47544893E+03  d E =-.311674E-24
  in kB       0.09063    -0.04434    -0.29922     0.19416     0.03515    -1.09316
  largest force 4.9 meV/Å
```

The last point's cell, positions and forces are:

```
  volume of cell :      812.60
      direct lattice vectors                 reciprocal lattice vectors
     7.006471800 -0.004220900  0.050376700     0.142924298 -0.001390113 -0.027809071
     0.071635700  7.426923500 -0.003084500     0.000180742  0.134637756 -0.013856992
     3.058137600  1.605264100 15.637008100    -0.000460414  0.000031037  0.064037710

 POSITION                                       TOTAL-FORCE (eV/Angst)
 -----------------------------------------------------------------------------------
      4.14893      1.83586      4.46476         0.001663      0.003412      0.000816
      7.62211      0.98230      5.76442         0.004215     -0.002234     -0.001011
      4.03777      4.25205      1.59041        -0.000423     -0.000170     -0.000128
      4.35706      2.96212     13.55892        -0.000312     -0.000071      0.000392
      6.36221      0.53155      3.48912         0.000106      0.000280      0.000803
      9.85901      2.48430     15.29078         0.000192     -0.000227      0.000272
      6.18500      1.57736     13.61119         0.000035     -0.000034      0.000623
      8.78162      6.71506     11.81656         0.000143      0.000126      0.000336
      5.19900      4.38277      3.61377         0.000123      0.000811     -0.000046
      1.77920      1.13994      8.39644        -0.000431     -0.000441      0.000282
      5.31461      2.17067      6.77418        -0.000483     -0.000358     -0.000347
      6.49840      5.88106      6.84167        -0.000718     -0.000079     -0.000001
      2.92992      4.92520      8.34301        -0.000300     -0.000320     -0.000058
      1.78865      3.19346      4.83541         0.000012      0.001068     -0.000140
      5.36004      7.49930     10.04580        -0.000680     -0.000554      0.000100
      5.02585      5.19067     13.75204        -0.000001     -0.000234      0.000534
      2.21562      5.61831      1.55712        -0.000200      0.000015      0.000173
      6.72471      3.80839     10.35987        -0.000689     -0.000546      0.000119
      2.99549      7.05220      5.08552        -0.000550      0.000413     -0.000480
      3.18601      2.79190     11.57124        -0.000479     -0.000263      0.000107
      3.43076      1.98925      1.43030        -0.000316      0.000321      0.000654
      8.61587      6.30651     15.56172        -0.000584      0.000107      0.000463
      4.17827      7.28247      7.51811        -0.000892     -0.000202     -0.000331
      7.68052      6.17302      9.37254        -0.000751      0.000594     -0.000225
      0.53645      2.84834      2.35276         0.001333     -0.001746      0.000404
      7.88067      4.22083     12.97833        -0.000012      0.000332     -0.003309
 -----------------------------------------------------------------------------------
    total drift:                                0.011164     -0.000613      0.003550
```

Strain 5 reversed is ε₅ = −1.5%.

```
point 1
DAV:  11    -0.475438766702E+03    0.13742E-06   -0.80121E-07   792   0.104E-02
   1 F= -.47543877E+03 E0= -.47543877E+03  d E =-.123807E-38
  in kB      -0.81191    -0.74255     1.33142     0.11821     0.45275     3.74337
  largest force 183.9 meV/Å
point 2
DAV:   9    -0.475448619304E+03   -0.87137E-06   -0.98146E-07   880   0.111E-02
   1 F= -.47544862E+03 E0= -.47544862E+03  d E =-.579785E-29
  in kB      -0.20737    -0.11643     0.04041    -0.16283    -0.01175     0.98271
  largest force 22.2 meV/Å
point 3
DAV:  11    -0.475448296398E+03   -0.14352E-08   -0.28694E-07   768   0.610E-03
   1 F= -.47544830E+03 E0= -.47544830E+03  d E =-.406779E-24
  in kB      -0.30516    -0.11629     0.04236    -0.21261    -0.11883     0.91562
  largest force 30.7 meV/Å
point 4
DAV:   7    -0.475448925748E+03    0.50565E-06   -0.52765E-06  1408   0.104E-02
   1 F= -.47544893E+03 E0= -.47544893E+03  d E =-.731278E-25
  in kB      -0.27874    -0.14386    -0.06685    -0.16550    -0.03759     1.04356
  largest force 7.0 meV/Å
point 5
DAV:   7    -0.475449020174E+03    0.42299E-06   -0.72462E-07   816   0.712E-03
   1 F= -.47544902E+03 E0= -.47544902E+03  d E =-.823204E-25
  in kB      -0.31342    -0.13557     0.01532    -0.15586    -0.04232     1.06382
  largest force 12.0 meV/Å
point 6
DAV:   9    -0.475449112352E+03    0.53377E-06   -0.35693E-07   752   0.608E-03
   1 F= -.47544911E+03 E0= -.47544911E+03  d E =-.118844E-25
  in kB      -0.28322    -0.12008     0.05025    -0.15205    -0.03894     1.08096
  largest force 11.2 meV/Å
point 7
DAV:   7    -0.475449137469E+03   -0.34739E-06   -0.10306E-06   808   0.696E-03
   1 F= -.47544914E+03 E0= -.47544914E+03  d E =-.986218E-26
  in kB      -0.27422    -0.11651     0.00194    -0.15352    -0.03971     1.03528
  largest force 11.5 meV/Å
point 8
DAV:   8    -0.475448993311E+03   -0.24858E-06   -0.71096E-07   840   0.612E-03
   1 F= -.47544899E+03 E0= -.47544899E+03  d E =-.176376E-26
  in kB      -0.24520    -0.10640    -0.02525    -0.15182    -0.02855     1.01525
  largest force 28.0 meV/Å
point 9
DAV:   8    -0.475449169103E+03   -0.82234E-06   -0.44298E-07   744   0.815E-03
   1 F= -.47544917E+03 E0= -.47544917E+03  d E =-.112444E-25
  in kB      -0.26530    -0.11476    -0.02882    -0.14719    -0.03347     1.04203
  largest force 9.8 meV/Å
point 10
DAV:   6    -0.475449172079E+03    0.18170E-06   -0.25477E-06   904   0.807E-03
   1 F= -.47544917E+03 E0= -.47544917E+03  d E =-.116054E-25
  in kB      -0.27156    -0.11657    -0.02783    -0.14647    -0.02759     1.04608
  largest force 4.7 meV/Å
point 11
DAV:   5    -0.475449172032E+03    0.20951E-07   -0.19951E-07   720   0.497E-03
   1 F= -.47544917E+03 E0= -.47544917E+03  d E =-.117769E-25
  in kB      -0.27218    -0.11833    -0.02937    -0.14639    -0.02862     1.04580
  largest force 5.6 meV/Å
```

The last point's cell, positions and forces are:

```
  volume of cell :      812.60
      direct lattice vectors                 reciprocal lattice vectors
     7.006504400 -0.004220900 -0.054720700     0.142523217 -0.001390114 -0.025668215
     0.071690100  7.426923500 -0.004159500    -0.000027105  0.134637755 -0.013855839
     2.823913400  1.605264100 15.592892700     0.000500155  0.000031037  0.064038008

 POSITION                                       TOTAL-FORCE (eV/Angst)
 -----------------------------------------------------------------------------------
      4.05114      1.81785      4.38900         0.000204      0.001496     -0.000765
      7.53554      1.01560      5.65633         0.002706     -0.003770     -0.003086
      3.97418      4.24805      1.52827         0.000181      0.000192      0.000343
      4.18081      2.95149     13.49852         0.000030     -0.000007     -0.000401
      6.28045      0.54324      3.39416         0.000441     -0.001309     -0.000763
      9.67752      2.48040     15.12739         0.000100     -0.000151     -0.000369
      6.01171      1.57049     13.53628         0.000503      0.000787     -0.000133
      8.66295      6.69950     11.71401        -0.000015      0.001053     -0.000210
      5.13930      4.39121      3.54622        -0.000398     -0.000859      0.000201
      1.67428      1.14108      8.36110         0.000082     -0.000032     -0.001331
      5.21278      2.16654      6.69080        -0.000467      0.000041     -0.000115
      6.37360      5.87847      6.74974        -0.000073     -0.000416     -0.000189
      2.82467      4.93657      8.32155        -0.000122     -0.000201     -0.000943
      1.72798      3.20777      4.82899        -0.000576     -0.000900     -0.000085
      5.27544      7.52557      9.96480        -0.000306     -0.000226     -0.000853
      4.85252      5.17951     13.65828         0.000254      0.000379      0.000868
      2.15340      5.61439      1.49511        -0.000447     -0.000563      0.000235
      6.56417      3.82401     10.22299         0.000294      0.000571      0.000423
      2.88266      7.04647      5.03001         0.000141      0.000626     -0.000710
      3.00239      2.76995     11.51779         0.000625      0.001563     -0.000161
      3.35800      1.98662      1.40175        -0.000073     -0.000578      0.001112
      8.32842      6.29080     15.45733        -0.000582     -0.000055      0.001002
      4.06941      7.28666      7.45587         0.000131      0.000014     -0.000027
      7.57908      6.17875      9.25998        -0.000031     -0.000055     -0.000108
      0.46134      2.85878      2.35942        -0.000485      0.000073      0.002885
      7.70512      4.20513     12.84339        -0.002117      0.002327      0.003181
 -----------------------------------------------------------------------------------
    total drift:                               -0.001197      0.004084      0.005037
```

Strain 6 is ε₆ = 1.5%.

```
point 1
DAV:  11    -0.475438327954E+03   -0.11046E-06   -0.80423E-07   848   0.114E-02
   1 F= -.47543833E+03 E0= -.47543833E+03  d E =-.981872E-41
  in kB       1.47907    -1.17467    -0.59118    -3.92753     0.66354    -0.13109
  largest force 190.9 meV/Å
point 2
DAV:   8    -0.475449563388E+03    0.22701E-07   -0.36938E-06  1144   0.155E-02
   1 F= -.47544956E+03 E0= -.47544956E+03  d E =-.218807E-27
  in kB       0.03546    -0.19746    -0.06283    -0.84557     0.11059     0.15172
  largest force 8.4 meV/Å
point 3
DAV:   7    -0.475449585316E+03   -0.11057E-05   -0.32717E-06  1016   0.125E-02
   1 F= -.47544959E+03 E0= -.47544959E+03  d E =-.340452E-24
  in kB      -0.04015    -0.29438    -0.03143    -0.90449     0.10250     0.18634
  largest force 15.6 meV/Å
point 4
DAV:   8    -0.475449704236E+03    0.12076E-05   -0.48068E-07   752   0.675E-03
   1 F= -.47544970E+03 E0= -.47544970E+03  d E =-.112993E-24
  in kB      -0.02020    -0.31048    -0.05065    -0.94638     0.10298     0.17437
  largest force 7.4 meV/Å
point 5
DAV:   7    -0.475449686102E+03    0.90507E-06   -0.12477E-06   800   0.894E-03
   1 F= -.47544969E+03 E0= -.47544969E+03  d E =-.136593E-24
  in kB      -0.03173    -0.28041    -0.00806    -0.93594     0.07604     0.17297
  largest force 8.5 meV/Å
point 6
DAV:   9    -0.475449686259E+03    0.16192E-06   -0.30564E-07   712   0.594E-03
   1 F= -.47544969E+03 E0= -.47544969E+03  d E =-.374617E-24
  in kB      -0.02718    -0.24938    -0.02772    -0.90551     0.07579     0.16820
  largest force 13.3 meV/Å
point 7
DAV:   7    -0.475449731600E+03   -0.88712E-06   -0.10527E-06   776   0.642E-03
   1 F= -.47544973E+03 E0= -.47544973E+03  d E =-.214865E-24
  in kB      -0.04130    -0.27184    -0.03545    -0.91724     0.09087     0.16500
  largest force 8.4 meV/Å
point 8
DAV:  10    -0.475449714652E+03   -0.94660E-07   -0.28863E-07   696   0.617E-03
   1 F= -.47544971E+03 E0= -.47544971E+03  d E =-.288725E-24
  in kB      -0.02476    -0.27653    -0.04981    -0.89502     0.09432     0.15598
  largest force 9.1 meV/Å
point 9
DAV:  10    -0.475449731050E+03   -0.11090E-05   -0.20910E-07   720   0.580E-03
   1 F= -.47544973E+03 E0= -.47544973E+03  d E =-.195624E-24
  in kB      -0.02554    -0.27541    -0.04162    -0.91216     0.08382     0.16128
  largest force 8.9 meV/Å
point 10
DAV:   8    -0.475449743022E+03   -0.40781E-06   -0.47530E-07   704   0.810E-03
   1 F= -.47544974E+03 E0= -.47544974E+03  d E =-.109749E-24
  in kB      -0.03917    -0.29674    -0.03129    -0.90906     0.07767     0.15098
  largest force 6.5 meV/Å
point 11
DAV:   7    -0.475449767364E+03    0.82623E-06   -0.11628E-06   760   0.117E-02
   1 F= -.47544977E+03 E0= -.47544977E+03  d E =-.149626E-24
  in kB      -0.03613    -0.27825    -0.02587    -0.91542     0.08367     0.16039
  largest force 4.7 meV/Å
point 12
DAV:   5    -0.475449767236E+03   -0.19061E-07   -0.23201E-07   688   0.494E-03
   1 F= -.47544977E+03 E0= -.47544977E+03  d E =-.149782E-24
  in kB      -0.03809    -0.27969    -0.02712    -0.91522     0.08351     0.16020
  largest force 6.7 meV/Å
```

The last point's cell, positions and forces are:

```
  volume of cell :      812.60
      direct lattice vectors                 reciprocal lattice vectors
     7.006456400  0.048327800 -0.002172000     0.142734185 -0.002460619 -0.026737139
     0.127364800  7.427461000 -0.003622000    -0.000933022  0.134644753 -0.013855636
     2.953065000  1.627321800 15.614950400     0.000019638  0.000030890  0.064034257

 POSITION                                       TOTAL-FORCE (eV/Angst)
 -----------------------------------------------------------------------------------
      4.09946      1.84303      4.42283        -0.000855     -0.002597      0.000823
      7.58678      1.04198      5.70975        -0.000059      0.000947     -0.004856
      4.01683      4.27969      1.56058        -0.000045      0.000291     -0.000091
      4.30279      2.99613     13.52977         0.000264     -0.000053      0.000031
      6.33722      0.57934      3.44040        -0.000477     -0.000042     -0.000745
      9.80292      2.55745     15.20698         0.000282      0.000217     -0.000493
      6.14321      1.62951     13.57202         0.000171      0.000535     -0.000023
      8.77824      6.77074     11.76526         0.000346      0.000494      0.000176
      5.18168      4.42178      3.57970        -0.000347     -0.000154      0.000189
      1.72208      1.15457      8.37581        -0.000103      0.000279     -0.000186
      5.26160      2.19907      6.72437        -0.000135     -0.000027     -0.000750
      6.49996      5.91735      6.79736         0.000396      0.000506      0.000313
      2.94879      4.95379      8.33772         0.000229      0.000247      0.000154
      1.76685      3.20556      4.83153        -0.000508     -0.000021      0.000302
      5.37727      7.56870     10.00136         0.000161      0.000330     -0.000029
      4.95679      5.22903     13.70807         0.000100      0.000247      0.000208
      2.18508      5.63081      1.53174         0.000229      0.000116      0.000210
      6.68545      3.88455     10.29223         0.000112      0.000246     -0.000430
      3.00152      7.06346      5.05822        -0.000620     -0.001160      0.001054
      3.12546      2.80573     11.54824         0.000476      0.000491      0.000168
      3.42046      2.01370      1.41163        -0.000066      0.000274     -0.000713
      8.49349      6.36886     15.51334        -0.000050     -0.000062      0.000153
      4.18378      7.31451      7.48753         0.000135     -0.000039      0.000012
      7.69240      6.23611      9.31557        -0.000032     -0.000163     -0.000380
      0.51134      2.84844      2.35566         0.000535      0.000829     -0.001521
      7.82347      4.28442     12.91485        -0.000137     -0.001732      0.006426
 -----------------------------------------------------------------------------------
    total drift:                               -0.006562     -0.016827      0.013149
```

Strain 6 reversed is ε₆ = −1.5%.

```
point 1
DAV:  11    -0.475437847474E+03   -0.65840E-07   -0.78980E-07   856   0.106E-02
   1 F= -.47543785E+03 E0= -.47543785E+03  d E =-.136011E-30
  in kB      -1.53425     1.17367     0.35194     3.94371    -0.69531     0.06280
  largest force 179.1 meV/Å
point 2
DAV:   8    -0.475449462722E+03   -0.10392E-05   -0.41979E-06  1192   0.156E-02
   1 F= -.47544946E+03 E0= -.47544946E+03  d E =-.519328E-27
  in kB      -0.18535     0.21538    -0.16080     0.76839    -0.12443    -0.21681
  largest force 6.5 meV/Å
point 3
DAV:   7    -0.475449414782E+03    0.18871E-06   -0.38533E-06  1184   0.107E-02
   1 F= -.47544941E+03 E0= -.47544941E+03  d E =-.633675E-26
  in kB      -0.19786     0.16041    -0.24656     0.85401    -0.09221    -0.19474
  largest force 13.8 meV/Å
point 4
DAV:   7    -0.475449489591E+03    0.48374E-07   -0.55765E-07   816   0.626E-03
   1 F= -.47544949E+03 E0= -.47544949E+03  d E =-.296276E-25
  in kB      -0.26517     0.12906    -0.18184     0.90957    -0.12771    -0.15963
  largest force 16.1 meV/Å
point 5
DAV:   9    -0.475449479242E+03   -0.15313E-06   -0.26455E-07   712   0.556E-03
   1 F= -.47544948E+03 E0= -.47544948E+03  d E =-.473239E-25
  in kB      -0.25536     0.13668    -0.20475     0.93559    -0.11198    -0.16024
  largest force 19.0 meV/Å
point 6
DAV:   8    -0.475449521717E+03   -0.95076E-06   -0.48623E-07   800   0.730E-03
   1 F= -.47544952E+03 E0= -.47544952E+03  d E =-.255096E-25
  in kB      -0.20920     0.16448    -0.21517     0.87358    -0.11124    -0.19882
  largest force 9.0 meV/Å
point 7
DAV:   7    -0.475449533437E+03    0.98760E-06   -0.76287E-07   808   0.586E-03
   1 F= -.47544953E+03 E0= -.47544953E+03  d E =-.440951E-25
  in kB      -0.22468     0.16815    -0.18984     0.87345    -0.10695    -0.18395
  largest force 10.8 meV/Å
point 8
DAV:   7    -0.475449549932E+03    0.35150E-06   -0.95888E-07   728   0.114E-02
   1 F= -.47544955E+03 E0= -.47544955E+03  d E =-.551944E-25
  in kB      -0.22655     0.15215    -0.19532     0.90001    -0.11545    -0.16947
  largest force 6.0 meV/Å
point 9
DAV:   7    -0.475449510173E+03   -0.11286E-06   -0.78720E-07   776   0.604E-03
   1 F= -.47544951E+03 E0= -.47544951E+03  d E =-.501480E-25
  in kB      -0.23721     0.13651    -0.18744     0.92390    -0.13482    -0.15626
  largest force 7.0 meV/Å
point 10
DAV:   6    -0.475449544982E+03   -0.42250E-06   -0.32803E-06  1048   0.102E-02
   1 F= -.47544954E+03 E0= -.47544954E+03  d E =-.379263E-25
  in kB      -0.23639     0.14863    -0.18610     0.90346    -0.12814    -0.17201
  largest force 4.8 meV/Å
point 11
DAV:   5    -0.475449545483E+03   -0.25373E-07   -0.20938E-07   712   0.486E-03
   1 F= -.47544955E+03 E0= -.47544955E+03  d E =-.383174E-25
  in kB      -0.23769     0.14734    -0.18790     0.90314    -0.12793    -0.17221
  largest force 7.8 meV/Å
```

The last point's cell, positions and forces are:

```
  volume of cell :      812.60
      direct lattice vectors                 reciprocal lattice vectors
     7.006519800 -0.056769600 -0.002172000     0.142713330 -0.000319764 -0.026737139
     0.015961000  7.426386000 -0.003622000     0.001086659  0.134645906 -0.013855636
     2.928986000  1.583206400 15.614950400     0.000020103  0.000031188  0.064034257

 POSITION                                       TOTAL-FORCE (eV/Angst)
 -----------------------------------------------------------------------------------
      4.09740      1.80263      4.43125         0.002260     -0.002973     -0.000584
      7.57570      0.92632      5.70877        -0.001767      0.003231      0.000903
      3.99657      4.21835      1.55975        -0.000060      0.000387      0.000466
      4.23415      2.92607     13.52679        -0.000095      0.000107      0.000095
      6.30419      0.48787      3.43838         0.000618     -0.000384      0.000674
      9.73269      2.41109     15.20909        -0.000169     -0.000189      0.000201
      6.05345      1.52845     13.57230        -0.000416      0.000363     -0.000199
      8.66623      6.65491     11.76430        -0.000144     -0.000205      0.000078
      5.15799      4.34522      3.58217         0.000303      0.000437      0.000188
      1.73077      1.12842      8.37707        -0.000070     -0.000082     -0.000338
      5.26646      2.13398      6.73477        -0.000082      0.000481      0.000829
      6.37221      5.84061      6.79458        -0.000289     -0.000080      0.000701
      2.80447      4.90993      8.32930        -0.000163      0.000225      0.000170
      1.74911      3.18268      4.83446         0.001162      0.000468      0.000396
      5.25757      7.46230     10.00744        -0.000026     -0.000222      0.000102
      4.91933      5.14977     13.70621         0.000397      0.000319      0.000616
      2.18521      5.59914      1.52398         0.000556      0.000257      0.000121
      6.60197      3.75490     10.29521        -0.000364      0.000411     -0.000012
      2.87786      7.02499      5.05649        -0.000188     -0.000198      0.001227
      3.06082      2.76830     11.54054         0.000317      0.000272      0.000372
      3.37085      1.96036      1.41764         0.000164      0.000679     -0.000986
      8.45297      6.23229     15.50932         0.000133      0.000753     -0.000754
      4.06347      7.25473      7.48613        -0.000504      0.000531      0.000766
      7.56665      6.12021      9.31783         0.000027      0.000395      0.000461
      0.48704      2.85293      2.35766        -0.000620     -0.000440      0.000731
      7.76257      4.15497     12.91110        -0.000977     -0.004542     -0.006221
 -----------------------------------------------------------------------------------
    total drift:                                0.009505     -0.000987      0.006143
```

### From the stresses to their changes

With a finite basis, VASP's normal stresses carry an offset, which its energies don't, and which falls as one over the volume. It can be read from any strain that changes the volume, provided that both its cells settled and stayed in the same state. Between the two signs, Simpson's rule gives the work per volume as (σ₊ + 4σ₀ + σ₋)·ε/3, and the excess of that over the rise in energy per volume, divided by the change in relative volume, is the offset.

| strain | work (MPa) | rise in energy (MPa) | change in relative volume | offset (GPa) |
| --- | --- | --- | --- | --- |
| 1 | 0.24 | -0.10 | 0.020 | 0.017 |
| 2 | 0.15 | -0.29 | 0.020 | 0.022 |
| 3 | 0.22 | -0.17 | 0.020 | 0.019 |

Their median, 0.019 GPa, times the unstrained volume over the cell's own, is taken off every normal stress from here on. The values span 0.005 GPa. That leaves the unstrained cell with a stress of -0.003 -0.006 -0.003 0.001 0.000 -0.003 GPa.

Strain 1. Less the offset, the relaxed stress is 0.289 0.072 0.074 -0.017 -0.007 -0.009 GPa, and the opposite strain's -0.322 -0.100 -0.095 0.024 0.014 0.006. Half their difference is 0.306 0.086 0.085 -0.021 -0.010 -0.007 GPa. From the first points, with the atoms clamped, it is 0.646 0.280 0.258 0.007 -0.051 -0.101 GPa. The atoms relaxed away from where the strain put them. Taking half the difference between the two signs, the root mean square and the largest shift of each element are, in mÅ: Li 3.7 and 4.1; Al 12.6 and 14.0; Br 16.7 and 23.9; Er 8.4 and 9.4; Pb 14.5 and 14.8.

Strain 2. Less the offset, the relaxed stress is 0.078 0.152 0.067 -0.007 -0.002 0.009 GPa, and the opposite strain's -0.094 -0.199 -0.081 0.009 0.003 -0.022. Half their difference is 0.086 0.176 0.074 -0.008 -0.003 0.015 GPa. From the first points, with the atoms clamped, it is 0.280 0.689 0.166 -0.050 -0.043 0.078 GPa. The atoms relaxed away from where the strain put them. Taking half the difference between the two signs, the root mean square and the largest shift of each element are, in mÅ: Li 12.5 and 14.6; Al 4.7 and 5.9; Br 15.6 and 22.6; Er 2.4 and 2.7; Pb 7.2 and 9.0.

Strain 3. Less the offset, the relaxed stress is 0.078 0.061 0.206 -0.010 0.007 -0.008 GPa, and the opposite strain's -0.094 -0.089 -0.245 0.013 -0.010 -0.001. Half their difference is 0.086 0.075 0.225 -0.012 0.008 -0.004 GPa. From the first points, with the atoms clamped, it is 0.258 0.166 0.737 0.013 0.091 0.032 GPa. The atoms relaxed away from where the strain put them. Taking half the difference between the two signs, the root mean square and the largest shift of each element are, in mÅ: Li 20.3 and 21.2; Al 13.4 and 14.9; Br 20.5 and 33.1; Er 8.6 and 12.0; Pb 23.5 and 26.5.

Strain 4. Less the offset, the relaxed stress is -0.037 -0.019 -0.033 0.090 -0.005 -0.013 GPa, and the opposite strain's 0.026 0.002 0.008 -0.087 0.003 0.008. Half their difference is -0.031 -0.011 -0.021 0.088 -0.004 -0.011 GPa. From the first points, with the atoms clamped, it is 0.010 -0.076 0.020 0.232 0.045 -0.068 GPa. The atoms relaxed away from where the strain put them. Taking half the difference between the two signs, the root mean square and the largest shift of each element are, in mÅ: Li 14.1 and 19.8; Al 18.2 and 18.7; Br 21.4 and 31.9; Er 8.6 and 10.9; Pb 23.0 and 24.5.

Strain 5. Less the offset, the relaxed stress is -0.028 -0.015 0.011 -0.004 0.109 -0.019 GPa, and the opposite strain's 0.008 -0.007 -0.016 0.003 -0.105 0.015. Half their difference is -0.018 -0.004 0.013 -0.003 0.107 -0.017 GPa. From the first points, with the atoms clamped, it is -0.076 -0.065 0.136 0.045 0.373 0.010 GPa. The atoms relaxed away from where the strain put them. Taking half the difference between the two signs, the root mean square and the largest shift of each element are, in mÅ: Li 18.2 and 19.4; Al 17.6 and 20.2; Br 21.1 and 35.3; Er 13.8 and 19.4; Pb 18.7 and 21.7.

Strain 6. Less the offset, the relaxed stress is -0.015 0.009 -0.017 -0.008 -0.016 0.092 GPa, and the opposite strain's 0.004 -0.034 0.000 0.013 0.017 -0.090. Half their difference is -0.010 0.021 -0.008 -0.011 -0.017 0.091 GPa. From the first points, with the atoms clamped, it is -0.151 0.117 0.047 -0.068 0.010 0.394 GPa. The atoms relaxed away from where the strain put them. Taking half the difference between the two signs, the root mean square and the largest shift of each element are, in mÅ: Li 12.1 and 17.0; Al 17.8 and 21.8; Br 21.8 and 42.4; Er 12.4 and 16.6; Pb 9.1 and 11.1.

### Checks

The energies give a second estimate of each strain's stiffness, ε·Cε/|ε|², which owes nothing to the stresses. It can be much noisier, since the number of plane waves changes in steps with the cell, and so is only a check against gross errors. The sag is the work done on a cell, by the trapezoid rule, less its rise in energy, as a mean over the two signs. It is near zero if the response is linear, and large if the atoms or electrons fell into another state.

| strain | stiffness from the stresses (GPa) | from the energies (GPa) | mean sag (meV/atom) | largest shift of an atom (mÅ) | largest stress that the fit misses (GPa) |
| --- | --- | --- | --- | --- | --- |
| 1 | 30.6 | 30.6 | 0.000 | 29.6 | 0.001 |
| 2 | 17.6 | 17.0 | 0.005 | 30.0 | 0.001 |
| 3 | 22.5 | 22.0 | 0.005 | 33.8 | 0.001 |
| 4 | 5.9 | 5.7 | 0.004 | 35.0 | 0.001 |
| 5 | 7.1 | 7.0 | 0.002 | 36.2 | 0.001 |
| 6 | 6.1 | 6.0 | 0.002 | 44.1 | 0.001 |

To test the k-mesh, strain 1's relaxed cells were calculated again on a 4×3×2 mesh, without relaxing further. Less the offset, the stress came out, in GPa, as:

```
strain 1          0.2874 0.0707 0.0756 -0.0169 -0.0072 -0.0073
strain 1 reversed -0.3239 -0.1014 -0.0944 0.0242 0.0133 0.0072
```

Divided by the strain's smallest component, 1%, the change in half their difference moves a constant by at most 0.03 GPa.

To test the strain's size, strain 6 was repeated at half of it.

For ε₆ = 0.75%, the points were:

```
point 1
DAV:  11    -0.475449453573E+03   -0.22731E-06   -0.84271E-07   792   0.115E-02
   1 F= -.47544945E+03 E0= -.47544945E+03  d E =-.546134E-31
  in kB       0.63426    -0.67946    -0.38113    -1.94586     0.32860    -0.05575
  largest force 94.0 meV/Å
point 2
DAV:   8    -0.475452205258E+03   -0.33302E-06   -0.76755E-07   816   0.852E-03
   1 F= -.47545221E+03 E0= -.47545221E+03  d E =-.254638E-26
  in kB      -0.08465    -0.20773    -0.10949    -0.39986     0.05554     0.08614
  largest force 8.8 meV/Å
point 3
DAV:   7    -0.475452162826E+03    0.90894E-06   -0.11735E-05  1648   0.143E-02
   1 F= -.47545216E+03 E0= -.47545216E+03  d E =-.510267E-25
  in kB      -0.13852    -0.21270    -0.11353    -0.38411     0.03720     0.08439
  largest force 21.4 meV/Å
point 4
DAV:   8    -0.475452305610E+03    0.78349E-06   -0.64518E-07   736   0.101E-02
   1 F= -.47545231E+03 E0= -.47545231E+03  d E =-.504011E-25
  in kB      -0.11448    -0.21519    -0.08721    -0.43994     0.03185     0.08608
  largest force 5.9 meV/Å
point 5
DAV:   8    -0.475452276670E+03    0.10549E-05   -0.27744E-07   744   0.657E-03
   1 F= -.47545228E+03 E0= -.47545228E+03  d E =-.305628E-25
  in kB      -0.10336    -0.20963    -0.09366    -0.45345     0.01973     0.08328
  largest force 9.5 meV/Å
point 6
DAV:   7    -0.475452313798E+03   -0.10163E-05   -0.11185E-06   776   0.128E-02
   1 F= -.47545231E+03 E0= -.47545231E+03  d E =-.789632E-25
  in kB      -0.09392    -0.20842    -0.08930    -0.44637     0.03195     0.08558
  largest force 6.4 meV/Å
point 7
DAV:   7    -0.475452298198E+03    0.39818E-06   -0.86790E-07   736   0.117E-02
   1 F= -.47545230E+03 E0= -.47545230E+03  d E =-.660524E-25
  in kB      -0.10008    -0.19284    -0.07536    -0.44592     0.02538     0.09186
  largest force 6.3 meV/Å
point 8
DAV:   7    -0.475452313596E+03   -0.65442E-06   -0.13036E-06   720   0.136E-02
   1 F= -.47545231E+03 E0= -.47545231E+03  d E =-.694935E-25
  in kB      -0.10272    -0.20497    -0.09070    -0.43781     0.02162     0.08823
  largest force 4.6 meV/Å
point 9
DAV:   7    -0.475451978570E+03    0.51279E-07   -0.13529E-06   840   0.896E-03
   1 F= -.47545198E+03 E0= -.47545198E+03  d E =-.240066E-25
  in kB      -0.08299    -0.20581    -0.09629    -0.43005     0.00994     0.08815
  largest force 18.5 meV/Å
point 10
DAV:   7    -0.475452287944E+03   -0.25880E-06   -0.10573E-06   800   0.819E-03
   1 F= -.47545229E+03 E0= -.47545229E+03  d E =-.444100E-25
  in kB      -0.09611    -0.21632    -0.08918    -0.43762     0.02728     0.08826
  largest force 6.8 meV/Å
point 11
DAV:   6    -0.475452303849E+03    0.24066E-06   -0.33985E-06  1032   0.103E-02
   1 F= -.47545230E+03 E0= -.47545230E+03  d E =-.672209E-25
  in kB      -0.08998    -0.21685    -0.08944    -0.45414     0.03549     0.09111
  largest force 2.8 meV/Å
point 12
DAV:   7    -0.475451858608E+03    0.82838E-06   -0.95441E-06  1608   0.189E-02
   1 F= -.47545186E+03 E0= -.47545186E+03  d E =-.348392E-24
  in kB      -0.06887    -0.21087    -0.11619    -0.47880     0.05435     0.06512
  largest force 25.3 meV/Å
point 13
DAV:   7    -0.475452259873E+03    0.73731E-06   -0.34068E-06  1072   0.115E-02
   1 F= -.47545226E+03 E0= -.47545226E+03  d E =-.693507E-25
  in kB      -0.10030    -0.21766    -0.11601    -0.45682     0.04398     0.06767
  largest force 12.1 meV/Å
point 14
DAV:   7    -0.475452305657E+03   -0.13281E-06   -0.11141E-06   776   0.120E-02
   1 F= -.47545231E+03 E0= -.47545231E+03  d E =-.107907E-24
  in kB      -0.08330    -0.20772    -0.10785    -0.44958     0.03433     0.07951
  largest force 7.4 meV/Å
point 15
DAV:   9    -0.475450159960E+03   -0.10931E-05   -0.84864E-06  1560   0.127E-02
   1 F= -.47545016E+03 E0= -.47545016E+03  d E =-.168091E-23
  in kB      -0.11661    -0.28249    -0.07076    -0.38326    -0.03685     0.19758
  largest force 61.3 meV/Å
point 16
DAV:   9    -0.475452286375E+03    0.22672E-07   -0.21834E-06   976   0.846E-03
   1 F= -.47545229E+03 E0= -.47545229E+03  d E =-.117373E-24
  in kB      -0.09723    -0.21530    -0.08372    -0.43233     0.01111     0.10241
  largest force 5.9 meV/Å
point 17
DAV:   5    -0.475452286499E+03   -0.24593E-07   -0.14456E-07   696   0.439E-03
   1 F= -.47545229E+03 E0= -.47545229E+03  d E =-.118127E-24
  in kB      -0.09146    -0.21095    -0.07904    -0.43299     0.01150     0.10259
  largest force 6.3 meV/Å
```

For ε₆ = −0.75%, the points were:

```
point 1
DAV:  11    -0.475449187984E+03   -0.29713E-06   -0.96533E-07   864   0.112E-02
   1 F= -.47544919E+03 E0= -.47544919E+03  d E =-.243817E-26
  in kB      -0.87429     0.48998     0.08715     1.98855    -0.35166     0.04052
  largest force 91.4 meV/Å
point 2
DAV:   8    -0.475452060117E+03   -0.30016E-06   -0.13998E-06   944   0.926E-03
   1 F= -.47545206E+03 E0= -.47545206E+03  d E =-.276505E-25
  in kB      -0.20360     0.00315    -0.15210     0.40547    -0.07231    -0.10061
  largest force 7.8 meV/Å
point 3
DAV:   7    -0.475451864900E+03    0.13346E-06   -0.15790E-06   880   0.990E-03
   1 F= -.47545186E+03 E0= -.47545186E+03  d E =-.384727E-25
  in kB      -0.14427    -0.01366    -0.27026     0.37077    -0.02134    -0.11413
  largest force 19.2 meV/Å
point 4
DAV:   7    -0.475452130608E+03   -0.12306E-06   -0.10943E-06   840   0.726E-03
   1 F= -.47545213E+03 E0= -.47545213E+03  d E =-.796025E-25
  in kB      -0.21919    -0.01122    -0.18943     0.46185    -0.06390    -0.09151
  largest force 8.2 meV/Å
point 5
DAV:   7    -0.475452083276E+03    0.12270E-05   -0.88349E-07   800   0.539E-03
   1 F= -.47545208E+03 E0= -.47545208E+03  d E =-.572939E-25
  in kB      -0.20903    -0.01405    -0.20087     0.49663    -0.06477    -0.07771
  largest force 9.9 meV/Å
point 6
DAV:   6    -0.475452133109E+03    0.53817E-06   -0.23426E-06   944   0.995E-03
   1 F= -.47545213E+03 E0= -.47545213E+03  d E =-.511375E-25
  in kB      -0.19873    -0.00719    -0.18814     0.46426    -0.06485    -0.08968
  largest force 6.7 meV/Å
point 7
DAV:   7    -0.475452131361E+03   -0.38380E-06   -0.91569E-07   728   0.114E-02
   1 F= -.47545213E+03 E0= -.47545213E+03  d E =-.620194E-25
  in kB      -0.20276    -0.00651    -0.19301     0.45381    -0.06213    -0.09459
  largest force 8.0 meV/Å
point 8
DAV:   7    -0.475452092976E+03   -0.91708E-07   -0.62847E-07   784   0.675E-03
   1 F= -.47545209E+03 E0= -.47545209E+03  d E =-.137087E-24
  in kB      -0.19351    -0.00730    -0.23340     0.45219    -0.03922    -0.10308
  largest force 9.3 meV/Å
point 9
DAV:   6    -0.475452115402E+03   -0.43468E-06   -0.31775E-06   912   0.959E-03
   1 F= -.47545212E+03 E0= -.47545212E+03  d E =-.144587E-24
  in kB      -0.19048    -0.01129    -0.22239     0.45291    -0.04286    -0.10171
  largest force 8.3 meV/Å
point 10
DAV:   6    -0.475452140249E+03   -0.11494E-05   -0.21768E-06   872   0.814E-03
   1 F= -.47545214E+03 E0= -.47545214E+03  d E =-.943181E-25
  in kB      -0.20588    -0.01726    -0.21292     0.45915    -0.05260    -0.09750
  largest force 5.5 meV/Å
point 11
DAV:   5    -0.475452140600E+03   -0.11054E-07   -0.22457E-07   696   0.567E-03
   1 F= -.47545214E+03 E0= -.47545214E+03  d E =-.919061E-25
  in kB      -0.20113    -0.01241    -0.20748     0.45881    -0.05283    -0.09737
  largest force 5.9 meV/Å
```

Less the offset, the relaxed stress is -0.010 0.002 -0.011 -0.001 -0.010 0.043 GPa, and the opposite strain's 0.001 -0.018 0.001 0.005 0.010 -0.046. Half their difference is -0.005 0.010 -0.006 -0.003 -0.010 0.045 GPa. Doubled, that is -0.011 0.020 -0.013 -0.006 -0.020 0.089 GPa, against the whole strain's -0.010 0.021 -0.008 -0.011 -0.017 0.091. The difference has a part of 0.0024 GPa that is common to the three normal stresses, and at most 0.0041 GPa besides. The first is read as noise in the pressure, which any strain would have, and over a normal strain of 1% it is 0.24 GPa in a constant. The second holds noise as well as any curvature, and over the whole strain's smallest component, 1.5%, it is 0.28 GPa.

### The tensor

A least-squares fit of a tensor with the crystal's symmetry to all these stresses has 15 to spare. It leaves at most 0.14 GPa unexplained in a constant, and a standard deviation of 0.07 GPa. With the atoms relaxed it is, in GPa:

```
    30.6      8.6      8.5     -2.1     -1.2     -0.7
     8.6     17.6      7.5     -0.7     -0.3      1.5
     8.5      7.5     22.5     -1.3      0.9     -0.5
    -2.1     -0.7     -1.3      5.9     -0.2     -0.7
    -1.2     -0.3      0.9     -0.2      7.1     -1.1
    -0.7      1.5     -0.5     -0.7     -1.1      6.1
```

With the atoms clamped it is:

```
    64.6     28.0     25.8      0.7     -5.1    -10.0
    28.0     68.9     16.6     -5.0     -4.3      7.8
    25.8     16.6     73.7      1.3      9.1      3.1
     0.7     -5.0      1.3     15.4      3.0     -4.5
    -5.1     -4.3      9.1      3.0     24.8      0.6
   -10.0      7.8      3.1     -4.5      0.6     26.2
```

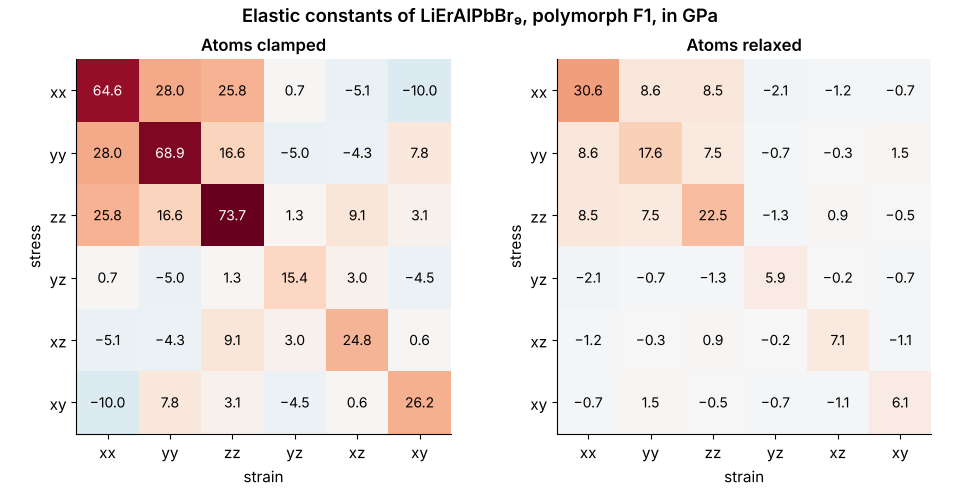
The elastic constants of polymorph F1 in GPa, with the atoms carried along by the strain (left) and after they relax (right). The atoms' own relaxation lowers the six diagonal constants by 53 to 77%.

The error bar of a constant is taken as the root of the summed squares of the fit's scatter, the change with the mesh and the change with the size of the strain, which is √(0.07² + 0.03² + 0.28²) = 0.29 GPa. A constant with an index of 1, 2 or 3 also has the noise in the pressure, which makes √(0.29² + 0.24²) = 0.38 GPa. It covers those alone, as far as the runs here test them. It leaves out the cutoff, the Fourier grids, the limit on forces, the stress left in the unstrained cell, the functional's error and the effect of temperature.

A crystal is mechanically stable if every strain costs energy, which needs all six eigenvalues to be positive in Kelvin's form, where each shear's row and column is multiplied by √2. They are 8.4, 11.7, 12.5, 16.0, 18.5 and 41.8 GPa. It is mechanically stable, since the tensor's least eigenvalue is 8.4 GPa, for a strain in the proportions ε₁ = 0.23, ε₂ = −0.44, ε₃ = 0.17, ε₄ = 0.69, ε₅ = 0.44, ε₆ = 1. This tests uniform strains only. The atoms relax within each strained cell's own size and symmetry, so an unstable vibration need not show.

### A polycrystal's moduli

The compliance is the tensor's inverse. In 1/TPa it is:

```
   41.46   -16.49    -9.65    12.11     9.49    11.01
  -16.49    74.83   -19.15    -3.42    -1.24   -21.93
   -9.65   -19.15    55.23     7.02    -7.68     7.28
   12.11    -3.42     7.02   178.50    11.06    25.54
    9.49    -1.24    -7.68    11.06   147.70    29.37
   11.01   -21.93     7.28    25.54    29.37   180.46
```

Voigt's bound gives every grain the same strain. With A = C₁₁ + C₂₂ + C₃₃ = 70.7, B = C₁₂ + C₁₃ + C₂₃ = 24.6 and D = C₄₄ + C₅₅ + C₆₆ = 19.1 GPa, the bulk modulus is (A + 2B)/9 = 13.3 GPa and the shear modulus (A − B + 3D)/15 = 6.9 GPa. Reuss's bound gives every grain the same stress. The same sums of the compliance are A′ = 171.53, B′ = -45.29 and D′ = 506.66 per TPa, so the bulk modulus is 1/(A′ + 2B′) = 12.4 GPa and the shear modulus 15/(4A′ − 4B′ + 3D′) = 6.3 GPa.

Hill's means of the two bounds are K = 12.8 GPa and G = 6.6 GPa. Young's modulus is then 9KG/(3K + G) = 16.9 GPa, and Poisson's ratio (3K − 2G)/(6K + 2G) = 0.281. The universal index of anisotropy comes from the ratios of the bounds, as 5 × 6.890/6.283 + 13.314/12.354 − 6 = 0.56, where an isotropic solid has 0.

Pugh's ratio K/G is 1.95. The larger it is, the more easily the crystal shears for its resistance to compression.

### How it depends on direction

Written with four indices, C_ijkl is the entry of Voigt's matrix, and S_ijkl is that of the compliance above, halved for each of its two pairs of indices that is a shear. Along a unit vector n, Young's modulus is 1/(S_ijkl n_i n_j n_k n_l), and the linear compressibility, by which a pressure shortens that direction, is S_ijkk n_i n_j. The shear modulus and Poisson's ratio also depend on a second direction at right angles, so the table has their ranges. The squares of the three sound speeds are the eigenvalues of C_ijkl n_j n_l over the density. The directions are those of the conventional cell.

| direction | Young's modulus (GPa) | linear compressibility (1/TPa) | shear modulus (GPa) | Poisson's ratio | sound speeds (km/s) |
| --- | --- | --- | --- | --- | --- |
| [1 0 0] | 24.1 | 15.32 | 5.1 to 7.7 | 0.15 to 0.48 | 1.07, 1.30, 2.58 |
| [0 1 0] | 13.4 | 39.15 | 4.8 to 6.5 | 0.22 to 0.26 | 1.06, 1.18, 1.97 |
| [0 0 1] | 17.9 | 27.76 | 5.2 to 6.7 | 0.08 to 0.43 | 1.08, 1.21, 2.22 |
| [1 1 0] | 16.5 | 26.01 | 5.3 to 7.1 | 0.18 to 0.39 | 1.11, 1.27, 2.27 |
| [1 −1 0] | 13.6 | 29.89 | 6.5 to 7.0 | 0.19 to 0.40 | 1.20, 1.21, 2.20 |
| [1 0 1] | 16.8 | 24.56 | 5.2 to 7.6 | 0.17 to 0.42 | 1.06, 1.32, 2.25 |
| [1 0 −1] | 16.6 | 27.31 | 6.0 to 7.6 | 0.22 to 0.32 | 1.15, 1.34, 2.16 |
| [0 1 1] | 14.6 | 35.65 | 5.5 to 6.4 | 0.06 to 0.41 | 1.11, 1.19, 2.04 |
| [0 1 −1] | 19.2 | 22.92 | 5.1 to 7.1 | 0.22 to 0.34 | 1.08, 1.26, 2.28 |
| [1 1 1] | 13.0 | 30.89 | 6.9 | 0.16 to 0.44 | 1.22, 1.28, 2.05 |
| [1 1 −1] | 17.2 | 21.99 | 5.8 to 8.8 | 0.22 to 0.40 | 1.13, 1.39, 2.23 |
| [1 −1 1] | 20.6 | 21.67 | 4.4 to 7.6 | 0.22 to 0.33 | 0.99, 1.31, 2.34 |
| [1 −1 −1] | 15.3 | 35.74 | 5.9 to 6.1 | 0.15 to 0.30 | 1.14, 1.23, 2.04 |

Over all directions, given as Cartesian unit vectors, Young's modulus runs from 11.6 GPa along (-0.37, 0.92, -0.11) to 25.4 GPa along (0.99, -0.09, -0.12), and the linear compressibility runs from 15.10 per TPa along (0.99, 0.11, -0.10) to 43.02 per TPa along (-0.05, 0.90, 0.43). The shear modulus runs from 4.2 to 9.3 GPa, and Poisson's ratio from 0.05 to 0.57.

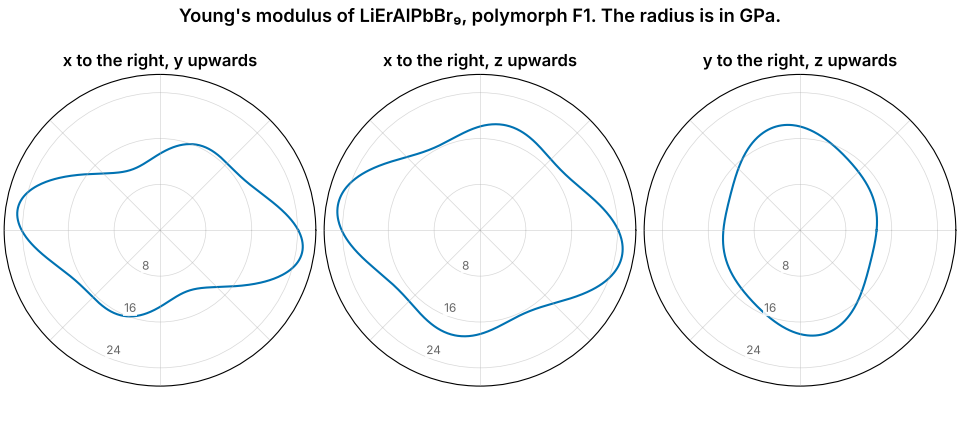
Young's modulus of polymorph F1 along each direction in the three Cartesian planes. An isotropic solid would give three equal circles. Over all directions, in these planes or not, it runs from 11.6 to 25.4 GPa.

### Sound and the Debye temperature

With the standard atomic masses, the cell's 2255.03 u in 812.64 Å³ make a density ρ of 4.608 g/cm³. In a polycrystal the longitudinal speed is √((K + 4G/3)/ρ) = 2.166 km/s and the transverse √(G/ρ) = 1.196 km/s. With these as v_l and v_t, Debye's mean speed is v = [(2/v_t³ + 1/v_l³)/3]^(−1/3) = 1.332 km/s. Averaging the single crystal's own 1/v³ over directions gives 1.317 km/s instead. With 26 atoms in the cell, Debye's wave number is k_D = (6π² N/V)^(1/3) = 1.2374 per Å, and the Debye temperature is ħ k_D v/k_B = 126 K. It governs the lattice's heat capacity at low temperatures, and ignores the optical branches.

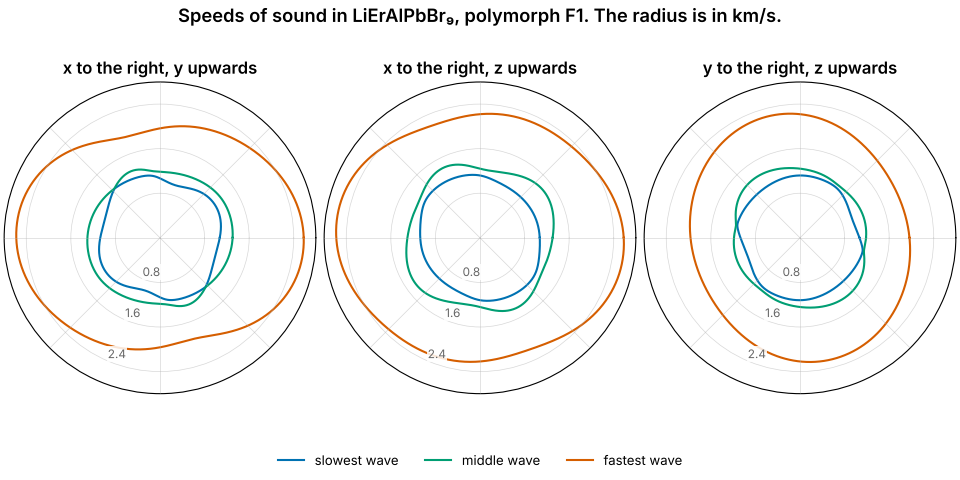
The phase speeds of the three sound waves of polymorph F1 along each direction in the three Cartesian planes. In these planes the slowest falls to 0.98 km/s, and the fastest reaches 2.59 km/s.

For error bars, the working above was repeated on 1,000 tensors. In each, every independent constant was shifted by a Gaussian draw with a standard deviation of 0.29 GPa. The noise in the pressure, 0.24 GPa, was drawn once for all the constants whose indices are both at most 3, and separately for each that has one such index. Half the range that holds the middle 68% of the results gives K = 12.8 ± 0.3 GPa, G = 6.6 ± 0.1 GPa, a Young's modulus of 16.9 ± 0.3 GPa, a Poisson's ratio of 0.281 ± 0.006, a longitudinal speed of 2.17 ± 0.02 km/s, a transverse speed of 1.20 ± 0.01 km/s and a Debye temperature of 126 ± 1 K. These leave out the uncertainty of Hill's mean itself, which the bounds put within ±0.5 GPa for K and ±0.3 GPa for G.

### Films

A film that is held to a substrate has an equal strain e in its plane and no stress on its faces. Its energy per volume is M e², where M is the plane's biaxial modulus, and its strain along the normal is proportional to e. The tensor gives these for the low-index planes:

| plane | biaxial modulus (GPa) | normal strain over e | energy at a misfit of 2% (meV/atom) |
| --- | --- | --- | --- |
| (1 0 0) | 23.2 | -0.54 | 1.8 |
| (0 1 0) | 25.3 | -0.94 | 2.0 |
| (0 0 1) | 26.4 | -0.70 | 2.1 |
| (1 1 0) | 23.8 | -0.66 | 1.9 |
| (1 0 1) | 21.1 | -0.68 | 1.6 |
| (1 0 −1) | 22.5 | -0.66 | 1.8 |
| (1 −1 0) | 22.4 | -0.87 | 1.8 |
| (0 1 1) | 30.3 | -0.87 | 2.4 |
| (0 1 −1) | 22.8 | -0.92 | 1.8 |
| (1 1 1) | 21.4 | -0.85 | 1.7 |
| (1 1 −1) | 23.4 | -0.66 | 1.8 |
| (1 −1 1) | 21.6 | -0.87 | 1.7 |
| (1 −1 −1) | 23.8 | -0.84 | 1.9 |

### How far to trust it

These are the constants of a perfect crystal at 0 K without vibrations. Warming usually softens a crystal, and pores soften a polycrystal much more. No error bar here covers the functional's own error. The cell has no centre of inversion, so a strain may polarise it. These constants are at zero electric field, and the sound speeds leave out the stiffening that such a polarisation would bring.

## Compression and biaxial strain of LiErAlPbBr9, polymorph F1

The elastic constants hold for small strains. These calculations go further, to see how the crystal stiffens under pressure, which of its bonds give way, and what it would cost to hold it to a substrate. They also follow its gap.

The values are for this polymorph's structure F1-1.

### The set-up

The settings and the unstrained structure are those of the elastic constants: VASP with plane waves up to 600 eV and r²SCAN+rVV10, in a cell of 26 atoms with a 3×3×1 k-mesh. There is no spin polarisation or spin–orbit coupling. The 4f electrons of Er are frozen in the core, as in the trivalent ion, so any moment of theirs, its coupling to strain and any change of valence are left out. Normal stresses first have the finite basis's offset taken off, which the strained cells put at 0.019 GPa, with tension positive, times the unstrained volume over the cell's own. The unstrained cell keeps a stress of -0.003 -0.006 -0.003 0.001 0.000 -0.003 GPa, with tension positive and in the order xx, yy, zz, yz, xz, xy. All pressures, stresses and energies here are counted from the unstrained cell's. A gap is the least over the k-mesh and the two k-points at which an earlier k-mesh had its band edges, so an edge that moved elsewhere, or to another k-point that was equivalent before the strain, would be missed. The k-points are in the calculated cell's reciprocal vectors. A relaxation starts from a guess in the open learned potential PET-OMat, as far as that stays near the start, and DFT takes it to forces under 10 meV/Å, or 20 after eight points. One that doesn't get there may end by repeating its best geometry. For each point the listings have VASP's last cycle, its energy in eV and its stress, and then the largest force. The stress is in kbar, in the order xx, yy, zz, xy, yz, zx, and is positive in compression, so a tenth of the mean of the first three is a pressure in GPa. The unstrained cell's last point was:

```
DAV:   5    -0.475453062581E+03   -0.10088E-07   -0.16636E-07   696   0.479E-03
   1 F= -.47545306E+03 E0= -.47545306E+03  d E =-.115994E-24
  in kB      -0.16346    -0.13450    -0.16657     0.02523    -0.01050     0.00229
```

The levels, in eV, are:

```
on the mesh  k = 0.0000 0.0000 0.0000  highest filled -0.5613  lowest empty 3.7810
on the mesh  k = 0.3333 0.0000 0.0000  highest filled -0.6298  lowest empty 3.5884
at an edge   k = 0.0000 0.0000 0.0000  highest filled -0.5613  lowest empty 3.7809
at an edge   k = 0.5000 0.0000 0.5000  highest filled -0.6541  lowest empty 3.4948
```

The gap is 3.4948 − (-0.5613) = 4.0561 eV.

### Under pressure

At each pressure the cell and the atoms relax to the least enthalpy, E + PV. The cell keeps its atoms and whatever symmetry it has, so a transition that needs a larger or less symmetric one would not show. Space groups are those found within 0.01 Å.

At a target of -0.50 GPa the points were:

```
point 1
DAV:  11    -0.475404633266E+03   -0.46083E-06   -0.68438E-07   856   0.104E-02
   1 F= -.47540463E+03 E0= -.47540463E+03  d E =-.480482E-29
  in kB      -4.45532    -4.42482    -4.46333    -0.10244     0.01805    -0.02817
  largest force 15.1 meV/Å
point 2
DAV:   9    -0.475387096730E+03    0.23058E-06   -0.29613E-06   928   0.107E-02
   1 F= -.47538710E+03 E0= -.47538710E+03  d E =-.251023E-29
  in kB      -5.06724    -4.92699    -5.04673     0.00612    -0.01848    -0.01288
  largest force 16.5 meV/Å
point 3
DAV:   9    -0.475375015536E+03   -0.12513E-06   -0.19842E-06   840   0.122E-02
   1 F= -.47537502E+03 E0= -.47537502E+03  d E =-.146482E-30
  in kB      -5.31903    -5.20683    -5.31269     0.05165    -0.01593     0.01390
  largest force 14.8 meV/Å
point 4
DAV:   8    -0.475374679421E+03   -0.14550E-06   -0.58956E-07   784   0.105E-02
   1 F= -.47537468E+03 E0= -.47537468E+03  d E =-.105365E-30
  in kB      -5.21472    -5.17510    -5.21809     0.03404    -0.00955     0.00458
  largest force 14.9 meV/Å
point 5
DAV:   8    -0.475379046963E+03   -0.22627E-06   -0.87850E-07   808   0.130E-02
   1 F= -.47537905E+03 E0= -.47537905E+03  d E =-.228878E-31
  in kB      -5.09204    -5.10241    -5.08761     0.02138    -0.01305    -0.00404
  largest force 11.0 meV/Å
point 6
DAV:   8    -0.475382213927E+03    0.39528E-06   -0.77242E-07   800   0.115E-02
   1 F= -.47538221E+03 E0= -.47538221E+03  d E =-.552006E-31
  in kB      -5.08500    -5.09518    -5.08378     0.00887    -0.01473    -0.00441
  largest force 11.7 meV/Å
point 7
DAV:   8    -0.475382226006E+03   -0.17468E-07   -0.45912E-07   808   0.994E-03
   1 F= -.47538223E+03 E0= -.47538223E+03  d E =-.171272E-30
  in kB      -5.15005    -5.12107    -5.16224     0.02035    -0.01008     0.00487
  largest force 8.2 meV/Å
```

The last point's cell, positions and forces are:

```
  volume of cell :      855.26
      direct lattice vectors                 reciprocal lattice vectors
     7.063243625 -0.011896460 -0.002936892     0.141565292 -0.001059678 -0.026303199
     0.063931561  7.634275850  0.036520946     0.000214769  0.131055006 -0.014342466
     2.961219881  1.731683398 15.867686753     0.000025707 -0.000301831  0.063049301

 POSITION                                       TOTAL-FORCE (eV/Angst)
 -----------------------------------------------------------------------------------
      4.11829      1.85522      4.51363        -0.002018     -0.005845      0.002883
      7.63680      1.03915      5.79323         0.007490      0.003257     -0.000492
      4.04542      4.33369      1.60311        -0.000225     -0.000215     -0.000270
      4.30187      3.13648     13.76271         0.000139      0.001258     -0.000500
      6.36841      0.60433      3.51860        -0.000135      0.001810      0.000887
      9.87743      2.67321     15.46426        -0.000222      0.001484     -0.000794
      6.14727      1.76770     13.77969        -0.000218      0.001943     -0.000477
      8.74160      6.93644     11.96233        -0.000498     -0.000730     -0.000650
      5.22209      4.49759      3.61937        -0.000159     -0.001191     -0.000794
      1.74591      1.17789      8.51064        -0.000408     -0.001289     -0.001354
      5.28702      2.20411      6.82261         0.000079     -0.001074      0.000461
      6.45502      6.10192      6.97480        -0.000491      0.000641      0.000804
      2.87670      5.18367      8.51482        -0.000601      0.001700     -0.000266
      1.77661      3.25158      4.90862        -0.000220     -0.001079     -0.000308
      5.36228      7.78038     10.16081        -0.000215     -0.000423     -0.000425
      4.98842      5.36438     13.91716        -0.000154     -0.000770     -0.001662
      2.21799      5.69711      1.58712        -0.000361     -0.002278     -0.000992
      6.71737      4.03713     10.47077        -0.000520      0.001650      0.000420
      2.95819      7.27594      5.21279         0.001360      0.003108     -0.001140
      3.10817      2.93226     11.78542        -0.001259      0.000586      0.000727
      3.41456      2.07384      1.47838        -0.000156     -0.001190      0.002486
      8.51136      6.49055     15.78045        -0.000700     -0.001253      0.000204
      4.14201      7.52897      7.64875        -0.000225     -0.000148     -0.000318
      7.67465      6.41946      9.49143         0.000447     -0.000226     -0.000078
      0.50474      2.92743      2.43394        -0.000137      0.000568      0.000272
      7.84753      4.41728     13.09619        -0.000593     -0.000294      0.001378
 -----------------------------------------------------------------------------------
    total drift:                               -0.004550     -0.008288      0.011779
```

The levels, in eV, are:

```
on the mesh  k = 0.0000 0.0000 0.0000  highest filled -0.9818  lowest empty 3.4105
on the mesh  k = 0.3333 0.0000 0.0000  highest filled -1.0387  lowest empty 3.2278
at an edge   k = 0.0000 0.0000 0.0000  highest filled -0.9818  lowest empty 3.4104
at an edge   k = 0.5000 0.0000 0.5000  highest filled -1.0576  lowest empty 3.1405
```

The gap is 3.1405 − (-0.9818) = 4.1223 eV.

At a target of 0.50 GPa the points were:

```
point 1
DAV:  11    -0.475418050113E+03   -0.54713E-07   -0.78589E-07   800   0.107E-02
   1 F= -.47541805E+03 E0= -.47541805E+03  d E =-.536736E-28
  in kB       4.41308     4.41104     4.43811     0.01807    -0.02276    -0.03876
  largest force 14.4 meV/Å
point 2
DAV:   9    -0.475412298101E+03    0.20170E-06   -0.91664E-07   840   0.104E-02
   1 F= -.47541230E+03 E0= -.47541230E+03  d E =-.158416E-23
  in kB       4.79539     4.80250     4.80043     0.02200    -0.00568    -0.00124
  largest force 12.3 meV/Å
point 3
DAV:   8    -0.475407726407E+03   -0.84673E-06   -0.86738E-07   848   0.111E-02
   1 F= -.47540773E+03 E0= -.47540773E+03  d E =-.415884E-22
  in kB       4.99949     5.04742     5.00419     0.02369    -0.00036     0.02374
  largest force 22.3 meV/Å
point 4
DAV:   8    -0.475410601096E+03   -0.67218E-06   -0.42880E-07   840   0.826E-03
   1 F= -.47541060E+03 E0= -.47541060E+03  d E =-.115847E-21
  in kB       4.88259     4.91883     4.86796     0.02198    -0.00146     0.00895
  largest force 8.2 meV/Å
```

The last point's cell, positions and forces are:

```
  volume of cell :      784.71
      direct lattice vectors                 reciprocal lattice vectors
     6.955803538  0.002644898 -0.004596159     0.143747624 -0.001635872 -0.026999036
     0.078366077  7.307223906 -0.025509888    -0.000061010  0.136804027 -0.013607544
     2.915856211  1.536227183 15.431452415     0.000042713  0.000225665  0.064772178

 POSITION                                       TOTAL-FORCE (eV/Angst)
 -----------------------------------------------------------------------------------
      4.07477      1.79712      4.36036        -0.003400      0.005387      0.005203
      7.52075      0.97693      5.64189         0.004082      0.000198     -0.002380
      3.97177      4.20108      1.53089        -0.000313     -0.000521      0.000003
      4.23858      2.86223     13.35783         0.000388      0.000240      0.000090
      6.27419      0.49492      3.38060        -0.001046      0.001889      0.001122
      9.67914      2.37718     15.02278         0.000047      0.001282      0.000278
      6.05867      1.47308     13.41885         0.000089      0.001140      0.000574
      8.69420      6.58761     11.62695         0.000276     -0.001593     -0.000412
      5.12701      4.31767      3.55195        -0.000243     -0.001123     -0.000770
      1.70397      1.12342      8.28173         0.000090     -0.001533     -0.001418
      5.23535      2.14747      6.65998         0.000028     -0.001440     -0.002002
      6.41029      5.75704      6.67477         0.000343      0.001305     -0.001365
      2.87213      4.78887      8.21201        -0.000753      0.000928     -0.000431
      1.74511      3.16502      4.77603        -0.000306     -0.001794     -0.002871
      5.27325      7.36273      9.89889        -0.000117     -0.001386     -0.000859
      4.89002      5.09261     13.55046         0.000162     -0.001411      0.000879
      2.15331      5.56669      1.48600         0.000148     -0.001329      0.000953
      6.57595      3.69989     10.16526         0.000977      0.000374      0.000600
      2.91343      6.91477      4.95483         0.000048      0.001862     -0.000608
      3.07268      2.70619     11.37285        -0.000411     -0.000100      0.000999
      3.37869      1.93698      1.36894        -0.000657      0.000806      0.001257
      8.42622      6.19634     15.31673         0.000164     -0.001266      0.001061
      4.10075      7.14648      7.37714        -0.000386     -0.000573      0.000068
      7.58329      6.04340      9.19610         0.000167     -0.000497     -0.000014
      0.49225      2.80707      2.29979         0.000135     -0.000606      0.000766
      7.73995      4.10923     12.77791         0.000487     -0.000238     -0.000725
 -----------------------------------------------------------------------------------
    total drift:                                0.007838      0.010958      0.003145
```

The levels, in eV, are:

```
on the mesh  k = 0.0000 0.0000 0.0000  highest filled -0.2645  lowest empty 4.0520
on the mesh  k = 0.3333 0.0000 0.0000  highest filled -0.3439  lowest empty 3.8459
at an edge   k = 0.0000 0.0000 0.0000  highest filled -0.2647  lowest empty 4.0521
at an edge   k = 0.5000 0.0000 0.5000  highest filled -0.3729  lowest empty 3.7464
```

The gap is 3.7464 − (-0.2645) = 4.0109 eV.

At a target of 1.00 GPa the points were:

```
point 1
DAV:  11    -0.475332534967E+03   -0.19796E-06   -0.53832E-07   864   0.953E-03
   1 F= -.47533253E+03 E0= -.47533253E+03  d E =-.125079E-27
  in kB       9.09394     9.02266     9.07741     0.04176    -0.04790    -0.08965
  largest force 18.1 meV/Å
point 2
DAV:   9    -0.475313078796E+03    0.91861E-06   -0.62880E-07   784   0.885E-03
   1 F= -.47531308E+03 E0= -.47531308E+03  d E =-.166689E-21
  in kB       9.84307     9.85421     9.84004     0.04838     0.00053    -0.01153
  largest force 10.4 meV/Å
point 3
DAV:   8    -0.475308616442E+03   -0.82900E-06   -0.89190E-07   856   0.843E-03
   1 F= -.47530862E+03 E0= -.47530862E+03  d E =-.272965E-20
  in kB       9.94429     9.99148     9.93469     0.02586    -0.00910     0.01861
  largest force 20.2 meV/Å
point 4
DAV:   7    -0.475312219297E+03   -0.52612E-06   -0.23692E-06   936   0.141E-02
   1 F= -.47531222E+03 E0= -.47531222E+03  d E =-.772792E-20
  in kB       9.84523     9.90096     9.86448     0.02548    -0.02093     0.00439
  largest force 10.1 meV/Å
point 5
DAV:   7    -0.475313903638E+03    0.12741E-05   -0.16375E-06   928   0.903E-03
   1 F= -.47531390E+03 E0= -.47531390E+03  d E =-.370673E-20
  in kB       9.78967     9.80043     9.75279     0.00556    -0.01245     0.00850
  largest force 30.6 meV/Å
point 6
DAV:   7    -0.475313853879E+03    0.32174E-06   -0.16933E-06   872   0.731E-03
   1 F= -.47531385E+03 E0= -.47531385E+03  d E =-.567393E-20
  in kB       9.80484     9.83392     9.79528     0.02234    -0.01277    -0.00428
  largest force 3.8 meV/Å
```

The last point's cell, positions and forces are:

```
  volume of cell :      763.95
      direct lattice vectors                 reciprocal lattice vectors
     6.910831701  0.007320353 -0.006631766     0.144676191 -0.001807371 -0.027206309
     0.082786814  7.225843692 -0.039788634    -0.000159429  0.138319875 -0.013456105
     2.893447496  1.490550537 15.287593176     0.000062346  0.000359218  0.065365696

 POSITION                                       TOTAL-FORCE (eV/Angst)
 -----------------------------------------------------------------------------------
      4.03388      1.77671      4.30422         0.001800      0.000880      0.001606
      7.47499      0.95402      5.59832         0.001659     -0.003003     -0.001662
      3.93863      4.16494      1.51171        -0.000140      0.000198      0.000066
      4.21267      2.80140     13.22428        -0.000021      0.000288      0.000146
      6.22815      0.46316      3.33725         0.000804      0.000897      0.002143
      9.60195      2.30590     14.87536        -0.000635     -0.000315     -0.000312
      6.02655      1.40970     13.29687        -0.000461     -0.000563     -0.000417
      8.66827      6.51105     11.51966        -0.000633     -0.000681     -0.000699
      5.08988      4.26695      3.53053        -0.000453     -0.000390      0.000094
      1.68733      1.11503      8.20358        -0.000377      0.000298     -0.000697
      5.20872      2.13435      6.59699        -0.000293      0.000696      0.001100
      6.38931      5.67846      6.58153         0.000144     -0.000231     -0.000172
      2.86870      4.69619      8.11902         0.000090     -0.000043     -0.000631
      1.73112      3.13588      4.73276         0.000125      0.000629      0.000233
      5.23649      7.26373      9.81504        -0.000228     -0.000380     -0.000194
      4.84794      5.03292     13.43230        -0.000803     -0.000364     -0.000147
      2.12236      5.52843      1.45857        -0.000687     -0.000396      0.000102
      6.51799      3.62656     10.06543        -0.000415      0.000428     -0.000774
      2.88882      6.82116      4.87701         0.000375      0.000678     -0.000393
      3.05353      2.66233     11.23928        -0.000215      0.000250     -0.000613
      3.36232      1.89871      1.33792        -0.000103     -0.000347      0.000170
      8.38016      6.12530     15.16823        -0.000583     -0.000433     -0.000659
      4.08245      7.05560      7.29093        -0.000693      0.000390      0.000587
      7.54398      5.95688      9.10403        -0.000164      0.000184      0.000582
      0.48181      2.76867      2.25753        -0.000046      0.001393     -0.000370
      7.69291      4.04450     12.67234         0.001952     -0.000063      0.000910
 -----------------------------------------------------------------------------------
    total drift:                                0.008325      0.003393      0.010815
```

The levels, in eV, are:

```
on the mesh  k = 0.0000 0.0000 0.0000  highest filled -0.0313  lowest empty 4.2687
on the mesh  k = 0.3333 0.0000 0.0000  highest filled -0.1199  lowest empty 4.0469
at an edge   k = 0.0000 0.0000 0.0000  highest filled -0.0311  lowest empty 4.2686
at an edge   k = 0.5000 0.0000 0.5000  highest filled -0.1523  lowest empty 3.9423
```

The gap is 3.9423 − (-0.0311) = 3.9734 eV.

At a target of 2.00 GPa the points were:

```
point 1
DAV:  11    -0.475054868279E+03   -0.19897E-06   -0.41253E-07   856   0.847E-03
   1 F= -.47505487E+03 E0= -.47505487E+03  d E =-.185191E-24
  in kB      18.67179    18.66683    18.64696    -0.00877     0.00040    -0.18089
  largest force 21.3 meV/Å
point 2
DAV:   7    -0.475013993719E+03   -0.12589E-05   -0.41237E-06  1216   0.128E-02
   1 F= -.47501399E+03 E0= -.47501399E+03  d E =-.135727E-23
  in kB      19.82198    19.86686    19.82664     0.04154    -0.02246     0.00189
  largest force 15.6 meV/Å
point 3
DAV:   8    -0.475010193397E+03    0.58571E-06   -0.65265E-07   792   0.890E-03
   1 F= -.47501019E+03 E0= -.47501019E+03  d E =-.443673E-22
  in kB      19.99251    20.04352    20.00261     0.02321    -0.00865     0.00557
  largest force 15.9 meV/Å
point 4
DAV:   7    -0.475016263065E+03    0.12849E-05   -0.92605E-07   840   0.105E-02
   1 F= -.47501626E+03 E0= -.47501626E+03  d E =-.735091E-22
  in kB      19.81830    19.86894    19.81195     0.01773    -0.00938     0.00402
  largest force 13.4 meV/Å
point 5
DAV:   6    -0.475016920980E+03   -0.10565E-05   -0.63148E-06  1376   0.125E-02
   1 F= -.47501692E+03 E0= -.47501692E+03  d E =-.806588E-22
  in kB      19.78880    19.79992    19.76763     0.02300    -0.01153     0.00575
  largest force 9.2 meV/Å
```

The last point's cell, positions and forces are:

```
  volume of cell :      731.69
      direct lattice vectors                 reciprocal lattice vectors
     6.834348990  0.014515224 -0.008421509     0.146290122 -0.002069248 -0.027582506
     0.089639099  7.103788445 -0.057506927    -0.000315142  0.140666282 -0.013298227
     2.859055654  1.429797555 15.056390755     0.000080621  0.000536109  0.066350760

 POSITION                                       TOTAL-FORCE (eV/Angst)
 -----------------------------------------------------------------------------------
      3.99169      1.74766      4.22547        -0.000356      0.008823     -0.002591
      7.37538      0.92849      5.50645         0.002990     -0.004673     -0.002875
      3.88708      4.10763      1.48584        -0.000280      0.000464     -0.000279
      4.17386      2.71890     13.00874        -0.000304     -0.000425      0.000478
      6.14950      0.41756      3.26401        -0.001660      0.000733     -0.000699
      9.48085      2.20812     14.64154         0.000142      0.000162      0.001245
      5.97610      1.32206     13.10028        -0.000938     -0.000899      0.002309
      8.61784      6.40444     11.35294         0.000958     -0.001506      0.000492
      5.03265      4.18751      3.49962        -0.000853      0.001810     -0.000258
      1.65462      1.10511      8.07740         0.000993     -0.000959      0.000573
      5.16701      2.11654      6.50579         0.000243     -0.000694     -0.001335
      6.34680      5.56462      6.44218         0.000026     -0.000169      0.000065
      2.85719      4.56191      7.97363         0.001171      0.000185      0.000657
      1.71269      3.09173      4.66345        -0.001451      0.000792      0.000551
      5.16872      7.11416      9.68924         0.001722      0.000066     -0.000023
      4.78114      4.95193     13.24034        -0.000007     -0.001136     -0.000411
      2.07568      5.46893      1.41877        -0.000630      0.000656     -0.000782
      6.42197      3.52098      9.91054         0.000569     -0.000595      0.000201
      2.85006      6.68954      4.75824        -0.000119     -0.000119      0.000462
      3.02103      2.60564     11.02764        -0.000300     -0.001712      0.001092
      3.33775      1.83999      1.28828        -0.001240      0.000950      0.000677
      8.30770      6.02559     14.93559        -0.001254     -0.000207     -0.000554
      4.04523      6.92268      7.16134        -0.000155     -0.000145      0.000492
      7.47266      5.83302      8.96341        -0.000277     -0.000301      0.000618
      0.47358      2.71558      2.18873         0.000516     -0.001986     -0.000516
      7.61484      3.95440     12.50598         0.000496      0.000886      0.000409
 -----------------------------------------------------------------------------------
    total drift:                               -0.005192      0.019219     -0.005115
```

The levels, in eV, are:

```
on the mesh  k = 0.0000 0.0000 0.0000  highest filled 0.3620  lowest empty 4.6299
on the mesh  k = 0.3333 0.0000 0.0000  highest filled 0.2593  lowest empty 4.3842
at an edge   k = 0.0000 0.0000 0.0000  highest filled 0.3620  lowest empty 4.6300
at an edge   k = 0.5000 0.0000 0.5000  highest filled 0.2219  lowest empty 4.2715
```

The gap is 4.2715 − 0.3620 = 3.9095 eV.

At a target of 3.00 GPa the points were:

```
point 1
DAV:  11    -0.474685208098E+03   -0.24850E-06   -0.57757E-07   872   0.106E-02
   1 F= -.47468521E+03 E0= -.47468521E+03  d E =-.308578E-51
  in kB      28.31294    28.44474    28.46428     0.08222    -0.02945    -0.15038
  largest force 27.2 meV/Å
point 2
DAV:   8    -0.474631693028E+03    0.64249E-06   -0.70682E-07   840   0.105E-02
   1 F= -.47463169E+03 E0= -.47463169E+03  d E =-.802012E-34
  in kB      29.86434    29.90112    29.88356     0.03460    -0.00416    -0.01565
  largest force 13.8 meV/Å
point 3
DAV:  10    -0.474630957108E+03   -0.85921E-06   -0.32011E-07   704   0.734E-03
   1 F= -.47463096E+03 E0= -.47463096E+03  d E =-.101150E-27
  in kB      29.90291    29.91884    29.88265     0.02822    -0.01353    -0.00019
  largest force 18.7 meV/Å
point 4
DAV:   6    -0.474635337812E+03    0.10091E-05   -0.11360E-05  1576   0.147E-02
   1 F= -.47463534E+03 E0= -.47463534E+03  d E =-.124520E-26
  in kB      29.79953    29.83677    29.79091     0.01700    -0.00550    -0.00264
  largest force 12.0 meV/Å
point 5
DAV:   9    -0.474640838652E+03    0.61990E-06   -0.40219E-07   712   0.751E-03
   1 F= -.47464084E+03 E0= -.47464084E+03  d E =-.218967E-26
  in kB      29.66424    29.66893    29.63951     0.01650    -0.02738     0.03661
  largest force 28.1 meV/Å
point 6
DAV:  10    -0.474636076587E+03    0.37472E-06   -0.34234E-07   688   0.712E-03
   1 F= -.47463608E+03 E0= -.47463608E+03  d E =-.159408E-26
  in kB      29.76025    29.78449    29.74826     0.02274    -0.01272     0.00366
  largest force 7.8 meV/Å
```

The last point's cell, positions and forces are:

```
  volume of cell :      707.13
      direct lattice vectors                 reciprocal lattice vectors
     6.770395327  0.020658883 -0.011522495     0.147661409 -0.002274944 -0.027848477
     0.095405115  7.013701160 -0.067081618    -0.000457243  0.142457540 -0.013252647
     2.826668973  1.392792907 14.874113415     0.000112326  0.000640715  0.067149556

 POSITION                                       TOTAL-FORCE (eV/Angst)
 -----------------------------------------------------------------------------------
      3.95639      1.71173      4.15231         0.006597     -0.001868      0.003745
      7.30729      0.90614      5.43441        -0.002393      0.001843      0.002935
      3.84027      4.06705      1.46770         0.000151      0.000279     -0.000494
      4.13578      2.66826     12.84050        -0.000528     -0.000110      0.000079
      6.08431      0.38496      3.20686         0.000033     -0.000088     -0.000304
      9.37602      2.14906     14.45795        -0.000011      0.000170     -0.000254
      5.92850      1.26839     12.94759        -0.000500     -0.000016     -0.000190
      8.56938      6.33590     11.22419        -0.000491     -0.000089     -0.000751
      4.98352      4.12957      3.47479        -0.000815     -0.000729     -0.000174
      1.62743      1.10244      7.97643         0.000008     -0.000121     -0.000763
      5.13207      2.10396      6.42468         0.000179      0.000252      0.000830
      6.30974      5.48442      6.33790         0.000020     -0.000086     -0.000519
      2.84805      4.47099      7.86346        -0.000401      0.000179     -0.000353
      1.70025      3.05617      4.60930         0.001000     -0.001030     -0.000726
      5.11416      7.01242      9.59219        -0.000324      0.000352     -0.000480
      4.72052      4.90165     13.08837        -0.000521      0.000162     -0.000376
      2.03361      5.42622      1.38885        -0.000419     -0.000282      0.000102
      6.33869      3.45215      9.78794        -0.000139      0.000443     -0.000402
      2.81711      6.58963      4.67041         0.000379      0.000380     -0.000010
      2.98576      2.57218     10.86509        -0.000312      0.000534     -0.000606
      3.31359      1.79858      1.25250        -0.000547     -0.000075      0.000194
      8.23649      5.96073     14.75327        -0.000589     -0.000080     -0.000212
      4.01575      6.83132      7.06349        -0.000410     -0.000227     -0.000195
      7.41317      5.74835      8.85548        -0.000165     -0.000074     -0.000107
      0.46381      2.67887      2.13862         0.000451     -0.000055     -0.000637
      7.54206      3.89867     12.37429        -0.000251      0.000333     -0.000334
 -----------------------------------------------------------------------------------
    total drift:                                0.006970     -0.001279      0.000761
```

The levels, in eV, are:

```
on the mesh  k = 0.0000 0.0000 0.0000  highest filled 0.6833  lowest empty 4.9268
on the mesh  k = 0.3333 0.0000 0.0000  highest filled 0.5684  lowest empty 4.6621
at an edge   k = 0.0000 0.0000 0.0000  highest filled 0.6831  lowest empty 4.9269
at an edge   k = 0.5000 0.0000 0.5000  highest filled 0.5259  lowest empty 4.5442
```

The gap is 4.5442 − 0.6833 = 3.8609 eV.

Together, the points are:

| pressure (GPa) | volume (Å³/atom) | energy (meV/atom) | a, b, c (Å) | space group | gap (eV) | Al–Br (Å) | Er–Br (Å) | Li–Br (Å) | Pb–Br (Å) |
| --- | --- | --- | --- | --- | --- | --- | --- | --- | --- |
| -0.500 | 32.895 | 2.72 | 7.0633, 7.6346, 16.2343 | P1 | 4.122 | 2.3165 | 2.7768 | 2.8171 | 3.0803 |
| 0.000 | 31.255 | 0.00 | 7.0065, 7.4273, 15.9704 | P1 | 4.056 | 2.3136 | 2.7691 | 2.7879 | 3.0663 |
| 0.505 | 30.181 | 1.63 | 6.9558, 7.3077, 15.7795 | P1 | 4.011 | 2.3108 | 2.7622 | 2.7670 | 3.0550 |
| 0.998 | 29.383 | 5.35 | 6.9108, 7.2264, 15.6302 | P1 | 3.973 | 2.3082 | 2.7559 | 2.7471 | 3.0451 |
| 1.996 | 28.142 | 16.77 | 6.8344, 7.1046, 15.3920 | P1 | 3.909 | 2.3031 | 2.7445 | 2.7157 | 3.0277 |
| 2.995 | 27.197 | 31.42 | 6.7704, 7.0147, 15.2042 | P1 | 3.861 | 2.2983 | 2.7343 | 2.6892 | 3.0127 |

By 2.99 GPa the crystal's lengths have changed by -4.53% on average, and its mean bond lengths by -0.66% for Al–Br, -1.26% for Er–Br, -3.54% for Li–Br and -1.75% for Pb–Br. The columns of bonds follow the same pairs of atoms at every pressure, those that at rest are within 1.2 times an atom's nearest distance and under 1 Å longer than the sum of the covalent radii, or else under 1.1 times that sum, counting only a cation's distances to anions.

The Birch–Murnaghan equation of third order is P = (3K/2)(x⁷ − x⁵)[1 + (3/4)(K′ − 4)(x² − 1)], with x = (V₀/V)^(1/3). With V₀ held at 31.255 Å³/atom, a fit to 6 points gives K = 12.4 ± 0.1 GPa and K′ = 8.30 ± 0.22, where the error bars are the standard errors of the fit. It returns the pressures -0.512 0.000 0.502 0.988 1.987 3.002 GPa, and misses none by more than 0.012. The same equation fitted to the energies, with V₀ free, gives V₀ = 31.280 Å³/atom, K = 12.4 GPa and K′ = 8.36. A single crystal under pressure has the same stress everywhere, so K should equal Reuss's bound from the elastic tensor, which is 12.4 GPa.

The parabola through the three points nearest to zero pressure gives the gap a slope of -111.1 ± 7.8 meV/GPa. Against the logarithm of the volume the slope, which is the gap's deformation potential, is +1.29 ± 0.02 eV. The error bar is the largest change as further points join the fit.

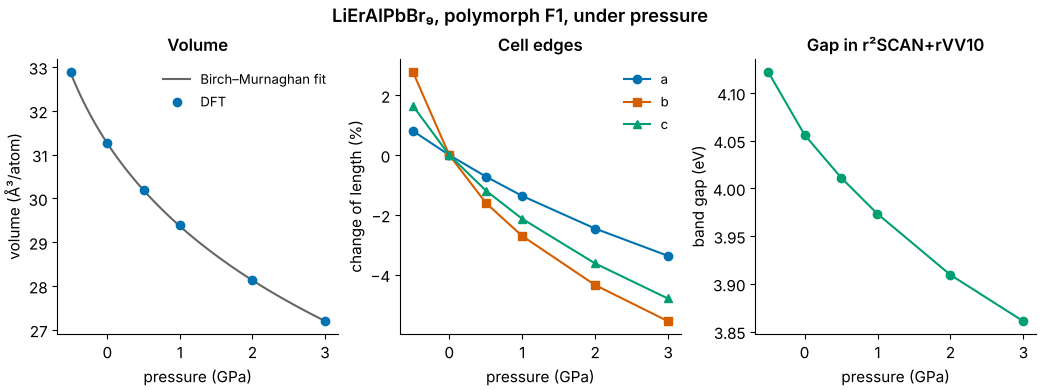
The volume of polymorph F1 against pressure (left), and the change in its cell's edges (middle) and its gap in DFT (right). That is the conventional P1 cell of these runs, whose a, b and c at rest are 7.01, 7.43 and 15.97 Å. At 2.99 GPa the volume is 13.0% smaller than at rest.

### As a strained film

The (0 0 1) planes are the lattice's most widely spaced, with the normal (0.00, 0.00, 1.00), and are the one orientation tried for a film. That plane is stretched or squeezed equally in all directions, as a substrate would hold it, with a positive misfit for a stretch, while the atoms, the thickness and the tilt of the cell's third axis relax. The cell is bulk crystal, with no surface or interface.

At a misfit of -3.0% the points were:

```
point 1
DAV:  11    -0.475314081414E+03   -0.58063E-06   -0.47269E-07   880   0.877E-03
   1 F= -.47531408E+03 E0= -.47531408E+03  d E =-.320616E-22
  in kB       9.48793     6.69330    -1.25651     0.89895     0.01625    -0.07424
  largest force 24.4 meV/Å
point 2
DAV:   9    -0.475317246956E+03    0.60007E-06   -0.42238E-06  1160   0.123E-02
   1 F= -.47531725E+03 E0= -.47531725E+03  d E =-.516087E-19
  in kB      10.27569     7.53550    -0.20582     0.73434    -0.01108     0.01171
  largest force 26.0 meV/Å
point 3
DAV:   8    -0.475317738197E+03    0.22644E-06   -0.18685E-06  1008   0.141E-02
   1 F= -.47531774E+03 E0= -.47531774E+03  d E =-.649254E-48
  in kB      10.60939     7.82163     0.09311     0.66901     0.00478     0.01706
  largest force 21.2 meV/Å
point 4
DAV:   8    -0.475318069909E+03   -0.23423E-06   -0.90323E-07   800   0.128E-02
   1 F= -.47531807E+03 E0= -.47531807E+03  d E =-.880302E-48
  in kB      10.50151     7.74291    -0.09638     0.70053    -0.00089    -0.01924
  largest force 14.3 meV/Å
point 5
DAV:   7    -0.475318075490E+03    0.33125E-06   -0.22932E-06  1040   0.117E-02
   1 F= -.47531808E+03 E0= -.47531808E+03  d E =-.544188E-47
  in kB      10.37264     7.59565    -0.28338     0.72083    -0.01727    -0.01568
  largest force 17.5 meV/Å
point 6
DAV:   6    -0.475318260850E+03   -0.26836E-06   -0.84262E-06  1616   0.178E-02
   1 F= -.47531826E+03 E0= -.47531826E+03  d E =-.414519E-47
  in kB      10.46412     7.66017    -0.24705     0.70051    -0.00426    -0.00182
  largest force 10.5 meV/Å
point 7
DAV:   9    -0.475317849723E+03   -0.69823E-06   -0.73536E-07   776   0.108E-02
   1 F= -.47531785E+03 E0= -.47531785E+03  d E =-.775737E-46
  in kB      10.45426     7.59543    -0.21769     0.72131    -0.03799     0.00296
  largest force 26.7 meV/Å
point 8
DAV:   7    -0.475318221534E+03    0.39418E-06   -0.29760E-06  1040   0.105E-02
   1 F= -.47531822E+03 E0= -.47531822E+03  d E =-.195252E-46
  in kB      10.48016     7.67978    -0.14900     0.70778    -0.01732     0.00361
  largest force 21.6 meV/Å
point 9
DAV:   6    -0.475318274347E+03   -0.53268E-06   -0.10112E-05  1616   0.120E-02
   1 F= -.47531827E+03 E0= -.47531827E+03  d E =-.137280E-46
  in kB      10.46029     7.65502    -0.16654     0.71398    -0.01373    -0.00183
  largest force 7.6 meV/Å
```

The last point's cell, positions and forces are:

```
  volume of cell :      784.42
      direct lattice vectors                 reciprocal lattice vectors
     6.796307147 -0.004138635 -0.043565951     0.146976269 -0.001620985 -0.025190021
     0.069539134  7.204050266 -0.057842563     0.000004396  0.138710466 -0.012491244
     2.756729903  1.440037275 15.992030691     0.000400413  0.000497295  0.062417342

 POSITION                                       TOTAL-FORCE (eV/Angst)
 -----------------------------------------------------------------------------------
      3.93448      1.65057      4.49985         0.002060     -0.002263      0.000074
      7.28803      0.84591      5.76426         0.004706      0.005828     -0.001565
      3.85627      4.10642      1.54520        -0.000335     -0.000141      0.000301
      4.05415      2.79262     13.84911        -0.000116     -0.000073     -0.000047
      6.05609      0.35823      3.47674         0.000915     -0.000128      0.000923
      9.33979      2.26379     15.45857        -0.000504     -0.000881      0.000104
      5.88799      1.42672     13.85554        -0.000758      0.000013      0.000036
      8.47215      6.53390     11.94875        -0.000265     -0.000660      0.000184
      4.97972      4.18016      3.59200         0.000449      0.000078      0.000647
      1.63545      1.12359      8.56943        -0.000814     -0.000669     -0.000207
      5.10050      2.08048      6.77962        -0.000041     -0.000076      0.000603
      6.26296      5.59518      6.94874        -0.000742     -0.000335     -0.000433
      2.80783      4.67240      8.55468        -0.000784     -0.000336     -0.000786
      1.67380      3.01688      4.86107         0.000813      0.002053      0.000070
      5.10779      7.34302     10.12404        -0.000271     -0.000897      0.000388
      4.66153      5.03231     14.07893        -0.000519     -0.000851      0.000389
      2.02597      5.45651      1.56732         0.000124     -0.000551     -0.000204
      6.33306      3.67267     10.55410        -0.000440     -0.000605      0.000021
      2.78466      6.67481      5.18487        -0.000183      0.001232     -0.001049
      2.93782      2.67906     11.82895        -0.000744     -0.000354     -0.000090
      3.29287      1.84297      1.33385         0.000199     -0.000686      0.000517
      8.12694      6.05232     15.88566        -0.000169     -0.000507     -0.000438
      3.97245      7.01613      7.59466         0.000089     -0.000633     -0.000440
      7.38979      5.95737      9.50465        -0.000197     -0.000163     -0.000207
      0.43887      2.64352      2.37554        -0.001583     -0.001879      0.000173
      7.48583      4.11422     13.16621        -0.000891      0.003485      0.001036
 -----------------------------------------------------------------------------------
    total drift:                                0.005282      0.003345     -0.005060
```

The levels, in eV, are:

```
on the mesh  k = 0.0000 0.0000 0.0000  highest filled -0.2359  lowest empty 3.9956
on the mesh  k = 0.3333 0.0000 0.0000  highest filled -0.3132  lowest empty 3.7914
at an edge   k = 0.0000 0.0000 0.0000  highest filled -0.2361  lowest empty 3.9957
at an edge   k = 0.5000 0.0000 0.5000  highest filled -0.3448  lowest empty 3.6963
```

The gap is 3.6963 − (-0.2359) = 3.9322 eV.

At a misfit of -1.5% the points were:

```
point 1
DAV:  11    -0.475419352937E+03   -0.33760E-06   -0.87502E-07   856   0.107E-02
   1 F= -.47541935E+03 E0= -.47541935E+03  d E =-.919097E-23
  in kB       4.41154     2.95969    -0.75053     0.29980     0.02766    -0.01200
  largest force 23.9 meV/Å
point 2
DAV:   8    -0.475420534698E+03   -0.92316E-06   -0.14748E-06   904   0.113E-02
   1 F= -.47542053E+03 E0= -.47542053E+03  d E =-.126328E-23
  in kB       4.83202     3.32444    -0.20240     0.22798    -0.00396    -0.00469
  largest force 18.1 meV/Å
point 3
DAV:   8    -0.475420471266E+03   -0.28878E-07   -0.76241E-07   920   0.982E-03
   1 F= -.47542047E+03 E0= -.47542047E+03  d E =-.295415E-23
  in kB       5.02925     3.45453    -0.00743     0.19904    -0.00252     0.00411
  largest force 13.1 meV/Å
point 4
DAV:   8    -0.475420506106E+03   -0.13182E-06   -0.29974E-06  1128   0.110E-02
   1 F= -.47542051E+03 E0= -.47542051E+03  d E =-.212414E-23
  in kB       5.02145     3.49324    -0.03920     0.21440    -0.01174     0.01421
  largest force 22.3 meV/Å
point 5
DAV:   7    -0.475420771183E+03   -0.92717E-06   -0.41454E-06  1248   0.133E-02
   1 F= -.47542077E+03 E0= -.47542077E+03  d E =-.224421E-22
  in kB       4.89035     3.38231    -0.19175     0.23081    -0.01329     0.00482
  largest force 10.5 meV/Å
point 6
DAV:   9    -0.475420666389E+03    0.59501E-06   -0.15769E-06   864   0.132E-02
   1 F= -.47542067E+03 E0= -.47542067E+03  d E =-.706257E-22
  in kB       4.84750     3.34723    -0.33874     0.22877    -0.00543    -0.01377
  largest force 22.4 meV/Å
point 7
DAV:   7    -0.475420831492E+03   -0.63414E-06   -0.15081E-06   936   0.941E-03
   1 F= -.47542083E+03 E0= -.47542083E+03  d E =-.370200E-22
  in kB       4.92776     3.40549    -0.18154     0.22200    -0.01399     0.00817
  largest force 6.9 meV/Å
```

The last point's cell, positions and forces are:

```
  volume of cell :      797.66
      direct lattice vectors                 reciprocal lattice vectors
     6.901388025 -0.004176410 -0.021192732     0.144817533 -0.001492151 -0.026036409
     0.070585661  7.315493990 -0.026646481     0.000041932  0.136647415 -0.013273773
     2.853703511  1.532442239 15.784806217     0.000194503  0.000228672  0.063294696

 POSITION                                       TOTAL-FORCE (eV/Angst)
 -----------------------------------------------------------------------------------
      4.02335      1.75288      4.46263        -0.003283      0.002873      0.005352
      7.44103      0.93675      5.72469         0.002087     -0.002351      0.002209
      3.93376      4.18442      1.55142         0.000175     -0.000113     -0.000091
      4.16235      2.87478     13.67836         0.000202      0.000294     -0.000423
      6.19470      0.45589      3.45460        -0.000062      0.000973      0.000866
      9.55417      2.37786     15.32687        -0.000604      0.000068      0.000082
      5.99369      1.49981     13.70923        -0.000801     -0.001002     -0.000282
      8.59671      6.62163     11.85013        -0.000268     -0.001075     -0.000724
      5.07985      4.29824      3.58325         0.000234      0.000965     -0.001773
      1.68322      1.13462      8.46461         0.000432     -0.000217      0.000566
      5.18866      2.13014      6.75325         0.000725      0.000303      0.000644
      6.34977      5.73994      6.86488         0.000495      0.000223     -0.000113
      2.84208      4.80240      8.43238         0.000365     -0.000418     -0.000310
      1.72175      3.12417      4.84187         0.000421      0.000375     -0.000786
      5.21309      7.42826     10.06039        -0.000132     -0.000896     -0.000028
      4.80142      5.10985     13.87695        -0.000739     -0.000494     -0.001143
      2.10872      5.54423      1.53959         0.000304      0.000866     -0.000408
      6.48799      3.74278     10.41345        -0.000184     -0.000896     -0.000358
      2.86298      6.87397      5.11385         0.000763      0.001299      0.000231
      3.01586      2.72483     11.67680        -0.000486     -0.001446      0.000261
      3.34588      1.92020      1.38175        -0.000007      0.000779     -0.001725
      8.30707      6.18451     15.67509         0.000158      0.000330     -0.001238
      4.05002      7.15378      7.53523         0.000153      0.000124     -0.000133
      7.50962      6.06703      9.40273        -0.000036      0.000103      0.000269
      0.47251      2.75941      2.36121         0.000504      0.000507     -0.000527
      7.64063      4.16218     13.02913        -0.000414     -0.001175     -0.000418
 -----------------------------------------------------------------------------------
    total drift:                                0.003215      0.003779      0.002771
```

The levels, in eV, are:

```
on the mesh  k = 0.0000 0.0000 0.0000  highest filled -0.4010  lowest empty 3.8993
on the mesh  k = 0.3333 0.0000 0.0000  highest filled -0.4726  lowest empty 3.7011
at an edge   k = 0.0000 0.0000 0.0000  highest filled -0.4012  lowest empty 3.8993
at an edge   k = 0.5000 0.0000 0.5000  highest filled -0.5000  lowest empty 3.6062
```

The gap is 3.6062 − (-0.4010) = 4.0072 eV.

At a misfit of +1.5% the points were:

```
point 1
DAV:  11    -0.475424319920E+03   -0.39516E-06   -0.93266E-07   824   0.112E-02
   1 F= -.47542432E+03 E0= -.47542432E+03  d E =-.591392E-27
  in kB      -4.35306    -2.41674     0.44237     0.12202    -0.06388    -0.02849
  largest force 16.0 meV/Å
point 2
DAV:   8    -0.475425335457E+03    0.62069E-06   -0.87720E-07   928   0.108E-02
   1 F= -.47542534E+03 E0= -.47542534E+03  d E =-.191598E-24
  in kB      -4.67239    -2.72463    -0.16349     0.03493    -0.00484     0.02144
  largest force 11.6 meV/Å
point 3
DAV:   9    -0.475425303173E+03    0.29578E-06   -0.11048E-06   776   0.124E-02
   1 F= -.47542530E+03 E0= -.47542530E+03  d E =-.555068E-25
  in kB      -4.66594    -2.77875    -0.21823     0.04687    -0.01643     0.02647
  largest force 16.6 meV/Å
point 4
DAV:   6    -0.475425416706E+03   -0.11530E-05   -0.95846E-06  1704   0.151E-02
   1 F= -.47542542E+03 E0= -.47542542E+03  d E =-.261925E-24
  in kB      -4.63719    -2.73416    -0.18096     0.03785    -0.01362     0.01795
  largest force 8.4 meV/Å
```

The last point's cell, positions and forces are:

```
  volume of cell :      829.05
      direct lattice vectors                 reciprocal lattice vectors
     7.111581624 -0.004283793  0.008993038     0.140649331 -0.001304023 -0.027219352
     0.072733129  7.538329148  0.014684716     0.000098025  0.132682329 -0.014314013
     3.009626974  1.666886797 15.471652862    -0.000081847 -0.000125176  0.064663743

 POSITION                                       TOTAL-FORCE (eV/Angst)
 -----------------------------------------------------------------------------------
      4.17699      1.86685      4.38825         0.001649     -0.001449      0.002827
      7.71463      1.04587      5.68047        -0.004752      0.006260     -0.002924
      4.06980      4.30518      1.56981         0.000166      0.000088      0.000020
      4.36516      3.04106     13.39783         0.000459     -0.000504     -0.000232
      6.43796      0.60901      3.42216         0.001228     -0.001295      0.000272
      9.97384      2.58269     15.10071        -0.000481     -0.000022      0.000090
      6.19317      1.65126     13.44871        -0.000271      0.000093     -0.000162
      8.83823      6.79466     11.68861        -0.000456      0.000699     -0.000537
      5.24613      4.45500      3.58161         0.000095     -0.001387      0.000928
      1.75995      1.14411      8.30584         0.000099     -0.000031     -0.000969
      5.32381      2.19743      6.70928         0.000789     -0.001023     -0.000257
      6.51266      6.01743      6.73458        -0.000300     -0.001584      0.000900
      2.90547      5.05993      8.25139        -0.001371     -0.000354     -0.001014
      1.78482      3.25945      4.82578         0.001793      0.000076     -0.001057
      5.41491      7.59974      9.95567        -0.000410      0.000324     -0.000264
      5.06591      5.26121     13.55923        -0.000391      0.001175      0.000730
      2.25341      5.67944      1.51782        -0.000514     -0.000470      0.001657
      6.79017      3.89586     10.18092         0.000871     -0.000141      0.000537
      3.00705      7.20612      5.01035         0.000978     -0.000758      0.000635
      3.16334      2.84829     11.42998         0.000375      0.001084     -0.000869
      3.43354      2.04735      1.44427         0.000125     -0.001325     -0.000363
      8.61183      6.39685     15.37668        -0.000310      0.000424      0.000186
      4.18729      7.41226      7.44799        -0.000237     -0.000163     -0.000386
      7.74199      6.28683      9.23648         0.000268     -0.000366      0.000141
      0.51546      2.94063      2.35449         0.000275     -0.000753      0.000183
      7.93337      4.27029     12.80309         0.000321      0.001403     -0.000072
 -----------------------------------------------------------------------------------
    total drift:                                0.005206     -0.006496      0.002434
```

The levels, in eV, are:

```
on the mesh  k = 0.0000 0.0000 0.0000  highest filled -0.7257  lowest empty 3.6367
on the mesh  k = 0.3333 0.0000 0.0000  highest filled -0.7939  lowest empty 3.4626
at an edge   k = 0.0000 0.0000 0.0000  highest filled -0.7257  lowest empty 3.6366
at an edge   k = 0.5000 0.0000 0.5000  highest filled -0.8189  lowest empty 3.3723
```

The gap is 3.3723 − (-0.7257) = 4.0980 eV.

At a misfit of +3.0% the points were:

```
point 1
DAV:  11    -0.475346487989E+03   -0.58169E-06   -0.81751E-07   840   0.116E-02
   1 F= -.47534649E+03 E0= -.47534649E+03  d E =-.790227E-28
  in kB      -7.88141    -4.04442     1.02045     0.27352    -0.03403    -0.05655
  largest force 18.5 meV/Å
point 2
DAV:   8    -0.475349303459E+03    0.92612E-06   -0.28388E-06  1104   0.143E-02
   1 F= -.47534930E+03 E0= -.47534930E+03  d E =-.215135E-22
  in kB      -8.35781    -4.48980    -0.06292     0.16457    -0.01386    -0.01138
  largest force 16.8 meV/Å
point 3
DAV:  10    -0.475349021593E+03   -0.48209E-06   -0.39863E-07   832   0.764E-03
   1 F= -.47534902E+03 E0= -.47534902E+03  d E =-.181891E-21
  in kB      -8.31640    -4.59468    -0.38499     0.17813    -0.00053     0.04376
  largest force 28.4 meV/Å
point 4
DAV:  10    -0.475348818816E+03   -0.97824E-06   -0.14151E-06   824   0.107E-02
   1 F= -.47534882E+03 E0= -.47534882E+03  d E =-.118928E-20
  in kB      -8.21491    -4.53987    -0.34779     0.14991    -0.00792     0.02820
  largest force 24.5 meV/Å
point 5
DAV:  11    -0.475349544126E+03    0.24612E-06   -0.22466E-07   792   0.618E-03
   1 F= -.47534954E+03 E0= -.47534954E+03  d E =-.131611E-19
  in kB      -8.23614    -4.43773    -0.07135     0.16254    -0.02742    -0.00052
  largest force 14.7 meV/Å
point 6
DAV:  13    -0.475349376710E+03   -0.10887E-05   -0.28371E-07   720   0.567E-03
   1 F= -.47534938E+03 E0= -.47534938E+03  d E =-.135104E-18
  in kB      -8.33968    -4.47947    -0.04356     0.16084     0.00243    -0.01390
  largest force 25.2 meV/Å
point 7
DAV:   8    -0.475349717568E+03    0.18226E-06   -0.46787E-07   832   0.899E-03
   1 F= -.47534972E+03 E0= -.47534972E+03  d E =-.134647E-19
  in kB      -8.39094    -4.54638    -0.15297     0.15230     0.00624     0.00603
  largest force 12.4 meV/Å
point 8
DAV:  10    -0.475349633907E+03    0.22992E-07   -0.78999E-07   768   0.952E-03
   1 F= -.47534963E+03 E0= -.47534963E+03  d E =-.158598E-20
  in kB      -8.33605    -4.51852    -0.22545     0.18479    -0.01373     0.01522
  largest force 25.5 meV/Å
point 9
DAV:   8    -0.475349936401E+03   -0.82137E-06   -0.10397E-06   888   0.841E-03
   1 F= -.47534994E+03 E0= -.47534994E+03  d E =-.808242E-20
  in kB      -8.30121    -4.46029    -0.17942     0.18440    -0.01135     0.01013
  largest force 18.8 meV/Å
```

The last point's cell, positions and forces are:

```
  volume of cell :      846.24
      direct lattice vectors                 reciprocal lattice vectors
     7.216668282 -0.004344195  0.021880958     0.138651345 -0.001243067 -0.027702887
     0.073798262  7.649736612  0.026101634     0.000123065  0.130772171 -0.014625407
     3.081117249  1.713149109 15.343942214    -0.000197931 -0.000220684  0.065236684

 POSITION                                       TOTAL-FORCE (eV/Angst)
 -----------------------------------------------------------------------------------
      4.24474      1.93122      4.38444         0.015525      0.007227      0.007668
      7.84382      1.08730      5.65613        -0.001589      0.006950     -0.004715
      4.12886      4.34499      1.58291        -0.000040     -0.000569      0.000269
      4.47058      3.12047     13.27108        -0.000870     -0.000773     -0.000845
      6.55033      0.67722      3.41240        -0.002322     -0.000627      0.000523
     10.18656      2.67394     14.99456        -0.000158     -0.000327      0.000361
      6.29385      1.72057     13.32583        -0.000964     -0.000656      0.000042
      8.95563      6.87276     11.61509        -0.000406     -0.000420     -0.000073
      5.31461      4.50145      3.58956         0.000342      0.000125     -0.000143
      1.79485      1.13634      8.24266        -0.001684      0.000070     -0.001378
      5.38339      2.22134      6.70883         0.003066     -0.002106     -0.001127
      6.59362      6.15110      6.67371        -0.000403     -0.000602      0.000038
      2.93488      5.18001      8.16411        -0.001010     -0.001086      0.000452
      1.79915      3.31375      4.82459        -0.000442     -0.001054     -0.000399
      5.51210      7.66683      9.90895        -0.000587      0.000086     -0.000227
      5.20452      5.33015     13.42628        -0.000928      0.000367     -0.000019
      2.32117      5.73094      1.51579        -0.000870     -0.000384     -0.000079
      6.94816      3.96491     10.07379        -0.000895     -0.000600     -0.000497
      3.08611      7.36662      4.96207        -0.001448     -0.001832      0.000621
      3.24705      2.92382     11.31553        -0.000397     -0.000759     -0.000367
      3.46628      2.09435      1.47076        -0.000316     -0.001636     -0.000734
      8.75235      6.46749     15.26580        -0.000692     -0.000145     -0.000418
      4.25286      7.53003      7.41086        -0.001127     -0.000791     -0.000710
      7.85764      6.38732      9.15864        -0.000546     -0.000780      0.000212
      0.52977      3.01316      2.35190         0.000194      0.000483      0.002006
      8.08120      4.32104     12.69980        -0.001430     -0.000163     -0.000460
 -----------------------------------------------------------------------------------
    total drift:                                0.014758      0.011563      0.013855
```

The levels, in eV, are:

```
on the mesh  k = 0.0000 0.0000 0.0000  highest filled -0.8817  lowest empty 3.4694
on the mesh  k = 0.3333 0.0000 0.0000  highest filled -0.9509  lowest empty 3.3288
at an edge   k = 0.0000 0.0000 0.0000  highest filled -0.8815  lowest empty 3.4694
at an edge   k = 0.5000 0.0000 0.5000  highest filled -0.9779  lowest empty 3.2436
```

The gap is 3.2436 − (-0.8815) = 4.1251 eV.

The stress that the unstrained cell keeps does work on any strain, which would favour one sign. So the strain energy is the energy less V₀ σ₀:ε, where ε is the whole strain of the relaxed cell. Together, the points are:

| misfit (%) | energy (meV/atom) | strain energy (meV/atom) | from the elastic tensor (meV/atom) | mean tension in the plane (GPa) | strain along the normal (%) | space group | gap (eV) |
| --- | --- | --- | --- | --- | --- | --- | --- |
| -3.0 | 5.18 | 5.15 | 4.63 | -0.921 | 2.59 | P1 | 3.932 |
| -1.5 | 1.24 | 1.22 | 1.16 | -0.432 | 1.17 | P1 | 4.007 |
| 0.0 | 0.00 | 0.00 | 0.00 | 0.000 | 0.00 | P1 | 4.056 |
| 1.5 | 1.06 | 1.08 | 1.16 | 0.354 | -0.97 | P1 | 4.098 |
| 3.0 | 3.97 | 4.01 | 4.63 | 0.624 | -1.84 | P1 | 4.125 |

The elastic tensor gives this plane a biaxial modulus M of 26.4 GPa, an energy of M e² per volume, and a strain along the normal of -0.70 e. The strain energies depart from that as the response stops being linear.

A strain can split a band edge or change which band it is, so the gap's slope is given for each side, from the unstrained point and the nearest other. For each 1% by which the misfit rises it is +33 ± 9 meV when squeezed and +28 ± 5 meV when stretched. The error bar is the change when the further point is used instead.

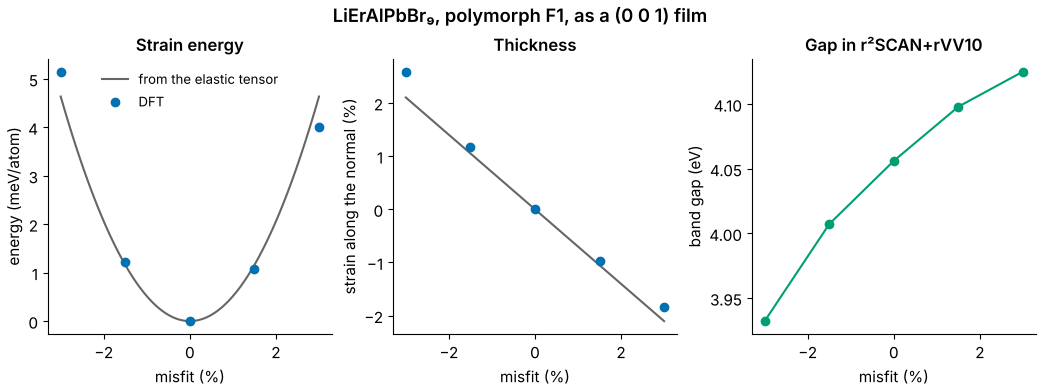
The strain energy of polymorph F1 when its (0 0 1) plane is stretched or squeezed equally in all directions (left), and its strain along the normal (middle) and its gap in DFT (right). The grey lines are what the elastic tensor predicts.

### How far to trust it

The error bars are those of the fits, and leave out the functional's error and the effect of temperature. These runs follow this polymorph alone, in its own cell and symmetry, so they would miss most transitions. These gaps are those of r²SCAN+rVV10, which are usually too small, so their changes mean more than their sizes.

## Ideal strength of LiErAlPbBr9, polymorph F1

The ideal strength is the highest stress that a perfect crystal bears before it gives way. A real one fails at its flaws far sooner, but the ideal strength sets the limit, and shows which bonds go first and whether shear or tension is the easier way to fail.

The values are for this polymorph's structure F1-1.

The settings and the unstrained structure are those of the elastic constants: VASP with plane waves up to 600 eV and r²SCAN+rVV10, in a cell of 26 atoms with a 3×3×1 k-mesh. There is no spin polarisation or spin–orbit coupling. The 4f electrons of Er are frozen in the core, as in the trivalent ion, so any moment of theirs, its coupling to strain and any change of valence are left out. A load is applied in steps, each to the last one's relaxed cell. One strain is imposed, and the other five and the atoms relax until those stresses match the unstrained cell's, to forces under 10 meV/Å, or 20 after eight points. A relaxation starts from a guess in the open learned potential PET-OMat, where that stays near the start. That guess could break a bond too soon, so where the stress falls by over 3% straight after its highest, the step is done again without it. A load ends once its stress has fallen by about 2% from its highest, or after twelve steps, or at a step that doesn't settle. So only the first peak is found, which may be a slip or a change of structure rather than a fracture. The first pull is across the most widely spaced planes. The shear slides the most widely spaced planes along their shortest repeat, in one sense only. The cell keeps whatever symmetry the load leaves it, so a weaker way of failing that breaks that symmetry, or needs a larger cell, would be missed. The numbers of k-points and of points in the Fourier grids stay as they were, so along a stretch the k-mesh gets finer and the grids coarser.

For each point the listings have VASP's last cycle, its energy in eV and its stress, and then the largest force. The stress is in kbar, in the order xx, yy, zz, xy, yz, zx, and is positive in compression. In the tables it is multiplied by −0.1 and resolved on the load. It is the true stress, and the strain is the engineering one. Normal stresses first have the finite basis's offset taken off, which is 0.019 GPa, with tension positive, times the unstrained volume over the cell's own. The unstrained cell keeps a stress of -0.003 -0.006 -0.003 0.001 0.000 -0.003 GPa, with tension positive and in the order xx, yy, zz, yz, xz, xy. Indices are the conventional cell's, and Cartesian directions refer to the frame that has x along a and y in the plane of a and b. The unstrained cell's last point was:

```
DAV:   5    -0.475453062581E+03   -0.10088E-07   -0.16636E-07   696   0.479E-03
   1 F= -.47545306E+03 E0= -.47545306E+03  d E =-.115994E-24
  in kB      -0.16346    -0.13450    -0.16657     0.02523    -0.01050     0.00229
```

Gaps are followed on the k-mesh alone, whose points are in the calculated cell's reciprocal vectors, so the true one may be smaller.

The levels, in eV, are:

```
on the mesh  k = 0.0000 0.0000 0.0000  highest filled -0.5613  lowest empty 3.7810
on the mesh  k = 0.3333 0.0000 0.0000  highest filled -0.6298  lowest empty 3.5884
```

The gap is 3.5884 − (-0.5613) = 4.1497 eV.

### The pull across (0 0 1)

In Cartesian axes the pull is along (0.00, 0.00, 1.00). Each step adds a strain of 3% to the last cell. At step 3 the stress fell when the relaxation started from the guess, so that run is set aside, and from that step on the listings are of runs without one.

Step 1:

```
point 1
DAV:  11    -0.475415830875E+03   -0.68885E-06   -0.60290E-07   848   0.958E-03
   1 F= -.47541583E+03 E0= -.47541583E+03  d E =-.672206E-18
  in kB       0.21368     0.22061    -4.12667     0.00015     0.05965     0.01009
  largest force 14.4 meV/Å
point 2
DAV:   9    -0.475417218412E+03   -0.13243E-06   -0.14936E-06   840   0.113E-02
   1 F= -.47541722E+03 E0= -.47541722E+03  d E =-.590190E-20
  in kB      -0.15385    -0.11378    -4.52260     0.02403     0.00981     0.01676
  largest force 12.0 meV/Å
point 3
DAV:   9    -0.475416930505E+03    0.84979E-06   -0.10536E-06   896   0.108E-02
   1 F= -.47541693E+03 E0= -.47541693E+03  d E =-.306541E-21
  in kB      -0.24236    -0.18650    -4.58550     0.02329    -0.01492     0.00915
  largest force 24.2 meV/Å
point 4
DAV:   7    -0.475417345619E+03   -0.86107E-07   -0.20463E-06   888   0.113E-02
   1 F= -.47541735E+03 E0= -.47541735E+03  d E =-.822367E-20
  in kB      -0.16502    -0.14173    -4.52953     0.03192    -0.01450     0.00378
  largest force 14.7 meV/Å
point 5
DAV:   8    -0.475416951634E+03    0.69358E-06   -0.63354E-07   792   0.998E-03
   1 F= -.47541695E+03 E0= -.47541695E+03  d E =-.145015E-19
  in kB      -0.17909    -0.16443    -4.53936     0.02591    -0.03611    -0.00466
  largest force 25.9 meV/Å
point 6
DAV:   8    -0.475417391892E+03    0.62921E-07   -0.46755E-07   784   0.856E-03
   1 F= -.47541739E+03 E0= -.47541739E+03  d E =-.717309E-20
  in kB      -0.16813    -0.14107    -4.50771     0.02909    -0.01617    -0.00584
  largest force 9.1 meV/Å
```

The last point's cell, positions and forces are:

```
  volume of cell :      824.74
      direct lattice vectors                 reciprocal lattice vectors
     6.974117732  0.028430506 -0.005317782     0.143375646 -0.001979904 -0.025886130
     0.105914515  7.352466882  0.024274967    -0.000565324  0.136063042 -0.013970403
     2.927659392  1.664032189 16.088169120     0.000048244 -0.000205956  0.062170000

 POSITION                                       TOTAL-FORCE (eV/Angst)
 -----------------------------------------------------------------------------------
      4.08799      1.77696      4.55498         0.004929     -0.005751     -0.002063
      7.53675      0.99388      5.83171         0.007406     -0.005103      0.001150
      3.99444      4.20945      1.60262        -0.000732      0.000054      0.000324
      4.25648      3.03260     13.97796        -0.000585      0.000249      0.000196
      6.28844      0.50992      3.55826        -0.000117      0.000330      0.000224
      9.72736      2.57278     15.64974        -0.000383      0.000976      0.000416
      6.10153      1.67040     13.99466        -0.000309      0.000315      0.000349
      8.69706      6.79370     12.09585        -0.000877      0.000238     -0.000524
      5.14985      4.34844      3.63268         0.000117      0.001231     -0.000365
      1.72648      1.20489      8.60579        -0.001214      0.000489     -0.000229
      5.24655      2.18624      6.85117        -0.000799      0.001062      0.000869
      6.45995      5.84100      7.10238        -0.000607      0.000262      0.000023
      2.91673      4.92716      8.67299        -0.000530     -0.000286      0.000496
      1.75557      3.14749      4.91147         0.000021      0.000096      0.000644
      5.32636      7.59062     10.25446        -0.000986      0.000217      0.000196
      4.91132      5.26460     14.16382        -0.000675      0.000715     -0.000824
      2.16009      5.56172      1.60996        -0.000623      0.001364     -0.000174
      6.63233      3.89580     10.67526        -0.000461     -0.000501      0.000251
      2.96219      6.93735      5.31181        -0.000076     -0.000573      0.000469
      3.10282      2.85478     11.97744        -0.000664     -0.000583      0.000099
      3.39349      1.94783      1.44668        -0.000115      0.000884     -0.000522
      8.42792      6.34024     16.01541        -0.000456      0.001359     -0.001066
      4.14325      7.26089      7.73814        -0.001098      0.000687     -0.000385
      7.63786      6.22462      9.63277        -0.000768      0.000855      0.000438
      0.50292      2.77631      2.43471        -0.000236      0.001792      0.000017
      7.76131      4.33004     13.29410        -0.000162     -0.000376     -0.000012
 -----------------------------------------------------------------------------------
    total drift:                                0.022156     -0.011425     -0.015142
```

The levels, in eV, are:

```
on the mesh  k = 0.0000 0.0000 0.0000  highest filled -0.6580  lowest empty 3.6448
on the mesh  k = 0.3333 0.0000 0.0000  highest filled -0.7242  lowest empty 3.4661
```

The gap is 3.4661 − (-0.6580) = 4.1241 eV.

Step 2:

```
point 1
DAV:  12    -0.475332792053E+03   -0.31370E-06   -0.51659E-07   856   0.777E-03
   1 F= -.47533279E+03 E0= -.47533279E+03  d E =-.212875E-18
  in kB       0.16964     0.14986    -4.93471    -0.08780    -0.07156    -0.06993
  largest force 14.2 meV/Å
point 2
DAV:   9    -0.475334867312E+03   -0.83556E-06   -0.18830E-06   824   0.129E-02
   1 F= -.47533487E+03 E0= -.47533487E+03  d E =-.363034E-48
  in kB      -0.18655    -0.02741    -5.66874    -0.01898    -0.08386    -0.03008
  largest force 11.2 meV/Å
point 3
DAV:   9    -0.475335285195E+03   -0.46888E-06   -0.23227E-06   944   0.115E-02
   1 F= -.47533529E+03 E0= -.47533529E+03  d E =-.329276E-46
  in kB      -0.28580    -0.15493    -6.24690     0.00970    -0.06962    -0.00811
  largest force 10.3 meV/Å
point 4
DAV:   9    -0.475335501489E+03   -0.66988E-06   -0.62888E-07   824   0.971E-03
   1 F= -.47533550E+03 E0= -.47533550E+03  d E =-.803327E-47
  in kB      -0.21133    -0.16129    -6.25031     0.03691    -0.03204     0.00011
  largest force 11.8 meV/Å
point 5
DAV:   8    -0.475335592182E+03   -0.59260E-06   -0.93578E-07   800   0.130E-02
   1 F= -.47533559E+03 E0= -.47533559E+03  d E =-.118051E-46
  in kB      -0.14150    -0.15611    -6.13444     0.04708     0.02841     0.00972
  largest force 7.8 meV/Å
```

The last point's cell, positions and forces are:

```
  volume of cell :      835.50
      direct lattice vectors                 reciprocal lattice vectors
     6.958462947  0.112073150  0.026774059     0.143864619 -0.003453599 -0.025754972
     0.194194450  7.253117156  0.112147394    -0.002166860  0.138164535 -0.015183294
     3.016870008  1.871639633 16.600948689    -0.000217387 -0.000927798  0.060381629

 POSITION                                       TOTAL-FORCE (eV/Angst)
 -----------------------------------------------------------------------------------
      4.11652      1.79826      4.73677         0.006707     -0.003025      0.002682
      7.55389      1.10580      6.02425        -0.000259      0.002586     -0.001429
      4.00793      4.17943      1.66258        -0.000604     -0.000075     -0.001091
      4.37062      3.25372     14.49753        -0.000249      0.000513      0.001929
      6.31451      0.54726      3.75923        -0.000750      0.000365     -0.000593
      9.82583      2.85700     16.19155         0.000398     -0.000634      0.001731
      6.24092      1.92771     14.51231        -0.000345     -0.001317      0.000031
      8.78538      7.03204     12.50596        -0.000299     -0.002583      0.000971
      5.15315      4.35602      3.69764         0.000511     -0.000580      0.000122
      1.75268      1.35665      8.82080        -0.001420     -0.001010     -0.000924
      5.26036      2.30552      7.00704        -0.001260     -0.000995      0.001157
      6.60230      5.88486      7.52313        -0.000519      0.001812     -0.001716
      3.07319      4.99971      9.11854        -0.001768      0.000583     -0.001152
      1.77569      3.14771      4.99417         0.001501     -0.002353     -0.000910
      5.43388      7.76978     10.58752        -0.000698     -0.004738      0.001911
      4.99539      5.49403     14.67499         0.000865     -0.000899      0.002156
      2.14963      5.50077      1.69253         0.001028      0.000975      0.000026
      6.75376      4.08887     11.16763         0.000875      0.001448     -0.000961
      3.09998      6.86661      5.66400        -0.000142      0.001555     -0.002018
      3.23617      3.03445     12.48839        -0.001126      0.004325      0.001686
      3.43574      1.91462      1.50351        -0.000388      0.002244     -0.001556
      8.52149      6.55026     16.59143        -0.000353      0.001462     -0.001110
      4.26739      7.30629      8.08234        -0.000191      0.000868     -0.000210
      7.75598      6.38875     10.04776        -0.000642      0.000347      0.001221
      0.53528      2.69704      2.52389        -0.000529     -0.000551     -0.000892
      7.85972      4.59995     13.77793        -0.000341     -0.000319     -0.001060
 -----------------------------------------------------------------------------------
    total drift:                                0.016903      0.004773     -0.005895
```

The levels, in eV, are:

```
on the mesh  k = 0.0000 0.0000 0.0000  highest filled -0.7577  lowest empty 3.5428
on the mesh  k = 0.3333 0.0000 0.0000  highest filled -0.8286  lowest empty 3.3641
```

The gap is 3.3641 − (-0.7577) = 4.1218 eV.

Step 3:

```
point 1
DAV:  16    -0.475096014341E+03    0.34299E-06   -0.11823E-06   864   0.121E-02
   1 F= -.47509601E+03 E0= -.47509601E+03  d E =-.165791-140
  in kB      -6.74794    -4.55483   -23.98187    -0.89130    -0.16735    -1.43539
  largest force 548.4 meV/Å
point 2
DAV:  10    -0.475233817541E+03   -0.35711E-06   -0.15020E-06  1000   0.100E-02
   1 F= -.47523382E+03 E0= -.47523382E+03  d E =-.138206E-39
  in kB       0.34016    -0.20888    -6.09057     0.47029     0.56845     0.61506
  largest force 56.5 meV/Å
point 3
DAV:  10    -0.475247092784E+03   -0.28458E-07   -0.11066E-06   928   0.978E-03
   1 F= -.47524709E+03 E0= -.47524709E+03  d E =-.157815E-40
  in kB       0.06183     0.04029    -6.34940     0.22466     0.08520     0.03508
  largest force 24.4 meV/Å
point 4
DAV:  10    -0.475251212156E+03    0.47132E-07   -0.19600E-06   952   0.117E-02
   1 F= -.47525121E+03 E0= -.47525121E+03  d E =-.223104E-39
  in kB      -0.25831     0.15855    -5.31248     0.02395    -0.22412    -0.15982
  largest force 26.8 meV/Å
point 5
DAV:   9    -0.475251440400E+03   -0.20460E-06   -0.11523E-06   880   0.767E-03
   1 F= -.47525144E+03 E0= -.47525144E+03  d E =-.146129E-38
  in kB      -0.25881    -0.12828    -5.05252    -0.02654    -0.11505    -0.11689
  largest force 32.8 meV/Å
point 6
DAV:   9    -0.475251633289E+03    0.55325E-07   -0.16779E-06   928   0.113E-02
   1 F= -.47525163E+03 E0= -.47525163E+03  d E =-.262062E-39
  in kB      -0.15038    -0.34386    -5.02794     0.02075     0.06690     0.04193
  largest force 24.3 meV/Å
point 7
DAV:   7    -0.475252120935E+03   -0.46598E-06   -0.48971E-06  1264   0.148E-02
   1 F= -.47525212E+03 E0= -.47525212E+03  d E =-.898101E-40
  in kB      -0.10745    -0.11364    -5.00469     0.04718    -0.04639     0.00612
  largest force 7.9 meV/Å
```

The last point's cell, positions and forces are:

```
  volume of cell :      840.09
      direct lattice vectors                 reciprocal lattice vectors
     6.961621943  0.235548131  0.097156977     0.144202637 -0.005648474 -0.026284849
     0.326147319  7.091679604  0.265329103    -0.004554969  0.141877964 -0.017591266
     3.216364884  2.231638101 17.165894737    -0.000745765 -0.002161004  0.058675720

 POSITION                                       TOTAL-FORCE (eV/Angst)
 -----------------------------------------------------------------------------------
      4.19732      1.84227      4.94270        -0.004696      0.004184     -0.004736
      7.63354      1.28202      6.29783        -0.001806      0.003112      0.004665
      4.06757      4.12629      1.76165        -0.002070     -0.002412     -0.002043
      4.61200      3.63725     15.11371         0.004645      0.001626      0.002115
      6.74437      7.69517      4.31633        -0.001371     -0.000774     -0.001417
     10.06419      3.32898     16.85503        -0.002552      0.000184      0.000989
      6.51868      2.36676     15.16127        -0.001060      0.000234     -0.000257
      8.96028      7.43354     12.99526         0.000176      0.000065      0.001829
      5.19566      4.37704      3.79580         0.003224      0.001327      0.003642
      1.79284      1.60578      8.98653        -0.001114      0.000845     -0.003228
      5.29879      2.51426      7.17779         0.002261      0.000896     -0.000895
      6.84566      5.97350      8.06833        -0.000152     -0.001543     -0.000960
      3.31475      5.12918      9.67932         0.000010     -0.001569      0.000753
      1.82958      3.16139      5.09319         0.002404      0.000322      0.003817
      5.61201      8.02464     10.99970        -0.000213     -0.000030      0.001514
      5.19989      5.88737     15.26959         0.000672      0.000745      0.000765
      2.17241      5.39473      1.77765         0.000636     -0.000586     -0.000175
      7.00758      4.38360     11.78963         0.000279     -0.000399      0.000771
      3.34878      6.76938      6.11867         0.000238      0.000105     -0.002105
      3.50466      3.34689     13.09949        -0.002084     -0.001790     -0.004079
      3.53658      1.85385      1.62334         0.000473     -0.000793      0.000249
      8.78020      6.89456     17.27078         0.002543     -0.001065     -0.000487
      4.47828      7.38546      8.51634        -0.000333     -0.001443      0.001918
      7.96318      6.65282     10.56725         0.000560     -0.001052     -0.000836
      0.60934      2.58767      2.64309         0.000811     -0.000801     -0.001773
      8.09093      5.03252     14.37503        -0.001480      0.000611     -0.000034
 -----------------------------------------------------------------------------------
    total drift:                                0.002173      0.005892      0.001753
```

The levels, in eV, are:

```
on the mesh  k = 0.0000 0.0000 0.0000  highest filled -0.8177  lowest empty 3.5005
on the mesh  k = 0.3333 0.0000 0.0000  highest filled -0.8897  lowest empty 3.3171
```

The gap is 3.3171 − (-0.8177) = 4.1348 eV.

The table follows the longest of each kind of bond that the unstrained crystal has, which are the contacts within 1.2 times an atom's nearest distance and under 1 Å longer than the sum of the covalent radii, or else under 1.1 times that sum, counting only a cation's distances to anions. Together, the steps are:

| strain (%) | stress (GPa) | energy (meV/atom) | volume (Å³/atom) | space group | gap on the mesh (eV) | longest Al–Br (Å) | longest Er–Br (Å) | longest Li–Br (Å) | longest Pb–Br (Å) |
| --- | --- | --- | --- | --- | --- | --- | --- | --- | --- |
| 0.00 | -0.003 | 0.00 | 31.255 | P1 | 4.150 | 2.348 | 2.823 | 3.098 | 3.400 |
| 3.00 | 0.432 | 1.37 | 31.721 | P1 | 4.124 | 2.345 | 2.821 | 3.190 | 3.448 |
| 6.08 | 0.595 | 4.52 | 32.135 | P1 | 4.122 | 2.342 | 2.821 | 3.306 | 3.487 |
| 9.30 | 0.482 | 7.73 | 32.311 | P1 | 4.135 | 2.339 | 2.820 | 3.385 | 3.511 |

In the relaxed steps the other five stresses stay within 0.005 GPa of the unstrained cell's. The first step's rise in stress over its strain is 14.5 GPa, where the elastic tensor, calculated separately, gives 18.1 for a very small one. The work of a step is the mean of stress times volume at its two ends, times its logarithmic strain, summed over the components. Up to step 2 that comes to 4.3 meV per atom, against a rise in energy of 4.5.

The highest stress is 0.59 GPa, at step 2, so the peak lies at a strain between 3.0 and 9.3%. If the curve bends downwards, no step rises by more than the one before it, so the peak is at most 2 × 0.432 − (-0.003) = 0.87 GPa. The strength is then 0.59 to 0.87 GPa. At step 3 the bond that has stretched most in proportion, which need not be the longest, is Li–Br, from 3.10 Å at rest to 3.38.

### The pull along [0 1 0]

In Cartesian axes the pull is along (0.01, 1.00, 0.00). Each step adds a strain of 3% to the last cell. At step 4 the stress fell when the relaxation started from the guess, so that run is set aside, and from that step on the listings are of runs without one.

Step 1:

```
point 1
DAV:  11    -0.475426229638E+03    0.23018E-06   -0.88779E-07   888   0.119E-02
   1 F= -.47542623E+03 E0= -.47542623E+03  d E =-.466736E-40
  in kB       0.19366    -3.12174     0.36086    -0.14185    -0.09839    -0.06801
  largest force 18.8 meV/Å
point 2
DAV:   9    -0.475427283882E+03    0.17092E-06   -0.65904E-07   784   0.925E-03
   1 F= -.47542728E+03 E0= -.47542728E+03  d E =-.554630E-40
  in kB      -0.16115    -3.38664    -0.12401    -0.01611    -0.02353    -0.00305
  largest force 21.8 meV/Å
point 3
DAV:   8    -0.475427426692E+03    0.26914E-06   -0.15310E-06   976   0.110E-02
   1 F= -.47542743E+03 E0= -.47542743E+03  d E =-.557477E-41
  in kB      -0.31073    -3.51205    -0.33294     0.02345     0.00567     0.02743
  largest force 19.6 meV/Å
point 4
DAV:   7    -0.475427455783E+03   -0.65171E-06   -0.23424E-06  1040   0.110E-02
   1 F= -.47542746E+03 E0= -.47542746E+03  d E =-.968942E-40
  in kB      -0.23207    -3.42719    -0.25702     0.01408    -0.00454     0.00361
  largest force 21.9 meV/Å
point 5
DAV:   8    -0.475427563320E+03   -0.61520E-07   -0.54267E-07   800   0.899E-03
   1 F= -.47542756E+03 E0= -.47542756E+03  d E =-.452449E-39
  in kB      -0.06988    -3.31130    -0.04906    -0.01701    -0.02251    -0.01400
  largest force 16.7 meV/Å
point 6
DAV:   8    -0.475427666170E+03    0.42110E-08   -0.52476E-07   792   0.996E-03
   1 F= -.47542767E+03 E0= -.47542767E+03  d E =-.597765E-40
  in kB      -0.10846    -3.35602    -0.11239    -0.01039    -0.01172     0.00584
  largest force 19.8 meV/Å
point 7
DAV:   7    -0.475427731397E+03    0.78223E-06   -0.91205E-07   840   0.120E-02
   1 F= -.47542773E+03 E0= -.47542773E+03  d E =-.567004E-40
  in kB      -0.18902    -3.41596    -0.18648    -0.00300    -0.00677     0.00511
  largest force 11.3 meV/Å
point 8
DAV:   7    -0.475427740385E+03   -0.54585E-06   -0.70985E-07   808   0.977E-03
   1 F= -.47542774E+03 E0= -.47542774E+03  d E =-.191871E-39
  in kB      -0.15911    -3.37276    -0.15800    -0.00275    -0.00527     0.00073
  largest force 7.8 meV/Å
```

The last point's cell, positions and forces are:

```
  volume of cell :      826.23
      direct lattice vectors                 reciprocal lattice vectors
     6.966803362 -0.017372613  0.000312109     0.143536337 -0.001093018 -0.026985228
     0.056880707  7.649889439 -0.007301030     0.000326552  0.130705155 -0.013894492
     2.926733503  1.640513267 15.501054489    -0.000002736  0.000061584  0.064505739

 POSITION                                       TOTAL-FORCE (eV/Angst)
 -----------------------------------------------------------------------------------
      4.06137      1.87460      4.40706        -0.004155     -0.004314     -0.005019
      7.53665      1.04484      5.67706         0.003314      0.001125     -0.003049
      3.97895      4.36082      1.55874        -0.000162      0.000246      0.000316
      4.25098      3.01798     13.41919         0.000082      0.000267      0.000342
      6.27396      0.59026      3.41963         0.000502     -0.001116     -0.000471
      9.72331      2.53451     15.11402        -0.000580      0.000021      0.000940
      6.09605      1.65547     13.46038        -0.000865      0.000224      0.000504
      8.67613      6.84257     11.69054        -0.000743      0.000573      0.000112
      5.14439      4.50905      3.57578         0.001286      0.000372      0.000282
      1.70556      1.12151      8.34087         0.000433      0.000063     -0.000486
      5.22420      2.18861      6.71620         0.000149     -0.000660     -0.002669
      6.37895      6.08026      6.72131        -0.001091     -0.000510      0.001881
      2.85808      5.12417      8.24194        -0.000637      0.000735      0.001173
      1.74741      3.26776      4.82065         0.001522     -0.000306     -0.000737
      5.27605      7.69758      9.94981         0.000587      0.001780     -0.000939
      4.89768      5.25754     13.58711        -0.000072      0.000097      0.001147
      2.15090      5.71701      1.51415         0.001008      0.000396      0.000959
      6.60427      3.95586     10.18681        -0.001169      0.001110      0.001117
      2.89772      7.29949      4.99346        -0.000540     -0.001289      0.000866
      3.06416      2.82292     11.44247        -0.000568      0.000424      0.001453
      3.38257      2.09040      1.41539         0.000775      0.000370      0.001175
      8.42716      6.43776     15.38954         0.000540      0.000315      0.000500
      4.08515      7.50208      7.42548        -0.000113      0.000174      0.000075
      7.57066      6.33945      9.24407        -0.000047      0.000113      0.000095
      0.48067      2.93289      2.34233         0.000221     -0.000534      0.000403
      7.76282      4.32377     12.80508         0.000325      0.000323      0.000028
 -----------------------------------------------------------------------------------
    total drift:                               -0.004507      0.004268     -0.005705
```

The levels, in eV, are:

```
on the mesh  k = 0.0000 0.0000 0.0000  highest filled -0.7506  lowest empty 3.6720
on the mesh  k = 0.3333 0.0000 0.0000  highest filled -0.8194  lowest empty 3.4490
```

The gap is 3.4490 − (-0.7506) = 4.1996 eV.

Step 2:

```
point 1
DAV:  11    -0.475360597678E+03   -0.10624E-06   -0.10966E-06   832   0.125E-02
   1 F= -.47536060E+03 E0= -.47536060E+03  d E =-.953868E-46
  in kB       0.19066    -5.10861     0.26482    -0.08250    -0.00233     0.01629
  largest force 16.2 meV/Å
point 2
DAV:   8    -0.475361804760E+03   -0.17131E-06   -0.14137E-06   992   0.114E-02
   1 F= -.47536180E+03 E0= -.47536180E+03  d E =-.576689E-43
  in kB      -0.14080    -5.25059    -0.08620    -0.06222    -0.04591     0.00249
  largest force 14.0 meV/Å
point 3
DAV:   8    -0.475361862837E+03    0.69506E-06   -0.55767E-07   768   0.841E-03
   1 F= -.47536186E+03 E0= -.47536186E+03  d E =-.898173E-43
  in kB      -0.21235    -5.25551    -0.18607    -0.05386    -0.04483     0.00057
  largest force 13.7 meV/Å
point 4
DAV:   6    -0.475362121517E+03   -0.11951E-05   -0.92310E-06  1376   0.166E-02
   1 F= -.47536212E+03 E0= -.47536212E+03  d E =-.627362E-43
  in kB      -0.18500    -5.27265    -0.20095    -0.03151    -0.01422    -0.00244
  largest force 11.7 meV/Å
point 5
DAV:   9    -0.475361557619E+03   -0.11387E-05   -0.18933E-06   904   0.103E-02
   1 F= -.47536156E+03 E0= -.47536156E+03  d E =-.107090E-43
  in kB      -0.06704    -5.29768    -0.13327     0.01137     0.02364     0.00283
  largest force 27.9 meV/Å
point 6
DAV:   8    -0.475362177855E+03   -0.53204E-06   -0.47760E-06  1208   0.102E-02
   1 F= -.47536218E+03 E0= -.47536218E+03  d E =-.527557E-43
  in kB      -0.14640    -5.30411    -0.14242    -0.02317    -0.00552     0.00090
  largest force 5.4 meV/Å
```

The last point's cell, positions and forces are:

```
  volume of cell :      840.86
      direct lattice vectors                 reciprocal lattice vectors
     6.939143243  0.000056474  0.014568462     0.144167755 -0.001462068 -0.027499177
     0.076809677  7.879104090 -0.016229926     0.000028061  0.126889164 -0.013857720
     2.951081248  1.679247166 15.382118146    -0.000136512  0.000135268  0.065021976

 POSITION                                       TOTAL-FORCE (eV/Angst)
 -----------------------------------------------------------------------------------
      4.05095      1.93820      4.39231        -0.000817      0.000813      0.003535
      7.52595      1.08217      5.65514        -0.001445      0.001065      0.005083
      3.96382      4.48018      1.57005         0.000354     -0.000751     -0.000451
      4.28619      3.11022     13.29797         0.000068     -0.000436     -0.000702
      6.25723      0.66069      3.40188         0.000017     -0.000271     -0.001497
      9.74331      2.63308     15.01385        -0.000648      0.000586     -0.000777
      6.15250      1.77689     13.33349        -0.001034      0.000819     -0.000481
      8.68391      7.01960     11.61865         0.000031      0.000224      0.000528
      5.13000      4.63142      3.58566         0.000582     -0.001067      0.000418
      1.69745      1.10316      8.30025         0.000634      0.000351     -0.000757
      5.20500      2.21946      6.70631         0.000936     -0.000243     -0.000641
      6.39125      6.31737      6.64403         0.000196      0.000940     -0.000665
      2.89646      5.33651      8.14166        -0.000413     -0.000418      0.000073
      1.74223      3.32085      4.81404         0.000675     -0.001839     -0.000147
      5.28532      7.90074      9.89317         0.000500     -0.000029      0.000159
      4.90498      5.35975     13.46835         0.000296      0.000748     -0.000421
      2.12193      5.81615      1.52280         0.000885     -0.000288     -0.000010
      6.62816      4.13480     10.08065        -0.000242     -0.000038     -0.000168
      2.92274      7.56580      4.92353        -0.000479     -0.002014     -0.000613
      3.09029      2.89867     11.32734        -0.000955      0.000365     -0.000786
      3.39062      2.20201      1.41412        -0.000280      0.000857     -0.001194
      8.43096      6.60801     15.28074         0.001052      0.000496      0.000615
      4.10318      7.73941      7.36201         0.000102     -0.000865     -0.001058
      7.57488      6.54153      9.17249         0.000248     -0.000488     -0.001164
      0.47691      3.00497      2.33134         0.000018     -0.000438      0.001480
      7.78759      4.47475     12.70089        -0.000283      0.001920     -0.000358
 -----------------------------------------------------------------------------------
    total drift:                                0.001141      0.010920      0.017182
```

The levels, in eV, are:

```
on the mesh  k = 0.0000 0.0000 0.0000  highest filled -0.9073  lowest empty 3.5588
on the mesh  k = 0.3333 0.0000 0.0000  highest filled -0.9554  lowest empty 3.3034
```

The gap is 3.3034 − (-0.9073) = 4.2107 eV.

Step 3:

```
point 1
DAV:  11    -0.475275679708E+03    0.28002E-07   -0.11428E-06   848   0.136E-02
   1 F= -.47527568E+03 E0= -.47527568E+03  d E =-.316761E-36
  in kB       0.14277    -5.85032     0.16254     0.03047     0.07567    -0.02350
  largest force 17.8 meV/Å
point 2
DAV:   9    -0.475277129054E+03    0.17164E-06   -0.18835E-06   920   0.107E-02
   1 F= -.47527713E+03 E0= -.47527713E+03  d E =-.192445E-35
  in kB      -0.15217    -5.67522    -0.09010    -0.04817    -0.01327     0.01209
  largest force 8.5 meV/Å
point 3
DAV:   8    -0.475277182228E+03    0.47543E-06   -0.68712E-07   800   0.112E-02
   1 F= -.47527718E+03 E0= -.47527718E+03  d E =-.207010E-35
  in kB      -0.16835    -5.61453    -0.17547    -0.02842    -0.01865    -0.00041
  largest force 13.6 meV/Å
point 4
DAV:   9    -0.475277272180E+03   -0.40028E-06   -0.37592E-07   752   0.752E-03
   1 F= -.47527727E+03 E0= -.47527727E+03  d E =-.299173E-35
  in kB      -0.14527    -5.63726    -0.18321    -0.03182    -0.02188     0.00260
  largest force 9.4 meV/Å
```

The last point's cell, positions and forces are:

```
  volume of cell :      855.54
      direct lattice vectors                 reciprocal lattice vectors
     6.930408878  0.066142272  0.046902993     0.144512307 -0.002920103 -0.028489290
     0.154051329  8.114786211 -0.050324131    -0.001084330  0.123168881 -0.013470767
     3.035755136  1.691911116 15.225490579    -0.000448762  0.000416100  0.065722567

 POSITION                                       TOTAL-FORCE (eV/Angst)
 -----------------------------------------------------------------------------------
      4.06041      2.00210      4.36546         0.002323     -0.002662     -0.004628
      7.53560      1.17327      5.64187         0.000430      0.009340     -0.000931
      3.96798      4.59875      1.59864        -0.000265      0.000067      0.000383
      4.42004      3.22459     13.11981         0.000167     -0.000292      0.000028
      6.28555      0.76083      3.38279         0.001143     -0.000570     -0.000096
      9.87540      2.77697     14.86309        -0.001598     -0.000331      0.000598
      6.30944      1.92459     13.14582        -0.000711     -0.001758      0.001004
      8.78633      7.22495     11.51999        -0.000974      0.000696      0.001028
      5.12689      4.73875      3.61894        -0.000344      0.000195      0.000928
      1.70964      1.06854      8.25403         0.000316      0.000598      0.000765
      5.20312      2.25750      6.69786         0.000313      0.000651      0.000482
      6.51202      6.59706      6.52980        -0.000153     -0.001986      0.000468
      3.02849      5.55070      7.98967         0.000292     -0.001329      0.001522
      1.74725      3.36090      4.80720         0.001432      0.002487     -0.000077
      5.37743      8.09959      9.80605         0.000064      0.000919      0.000753
      5.00660      5.48123     13.31686        -0.000558      0.000310      0.000427
      2.10734      5.90690      1.55647        -0.000204      0.000194     -0.001570
      6.76286      4.34318      9.93254        -0.001627     -0.000556     -0.000726
      3.03566      7.84575      4.82114         0.000400     -0.001410      0.000026
      3.22475      3.01189     11.14831        -0.000416     -0.001109     -0.000256
      3.42467      2.31445      1.40990        -0.000702     -0.001367      0.000078
      8.51965      6.77599     15.16312         0.001335     -0.001864     -0.000355
      4.20865      7.98402      7.26546        -0.000373     -0.000685      0.000173
      7.68218      6.77706      9.06718        -0.000061      0.000024      0.000187
      7.42323      3.13112      2.36162        -0.000285      0.001217     -0.000388
      7.91006      4.65347     12.56060         0.000058     -0.000780      0.000179
 -----------------------------------------------------------------------------------
    total drift:                               -0.007362      0.018897     -0.017267
```

The levels, in eV, are:

```
on the mesh  k = 0.0000 0.0000 0.0000  highest filled -1.0298  lowest empty 3.4520
on the mesh  k = 0.3333 0.0000 0.0000  highest filled -1.0668  lowest empty 3.1769
```

The gap is 3.1769 − (-1.0298) = 4.2067 eV.

Step 4:

```
point 1
DAV:  11    -0.475052623344E+03   -0.10918E-06   -0.93718E-07   896   0.117E-02
   1 F= -.47505262E+03 E0= -.47505262E+03  d E =-.324000E-23
  in kB      -6.90620   -21.91052    -4.57001    -1.49143     0.93609     0.79681
  largest force 553.8 meV/Å
point 2
DAV:  10    -0.475188096909E+03    0.75037E-06   -0.72394E-07   936   0.873E-03
   1 F= -.47518810E+03 E0= -.47518810E+03  d E =-.513920E-34
  in kB       0.47007    -3.36012    -0.10737     0.84258    -0.29668     0.00405
  largest force 110.0 meV/Å
point 3
DAV:   9    -0.475197350749E+03   -0.12753E-05   -0.10123E-05  1624   0.122E-02
   1 F= -.47519735E+03 E0= -.47519735E+03  d E =-.575849E-30
  in kB       0.08624    -5.15002    -0.12622     0.04941    -0.05803     0.13325
  largest force 16.5 meV/Å
point 4
DAV:  10    -0.475203316883E+03   -0.47200E-06   -0.12010E-06   888   0.916E-03
   1 F= -.47520332E+03 E0= -.47520332E+03  d E =-.678138E-24
  in kB      -0.28502    -5.08937    -0.30175    -0.23960     0.09898     0.14516
  largest force 26.7 meV/Å
point 5
DAV:  10    -0.475204409262E+03   -0.48338E-06   -0.23853E-06  1120   0.125E-02
   1 F= -.47520441E+03 E0= -.47520441E+03  d E =-.979952E-21
  in kB      -0.39688    -3.27438    -0.26473    -0.36867     0.15670     0.08489
  largest force 29.1 meV/Å
point 6
DAV:   8    -0.475206372499E+03    0.88484E-06   -0.68611E-06  1448   0.207E-02
   1 F= -.47520637E+03 E0= -.47520637E+03  d E =-.763688E-21
  in kB      -0.21743    -3.24166    -0.17879    -0.03577     0.04369     0.02188
  largest force 23.7 meV/Å
point 7
DAV:   9    -0.475204165280E+03    0.53800E-06   -0.11800E-05  1560   0.144E-02
   1 F= -.47520417E+03 E0= -.47520417E+03  d E =-.260938E-23
  in kB       0.02277    -3.47310    -0.04239     0.12501    -0.11415    -0.06952
  largest force 29.6 meV/Å
point 8
DAV:  10    -0.475206862646E+03   -0.73438E-07   -0.54187E-07   832   0.755E-03
   1 F= -.47520686E+03 E0= -.47520686E+03  d E =-.351863E-21
  in kB      -0.15984    -3.17896    -0.14612    -0.02086     0.02416     0.00644
  largest force 14.0 meV/Å
point 9
DAV:   7    -0.475206711697E+03   -0.17616E-06   -0.12433E-06   816   0.121E-02
   1 F= -.47520671E+03 E0= -.47520671E+03  d E =-.236643E-21
  in kB      -0.10099    -3.18932    -0.12640    -0.03709    -0.00229    -0.01602
  largest force 21.4 meV/Å
point 10
DAV:   7    -0.475206904554E+03    0.55368E-06   -0.82688E-07   840   0.982E-03
   1 F= -.47520690E+03 E0= -.47520690E+03  d E =-.360995E-21
  in kB      -0.15741    -3.22497    -0.13793    -0.03521     0.02325     0.01172
  largest force 4.1 meV/Å
```

The last point's cell, positions and forces are:

```
  volume of cell :      861.57
      direct lattice vectors                 reciprocal lattice vectors
     6.953154005  0.230554037  0.131207693     0.144631227 -0.006751519 -0.031146089
     0.350666812  8.358826706 -0.183567266    -0.003741719  0.119532888 -0.011752664
     3.275955004  1.564896914 14.873134155    -0.001322088  0.001534860  0.067365035

 POSITION                                       TOTAL-FORCE (eV/Angst)
 -----------------------------------------------------------------------------------
      4.15689      2.07602      4.33215         0.001152      0.003310      0.002074
      7.63101      1.27636      5.62323        -0.000679     -0.002840     -0.000502
      3.99858      4.71283      1.64435        -0.000548      0.000012      0.000277
      4.77818      3.31117     12.68804         0.000028     -0.000139     -0.000515
      6.40563      0.90609      3.34113        -0.000673     -0.000592     -0.003047
      3.29446      2.69562     14.34431        -0.000376      0.000007      0.000739
      6.69173      2.04696     12.70022         0.000391     -0.000527      0.000900
      9.10476      7.40568     11.26038        -0.001047      0.000669      0.000416
      5.13519      4.80374      3.68312        -0.000530      0.000677     -0.000504
      8.72426      1.17866      8.28132         0.000441     -0.001179     -0.000178
      5.26009      2.27702      6.69353         0.001657     -0.000168     -0.000745
      6.86270      6.91648      6.24133         0.000217     -0.002287      0.000888
      3.37069      5.71728      7.60641         0.000722     -0.000927      0.000632
      1.77220      3.34561      4.78016        -0.001394     -0.000488     -0.000724
      5.65358      8.21598      9.56784        -0.000263      0.000957     -0.000540
      5.32093      5.56644     12.97631        -0.000631      0.000037      0.000614
      2.10544      5.97371      1.62538        -0.000611      0.000622      0.000381
      7.13937      4.53973      9.57960         0.000480     -0.000284      0.001265
      3.36368      8.13877      4.55556         0.001340      0.000608     -0.000085
      3.61063      3.14871     10.69552         0.000315     -0.000689      0.000814
      3.51020      2.42663      1.37179        -0.000176      0.001322     -0.001048
      5.52145      5.30152      0.02349         0.000135      0.001498     -0.000181
      4.51033      8.20225      7.01551        -0.000250     -0.000646     -0.000171
      8.01146      7.01175      8.79353         0.000244      0.000485     -0.000295
      7.50519      3.32399      2.39676         0.000029      0.000226     -0.000757
      8.25134      4.80528     12.23338         0.000024      0.000336      0.000293
 -----------------------------------------------------------------------------------
    total drift:                               -0.000420     -0.002953     -0.002937
```

The levels, in eV, are:

```
on the mesh  k = 0.0000 0.0000 0.0000  highest filled -1.0515  lowest empty 3.4197
on the mesh  k = 0.3333 0.0000 0.0000  highest filled -1.0987  lowest empty 3.1610
```

The gap is 3.1610 − (-1.0515) = 4.2125 eV.

The table follows the longest of each kind of bond that the unstrained crystal has, which are the contacts within 1.2 times an atom's nearest distance and under 1 Å longer than the sum of the covalent radii, or else under 1.1 times that sum, counting only a cation's distances to anions. Together, the steps are:

| strain (%) | stress (GPa) | energy (meV/atom) | volume (Å³/atom) | space group | gap on the mesh (eV) | longest Al–Br (Å) | longest Er–Br (Å) | longest Li–Br (Å) | longest Pb–Br (Å) |
| --- | --- | --- | --- | --- | --- | --- | --- | --- | --- |
| 0.00 | -0.006 | 0.00 | 31.255 | P1 | 4.150 | 2.348 | 2.823 | 3.098 | 3.400 |
| 3.00 | 0.318 | 0.97 | 31.778 | P1 | 4.200 | 2.352 | 2.829 | 3.075 | 3.404 |
| 6.09 | 0.512 | 3.50 | 32.341 | P1 | 4.211 | 2.354 | 2.832 | 3.077 | 3.409 |
| 9.27 | 0.545 | 6.76 | 32.906 | P1 | 4.207 | 2.356 | 2.831 | 3.084 | 3.413 |
| 12.58 | 0.304 | 9.47 | 33.137 | P1 | 4.213 | 2.354 | 2.827 | 3.050 | 3.412 |

In the relaxed steps the other five stresses stay within 0.003 GPa of the unstrained cell's. The first step's rise in stress over its strain is 10.8 GPa, where the elastic tensor, calculated separately, gives 13.4 for a very small one. The work of a step is the mean of stress times volume at its two ends, times its logarithmic strain, summed over the components. Up to step 3 that comes to 6.6 meV per atom, against a rise in energy of 6.8.

The highest stress is 0.55 GPa, at step 3, so the peak lies at a strain between 6.1 and 12.6%. If the curve bends downwards, no step rises by more than the one before it, so the peak is at most 2 × 0.512 − 0.318 = 0.71 GPa. The strength is then 0.55 to 0.71 GPa. At step 4 the bond that has stretched most in proportion, which need not be the longest, is Li–Br, from 2.90 Å at rest to 2.97.

### The pull along [1 0 0]

In Cartesian axes the pull is along (1.00, 0.00, 0.00). Each step adds a strain of 3% to the last cell.

Step 1:

```
point 1
DAV:  11    -0.475399213693E+03   -0.30465E-06   -0.95325E-07   872   0.117E-02
   1 F= -.47539921E+03 E0= -.47539921E+03  d E =-.183567E-28
  in kB      -6.66116     0.15168     0.22134    -0.08689    -0.06015    -0.06231
  largest force 15.3 meV/Å
point 2
DAV:   9    -0.475399653755E+03    0.68094E-07   -0.92999E-07   848   0.112E-02
   1 F= -.47539965E+03 E0= -.47539965E+03  d E =-.201216E-47
  in kB      -6.97388    -0.13191    -0.17362     0.01016    -0.02063    -0.02419
  largest force 28.9 meV/Å
point 3
DAV:  10    -0.475400010061E+03    0.55775E-06   -0.12194E-06   736   0.113E-02
   1 F= -.47540001E+03 E0= -.47540001E+03  d E =-.803238E-43
  in kB      -7.08894    -0.22586    -0.28444     0.05371    -0.01087     0.02430
  largest force 31.8 meV/Å
point 4
DAV:  10    -0.475399795993E+03   -0.78781E-06   -0.12649E-06   832   0.103E-02
   1 F= -.47539980E+03 E0= -.47539980E+03  d E =-.128557E-44
  in kB      -6.96048    -0.18023    -0.22001     0.06537     0.00669     0.05352
  largest force 35.4 meV/Å
point 5
DAV:  10    -0.475400305271E+03    0.27709E-06   -0.13978E-06   808   0.113E-02
   1 F= -.47540031E+03 E0= -.47540031E+03  d E =-.255724E-41
  in kB      -6.88577    -0.06734    -0.10563     0.04369    -0.01647     0.00538
  largest force 10.0 meV/Å
point 6
DAV:   7    -0.475400252889E+03   -0.12476E-05   -0.86320E-06  1424   0.144E-02
   1 F= -.47540025E+03 E0= -.47540025E+03  d E =-.743335E-40
  in kB      -6.95317    -0.12324    -0.15767     0.01906    -0.00263     0.00594
  largest force 11.8 meV/Å
point 7
DAV:  10    -0.475400433156E+03   -0.72969E-06   -0.27261E-07   704   0.690E-03
   1 F= -.47540043E+03 E0= -.47540043E+03  d E =-.161235E-40
  in kB      -6.94394    -0.14448    -0.17012     0.02667    -0.01583    -0.00125
  largest force 6.7 meV/Å
```

The last point's cell, positions and forces are:

```
  volume of cell :      823.02
      direct lattice vectors                 reciprocal lattice vectors
     7.216616215  0.019836909  0.015574387     0.138632710 -0.001761111 -0.027232496
     0.098645209  7.346825350  0.027058876    -0.000343015  0.136171218 -0.014498695
     3.072988081  1.661943523 15.536210994    -0.000138376 -0.000235399  0.064418309

 POSITION                                       TOTAL-FORCE (eV/Angst)
 -----------------------------------------------------------------------------------
      4.27017      1.84948      4.41193         0.003743      0.003709      0.001581
      7.84099      1.05037      5.70186        -0.003152      0.002957      0.005178
      4.14047      4.21445      1.57926         0.000145     -0.000653     -0.000614
      4.45484      3.01610     13.46283         0.000214     -0.000340     -0.000247
      6.56643      0.59463      3.44699        -0.000415     -0.000313      0.000679
     10.16235      2.57889     15.16809         0.000246      0.000584      0.000279
      6.27076      1.60981     13.51561         0.000320      0.000171     -0.000006
      8.96237      6.70351     11.73898        -0.000740      0.000114     -0.000278
      5.32878      4.36355      3.58558         0.000965     -0.000419     -0.000880
      1.80127      1.16368      8.31298        -0.001102      0.000090     -0.001445
      5.40074      2.19593      6.73167         0.000204     -0.001539     -0.002252
      6.63175      5.86974      6.79357        -0.000746     -0.001236      0.000174
      2.94853      4.91206      8.31011         0.000134     -0.000510      0.001135
      1.81191      3.22411      4.83136         0.000391     -0.001674     -0.000719
      5.52018      7.43521     10.00026        -0.000421      0.001072     -0.000948
      5.19400      5.21940     13.62916        -0.000434      0.000173     -0.001091
      2.32803      5.59571      1.53682        -0.000436     -0.000516      0.000658
      6.93512      3.78680     10.25505        -0.001129      0.000983      0.000304
      3.10830      7.01905      5.06016        -0.000413     -0.002544     -0.000132
      3.24869      2.83646     11.49732        -0.000788     -0.000411      0.000313
      3.48058      1.96781      1.46376         0.001413     -0.000481     -0.001113
      8.74585      6.30611     15.45113        -0.000162      0.001135     -0.001012
      4.27589      7.23478      7.50209         0.000315     -0.000549     -0.000277
      7.87942      6.16981      9.28237         0.000262     -0.000703     -0.000439
      0.54928      2.89102      2.36272         0.002037     -0.000139      0.000492
      8.06346      4.18917     12.87734        -0.000450      0.001038      0.000659
 -----------------------------------------------------------------------------------
    total drift:                                0.010103      0.011120      0.012929
```

The levels, in eV, are:

```
on the mesh  k = 0.0000 0.0000 0.0000  highest filled -0.6091  lowest empty 3.6476
on the mesh  k = 0.3333 0.0000 0.0000  highest filled -0.6808  lowest empty 3.5289
```

The gap is 3.5289 − (-0.6091) = 4.1380 eV.

Step 2:

```
point 1
DAV:  11    -0.475248186112E+03   -0.28176E-06   -0.11843E-06   848   0.126E-02
   1 F= -.47524819E+03 E0= -.47524819E+03  d E =-.988207E-37
  in kB     -11.23677     0.13273     0.19975     0.08871     0.00169     0.01864
  largest force 23.8 meV/Å
point 2
DAV:  13    -0.475250715372E+03   -0.11414E-05   -0.25136E-07   808   0.596E-03
   1 F= -.47525072E+03 E0= -.47525072E+03  d E =-.656095E-29
  in kB     -12.10025    -0.13925    -0.18920     0.00899    -0.04105    -0.00736
  largest force 20.0 meV/Å
point 3
DAV:  10    -0.475250794459E+03   -0.82278E-06   -0.42364E-07   824   0.751E-03
   1 F= -.47525079E+03 E0= -.47525079E+03  d E =-.500869E-27
  in kB     -12.30884    -0.21363    -0.25009    -0.02451    -0.02969    -0.01353
  largest force 18.6 meV/Å
point 4
DAV:   7    -0.475251131973E+03    0.11713E-05   -0.42208E-06  1152   0.125E-02
   1 F= -.47525113E+03 E0= -.47525113E+03  d E =-.325797E-26
  in kB     -12.17660    -0.13137    -0.16380     0.02472    -0.01715    -0.00198
  largest force 10.5 meV/Å
point 5
DAV:   8    -0.475251177443E+03    0.11634E-06   -0.12480E-06   888   0.887E-03
   1 F= -.47525118E+03 E0= -.47525118E+03  d E =-.368980E-26
  in kB     -12.24269    -0.09470    -0.12941     0.03063     0.00487    -0.00320
  largest force 8.3 meV/Å
```

The last point's cell, positions and forces are:

```
  volume of cell :      835.36
      direct lattice vectors                 reciprocal lattice vectors
     7.433201167  0.034280917  0.023621031     0.134627818 -0.001930811 -0.027495022
     0.116021116  7.273268368  0.057332583    -0.000586591  0.137618409 -0.015132132
     3.185243243  1.715264304 15.475910128    -0.000203311 -0.000506879  0.064714580

 POSITION                                       TOTAL-FORCE (eV/Angst)
 -----------------------------------------------------------------------------------
      4.45865      1.86363      4.41020        -0.000042     -0.006680      0.004965
      8.25358      1.02113      5.63508        -0.002652      0.002985     -0.002091
      4.27576      4.17824      1.59525         0.000479     -0.000373      0.001030
      4.62040      3.07022     13.41312         0.001027     -0.000337     -0.000899
      6.82302      0.64799      3.47310         0.001976     -0.001536     -0.002764
     10.55419      2.66546     15.14337        -0.000153     -0.000465      0.000549
      6.42320      1.64293     13.45890        -0.000560     -0.000328      0.000406
      9.16478      6.70464     11.71421         0.000053     -0.000513      0.000348
      5.50014      4.34187      3.58039        -0.001801     -0.000050      0.000460
      1.84308      1.18249      8.23649        -0.001179      0.000191      0.000632
      5.45232      2.24434      6.75998         0.001482      0.000652      0.000852
      6.79222      5.86388      6.79687         0.000096      0.002448      0.000801
      2.97943      4.90361      8.30239        -0.000198     -0.000291     -0.000648
      1.86118      3.24999      4.82806         0.000143      0.000625      0.001583
      5.69584      7.35572     10.00738        -0.001019     -0.000607      0.001108
      5.43276      5.24552     13.56796        -0.000124     -0.000131      0.000861
      2.46978      5.57118      1.55380         0.001477      0.000496     -0.000812
      7.20518      3.75490     10.22493        -0.000414     -0.000243      0.000872
      3.28251      6.97204      5.05852         0.000559      0.003244     -0.002166
      3.37400      2.89431     11.47115         0.000606     -0.001063     -0.000445
      3.57122      1.94820      1.51223        -0.000421      0.000316     -0.000515
      8.98779      6.30922     15.39649         0.000130      0.000623     -0.000771
      4.40125      7.19357      7.53650         0.000118     -0.000520     -0.000047
      8.09812      6.16149      9.24830         0.000130     -0.000458     -0.001149
      0.59347      2.92906      2.37127         0.000975      0.002538     -0.001259
      8.31357      4.16753     12.84599        -0.000688     -0.000523     -0.000901
 -----------------------------------------------------------------------------------
    total drift:                               -0.000255      0.001137      0.005912
```

The levels, in eV, are:

```
on the mesh  k = 0.0000 0.0000 0.0000  highest filled -0.7042  lowest empty 3.4462
on the mesh  k = -0.3333 0.3333 0.0000  highest filled -0.9142  lowest empty 3.4052
```

The gap is 3.4052 − (-0.7042) = 4.1094 eV.

Step 3:

```
point 1
DAV:  11    -0.475039219362E+03   -0.19161E-06   -0.13153E-06   872   0.136E-02
   1 F= -.47503922E+03 E0= -.47503922E+03  d E =-.596048E-30
  in kB     -14.20896     0.22062     0.14383     0.12209     0.04632    -0.03862
  largest force 19.3 meV/Å
point 2
DAV:   8    -0.475040702043E+03    0.11024E-05   -0.10855E-06   992   0.100E-02
   1 F= -.47504070E+03 E0= -.47504070E+03  d E =-.460414E-12
  in kB     -14.62444    -0.10017    -0.13372     0.02100    -0.00209    -0.02366
  largest force 14.6 meV/Å
point 3
DAV:   8    -0.475040901514E+03   -0.12040E-06   -0.13539E-06   872   0.101E-02
   1 F= -.47504090E+03 E0= -.47504090E+03  d E =-.506752E-11
  in kB     -14.70209    -0.17555    -0.20929     0.02187    -0.02157    -0.00374
  largest force 11.8 meV/Å
point 4
DAV:   7    -0.475040972906E+03   -0.47053E-06   -0.72168E-07   856   0.797E-03
   1 F= -.47504097E+03 E0= -.47504097E+03  d E =-.200896-140
  in kB     -14.61622    -0.10897    -0.13860     0.02451    -0.00409     0.01135
  largest force 7.2 meV/Å
```

The last point's cell, positions and forces are:

```
  volume of cell :      850.08
      direct lattice vectors                 reciprocal lattice vectors
     7.656302648  0.049543079  0.032659750     0.130742949 -0.002046611 -0.027746482
     0.134058952  7.215313909  0.099483624    -0.000830094  0.138830165 -0.016002002
     3.302407032  1.798082699 15.428494757    -0.000271410 -0.000890851  0.064977054

 POSITION                                       TOTAL-FORCE (eV/Angst)
 -----------------------------------------------------------------------------------
      4.98201      1.76358      4.43853         0.006615      0.002433     -0.001417
      8.81821      1.12449      5.52379         0.003312      0.002703      0.004653
      4.42059      4.13226      1.62380        -0.000372     -0.000358     -0.000015
      4.77101      3.14342     13.38166        -0.000351     -0.000084     -0.000136
      7.21451      0.68204      3.52488        -0.000405     -0.001048     -0.001399
      3.29279      2.71503     15.10927        -0.000592     -0.000217     -0.000270
      6.56350      1.69984     13.40147        -0.000578     -0.000991     -0.000194
      9.32452      6.74111     11.68744         0.000003     -0.001432     -0.000156
      5.68425      4.29808      3.58629        -0.001112      0.000148      0.000777
      1.82557      1.20804      8.13250         0.000496      0.000132      0.001692
      5.47040      2.31201      6.86101         0.001909     -0.000459     -0.000519
      6.86144      5.84684      6.84250         0.001066      0.001268     -0.000916
      2.94330      4.92265      8.28438         0.000438      0.000392     -0.000673
      1.83971      3.42114      4.82170        -0.002139     -0.000515      0.001227
      5.81981      7.28639     10.05587         0.000353     -0.000051     -0.000999
      5.65606      5.28923     13.54254        -0.000078     -0.000608     -0.001021
      2.63492      5.55642      1.57636        -0.000618     -0.000022      0.000286
      7.45457      3.74291     10.21389        -0.000902      0.000311     -0.001081
      3.52960      7.00790      5.04486        -0.001779      0.001642      0.000838
      3.48089      2.99299     11.46313        -0.000324     -0.001346     -0.000779
      3.65919      1.92914      1.56731        -0.002221     -0.000267      0.000207
      9.23447      6.33560     15.35871        -0.001210     -0.000877     -0.000065
      4.48321      7.17320      7.61294        -0.000341     -0.000337     -0.000361
      8.25796      6.17902      9.21726        -0.000553     -0.000088     -0.000038
      0.66854      3.01249      2.36247        -0.000754      0.000491      0.000359
      8.54507      4.18192     12.82475         0.000135     -0.000822     -0.000001
 -----------------------------------------------------------------------------------
    total drift:                                0.019472      0.016176      0.003028
```

The levels, in eV, are:

```
on the mesh  k = 0.0000 0.0000 0.0000  highest filled -0.8479  lowest empty 3.2384
on the mesh  k = 0.0000 0.3333 0.0000  highest filled -1.0085  lowest empty 3.2074
```

The gap is 3.2074 − (-0.8479) = 4.0553 eV.

Step 4:

```
point 1
DAV:   9    -0.474781995004E+03   -0.12504E-05   -0.55062E-06  1296   0.148E-02
   1 F= -.47478200E+03 E0= -.47478200E+03  d E =-.643653E-11
  in kB     -17.36811     0.28110     0.21101     0.03292     0.01511    -0.01445
  largest force 14.3 meV/Å
point 2
DAV:   9    -0.474783472328E+03    0.16333E-06   -0.69474E-07   832   0.832E-03
   1 F= -.47478347E+03 E0= -.47478347E+03  d E =-.195265-126
  in kB     -17.69244    -0.12372    -0.15894     0.04949     0.01123    -0.03544
  largest force 18.2 meV/Å
point 3
DAV:  10    -0.474783073932E+03   -0.22301E-07   -0.98332E-07   808   0.115E-02
   1 F= -.47478307E+03 E0= -.47478307E+03  d E =-.245318-122
  in kB     -17.79087    -0.40719    -0.40655     0.02812    -0.02812    -0.01550
  largest force 29.3 meV/Å
point 4
DAV:   7    -0.474783828441E+03    0.58036E-06   -0.32583E-06  1136   0.133E-02
   1 F= -.47478383E+03 E0= -.47478383E+03  d E =-.407769-122
  in kB     -17.74463    -0.24691    -0.24683     0.03362    -0.00893    -0.00728
  largest force 16.2 meV/Å
point 5
DAV:   8    -0.474784009127E+03   -0.48812E-06   -0.78478E-07   864   0.979E-03
   1 F= -.47478401E+03 E0= -.47478401E+03  d E =-.337033-122
  in kB     -17.77844     0.04779     0.03240     0.01967    -0.01084     0.03987
  largest force 21.6 meV/Å
point 6
DAV:   8    -0.474784079283E+03    0.73504E-06   -0.95355E-07   840   0.106E-02
   1 F= -.47478408E+03 E0= -.47478408E+03  d E =-.370325-121
  in kB     -17.72976    -0.14316    -0.15655     0.03787    -0.02863    -0.00303
  largest force 15.2 meV/Å
point 7
DAV:   7    -0.474784190178E+03   -0.10592E-05   -0.75648E-07   840   0.759E-03
   1 F= -.47478419E+03 E0= -.47478419E+03  d E =-.294485-121
  in kB     -17.74702    -0.05406    -0.06553     0.03956    -0.05142     0.00233
  largest force 12.6 meV/Å
point 8
DAV:   9    -0.474784149429E+03   -0.25506E-06   -0.36979E-07   840   0.696E-03
   1 F= -.47478415E+03 E0= -.47478415E+03  d E =-.133543-120
  in kB     -17.77331     0.06399     0.00920     0.02978    -0.01468     0.04459
  largest force 22.7 meV/Å
point 9
DAV:   8    -0.474784297750E+03    0.13065E-06   -0.11281E-06   816   0.140E-02
   1 F= -.47478430E+03 E0= -.47478430E+03  d E =-.680447-121
  in kB     -17.75964    -0.04404    -0.08492     0.03311    -0.02556     0.01936
  largest force 8.9 meV/Å
point 10
DAV:   8    -0.474784355407E+03   -0.28007E-06   -0.61724E-07   752   0.942E-03
   1 F= -.47478436E+03 E0= -.47478436E+03  d E =-.111657-120
  in kB     -17.78831    -0.04617    -0.11521     0.02491    -0.00635     0.01539
  largest force 11.4 meV/Å
```

The last point's cell, positions and forces are:

```
  volume of cell :      865.62
      direct lattice vectors                 reciprocal lattice vectors
     7.886084715  0.062050268  0.065484519     0.127058098 -0.002182258 -0.028335161
     0.150079072  7.151134997  0.122220552    -0.000965866  0.140139776 -0.016474309
     3.468386818  1.835596326 15.411272712    -0.000532227 -0.001102119  0.065138618

 POSITION                                       TOTAL-FORCE (eV/Angst)
 -----------------------------------------------------------------------------------
      5.38462      1.70250      4.54251        -0.005589      0.009881      0.001214
      1.44994      1.12490      5.41581         0.003914      0.000123      0.005202
      4.56665      4.07746      1.64525        -0.000969      0.000782      0.001245
      4.94966      3.18574     13.38652        -0.000022     -0.000995     -0.000681
      7.61536      0.69918      3.60506         0.001281      0.000479      0.001176
      3.51049      2.75781     15.14486         0.000911      0.000149      0.001392
      6.73595      1.73196     13.36494        -0.000436      0.000664     -0.002016
      9.51706      6.75306     11.68753         0.000161     -0.000358      0.000215
      5.87343      4.21414      3.58692         0.000809     -0.001742     -0.000172
      1.88288      1.21004      8.05684         0.001867     -0.001811     -0.000616
      5.55782      2.34126      6.96577        -0.001175     -0.002049     -0.000738
      7.01391      5.81062      6.88581         0.000488      0.001900     -0.003547
      2.98207      4.90725      8.29721        -0.001441      0.000570     -0.002374
      1.88168      3.51654      4.81587         0.000339     -0.002993     -0.000025
      6.01024      7.20047     10.09213         0.000671     -0.003863     -0.000425
      5.89925      5.30588     13.53914        -0.000544     -0.000529     -0.000185
      2.80528      5.53475      1.61268         0.000592     -0.000279      0.001053
      7.74860      3.71554     10.21384         0.000891      0.000494     -0.000499
      3.80098      6.98720      5.05855         0.002869     -0.000913     -0.000489
      3.60963      3.06145     11.49821        -0.002392      0.001812      0.001654
      3.73026      1.91010      1.57309        -0.000770     -0.000165     -0.001837
      9.53181      6.31603     15.34677        -0.000444     -0.000386     -0.000063
      4.62068      7.10865      7.68264        -0.000086      0.001728     -0.000323
      8.48534      6.17128      9.20315        -0.000263     -0.000574      0.000407
      0.75108      3.04916      2.35586        -0.001315     -0.002127      0.000412
      8.78838      4.18294     12.83179         0.000651      0.000201      0.000019
 -----------------------------------------------------------------------------------
    total drift:                                0.000769      0.016566      0.007263
```

The levels, in eV, are:

```
on the mesh  k = 0.0000 0.0000 0.0000  highest filled -0.9785  lowest empty 3.0415
on the mesh  k = 0.0000 0.3333 0.0000  highest filled -1.0860  lowest empty 3.0156
```

The gap is 3.0156 − (-0.9785) = 3.9941 eV.

Step 5:

```
point 1
DAV:  11    -0.474472419922E+03   -0.12029E-06   -0.12865E-06   888   0.128E-02
   1 F= -.47447242E+03 E0= -.47447242E+03  d E =-.673459E-21
  in kB     -19.26955     0.32978     0.20138     0.11093     0.05988    -0.09155
  largest force 19.7 meV/Å
point 2
DAV:   9    -0.474475351858E+03   -0.35819E-06   -0.13649E-06   872   0.752E-03
   1 F= -.47447535E+03 E0= -.47447535E+03  d E =-.186462E-17
  in kB     -19.68885    -0.09641    -0.16385     0.03836    -0.00390    -0.02204
  largest force 14.2 meV/Å
point 3
DAV:   9    -0.474476354209E+03   -0.19966E-06   -0.94945E-07   840   0.115E-02
   1 F= -.47447635E+03 E0= -.47447635E+03  d E =-.137522E-11
  in kB     -19.92790    -0.23778    -0.22685     0.02012    -0.02022     0.01419
  largest force 16.6 meV/Å
point 4
DAV:   9    -0.474477127801E+03    0.12199E-06   -0.93327E-07   848   0.113E-02
   1 F= -.47447713E+03 E0= -.47447713E+03  d E =-.349319-122
  in kB     -19.89366    -0.23742    -0.21517     0.00112    -0.02067     0.01704
  largest force 22.1 meV/Å
point 5
DAV:   9    -0.474477818547E+03   -0.65950E-06   -0.12015E-06   840   0.119E-02
   1 F= -.47447782E+03 E0= -.47447782E+03  d E =-.273404-110
  in kB     -19.95941    -0.12286    -0.12240     0.00583    -0.01826     0.02552
  largest force 38.8 meV/Å
point 6
DAV:   9    -0.474478138533E+03   -0.47458E-06   -0.49638E-07   800   0.890E-03
   1 F= -.47447814E+03 E0= -.47447814E+03  d E =-.637599-111
  in kB     -19.96677    -0.05045    -0.09886     0.01844    -0.00471     0.02470
  largest force 10.4 meV/Å
point 7
DAV:   8    -0.474478726258E+03   -0.11676E-05   -0.76778E-06  1488   0.161E-02
   1 F= -.47447873E+03 E0= -.47447873E+03  d E =-.406987-112
  in kB     -20.10294    -0.00736    -0.14121     0.02838    -0.00354     0.10633
  largest force 17.9 meV/Å
point 8
DAV:   8    -0.474478606246E+03    0.32200E-07   -0.13893E-06   912   0.102E-02
   1 F= -.47447861E+03 E0= -.47447861E+03  d E =-.335133-113
  in kB     -20.20503    -0.07089    -0.17236     0.02170    -0.00097     0.11253
  largest force 29.7 meV/Å
point 9
DAV:   8    -0.474478958539E+03    0.53461E-06   -0.24446E-06   888   0.108E-02
   1 F= -.47447896E+03 E0= -.47447896E+03  d E =-.774881-112
  in kB     -20.12084    -0.05998    -0.16000     0.02484    -0.00910     0.08163
  largest force 9.3 meV/Å
point 10
DAV:   7    -0.474479084416E+03    0.23160E-06   -0.16858E-06   896   0.859E-03
   1 F= -.47447908E+03 E0= -.47447908E+03  d E =-.754690-112
  in kB     -20.15331    -0.11740    -0.18933     0.00577    -0.01538     0.06999
  largest force 15.4 meV/Å
```

The last point's cell, positions and forces are:

```
  volume of cell :      883.48
      direct lattice vectors                 reciprocal lattice vectors
     8.122228607  0.059897969  0.171359642     0.123768133 -0.002121644 -0.030030327
     0.154174609  7.108590516  0.133198870    -0.000687522  0.141002679 -0.016699170
     3.772258900  1.844233646 15.416836390    -0.001369755 -0.001194657  0.065342219

 POSITION                                       TOTAL-FORCE (eV/Angst)
 -----------------------------------------------------------------------------------
      5.89500      1.64938      4.73190         0.002461     -0.013294      0.003457
      1.82571      1.20165      5.38133         0.003666     -0.014678     -0.002962
      4.77897      4.01006      1.67618        -0.002078      0.002777      0.002543
      5.14684      3.19226     13.46745         0.004127      0.002433     -0.003890
      8.14200      0.71303      3.80055        -0.005830      0.003107     -0.002546
      3.83954      2.70900     15.30111        -0.005317      0.000028      0.010025
      6.93710      1.74730     13.32927         0.004839     -0.002667     -0.000297
      9.72441      6.76262     11.73832         0.000729      0.002982     -0.000061
      6.11893      4.08848      3.60126         0.000919      0.002697     -0.000803
      2.03172      1.19528      7.99942         0.000587      0.000375      0.000767
      5.73789      2.35400      7.12969        -0.000114     -0.001151     -0.002544
      7.25690      5.78589      6.94574        -0.001603      0.000192     -0.000866
      3.10103      4.89203      8.32817         0.000874      0.001624      0.000948
      2.03217      3.61676      4.81054        -0.000321     -0.002211     -0.000766
      6.25256      7.08311     10.14714        -0.000559      0.002821      0.000429
      6.12902      5.30400     13.61516         0.000589      0.003581     -0.000383
      3.05934      5.51694      1.65711         0.001040      0.002319     -0.001077
      8.09311      3.68050     10.24392         0.000447      0.001372     -0.000841
      4.16628      6.99666      5.08589         0.000758     -0.000775      0.003141
      3.72658      3.11284     11.63338        -0.002231      0.003185     -0.003448
      3.83619      1.89115      1.55127        -0.001676     -0.000501      0.001013
     10.02530      6.23432     15.35799        -0.000850      0.002189     -0.000700
      4.83132      7.04178      7.76022        -0.002209      0.003049     -0.004634
      8.78007      6.14865      9.22842         0.001061      0.001381     -0.000650
      0.93386      3.06800      2.35093        -0.000651      0.000940      0.003651
      9.00829      4.20032     12.89531         0.001342     -0.001773      0.000494
 -----------------------------------------------------------------------------------
    total drift:                                0.007857     -0.021696     -0.000186
```

The levels, in eV, are:

```
on the mesh  k = 0.0000 0.0000 0.0000  highest filled -1.1094  lowest empty 2.8572
on the mesh  k = 0.0000 0.3333 0.0000  highest filled -1.1688  lowest empty 2.8361
```

The gap is 2.8361 − (-1.1094) = 3.9455 eV.

Step 6:

```
point 1
DAV:   9    -0.474126732590E+03    0.12754E-05   -0.65200E-06  1376   0.165E-02
   1 F= -.47412673E+03 E0= -.47412673E+03  d E =-.127084-131
  in kB     -21.20733     0.28390     0.23621     0.00047    -0.02912     0.08268
  largest force 29.7 meV/Å
point 2
DAV:   9    -0.474131356823E+03    0.70025E-06   -0.46735E-06  1280   0.111E-02
   1 F= -.47413136E+03 E0= -.47413136E+03  d E =-.165458-119
  in kB     -22.02819    -0.15044    -0.22577     0.09176    -0.03584     0.00906
  largest force 23.9 meV/Å
point 3
DAV:   9    -0.474132387121E+03    0.14098E-06   -0.30824E-06  1096   0.112E-02
   1 F= -.47413239E+03 E0= -.47413239E+03  d E =-.502589-119
  in kB     -22.10253    -0.28420    -0.32722     0.07929    -0.01892    -0.03725
  largest force 21.6 meV/Å
point 4
DAV:   8    -0.474133063096E+03   -0.40529E-06   -0.84842E-07   824   0.922E-03
   1 F= -.47413306E+03 E0= -.47413306E+03  d E =-.225181-119
  in kB     -21.87676    -0.16045    -0.18234     0.02854     0.00261    -0.01138
  largest force 17.2 meV/Å
point 5
DAV:   9    -0.474133120736E+03   -0.50830E-06   -0.12419E-06   800   0.131E-02
   1 F= -.47413312E+03 E0= -.47413312E+03  d E =-.160255-118
  in kB     -21.85169    -0.06499    -0.06238     0.00015    -0.02095    -0.05559
  largest force 24.0 meV/Å
point 6
DAV:   9    -0.474133206761E+03   -0.55160E-06   -0.36354E-07   840   0.759E-03
   1 F= -.47413321E+03 E0= -.47413321E+03  d E =-.277474-117
  in kB     -21.87388    -0.15126    -0.14299     0.04291    -0.01267    -0.03181
  largest force 8.2 meV/Å
point 7
DAV:   7    -0.474133334793E+03   -0.11086E-05   -0.17244E-06   848   0.788E-03
   1 F= -.47413333E+03 E0= -.47413333E+03  d E =-.428558-117
  in kB     -21.91642    -0.11715    -0.10937     0.03431    -0.02519    -0.03202
  largest force 20.3 meV/Å
point 8
DAV:   7    -0.474133158823E+03   -0.87568E-07   -0.87530E-07   848   0.862E-03
   1 F= -.47413316E+03 E0= -.47413316E+03  d E =-.362968-117
  in kB     -21.95520    -0.08666    -0.10509     0.02073    -0.01975    -0.01026
  largest force 19.0 meV/Å
point 9
DAV:   8    -0.474133365218E+03    0.14005E-06   -0.52504E-07   800   0.885E-03
   1 F= -.47413337E+03 E0= -.47413337E+03  d E =-.410472-117
  in kB     -21.91771    -0.10081    -0.11538     0.03272    -0.01628    -0.02986
  largest force 5.6 meV/Å
```

The last point's cell, positions and forces are:

```
  volume of cell :      899.19
      direct lattice vectors                 reciprocal lattice vectors
     8.369076188  0.042824983  0.320468947     0.120738282 -0.001869878 -0.032414375
     0.147028426  7.075053283  0.139520648    -0.000077562  0.141676712 -0.016907027
     4.157854519  1.837809547 15.381315789    -0.002514873 -0.001246161  0.065842656

 POSITION                                       TOTAL-FORCE (eV/Angst)
 -----------------------------------------------------------------------------------
      6.38703      1.58617      4.91480         0.002022     -0.003377     -0.000921
      2.25920      1.27148      5.33854         0.004956      0.002343      0.000922
      5.07262      3.92885      1.69125        -0.000700      0.000249     -0.000275
      5.32323      3.20189     13.56821        -0.000065      0.000043      0.000008
      8.70998      0.75362      4.06376         0.000926      0.000014      0.000252
      0.06951      0.78172      0.12004         0.000755      0.000380     -0.001515
      7.10982      1.78045     13.24424         0.001350     -0.000035      0.000003
      9.92662      6.78218     11.79325         0.001312     -0.000286      0.000332
      6.42836      3.95349      3.60301        -0.001049     -0.001922      0.000628
      2.24430      1.16414      7.92068         0.000205      0.000736      0.000510
      5.95701      2.34183      7.26232        -0.000760     -0.000234     -0.002666
      7.56458      5.75162      6.98949        -0.000401      0.000364      0.000531
      3.28018      4.87226      8.37240         0.000547     -0.000494      0.001102
      2.31266      3.69767      4.79132        -0.002382      0.002297     -0.000264
      6.53543      6.94373     10.17318         0.000762      0.001601     -0.000098
      6.31643      5.31295     13.72585         0.000086      0.000367     -0.001655
      3.40306      5.48936      1.64923        -0.002202      0.000074      0.000844
      8.49211      3.63317     10.25931         0.000401      0.000348      0.000299
      4.56150      6.97254      5.10087        -0.002242     -0.002187      0.001122
      3.78813      3.17302     11.82420         0.000634     -0.001080     -0.000932
      4.01022      1.86409      1.52834        -0.000662     -0.000011      0.000027
     10.68208      6.07334     15.30461        -0.001596      0.001363      0.001585
      5.08878      6.95715      7.80890        -0.000616     -0.000396      0.000258
      9.13140      6.10937      9.25108         0.000295      0.000382      0.000141
      1.18673      3.08424      2.35439        -0.002073     -0.000204     -0.000059
      9.20538      4.23241     12.96511         0.000498     -0.000335     -0.000179
 -----------------------------------------------------------------------------------
    total drift:                                0.014294     -0.009013      0.009194
```

The levels, in eV, are:

```
on the mesh  k = 0.0000 0.0000 0.0000  highest filled -1.2008  lowest empty 2.6633
on the mesh  k = 0.0000 0.3333 0.0000  highest filled -1.2407  lowest empty 2.6564
```

The gap is 2.6564 − (-1.2008) = 3.8572 eV.

Step 7:

```
point 1
DAV:  11    -0.473653354544E+03    0.29058E-06   -0.11707E-06   864   0.124E-02
   1 F= -.47365335E+03 E0= -.47365335E+03  d E =-.340536E-87
  in kB     -34.90011    -6.35048    -5.83292     0.56552    -0.27772     0.10605
  largest force 405.2 meV/Å
point 2
DAV:  10    -0.473738257784E+03   -0.85987E-07   -0.15213E-06   920   0.103E-02
   1 F= -.47373826E+03 E0= -.47373826E+03  d E =-.718657E-94
  in kB     -24.25802     0.31700    -0.14078    -0.23313     0.05613     0.01913
  largest force 57.8 meV/Å
point 3
DAV:  10    -0.473740621592E+03   -0.23710E-06   -0.13600E-06   912   0.961E-03
   1 F= -.47374062E+03 E0= -.47374062E+03  d E =-.421911E-86
  in kB     -24.76579     0.21379     0.13976     0.07672     0.01983    -0.01408
  largest force 57.5 meV/Å
point 4
DAV:   8    -0.473744013427E+03    0.28422E-06   -0.31690E-06  1232   0.148E-02
   1 F= -.47374401E+03 E0= -.47374401E+03  d E =-.542129E-86
  in kB     -24.98973    -0.20055    -0.22010     0.12759    -0.04053    -0.00616
  largest force 13.3 meV/Å
point 5
DAV:  10    -0.473744409430E+03   -0.30319E-06   -0.11492E-06   824   0.130E-02
   1 F= -.47374441E+03 E0= -.47374441E+03  d E =-.172906E-86
  in kB     -24.69871    -0.20532    -0.27101     0.02058     0.00487    -0.03219
  largest force 32.1 meV/Å
point 6
DAV:  10    -0.473744434967E+03    0.39163E-07   -0.13390E-06   800   0.131E-02
   1 F= -.47374443E+03 E0= -.47374443E+03  d E =-.196892E-84
  in kB     -24.65847    -0.07997    -0.13413     0.01057    -0.00759    -0.02532
  largest force 18.1 meV/Å
point 7
DAV:   8    -0.473744348297E+03    0.10728E-05   -0.22096E-06   904   0.834E-03
   1 F= -.47374435E+03 E0= -.47374435E+03  d E =-.532048E-86
  in kB     -24.27732     0.05554     0.00532    -0.09691     0.03677    -0.05344
  largest force 36.5 meV/Å
point 8
DAV:   8    -0.473744574619E+03    0.37229E-06   -0.88385E-07   832   0.751E-03
   1 F= -.47374457E+03 E0= -.47374457E+03  d E =-.135168E-84
  in kB     -24.62894    -0.05937    -0.12080     0.02054    -0.00894    -0.02582
  largest force 5.0 meV/Å
point 9
DAV:   8    -0.473744640192E+03   -0.15208E-06   -0.88143E-07   808   0.126E-02
   1 F= -.47374464E+03 E0= -.47374464E+03  d E =-.213441E-85
  in kB     -24.56175    -0.10682    -0.15553     0.03446    -0.00473    -0.02951
  largest force 16.9 meV/Å
```

The last point's cell, positions and forces are:

```
  volume of cell :      918.58
      direct lattice vectors                 reciprocal lattice vectors
     8.620905491  0.032904406  0.340801492     0.117302330 -0.001686262 -0.032854353
     0.143372024  7.048765106  0.150111307     0.000137166  0.142232374 -0.017202298
     4.319125835  1.849434741 15.325971801    -0.002609779 -0.001355608  0.066147784

 POSITION                                       TOTAL-FORCE (eV/Angst)
 -----------------------------------------------------------------------------------
      6.67965      1.53671      4.97960        -0.013258      0.007337     -0.007578
      2.45905      1.30293      5.30664        -0.001196     -0.000790      0.006674
      5.19789      3.86870      1.70580         0.000608      0.000608     -0.001092
      5.48518      3.24013     13.53947         0.000192     -0.002441      0.001895
      9.06953      0.81588      4.14363         0.002934     -0.001624     -0.000582
      0.18654      0.79240      0.20349         0.000143      0.000296     -0.003713
      7.24919      1.81571     13.10715        -0.000059      0.000805      0.000970
     10.11903      6.78111     11.74447         0.001593     -0.000932     -0.000754
      6.58361      3.86399      3.58746         0.001449     -0.001016      0.000361
      2.35508      1.14428      7.85906         0.000051     -0.000067      0.000829
      6.07610      2.33579      7.29442         0.000893     -0.001953     -0.001604
      7.78924      5.75763      6.94496         0.001144      0.000763      0.001401
      3.38350      4.87188      8.39286         0.000420     -0.000325      0.000354
      2.44924      3.74786      4.80394        -0.000321     -0.000147      0.000728
      6.77828      6.83657     10.12297        -0.000691      0.000254     -0.000493
      6.53224      5.33078     13.69115        -0.002225      0.000641      0.001187
      3.57148      5.47391      1.63530         0.001217     -0.000514      0.000636
      8.82408      3.59588     10.16105        -0.000358     -0.000061      0.000298
      4.77069      6.94786      5.09957         0.001438      0.000192      0.000902
      3.86547      3.25070     11.87955         0.002015     -0.000567     -0.001129
      4.03407      1.85366      1.56524         0.000749     -0.000660      0.000153
     10.94875      5.94501     15.23288        -0.000345      0.000937      0.000773
      5.25747      6.89641      7.80898         0.001627      0.000350     -0.000496
      9.42564      6.08582      9.17818         0.000631     -0.000782      0.000592
      1.28875      3.13447      2.38481         0.000135      0.001388      0.000403
      9.38944      4.23017     12.90087         0.001214     -0.001692     -0.000716
 -----------------------------------------------------------------------------------
    total drift:                               -0.015937     -0.004760      0.010035
```

The levels, in eV, are:

```
on the mesh  k = 0.0000 0.0000 0.0000  highest filled -1.2880  lowest empty 2.4829
```

The gap is 2.4829 − (-1.2880) = 3.7709 eV.

Step 8:

```
point 1
DAV:  11    -0.473214873734E+03    0.18571E-06   -0.13819E-06   880   0.134E-02
   1 F= -.47321487E+03 E0= -.47321487E+03  d E =-.196635E-52
  in kB     -36.86812    -6.05692    -5.77930     0.21564    -0.15443    -0.21646
  largest force 390.4 meV/Å
point 2
DAV:  10    -0.473301890318E+03    0.68916E-07   -0.15289E-06  1016   0.990E-03
   1 F= -.47330189E+03 E0= -.47330189E+03  d E =-.291481E-57
  in kB     -26.16285     0.44005     0.07734    -0.22768     0.06123     0.01554
  largest force 77.3 meV/Å
point 3
DAV:  11    -0.473302574111E+03   -0.70232E-06   -0.13484E-06  1024   0.108E-02
   1 F= -.47330257E+03 E0= -.47330257E+03  d E =-.610486E-61
  in kB     -26.55817     0.33930     0.36027     0.16518     0.06387    -0.00781
  largest force 90.4 meV/Å
point 4
DAV:  10    -0.473310502224E+03   -0.21972E-06   -0.90561E-07   848   0.848E-03
   1 F= -.47331050E+03 E0= -.47331050E+03  d E =-.102638E-59
  in kB     -26.83543    -0.41339    -0.43717     0.18522    -0.02971     0.06359
  largest force 33.9 meV/Å
point 5
DAV:  10    -0.473310688283E+03    0.29455E-06   -0.11187E-06   920   0.891E-03
   1 F= -.47331069E+03 E0= -.47331069E+03  d E =-.166030E-57
  in kB     -25.79780    -0.43955    -0.48620    -0.00826     0.02498    -0.02689
  largest force 65.7 meV/Å
point 6
DAV:  10    -0.473313616075E+03   -0.11599E-06   -0.63197E-07   816   0.961E-03
   1 F= -.47331362E+03 E0= -.47331362E+03  d E =-.236096E-57
  in kB     -25.99769    -0.22834    -0.19981     0.05267     0.01469     0.02965
  largest force 19.9 meV/Å
point 7
DAV:   9    -0.473314048124E+03   -0.44987E-06   -0.52017E-07   832   0.859E-03
   1 F= -.47331405E+03 E0= -.47331405E+03  d E =-.252925E-57
  in kB     -25.88070    -0.14141    -0.17261     0.10531    -0.00307     0.02917
  largest force 18.6 meV/Å
point 8
DAV:  10    -0.473314836212E+03   -0.46484E-06   -0.83153E-07   856   0.933E-03
   1 F= -.47331484E+03 E0= -.47331484E+03  d E =-.894782E-56
  in kB     -25.68950    -0.12833    -0.19001     0.14660     0.00481     0.04791
  largest force 24.6 meV/Å
point 9
DAV:  10    -0.473315022029E+03    0.22882E-06   -0.51419E-06  1272   0.116E-02
   1 F= -.47331502E+03 E0= -.47331502E+03  d E =-.534463E-61
  in kB     -25.40919    -0.16891    -0.28230     0.27693     0.00287     0.14815
  largest force 80.4 meV/Å
point 10
DAV:   8    -0.473315745310E+03   -0.47338E-06   -0.78235E-06  1504   0.119E-02
   1 F= -.47331575E+03 E0= -.47331575E+03  d E =-.265695E-61
  in kB     -25.21754     0.01262    -0.03692     0.20080     0.01887     0.02664
  largest force 25.3 meV/Å
point 11
DAV:   8    -0.473315572319E+03   -0.46693E-06   -0.13669E-06   936   0.120E-02
   1 F= -.47331557E+03 E0= -.47331557E+03  d E =-.172833E-62
  in kB     -25.24222    -0.24350    -0.18932     0.20720    -0.00829     0.09117
  largest force 18.1 meV/Å
```

The last point's cell, positions and forces are:

```
  volume of cell :      939.35
      direct lattice vectors                 reciprocal lattice vectors
     8.877379321 -0.081691459  0.298794201     0.113742882  0.000213495 -0.032534995
     0.052871491  7.042655386  0.231053562     0.001950941  0.142599826 -0.018976463
     4.354277804  1.967896718 15.235540744    -0.002260273 -0.002166775  0.066561855

 POSITION                                       TOTAL-FORCE (eV/Angst)
 -----------------------------------------------------------------------------------
      6.91268      1.56117      5.06295        -0.003274      0.017440     -0.003597
      2.62439      1.54726      5.25187         0.008176      0.001456      0.006038
      5.26672      3.73685      1.74106        -0.000197      0.002367     -0.004296
      5.56211      3.24149     13.47043         0.014776     -0.003190     -0.001594
      9.33993      0.96099      4.17703        -0.000131     -0.002954     -0.002269
      0.38819      0.67368      0.29029        -0.000605     -0.003079      0.001763
      7.25375      1.79710     12.84332        -0.006404      0.003423      0.004711
     10.19017      6.70963     11.68831        -0.000200     -0.002378     -0.001215
      6.63170      3.84038      3.62239        -0.003345     -0.003572      0.001172
      2.38799      1.20106      7.77136        -0.000088     -0.002412     -0.002671
      6.12563      2.37373      7.35847         0.000752      0.000991     -0.000084
      7.86939      5.84965      6.87919         0.000842      0.001581     -0.001827
      3.33985      4.95234      8.42877        -0.001175      0.000617     -0.000403
      2.43272      4.02790      4.77637        -0.000360     -0.005862     -0.002330
      6.88546      6.68079     10.08286         0.001190     -0.000641     -0.001048
      6.71011      5.28833     13.63049        -0.003512     -0.004015     -0.000865
      3.82169      5.47507      1.45548         0.002521     -0.002626      0.003238
      9.02447      3.52306      9.96308         0.000333      0.001218      0.000793
      4.82546      7.03789      5.14655        -0.000462      0.002003     -0.001120
      3.85616      3.35303     11.91585        -0.004003      0.001367     -0.004889
      3.87748      1.85549      1.78981         0.009151     -0.002036      0.000863
     11.07947      5.53174     15.18813        -0.006509      0.000846      0.000004
      5.28360      6.89415      7.84091        -0.001973     -0.001988     -0.000290
      9.58294      6.05522      9.08611         0.001016     -0.000426      0.001237
      1.28849      3.31532      2.38312        -0.003568     -0.002304      0.005409
      9.45679      4.11426     12.74548        -0.002951      0.004174      0.003269
 -----------------------------------------------------------------------------------
    total drift:                                0.019563      0.017888      0.005155
```

The levels, in eV, are:

```
on the mesh  k = 0.0000 0.0000 0.0000  highest filled -1.3926  lowest empty 2.3732
on the mesh  k = 0.0000 0.3333 0.0000  highest filled -1.4271  lowest empty 2.3553
```

The gap is 2.3553 − (-1.3926) = 3.7479 eV.

Step 9:

```
point 1
DAV:  11    -0.472766836320E+03   -0.26536E-06   -0.10658E-06   888   0.116E-02
   1 F= -.47276684E+03 E0= -.47276684E+03  d E =-.169750E-38
  in kB     -36.95677    -5.89877    -5.72055     0.04549     0.00361    -0.36924
  largest force 373.1 meV/Å
point 2
DAV:  10    -0.472867623308E+03   -0.11358E-05   -0.26610E-06  1112   0.110E-02
   1 F= -.47286762E+03 E0= -.47286762E+03  d E =-.153400E-40
  in kB     -25.61553     0.05312     0.09999    -0.35219     0.12614     0.20707
  largest force 103.9 meV/Å
point 3
DAV:  10    -0.472883656794E+03   -0.32099E-06   -0.14178E-06  1040   0.110E-02
   1 F= -.47288366E+03 E0= -.47288366E+03  d E =-.174696E-42
  in kB     -23.11645     0.52196     0.75308    -0.28555     0.11313    -0.19057
  largest force 151.3 meV/Å
point 4
DAV:  10    -0.472915965162E+03   -0.85672E-06   -0.23200E-06  1064   0.113E-02
   1 F= -.47291597E+03 E0= -.47291597E+03  d E =-.672150E-51
  in kB     -21.90034    -0.12287     0.11754     0.00395     0.05023    -0.22470
  largest force 96.9 meV/Å
point 5
DAV:  10    -0.472950310943E+03   -0.10073E-05   -0.24358E-06  1080   0.116E-02
   1 F= -.47295031E+03 E0= -.47295031E+03  d E =-.117858E-51
  in kB     -21.07945    -0.69153    -0.61373    -0.05254     0.15589    -0.06695
  largest force 114.8 meV/Å
point 6
DAV:  10    -0.472973996507E+03   -0.99997E-06   -0.29784E-06  1152   0.112E-02
   1 F= -.47297400E+03 E0= -.47297400E+03  d E =-.218465E-59
  in kB     -19.59514    -0.75569    -0.85816     0.11512     0.16547    -0.27141
  largest force 133.2 meV/Å
point 7
DAV:  11    -0.472993054157E+03   -0.14878E-06   -0.15687E-06   984   0.905E-03
   1 F= -.47299305E+03 E0= -.47299305E+03  d E =-.414678E-69
  in kB     -18.80039     0.23584     0.21308     0.43428     0.08072     0.39528
  largest force 183.7 meV/Å
point 8
DAV:  12    -0.473001405763E+03   -0.77809E-07   -0.95294E-07   832   0.125E-02
   1 F= -.47300141E+03 E0= -.47300141E+03  d E =-.184835E-66
  in kB     -18.99710    -1.57546    -0.92584     0.53155     0.54181    -0.01806
  largest force 195.2 meV/Å
point 9
DAV:  10    -0.473009634892E+03   -0.88811E-06   -0.32057E-06  1176   0.160E-02
   1 F= -.47300963E+03 E0= -.47300963E+03  d E =-.107355E-76
  in kB     -19.37908    -0.70186    -0.38600     0.00381     0.01473    -0.65516
  largest force 333.2 meV/Å
point 10
DAV:  12    -0.473043236516E+03   -0.64883E-07   -0.91804E-07   832   0.115E-02
   1 F= -.47304324E+03 E0= -.47304324E+03  d E =-.668554E-89
  in kB     -18.83334    -0.77379    -0.49181     0.66976    -0.76593    -0.11328
  largest force 222.9 meV/Å
point 11
DAV:  11    -0.473080433722E+03   -0.70311E-06   -0.23284E-06  1032   0.897E-03
   1 F= -.47308043E+03 E0= -.47308043E+03  d E =-.597872E-90
  in kB     -17.55460    -0.43692    -0.18764     0.50760     0.12145     0.55628
  largest force 169.8 meV/Å
point 12
DAV:  12    -0.473123085340E+03   -0.36417E-06   -0.62148E-07   784   0.938E-03
   1 F= -.47312309E+03 E0= -.47312309E+03  d E =-.197608E-95
  in kB     -16.25736    -0.20956    -0.31890     0.47060     0.28114     0.38076
  largest force 248.3 meV/Å
point 13
DAV:  10    -0.473168687519E+03   -0.10477E-05   -0.26199E-06  1168   0.117E-02
   1 F= -.47316869E+03 E0= -.47316869E+03  d E =-.500298-105
  in kB     -15.42119    -0.40705    -0.33509     0.05866     0.41494     0.02016
  largest force 101.3 meV/Å
point 14
DAV:  10    -0.473200412202E+03    0.13493E-06   -0.42924E-06  1240   0.153E-02
   1 F= -.47320041E+03 E0= -.47320041E+03  d E =-.586013-105
  in kB     -14.02265     0.39572     0.11633    -0.29006    -0.21525    -0.09266
  largest force 129.2 meV/Å
point 15
DAV:  10    -0.473215292233E+03   -0.16524E-06   -0.43890E-06  1168   0.111E-02
   1 F= -.47321529E+03 E0= -.47321529E+03  d E =-.498945-109
  in kB     -13.31039    -0.79388     0.26085    -0.59744     0.81344    -0.67345
  largest force 318.4 meV/Å
point 16
DAV:  10    -0.473247273008E+03   -0.27627E-06   -0.40358E-06  1200   0.116E-02
   1 F= -.47324727E+03 E0= -.47324727E+03  d E =-.140806E-91
  in kB     -14.42545    -0.56315    -0.72425     0.20929     0.20117     0.35759
  largest force 242.0 meV/Å
point 17
DAV:  10    -0.473281533744E+03    0.27643E-06   -0.11586E-05  1688   0.130E-02
   1 F= -.47328153E+03 E0= -.47328153E+03  d E =-.247511E-84
  in kB     -12.99466     2.26277     0.83659    -0.23641     0.30219    -0.36547
  largest force 371.6 meV/Å
point 18
DAV:  11    -0.473316633542E+03   -0.10410E-05   -0.55028E-07   864   0.835E-03
   1 F= -.47331663E+03 E0= -.47331663E+03  d E =-.711084E-82
  in kB     -13.32561    -0.37820    -0.94472     0.04938    -0.08348     0.02544
  largest force 214.4 meV/Å
```

The last point's cell, positions and forces are:

```
  volume of cell :      915.90
      direct lattice vectors                 reciprocal lattice vectors
     9.150710562 -0.629172623  0.373790138     0.111377438  0.010436604 -0.033752279
    -0.386740847  6.650204482  0.780135372     0.011881822  0.154648407 -0.030569490
     4.488548486  2.751102067 15.662207175    -0.003249939 -0.007952123  0.066176152

 POSITION                                       TOTAL-FORCE (eV/Angst)
 -----------------------------------------------------------------------------------
      7.01501      1.96763      5.27897         0.056421     -0.046916      0.023750
      2.01124      2.37268      5.27032        -0.075127      0.028075     -0.010092
      5.28117      3.31978      2.02172        -0.000368     -0.178615     -0.118585
      5.37033      3.38023     14.09642        -0.120638      0.125685      0.007264
      9.17902      1.07441      4.16585        -0.052049      0.010622      0.022691
      8.83982      5.80708      1.57839        -0.001444      0.016046      0.016368
      6.36242      8.66021     13.70174         0.074957     -0.188279     -0.062012
     10.29458      6.39917     12.67313         0.017101     -0.001451      0.009228
      6.48015      3.98760      3.86251         0.026232      0.030064      0.044818
     11.06945      1.42053      8.08273        -0.012134     -0.044700      0.032122
      6.42560      2.31867      7.81962        -0.000738     -0.109819     -0.025095
      8.30612      5.33513      7.66086        -0.037773      0.065071      0.047709
      3.31951      5.46030      9.24369         0.071518      0.039070     -0.009721
      2.04262      4.79954      4.50143        -0.024238     -0.006637     -0.041779
      7.11348      6.15024     10.94956        -0.112601      0.036505     -0.021636
      6.78109      5.17551     14.63066         0.021625      0.010068      0.009003
      4.19350      5.14095      1.09867        -0.002091     -0.002698     -0.028247
      9.46995      3.17508     10.79530         0.004336      0.042037      0.045831
      5.11477      6.61352      5.94630         0.009081     -0.032387     -0.008332
      3.59515      3.98167     12.73437         0.006898      0.000905      0.062719
      3.59320      1.77613      2.56131         0.041844      0.090725     -0.007280
     11.22169      5.03137     16.19952        -0.121966      0.079173      0.101735
      5.79968      6.32565      8.50303        -0.002201      0.048915      0.033156
      9.73317      5.81621     10.00918         0.121133     -0.018287     -0.100595
      1.18925      3.69953      2.13573         0.072820     -0.003764      0.003577
      9.53230      3.78837     13.57613         0.039402      0.010591     -0.026597
 -----------------------------------------------------------------------------------
    total drift:                                0.026933      0.001461     -0.010116
```

The levels, in eV, are:

```
on the mesh  k = 0.3333 0.3333 0.0000  highest filled -1.3069  lowest empty 2.4132
on the mesh  k = -0.3333 0.3333 0.0000  highest filled -1.3250  lowest empty 2.3976
```

The gap is 2.3976 − (-1.3069) = 3.7045 eV.

The table follows the longest of each kind of bond that the unstrained crystal has, which are the contacts within 1.2 times an atom's nearest distance and under 1 Å longer than the sum of the covalent radii, or else under 1.1 times that sum, counting only a cation's distances to anions. Together, the steps are:

| strain (%) | stress (GPa) | energy (meV/atom) | volume (Å³/atom) | space group | gap on the mesh (eV) | longest Al–Br (Å) | longest Er–Br (Å) | longest Li–Br (Å) | longest Pb–Br (Å) |
| --- | --- | --- | --- | --- | --- | --- | --- | --- | --- |
| 0.00 | -0.003 | 0.00 | 31.255 | P1 | 4.150 | 2.348 | 2.823 | 3.098 | 3.400 |
| 3.00 | 0.675 | 2.02 | 31.654 | P1 | 4.138 | 2.344 | 2.824 | 3.054 | 3.402 |
| 6.09 | 1.206 | 7.76 | 32.129 | P1 | 4.109 | 2.340 | 2.851 | 3.257 | 3.398 |
| 9.27 | 1.443 | 15.85 | 32.696 | P1 | 4.055 | 2.340 | 2.884 | 3.796 | 3.396 |
| 12.55 | 1.761 | 25.72 | 33.293 | P1 | 3.994 | 2.344 | 2.917 | 4.220 | 3.381 |
| 15.92 | 1.998 | 37.46 | 33.980 | P1 | 3.946 | 2.347 | 2.955 | 4.627 | 3.352 |
| 19.45 | 2.174 | 50.76 | 34.584 | P1 | 3.857 | 2.344 | 2.997 | 5.045 | 3.365 |
| 23.04 | 2.439 | 65.71 | 35.330 | P1 | 3.771 | 2.343 | 3.055 | 5.362 | 3.506 |
| 26.70 | 2.508 | 82.21 | 36.129 | P1 | 3.748 | 2.352 | 3.151 | 5.744 | 3.707 |
| 30.61 | 1.315 | 82.17 | 35.227 | P1 | 3.704 | 2.350 | 4.884 | 5.775 | 4.192 |

At step 9 the atoms were still moving when the relaxation stopped, with a force of 214 meV/Å, so that row is no relaxed state. In the relaxed steps the other five stresses stay within 0.017 GPa of the unstrained cell's. The first step's rise in stress over its strain is 22.6 GPa, where the elastic tensor, calculated separately, gives 24.1 for a very small one. The work of a step is the mean of stress times volume at its two ends, times its logarithmic strain, summed over the components. Up to step 8 that comes to 81.2 meV per atom, against a rise in energy of 82.2.

The stress was at its highest in the last relaxed step, and the next step did not settle, so that stress, 2.51 GPa at a strain of 26.7%, is only a lower bound on this path's strength.

### The shear on (0 0 −1) along [1 0 0]

In Cartesian axes the plane's normal is (0.00, 0.00, -1.00), and the side that it faces slides along (1.00, 0.00, 0.00). Each step adds a strain of 4% to the last cell. At step 3 the stress fell when the relaxation started from the guess, so that run is set aside, and from that step on the listings are of runs without one.

Step 1:

```
point 1
DAV:  11    -0.475426025046E+03   -0.10557E-05   -0.73969E-07   856   0.107E-02
   1 F= -.47542603E+03 E0= -.47542603E+03  d E =-.540419E-31
  in kB      -0.08890    -0.17609    -0.13418     0.00204     0.02553     2.55922
  largest force 13.6 meV/Å
point 2
DAV:   8    -0.475426380858E+03    0.10885E-05   -0.65040E-07   792   0.945E-03
   1 F= -.47542638E+03 E0= -.47542638E+03  d E =-.152634E-27
  in kB      -0.17325    -0.13100    -0.19185     0.02852    -0.01373     2.63368
  largest force 17.5 meV/Å
point 3
DAV:  12    -0.475426481769E+03    0.11494E-05   -0.29467E-07   720   0.601E-03
   1 F= -.47542648E+03 E0= -.47542648E+03  d E =-.156186E-25
  in kB      -0.16388    -0.12451    -0.17524     0.02864    -0.00630     2.62427
  largest force 3.3 meV/Å
```

The last point's cell, positions and forces are:

```
  volume of cell :      813.74
      direct lattice vectors                 reciprocal lattice vectors
     6.991976834 -0.039984259 -0.002175752     0.143010638 -0.000682452 -0.020979281
     0.033552100  7.434452439 -0.013124946     0.000764796  0.134481345 -0.013651364
     2.303392094  1.575592401 15.650407642     0.000020523  0.000112686  0.063881734

 POSITION                                       TOTAL-FORCE (eV/Angst)
 -----------------------------------------------------------------------------------
      3.88181      1.76767      4.40796         0.000179      0.001898      0.002438
      7.31981      0.96898      5.72459         0.001432      0.001053     -0.001429
      3.87558      4.22555      1.55890         0.000463      0.000887     -0.002798
      3.72488      2.91602     13.56072        -0.000101     -0.001838      0.001449
      6.11591      0.50246      3.43800         0.000751      0.000359     -0.001092
      9.16930      2.41791     15.21219         0.000511      0.000121     -0.000457
      5.55246      1.53131     13.62237         0.000722      0.000413      0.000743
      8.27410      6.65243     11.82644        -0.000401      0.000522      0.000768
      5.00174      4.36358      3.59788        -0.000300     -0.000570      0.001034
      1.42436      1.12924      8.38651        -0.000257     -0.000596     -0.001183
      4.99277      2.12949      6.73138        -0.001991      0.000173     -0.001010
      6.08645      5.84865      6.81660        -0.001373     -0.001741     -0.000099
      2.52329      4.93426      8.37755         0.000405     -0.000093     -0.000469
      1.57196      3.18605      4.86376         0.000482     -0.002074     -0.000472
      4.95767      7.52632     10.01358         0.000359      0.000096     -0.000245
      4.40294      5.14135     13.71384         0.000111      0.001403      0.000625
      2.06028      5.59740      1.49369        -0.000194     -0.000634      0.000517
      6.18058      3.80559     10.26637        -0.001701      0.000967     -0.000675
      2.64122      7.01818      5.05067        -0.001506     -0.002099      0.002042
      2.58521      2.74290     11.55826         0.000481      0.001391     -0.000135
      3.24837      1.96712      1.44058        -0.000917      0.001103     -0.000772
      7.74668      6.22879     15.57540         0.000926     -0.000934      0.002163
      3.78431      7.27223      7.49303        -0.000993     -0.000089     -0.000009
      7.25673      6.15104      9.34065         0.000193     -0.000480      0.000035
      7.33401      2.81474      2.37762         0.000011      0.000931     -0.002002
      7.25781      4.15763     12.91108         0.002710     -0.000169      0.001034
 -----------------------------------------------------------------------------------
    total drift:                               -0.000684      0.008577     -0.002399
```

The levels, in eV, are:

```
on the mesh  k = 0.0000 0.0000 0.0000  highest filled -0.5635  lowest empty 3.7639
on the mesh  k = 0.3333 0.0000 0.0000  highest filled -0.6220  lowest empty 3.5584
```

The gap is 3.5584 − (-0.5635) = 4.1219 eV.

Step 2:

```
point 1
DAV:  12    -0.475346925414E+03   -0.18802E-06   -0.73702E-07   840   0.868E-03
   1 F= -.47534693E+03 E0= -.47534693E+03  d E =-.273248E-31
  in kB      -0.15332     0.02820    -0.03360     0.04955    -0.07629     4.97609
  largest force 23.2 meV/Å
point 2
DAV:   8    -0.475347218504E+03   -0.83772E-06   -0.11998E-05  1720   0.125E-02
   1 F= -.47534722E+03 E0= -.47534722E+03  d E =-.592123E-27
  in kB      -0.17286    -0.15003    -0.15966     0.00216    -0.03144     5.08547
  largest force 32.1 meV/Å
point 3
DAV:   7    -0.475347429573E+03   -0.80087E-06   -0.68385E-06  1328   0.130E-02
   1 F= -.47534743E+03 E0= -.47534743E+03  d E =-.146064E-24
  in kB      -0.15768    -0.18811    -0.18820     0.03704    -0.01573     5.07951
  largest force 10.3 meV/Å
point 4
DAV:   8    -0.475347542239E+03   -0.67055E-06   -0.98140E-07   912   0.822E-03
   1 F= -.47534754E+03 E0= -.47534754E+03  d E =-.175268E-23
  in kB      -0.15556    -0.13774    -0.18154     0.02123    -0.00319     5.05826
  largest force 18.0 meV/Å
point 5
DAV:   7    -0.475347584485E+03   -0.11690E-05   -0.75272E-06  1416   0.126E-02
   1 F= -.47534758E+03 E0= -.47534758E+03  d E =-.257940E-23
  in kB      -0.14033    -0.13616    -0.16001     0.02198    -0.01224     5.05268
  largest force 13.9 meV/Å
point 6
DAV:   8    -0.475347697343E+03    0.10448E-05   -0.70242E-07   760   0.913E-03
   1 F= -.47534770E+03 E0= -.47534770E+03  d E =-.296727E-23
  in kB      -0.13945    -0.08025    -0.17105     0.03006    -0.01493     5.02527
  largest force 8.3 meV/Å
```

The last point's cell, positions and forces are:

```
  volume of cell :      817.37
      direct lattice vectors                 reciprocal lattice vectors
     6.981193676 -0.102661323 -0.002069665     0.143246156  0.000591000 -0.015226342
    -0.032486279  7.463824405 -0.015920706     0.001965910  0.133959236 -0.013545086
     1.660659288  1.561466149 15.683733362     0.000020899  0.000136061  0.063744570

 POSITION                                       TOTAL-FORCE (eV/Angst)
 -----------------------------------------------------------------------------------
      3.66483      1.71961      4.40829         0.000452     -0.000370      0.004953
      7.07203      0.90874      5.73784         0.007468      0.003182      0.001509
      3.75147      4.20720      1.55753         0.000032      0.001422      0.002645
      3.15434      2.88587     13.59066        -0.000434     -0.000829     -0.003190
      5.90446      0.46345      3.43727         0.000683     -0.000315      0.000889
      8.54791      2.35079     15.21449        -0.000036     -0.000969      0.000770
      4.97277      1.49071     13.67312         0.000287     -0.000969      0.000028
      7.79833      6.59033     11.89137         0.000499      0.002120     -0.000325
      4.84396      4.34097      3.61393        -0.000445     -0.000731     -0.000536
      1.12580      1.11620      8.38926         0.000393      0.000027      0.000360
      4.73258      2.07861      6.73835        -0.001149      0.003070     -0.000502
      5.70270      5.82143      6.84345        -0.000720     -0.000450      0.001748
      2.13156      4.95561      8.42170        -0.000257     -0.001171     -0.000526
      1.38822      3.17320      4.89563         0.000392      0.001974     -0.001304
      4.57493      7.54326     10.02780        -0.002247      0.000760     -0.000659
      3.85265      5.10472     13.71629        -0.001200      0.000982      0.001378
      1.94710      5.59019      1.46159        -0.000564     -0.001063     -0.000309
      5.69434      3.79625     10.24540         0.000376      0.000438      0.000477
      2.31615      7.00965      5.04791        -0.000084      0.000751      0.002269
      2.04509      2.72107     11.57181         0.000802      0.000093      0.000406
      3.09604      1.95689      1.46398        -0.000544     -0.002131     -0.002273
      7.02160      6.16937     15.63786        -0.000322     -0.000998     -0.001748
      3.41757      7.27348      7.50482         0.001407     -0.001990     -0.001674
      6.85612      6.12370      9.37014        -0.002175     -0.001201     -0.003786
      7.16598      2.76651      2.40047        -0.000140      0.001069      0.000384
      6.70322      4.09940     12.91531        -0.002474     -0.002700     -0.000983
 -----------------------------------------------------------------------------------
    total drift:                                0.012982      0.004919      0.011516
```

The levels, in eV, are:

```
on the mesh  k = 0.0000 0.0000 0.0000  highest filled -0.5856  lowest empty 3.7108
on the mesh  k = 0.3333 0.0000 0.0000  highest filled -0.6313  lowest empty 3.5135
```

The gap is 3.5135 − (-0.5856) = 4.0991 eV.

Step 3:

```
point 1
DAV:  11    -0.475145288173E+03   -0.12606E-05   -0.73578E-07   904   0.113E-02
   1 F= -.47514529E+03 E0= -.47514529E+03  d E =-.169940E-22
  in kB      -1.41182    -1.32471     4.56595    -0.23175     1.21621    14.75821
  largest force 473.1 meV/Å
point 2
DAV:  10    -0.475223140531E+03    0.78549E-07   -0.54697E-07   912   0.862E-03
   1 F= -.47522314E+03 E0= -.47522314E+03  d E =-.142265E-19
  in kB       0.03034     0.27171     0.64121    -0.31437     0.05663     6.89035
  largest force 43.1 meV/Å
point 3
DAV:   9    -0.475226222092E+03    0.16242E-07   -0.27359E-06   984   0.101E-02
   1 F= -.47522622E+03 E0= -.47522622E+03  d E =-.666839E-18
  in kB      -0.05786     0.09213    -0.23164    -0.08831    -0.04073     6.67504
  largest force 21.0 meV/Å
point 4
DAV:   9    -0.475228383660E+03   -0.79282E-06   -0.83223E-06  1496   0.105E-02
   1 F= -.47522838E+03 E0= -.47522838E+03  d E =-.316921E-20
  in kB      -0.25552     0.01691    -0.76361     0.02423    -0.17647     6.36070
  largest force 28.7 meV/Å
point 5
DAV:  10    -0.475230781047E+03    0.31096E-06   -0.46600E-07   824   0.735E-03
   1 F= -.47523078E+03 E0= -.47523078E+03  d E =-.190176E-21
  in kB      -0.17833    -0.06874    -0.60088     0.01004    -0.20206     5.69957
  largest force 28.1 meV/Å
point 6
DAV:  10    -0.475234545969E+03    0.50536E-06   -0.62697E-07   888   0.820E-03
   1 F= -.47523455E+03 E0= -.47523455E+03  d E =-.494461E-25
  in kB       0.03552    -0.00456    -0.07889    -0.07835    -0.15678     4.70155
  largest force 33.5 meV/Å
point 7
DAV:  10    -0.475241543905E+03    0.30066E-06   -0.67120E-07   912   0.803E-03
   1 F= -.47524154E+03 E0= -.47524154E+03  d E =-.194114E-30
  in kB       0.29938     0.14338     0.50081    -0.26678    -0.05762     3.68202
  largest force 41.0 meV/Å
point 8
DAV:  10    -0.475254216396E+03    0.21065E-06   -0.96434E-07   944   0.845E-03
   1 F= -.47525422E+03 E0= -.47525422E+03  d E =-.630211E-32
  in kB       0.29736     0.22747     0.66126    -0.36688    -0.04074     2.83361
  largest force 65.4 meV/Å
point 9
DAV:  10    -0.475276278164E+03    0.36440E-07   -0.14674E-06   952   0.964E-03
   1 F= -.47527628E+03 E0= -.47527628E+03  d E =-.597193E-31
  in kB      -0.09150     0.17842     0.20594    -0.36840    -0.07186     2.13058
  largest force 47.2 meV/Å
point 10
DAV:  10    -0.475300130814E+03    0.38024E-07   -0.13928E-06   912   0.905E-03
   1 F= -.47530013E+03 E0= -.47530013E+03  d E =-.101778E-32
  in kB      -0.13570     0.24179    -0.28525    -0.34857    -0.10451     1.51538
  largest force 34.2 meV/Å
point 11
DAV:  10    -0.475325306229E+03    0.97285E-07   -0.15357E-06   928   0.980E-03
   1 F= -.47532531E+03 E0= -.47532531E+03  d E =-.235503E-35
  in kB      -0.07936     0.20533    -0.65886    -0.37891    -0.05402     0.96735
  largest force 43.4 meV/Å
point 12
DAV:  10    -0.475345064389E+03    0.62157E-07   -0.15792E-06   960   0.102E-02
   1 F= -.47534506E+03 E0= -.47534506E+03  d E =-.242057E-30
  in kB       0.07939     0.31463    -0.69090    -0.16492     0.05062     0.57525
  largest force 44.9 meV/Å
point 13
DAV:  10    -0.475358004751E+03   -0.20522E-06   -0.61406E-06  1328   0.137E-02
   1 F= -.47535800E+03 E0= -.47535800E+03  d E =-.909994E-28
  in kB      -0.43341    -0.42253    -0.56284     0.00704     0.01641     0.75587
  largest force 63.4 meV/Å
point 14
DAV:   9    -0.475361072614E+03   -0.38968E-06   -0.70592E-06  1440   0.107E-02
   1 F= -.47536107E+03 E0= -.47536107E+03  d E =-.364176E-28
  in kB      -0.17239    -0.03530    -0.68240     0.18422     0.07742     0.48204
  largest force 44.5 meV/Å
point 15
DAV:   9    -0.475363625563E+03    0.51514E-06   -0.47297E-06  1184   0.130E-02
   1 F= -.47536363E+03 E0= -.47536363E+03  d E =-.293380E-27
  in kB      -0.45989    -0.36492    -0.53183    -0.04646    -0.08662     0.71376
  largest force 40.8 meV/Å
point 16
DAV:   8    -0.475364869263E+03   -0.95254E-06   -0.10062E-05  1584   0.113E-02
   1 F= -.47536487E+03 E0= -.47536487E+03  d E =-.977173E-28
  in kB      -0.20981    -0.05180    -0.45774     0.19678    -0.12973     0.62018
  largest force 23.4 meV/Å
point 17
DAV:   7    -0.475365198681E+03    0.75898E-06   -0.37860E-06  1096   0.880E-03
   1 F= -.47536520E+03 E0= -.47536520E+03  d E =-.129806E-26
  in kB      -0.20304    -0.04120    -0.16901    -0.02574    -0.07477     0.51765
  largest force 14.7 meV/Å
```

The last point's cell, positions and forces are:

```
  volume of cell :      825.93
      direct lattice vectors                 reciprocal lattice vectors
     6.915988766 -1.075775736 -0.002673671     0.147730907  0.020200772 -0.009801319
    -1.066627936  7.833072888  0.067358706     0.020302310  0.130557639 -0.015031333
     0.806103886  1.669707525 15.591354915    -0.000062378 -0.000560579  0.064201366

 POSITION                                       TOTAL-FORCE (eV/Angst)
 -----------------------------------------------------------------------------------
      3.48181      1.41066      4.42183        -0.001176      0.001982      0.006378
      6.82037      0.11913      5.72727         0.005722     -0.005671      0.011561
      3.80667      3.82212      1.56664        -0.007723     -0.001386      0.008095
      1.49144      2.92416     13.56778        -0.001289      0.000454      0.000263
      5.51498     -0.14963      3.50703        -0.000162     -0.001253      0.000704
      6.86293      1.66969     15.27173         0.002553     -0.001359     -0.002524
      3.10727      1.29377     13.64315         0.003117     -0.005037     -0.000113
      6.48361      5.90788     11.75486        -0.004027     -0.003009     -0.002988
      4.99875      3.86967      3.57046        -0.000528      0.001396      0.001534
      0.96879      1.03722      8.34490         0.001512      0.004785      0.001505
      4.63488      1.55703      6.74567         0.000986      0.002009     -0.000469
      4.05100      5.50325      6.82395         0.000014     -0.002832      0.000762
      0.43159      5.11541      8.33495        -0.000098     -0.002702     -0.001356
      1.43716      3.16095      4.86066        -0.002004      0.000864     -0.006799
      3.23311      7.28551     10.05039        -0.001864      0.006688      0.004357
      2.49016      5.02963     13.69573         0.003196      0.001179      0.000194
      2.18610      5.41932      1.47632        -0.004365      0.010392      0.000093
      3.96718      3.39630     10.30814        -0.002664     -0.001476      0.000209
      0.86035      7.23383      5.06456        -0.002078      0.001765     -0.004407
      7.19677      1.80402     11.59393        -0.001944      0.002106      0.000687
      2.86022      1.67168      1.48731        -0.005829      0.001646     -0.003405
      6.17684      5.63020     15.47540         0.008213      0.000229     -0.012182
      2.01980      7.27011      7.52141         0.001994     -0.008427      0.001287
      5.28714      5.58178      9.32413         0.003475      0.001656     -0.003186
      0.12453      3.00658      2.38635         0.008829     -0.003106      0.001837
      5.16496      3.62605     12.93022        -0.003857     -0.000890     -0.002038
 -----------------------------------------------------------------------------------
    total drift:                               -0.007275      0.002331     -0.000494
```

The levels, in eV, are:

```
on the mesh  k = 0.0000 0.0000 0.0000  highest filled -0.7105  lowest empty 3.6735
on the mesh  k = 0.3333 0.0000 0.0000  highest filled -0.7171  lowest empty 3.4354
```

The gap is 3.4354 − (-0.7105) = 4.1459 eV.

The table follows the longest of each kind of bond that the unstrained crystal has, which are the contacts within 1.2 times an atom's nearest distance and under 1 Å longer than the sum of the covalent radii, or else under 1.1 times that sum, counting only a cation's distances to anions. Together, the steps are:

| strain (%) | stress (GPa) | energy (meV/atom) | volume (Å³/atom) | space group | gap on the mesh (eV) | longest Al–Br (Å) | longest Er–Br (Å) | longest Li–Br (Å) | longest Pb–Br (Å) |
| --- | --- | --- | --- | --- | --- | --- | --- | --- | --- |
| 0.00 | 0.000 | 0.00 | 31.255 | P1 | 4.150 | 2.348 | 2.823 | 3.098 | 3.400 |
| 3.99 | 0.262 | 1.02 | 31.298 | P1 | 4.122 | 2.347 | 2.827 | 3.058 | 3.410 |
| 7.99 | 0.503 | 4.05 | 31.437 | P1 | 4.099 | 2.346 | 2.832 | 3.091 | 3.435 |
| 11.86 | 0.052 | 3.38 | 31.767 | P1 | 4.146 | 2.351 | 2.842 | 3.155 | 3.394 |

In the relaxed steps the other five stresses stay within 0.009 GPa of the unstrained cell's. The first step's rise in stress over its strain is 6.6 GPa, where the elastic tensor, calculated separately, gives 6.8 for a very small one. The work of a step is the mean of stress times volume at its two ends, times its logarithmic strain, summed over the components. Up to step 2 that comes to 4.0 meV per atom, against a rise in energy of 4.1.

The highest stress is 0.50 GPa, at step 2, so the peak lies at a strain between 4.0 and 11.9%. If the curve bends downwards, no step rises by more than the one before it, so the peak is at most 2 × 0.503 − 0.262 = 0.74 GPa. The strength is then 0.50 to 0.74 GPa. At step 3 the bond that has stretched most in proportion, which need not be the longest, is Li–Br, from 3.01 Å at rest to 3.16.

### All the loads

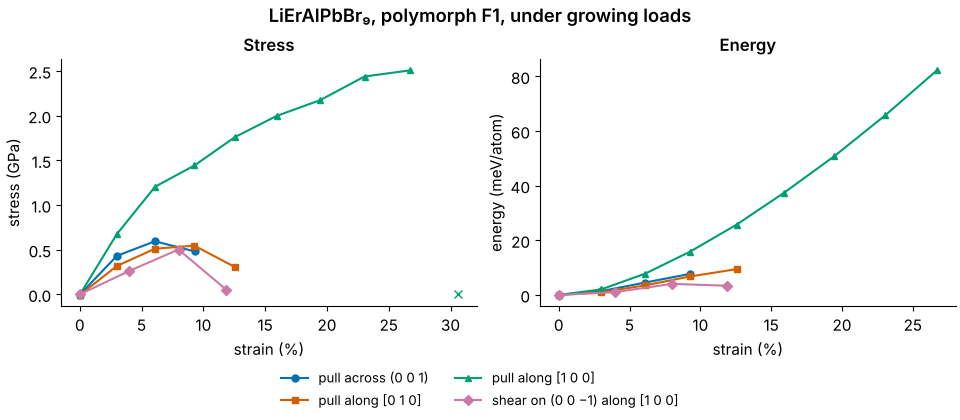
The stress (left) and the energy (right) of polymorph F1 along each load, with the other strains and the atoms relaxed at every step. A curve's peak, which lies near its highest point, is its ideal strength. A curve that ends without a peak gives only a lower bound on its strength. A cross at zero stress marks the strain of a further step, which isn't drawn since its atoms didn't settle.

In the pull along [1 0 0], the atoms were still moving when the last step stopped, with a force of 214 meV/Å. By then one Pb–Br contact had come from 6.15 Å at rest to a bond's 3.26, so the structure may have been changing into another. These strengths are for a perfect crystal at 0 K, with its symmetry kept, and along these loads alone. The weakest direction may be another, and vibrations and flaws would lower them all. Their ranges come from the steps' size alone, and leave out the k-mesh and the functional's error.

## Vibrations at the zone centre, in DFT: polymorph F1 of LiErAlPbBr9

The state of this polymorph that was run is F1-1.

### The relaxed cell

Frequencies are curvatures of the energy at its minimum, and a low one moves a lot with a small error in the structure. So the cell and the atoms were relaxed again with the settings that give the forces: r²SCAN+rVV10 in our DFT code, with projector-augmented waves up to 500 eV and a mesh of 4×3×2 k-points through Γ. All the runs here are without spin polarisation or spin–orbit coupling. Our DFT code's steps follow, between which the energy can also shift slightly as the basis follows the cell. The aim was forces under 0.004 eV/Å and stresses under 0.01 GPa.

| Step | Energy above the lowest (meV/atom) | Largest force component (eV/Å) | Pressure (GPa) |
| --- | --- | --- | --- |
| 1 | 0.077 | 0.0243 | -0.055 |
| 2 | 0.023 | 0.0227 | 0.054 |
| 3 | 0.004 | 0.0082 | 0.014 |
| 4 | 0.003 | 0.0057 | 0.000 |
| 5 | 0.001 | 0.0040 | -0.002 |
| 6 | 0.000 | 0.0024 | -0.001 |
| 7 | 0.015 | 0.0024 | -0.001 |

The volume went from 31.270 to 31.155 Å³ per atom. The total energy at rest is -3556.1638 eV per atom, which compares only with runs of the same build and settings. The space group is P1 and the point group 1. The gap on this mesh is 4.07 eV. The primitive cell that it returned, averaged over that symmetry, has these vectors, as rows in Å. They fix the Cartesian axes x, y and z of every tensor below:

```
 6.9981  -0.0030  -0.0026
 0.0729   7.4222  -0.0065
 2.9368   1.5987  15.5924
```

| Atom | Fractional coordinates in the primitive cell |
| --- | --- |
| Li1 | 0.46375 0.18353 0.28387 |
| Li2 | 0.92811 0.05636 0.36497 |
| Al1 | 0.52415 0.55136 0.10016 |
| Al2 | 0.24373 0.21102 0.86647 |
| Br1 | 0.80935 0.02527 0.22031 |
| Br2 | 0.98382 0.12375 0.97428 |
| Br3 | 0.50620 0.02418 0.86926 |
| Br4 | 0.92092 0.74093 0.75393 |
| Br5 | 0.63653 0.54180 0.22980 |
| Br6 | 0.02049 0.03747 0.53672 |
| Br7 | 0.56801 0.19869 0.43120 |
| Br8 | 0.72825 0.69710 0.43552 |
| Br9 | 0.18107 0.54843 0.53378 |
| Br10 | 0.11756 0.36380 0.30955 |
| Br11 | 0.48046 0.87339 0.64122 |
| Br12 | 0.33122 0.50920 0.87805 |
| Br13 | 0.26242 0.73569 0.09812 |
| Br14 | 0.66753 0.37193 0.65935 |
| Br15 | 0.27397 0.87873 0.32404 |
| Br16 | 0.12910 0.21522 0.73910 |
| Br17 | 0.44409 0.24822 0.09067 |
| Br18 | 0.78629 0.63435 0.99344 |
| Er1 | 0.37794 0.87690 0.47993 |
| Er2 | 0.83113 0.70329 0.59686 |
| Pb1 | 0.00424 0.35185 0.15077 |
| Pb2 | 0.76128 0.38931 0.82714 |

The PAW data set of Er is a trivalent one, with the 4f shell in the core. That fixes the shell's number of electrons, and leaves it with no bands and no magnetic moment in this calculation. So transitions from or to 4f levels are in none of the results, and nor is any coupling of those transitions to the vibrations.

### Displaced cells and force constants

Each atom that symmetry doesn't relate to an earlier one was moved by 0.015 Å, in as many directions as its site's symmetry needs, and in both senses unless symmetry turns one into the other. That takes 156 cells, where there would be 156 without symmetry. Our DFT code returned these energies in eV (at zero smearing) and forces along x, y and z in eV/Å, with the shifts in Å:

```
at rest; energy -92460.259468
Li1 0.00063 0.00069 -0.00132
Li2 0.00006 0.00051 0.00090
Al1 -0.00112 -0.00105 0.00161
Al2 0.00101 0.00020 -0.00036
Br1 0.00029 -0.00109 -0.00047
Br2 0.00078 0.00003 -0.00017
Br3 -0.00086 0.00121 -0.00005
Br4 0.00038 -0.00097 0.00087
Br5 -0.00052 0.00026 -0.00113
Br6 0.00033 -0.00049 -0.00011
Br7 0.00012 -0.00025 0.00138
Br8 -0.00056 -0.00054 0.00126
Br9 -0.00078 -0.00065 0.00051
Br10 0.00027 0.00088 -0.00020
Br11 0.00107 0.00076 0.00070
Br12 -0.00084 -0.00184 0.00044
Br13 0.00172 -0.00073 -0.00039
Br14 0.00012 0.00029 0.00084
Br15 -0.00048 -0.00107 0.00052
Br16 0.00000 -0.00022 0.00098
Br17 0.00006 0.00196 -0.00082
Br18 -0.00070 0.00083 0.00007
Er1 0.00008 0.00078 -0.00237
Er2 -0.00048 -0.00042 -0.00087
Pb1 -0.00033 -0.00030 -0.00048
Pb2 -0.00024 0.00120 -0.00132

Li1 moved by 0.01500 -0.00001 -0.00001; energy -92460.259336
Li1 -0.01832 -0.00334 -0.00334
Li2 0.00425 0.00133 0.00136
Al1 -0.00348 -0.00327 0.00003
Al2 0.00128 0.00023 -0.00038
Br1 0.00076 -0.00576 -0.00043
Br2 0.00061 -0.00023 -0.00033
Br3 -0.00090 0.00119 -0.00011
Br4 0.00035 -0.00101 0.00100
Br5 0.00056 0.00086 0.00056
Br6 0.00025 -0.00056 0.00033
Br7 0.00546 0.00298 0.00631
Br8 -0.00060 -0.00026 0.00113
Br9 -0.00082 -0.00052 0.00095
Br10 0.00057 -0.00199 -0.00466
Br11 0.00113 0.00114 0.00076
Br12 -0.00090 -0.00185 0.00036
Br13 0.00163 -0.00086 -0.00048
Br14 0.00004 0.00025 0.00085
Br15 0.00517 0.00496 0.00165
Br16 -0.00002 -0.00023 0.00108
Br17 0.00063 0.00332 -0.00152
Br18 -0.00067 0.00132 0.00041
Er1 -0.00474 -0.00268 -0.00510
Er2 0.00025 -0.00030 -0.00118
Pb1 0.00783 0.00414 0.00200
Pb2 -0.00033 0.00118 -0.00125

Li1 moved by -0.01500 0.00001 0.00001; energy -92460.259316
Li1 0.01965 0.00483 0.00059
Li2 -0.00413 -0.00034 0.00046
Al1 0.00125 0.00114 0.00319
Al2 0.00075 0.00018 -0.00035
Br1 0.00017 0.00338 -0.00065
Br2 0.00094 0.00029 0.00000
Br3 -0.00082 0.00123 0.00002
Br4 0.00042 -0.00092 0.00075
Br5 -0.00158 -0.00032 -0.00284
Br6 0.00040 -0.00041 -0.00056
Br7 -0.00518 -0.00345 -0.00338
Br8 -0.00052 -0.00082 0.00139
Br9 -0.00074 -0.00078 0.00007
Br10 -0.00045 0.00401 0.00435
Br11 0.00100 0.00038 0.00065
Br12 -0.00077 -0.00184 0.00052
Br13 0.00181 -0.00059 -0.00030
Br14 0.00020 0.00034 0.00082
Br15 -0.00620 -0.00730 -0.00056
Br16 0.00002 -0.00021 0.00087
Br17 -0.00052 0.00061 -0.00010
Br18 -0.00073 0.00035 -0.00028
Er1 0.00490 0.00426 0.00034
Er2 -0.00121 -0.00054 -0.00057
Pb1 -0.00850 -0.00471 -0.00302
Pb2 -0.00015 0.00123 -0.00140

Li1 moved by 0.00015 0.01500 -0.00001; energy -92460.259324
Li1 -0.00342 -0.01978 0.00256
Li2 0.00113 -0.00204 0.00023
Al1 -0.00443 -0.00057 -0.00461
Al2 0.00092 0.00023 -0.00091
Br1 0.00004 0.00442 -0.00094
Br2 0.00087 0.00023 0.00032
Br3 -0.00086 0.00120 0.00009
Br4 0.00048 -0.00105 0.00139
Br5 -0.00020 0.00284 0.00250
Br6 -0.00012 -0.00017 0.00063
Br7 0.00299 0.00405 0.00392
Br8 -0.00031 -0.00054 0.00177
Br9 -0.00099 -0.00108 0.00130
Br10 -0.00104 0.00498 0.00190
Br11 0.00147 0.00099 0.00125
Br12 -0.00089 -0.00181 0.00053
Br13 0.00293 -0.00109 0.00007
Br14 0.00015 0.00017 0.00133
Br15 0.00551 0.01023 0.00152
Br16 0.00000 -0.00018 0.00120
Br17 0.00028 0.00359 0.00041
Br18 -0.00067 0.00100 0.00149
Er1 -0.00369 -0.00058 -0.01061
Er2 -0.00027 -0.00027 -0.00193
Pb1 0.00036 -0.00589 -0.00310
Pb2 -0.00022 0.00111 -0.00228

Li1 moved by -0.00015 -0.01500 0.00001; energy -92460.259300
Li1 0.00515 0.02174 -0.00532
Li2 -0.00102 0.00307 0.00157
Al1 0.00216 -0.00156 0.00776
Al2 0.00111 0.00018 0.00019
Br1 0.00064 -0.00665 -0.00003
Br2 0.00068 -0.00017 -0.00065
Br3 -0.00086 0.00122 -0.00019
Br4 0.00029 -0.00088 0.00036
Br5 -0.00075 -0.00208 -0.00479
Br6 0.00078 -0.00082 -0.00086
Br7 -0.00280 -0.00462 -0.00123
Br8 -0.00081 -0.00054 0.00074
Br9 -0.00056 -0.00022 -0.00028
Br10 0.00144 -0.00315 -0.00228
Br11 0.00066 0.00052 0.00015
Br12 -0.00078 -0.00188 0.00036
Br13 0.00053 -0.00036 -0.00085
Br14 0.00009 0.00042 0.00034
Br15 -0.00695 -0.01315 -0.00023
Br16 -0.00001 -0.00026 0.00075
Br17 -0.00016 0.00036 -0.00203
Br18 -0.00073 0.00067 -0.00134
Er1 0.00386 0.00216 0.00593
Er2 -0.00069 -0.00057 0.00019
Pb1 -0.00100 0.00525 0.00215
Pb2 -0.00026 0.00129 -0.00037

Li1 moved by 0.00276 0.00150 0.01467; energy -92460.259275
Li1 -0.00553 0.00162 -0.02457
Li2 0.00175 -0.00024 -0.00189
Al1 -0.00358 -0.00754 0.00211
Al2 0.00143 0.00037 0.00201
Br1 -0.00003 0.00024 0.00281
Br2 0.00067 0.00034 -0.00107
Br3 -0.00071 0.00128 -0.00064
Br4 0.00016 -0.00061 -0.00058
Br5 0.00042 0.00153 0.00039
Br6 0.00062 0.00021 -0.00052
Br7 0.00645 0.00520 0.01384
Br8 -0.00113 0.00022 0.00108
Br9 -0.00008 -0.00011 0.00025
Br10 0.00038 0.00159 0.00462
Br11 0.00074 0.00132 -0.00038
Br12 -0.00074 -0.00186 -0.00044
Br13 0.00153 0.00003 -0.00017
Br14 -0.00010 0.00078 -0.00082
Br15 0.00197 0.00038 0.00477
Br16 -0.00014 -0.00041 0.00007
Br17 -0.00066 0.00558 -0.00180
Br18 0.00019 0.00131 -0.00079
Er1 -0.00378 -0.00820 0.00107
Er2 -0.00038 -0.00141 0.00157
Pb1 0.00115 -0.00246 -0.00306
Pb2 -0.00058 0.00084 0.00214

Li1 moved by -0.00276 -0.00150 -0.01467; energy -92460.259314
Li1 0.00616 -0.00041 0.02086
Li2 -0.00161 0.00125 0.00366
Al1 0.00139 0.00554 0.00116
Al2 0.00059 0.00003 -0.00274
Br1 0.00062 -0.00241 -0.00373
Br2 0.00089 -0.00028 0.00074
Br3 -0.00101 0.00114 0.00055
Br4 0.00061 -0.00132 0.00233
Br5 -0.00147 -0.00104 -0.00269
Br6 0.00003 -0.00118 0.00031
Br7 -0.00567 -0.00554 -0.01003
Br8 0.00001 -0.00129 0.00144
Br9 -0.00147 -0.00118 0.00077
Br10 0.00019 0.00016 -0.00504
Br11 0.00140 0.00020 0.00179
Br12 -0.00093 -0.00183 0.00133
Br13 0.00192 -0.00149 -0.00062
Br14 0.00034 -0.00019 0.00249
Br15 -0.00285 -0.00240 -0.00370
Br16 0.00014 -0.00004 0.00188
Br17 0.00077 -0.00172 0.00004
Br18 -0.00160 0.00035 0.00092
Er1 0.00391 0.00965 -0.00578
Er2 -0.00058 0.00058 -0.00332
Pb1 -0.00187 0.00185 0.00218
Pb2 0.00011 0.00157 -0.00480

Li2 moved by 0.01500 -0.00001 -0.00001; energy -92460.259339
Li1 0.00482 0.00174 -0.00051
Li2 -0.01737 -0.00162 -0.00119
Al1 -0.00046 -0.00089 0.00143
Al2 0.00090 0.00016 -0.00027
Br1 0.00507 0.00201 0.00319
Br2 0.00095 0.00022 -0.00011
Br3 -0.00082 0.00122 -0.00003
Br4 0.00056 -0.00061 0.00081
Br5 -0.00086 0.00047 -0.00117
Br6 0.00074 0.00108 -0.00111
Br7 -0.00112 -0.00462 0.00107
Br8 -0.00050 -0.00105 0.00315
Br9 -0.00107 -0.00050 0.00033
Br10 0.00483 0.00547 0.00067
Br11 0.00083 0.00060 0.00078
Br12 -0.00084 -0.00183 0.00045
Br13 0.00180 -0.00041 -0.00015
Br14 0.00031 0.00033 0.00115
Br15 -0.00030 -0.00415 -0.00394
Br16 0.00001 -0.00016 0.00084
Br17 -0.00016 0.00186 -0.00061
Br18 -0.00072 0.00072 0.00014
Er1 0.01070 0.00497 0.00097
Er2 -0.00304 -0.00257 -0.00218
Pb1 -0.00386 -0.00349 -0.00214
Pb2 -0.00038 0.00103 -0.00156

Li2 moved by -0.01500 0.00001 0.00001; energy -92460.259337
Li1 -0.00357 -0.00033 -0.00215
Li2 0.01744 0.00262 0.00315
Al1 -0.00178 -0.00121 0.00178
Al2 0.00112 0.00024 -0.00045
Br1 -0.00456 -0.00422 -0.00431
Br2 0.00061 -0.00016 -0.00023
Br3 -0.00090 0.00120 -0.00007
Br4 0.00021 -0.00132 0.00094
Br5 -0.00018 0.00006 -0.00109
Br6 -0.00004 -0.00207 0.00089
Br7 0.00103 0.00428 0.00182
Br8 -0.00065 -0.00002 -0.00063
Br9 -0.00048 -0.00080 0.00068
Br10 -0.00424 -0.00356 -0.00112
Br11 0.00130 0.00092 0.00062
Br12 -0.00083 -0.00186 0.00044
Br13 0.00165 -0.00104 -0.00063
Br14 -0.00008 0.00025 0.00052
Br15 -0.00029 0.00179 0.00488
Br16 -0.00001 -0.00029 0.00111
Br17 0.00029 0.00206 -0.00103
Br18 -0.00068 0.00095 -0.00001
Er1 -0.01055 -0.00346 -0.00563
Er2 0.00209 0.00174 0.00042
Pb1 0.00319 0.00286 0.00121
Pb2 -0.00009 0.00137 -0.00109

Li2 moved by 0.00015 0.01500 -0.00001; energy -92460.259359
Li1 0.00150 -0.00186 -0.00196
Li2 -0.00246 -0.01518 0.00270
Al1 -0.00095 -0.00079 0.00057
Al2 0.00114 0.00026 -0.00099
Br1 0.00281 0.00291 0.00144
Br2 0.00078 0.00026 0.00055
Br3 -0.00092 0.00117 0.00009
Br4 0.00064 -0.00088 0.00154
Br5 -0.00074 0.00053 -0.00060
Br6 0.00064 0.00180 0.00058
Br7 0.00048 0.00500 0.00128
Br8 -0.00217 0.00067 0.00484
Br9 -0.00072 -0.00072 0.00093
Br10 0.00527 0.01095 0.00098
Br11 0.00087 0.00134 0.00134
Br12 -0.00091 -0.00183 0.00056
Br13 0.00191 -0.00100 0.00001
Br14 0.00019 0.00005 0.00160
Br15 -0.00114 0.00279 0.00266
Br16 0.00002 -0.00018 0.00127
Br17 -0.00042 0.00215 -0.00032
Br18 -0.00056 0.00072 0.00054
Er1 0.00127 -0.00558 -0.00577
Er2 -0.00271 -0.00122 -0.00537
Pb1 -0.00358 -0.00258 -0.00623
Pb2 -0.00026 0.00121 -0.00223

Li2 moved by -0.00015 -0.01500 0.00001; energy -92460.259346
Li1 -0.00024 0.00323 -0.00067
Li2 0.00215 0.01568 -0.00067
Al1 -0.00129 -0.00131 0.00264
Al2 0.00088 0.00015 0.00027
Br1 -0.00221 -0.00504 -0.00234
Br2 0.00077 -0.00019 -0.00088
Br3 -0.00080 0.00125 -0.00018
Br4 0.00013 -0.00105 0.00020
Br5 -0.00030 0.00000 -0.00166
Br6 0.00002 -0.00281 -0.00082
Br7 -0.00032 -0.00548 0.00151
Br8 0.00103 -0.00188 -0.00232
Br9 -0.00083 -0.00058 0.00008
Br10 -0.00434 -0.00854 -0.00164
Br11 0.00126 0.00017 0.00006
Br12 -0.00076 -0.00186 0.00033
Br13 0.00155 -0.00045 -0.00079
Br14 0.00005 0.00054 0.00006
Br15 0.00031 -0.00499 -0.00164
Br16 -0.00003 -0.00027 0.00068
Br17 0.00055 0.00177 -0.00131
Br18 -0.00084 0.00095 -0.00040
Er1 -0.00117 0.00720 0.00103
Er2 0.00178 0.00041 0.00367
Pb1 0.00289 0.00194 0.00525
Pb2 -0.00021 0.00120 -0.00042

Li2 moved by 0.00276 0.00150 0.01467; energy -92460.259324
Li1 0.00191 -0.00003 -0.00401
Li2 -0.00527 0.00031 -0.01958
Al1 -0.00198 -0.00134 0.00287
Al2 0.00064 0.00003 0.00235
Br1 0.00595 0.00462 0.00832
Br2 0.00113 0.00031 -0.00182
Br3 -0.00055 0.00145 -0.00051
Br4 0.00034 -0.00010 -0.00095
Br5 -0.00085 0.00063 -0.00143
Br6 -0.00111 0.00383 0.00092
Br7 -0.00019 0.00089 0.00495
Br8 0.00041 0.00056 0.00260
Br9 -0.00114 0.00013 0.00086
Br10 0.00122 0.00062 0.00295
Br11 0.00122 0.00103 0.00073
Br12 -0.00055 -0.00197 -0.00019
Br13 0.00250 -0.00017 -0.00053
Br14 0.00009 0.00104 -0.00081
Br15 -0.00010 -0.00010 0.00628
Br16 -0.00013 -0.00027 -0.00031
Br17 0.00013 0.00239 -0.00123
Br18 -0.00042 0.00073 -0.00126
Er1 0.00302 -0.00280 -0.00842
Er2 -0.00270 -0.00577 0.00248
Pb1 -0.00308 -0.00670 0.00363
Pb2 -0.00049 0.00070 0.00210

Li2 moved by -0.00276 -0.00150 -0.01467; energy -92460.259292
Li1 -0.00068 0.00142 0.00140
Li2 0.00585 0.00089 0.02196
Al1 -0.00026 -0.00076 0.00036
Al2 0.00139 0.00037 -0.00306
Br1 -0.00590 -0.00700 -0.01015
Br2 0.00042 -0.00025 0.00148
Br3 -0.00117 0.00097 0.00042
Br4 0.00043 -0.00183 0.00269
Br5 -0.00018 -0.00011 -0.00084
Br6 0.00185 -0.00476 -0.00086
Br7 0.00040 -0.00140 -0.00219
Br8 -0.00153 -0.00162 -0.00005
Br9 -0.00042 -0.00142 0.00016
Br10 -0.00072 0.00108 -0.00335
Br11 0.00091 0.00049 0.00068
Br12 -0.00113 -0.00172 0.00107
Br13 0.00095 -0.00128 -0.00026
Br14 0.00015 -0.00044 0.00248
Br15 -0.00089 -0.00201 -0.00520
Br16 0.00012 -0.00018 0.00225
Br17 0.00000 0.00153 -0.00041
Br18 -0.00098 0.00094 0.00139
Er1 -0.00279 0.00434 0.00359
Er2 0.00171 0.00488 -0.00423
Pb1 0.00243 0.00616 -0.00461
Pb2 0.00001 0.00171 -0.00475

Al1 moved by 0.01500 -0.00001 -0.00001; energy -92460.257800
Li1 -0.00174 -0.00257 -0.00309
Li2 0.00071 0.00067 -0.00012
Al1 -0.22088 0.02157 0.01518
Al2 0.00292 0.00112 0.00120
Br1 -0.00120 -0.00249 0.00208
Br2 -0.00041 0.00082 -0.00082
Br3 -0.00026 0.00206 -0.00124
Br4 0.00086 -0.00037 0.00234
Br5 0.02884 0.00835 0.04570
Br6 0.00008 -0.00075 0.00045
Br7 0.00035 0.00088 0.00114
Br8 -0.00043 -0.00084 0.00138
Br9 -0.00100 -0.00071 0.00089
Br10 -0.00109 -0.00030 0.00007
Br11 0.00144 0.00071 0.00097
Br12 -0.00071 -0.00294 -0.00021
Br13 0.09350 -0.06898 0.00186
Br14 0.00079 0.00020 0.00233
Br15 0.00063 -0.00135 0.00257
Br16 -0.00109 -0.00029 0.00047
Br17 0.01295 0.02495 0.00185
Br18 0.06286 0.02168 -0.05953
Er1 -0.00151 0.00069 -0.00432
Er2 -0.00056 -0.00003 -0.00199
Pb1 0.02829 0.00219 -0.00352
Pb2 -0.00333 -0.00429 -0.00563

Al1 moved by -0.01500 0.00001 0.00001; energy -92460.257823
Li1 0.00300 0.00397 0.00043
Li2 -0.00060 0.00034 0.00192
Al1 0.22083 -0.02916 -0.01029
Al2 -0.00089 -0.00072 -0.00191
Br1 0.00179 0.00032 -0.00302
Br2 0.00196 -0.00076 0.00049
Br3 -0.00146 0.00035 0.00115
Br4 -0.00009 -0.00156 -0.00059
Br5 -0.02954 -0.00770 -0.04641
Br6 0.00057 -0.00023 -0.00068
Br7 -0.00013 -0.00138 0.00162
Br8 -0.00069 -0.00024 0.00115
Br9 -0.00055 -0.00059 0.00013
Br10 0.00164 0.00209 -0.00050
Br11 0.00068 0.00081 0.00043
Br12 -0.00096 -0.00073 0.00112
Br13 -0.09482 0.07206 -0.00275
Br14 -0.00055 0.00039 -0.00065
Br15 -0.00160 -0.00080 -0.00155
Br16 0.00109 -0.00016 0.00148
Br17 -0.01255 -0.02096 -0.00348
Br18 -0.06229 -0.01915 0.05648
Er1 0.00168 0.00086 -0.00041
Er2 -0.00040 -0.00081 0.00024
Pb1 -0.02898 -0.00295 0.00265
Pb2 0.00286 0.00670 0.00300

Al1 moved by 0.00015 0.01500 -0.00001; energy -92460.258125
Li1 -0.00160 0.00118 -0.00762
Li2 0.00023 0.00077 0.00053
Al1 0.02492 -0.17715 0.01324
Al2 0.00163 -0.00002 0.00275
Br1 0.00269 -0.00090 -0.00056
Br2 0.00006 0.00112 -0.00130
Br3 -0.00044 0.00068 -0.00138
Br4 0.00060 -0.00070 0.00132
Br5 0.00003 0.01179 0.00687
Br6 0.00033 -0.00058 -0.00003
Br7 0.00020 0.00013 0.00118
Br8 -0.00052 -0.00040 0.00176
Br9 -0.00085 -0.00057 0.00065
Br10 -0.00140 0.00187 0.00146
Br11 0.00108 0.00077 0.00072
Br12 -0.00145 -0.00079 -0.00082
Br13 -0.06288 0.06270 -0.00310
Br14 0.00031 0.00011 0.00168
Br15 -0.00068 -0.00148 0.00107
Br16 -0.00026 -0.00005 0.00078
Br17 0.01489 0.09917 0.00891
Br18 0.01644 0.01646 -0.01741
Er1 0.00015 0.00047 -0.00254
Er2 -0.00052 -0.00028 -0.00161
Pb1 0.00883 -0.01277 -0.00476
Pb2 -0.00178 -0.00153 -0.00176

Al1 moved by -0.00015 -0.01500 0.00001; energy -92460.258123
Li1 0.00286 0.00021 0.00506
Li2 -0.00011 0.00025 0.00127
Al1 -0.02122 0.18181 -0.00910
Al2 0.00040 0.00045 -0.00349
Br1 -0.00216 -0.00129 -0.00039
Br2 0.00148 -0.00106 0.00098
Br3 -0.00128 0.00173 0.00130
Br4 0.00016 -0.00124 0.00042
Br5 -0.00143 -0.01146 -0.00984
Br6 0.00033 -0.00040 -0.00020
Br7 0.00003 -0.00063 0.00158
Br8 -0.00061 -0.00067 0.00076
Br9 -0.00070 -0.00072 0.00036
Br10 0.00196 -0.00012 -0.00186
Br11 0.00105 0.00075 0.00068
Br12 -0.00022 -0.00292 0.00173
Br13 0.06337 -0.06301 0.00226
Br14 -0.00008 0.00048 -0.00002
Br15 -0.00029 -0.00066 -0.00005
Br16 0.00026 -0.00040 0.00117
Br17 -0.01697 -0.10264 -0.01110
Br18 -0.01817 -0.01526 0.01787
Er1 0.00002 0.00108 -0.00218
Er2 -0.00044 -0.00056 -0.00012
Pb1 -0.00954 0.01230 0.00383
Pb2 0.00132 0.00398 -0.00088

Al1 moved by 0.00276 0.00150 0.01467; energy -92460.258162
Li1 -0.00158 -0.00591 -0.00089
Li2 0.00002 -0.00045 0.00206
Al1 -0.03059 -0.00419 -0.17439
Al2 0.00305 0.00378 0.00020
Br1 -0.00118 -0.00090 0.00200
Br2 0.00103 0.00010 0.00158
Br3 -0.00104 0.00097 0.00035
Br4 -0.00033 -0.00049 -0.00252
Br5 0.04458 0.01660 0.10316
Br6 0.00099 -0.00006 -0.00196
Br7 0.00056 0.00170 -0.00099
Br8 -0.00113 -0.00063 -0.00154
Br9 0.00035 -0.00023 -0.00091
Br10 0.00161 0.00287 0.00234
Br11 0.00055 0.00074 -0.00179
Br12 -0.00066 -0.00459 -0.00023
Br13 0.01381 -0.01064 0.00813
Br14 -0.00024 0.00154 -0.00315
Br15 -0.00046 -0.00112 -0.00078
Br16 0.00007 -0.00132 -0.00033
Br17 0.00151 0.02269 0.01295
Br18 -0.04398 -0.01531 0.05953
Er1 -0.00112 -0.00053 0.00383
Er2 -0.00017 -0.00190 0.00719
Pb1 0.01580 -0.00693 -0.02139
Pb2 -0.00142 0.00418 0.00757

Al1 moved by -0.00276 -0.00150 -0.01467; energy -92460.258159
Li1 0.00283 0.00725 -0.00174
Li2 0.00009 0.00146 -0.00027
Al1 0.02098 0.00122 0.17207
Al2 -0.00105 -0.00345 -0.00089
Br1 0.00173 -0.00130 -0.00291
Br2 0.00053 -0.00002 -0.00193
Br3 -0.00068 0.00146 -0.00045
Br4 0.00109 -0.00145 0.00427
Br5 -0.04148 -0.01563 -0.09900
Br6 -0.00033 -0.00092 0.00173
Br7 -0.00033 -0.00219 0.00374
Br8 0.00001 -0.00044 0.00408
Br9 -0.00190 -0.00107 0.00193
Br10 -0.00100 -0.00109 -0.00271
Br11 0.00157 0.00078 0.00320
Br12 -0.00098 0.00097 0.00114
Br13 -0.00960 0.00864 -0.00869
Br14 0.00047 -0.00096 0.00483
Br15 -0.00050 -0.00104 0.00182
Br16 -0.00007 0.00088 0.00228
Br17 -0.00126 -0.01841 -0.01430
Br18 0.04476 0.01762 -0.06070
Er1 0.00128 0.00208 -0.00857
Er2 -0.00079 0.00106 -0.00894
Pb1 -0.01636 0.00636 0.02028
Pb2 0.00098 -0.00179 -0.01023

Al2 moved by 0.01500 -0.00001 -0.00001; energy -92460.257831
Li1 0.00089 0.00060 -0.00092
Li2 -0.00005 0.00064 0.00052
Al1 0.00079 -0.00045 0.00327
Al2 -0.21958 0.01780 0.00213
Br1 0.00016 -0.00049 0.00073
Br2 0.05790 0.01977 -0.05495
Br3 0.08640 -0.06780 0.00315
Br4 -0.00034 -0.00228 0.00372
Br5 -0.00155 0.00027 -0.00164
Br6 -0.00007 -0.00126 0.00020
Br7 0.00005 -0.00039 0.00180
Br8 -0.00053 -0.00064 0.00197
Br9 -0.00118 0.00017 0.00068
Br10 0.00139 0.00079 0.00119
Br11 0.00148 0.00082 0.00206
Br12 0.01280 0.02499 0.00282
Br13 0.00204 -0.00008 -0.00165
Br14 -0.00160 -0.00122 0.00078
Br15 -0.00030 -0.00109 0.00077
Br16 0.03123 0.00712 0.05260
Br17 0.00010 0.00121 -0.00164
Br18 -0.00181 0.00155 -0.00061
Er1 -0.00113 0.00087 -0.00377
Er2 0.00128 -0.00025 -0.00397
Pb1 -0.00314 -0.00460 -0.00468
Pb2 0.03478 0.00395 -0.00452

Al2 moved by -0.01500 0.00001 0.00001; energy -92460.257811
Li1 0.00036 0.00079 -0.00171
Li2 0.00017 0.00038 0.00127
Al1 -0.00302 -0.00164 -0.00007
Al2 0.21962 -0.01232 -0.00417
Br1 0.00041 -0.00169 -0.00166
Br2 -0.05816 -0.02057 0.05763
Br3 -0.08366 0.06600 -0.00310
Br4 0.00110 0.00034 -0.00197
Br5 0.00051 0.00026 -0.00063
Br6 0.00073 0.00027 -0.00042
Br7 0.00018 -0.00010 0.00097
Br8 -0.00059 -0.00044 0.00056
Br9 -0.00037 -0.00147 0.00034
Br10 -0.00084 0.00098 -0.00158
Br11 0.00064 0.00071 -0.00064
Br12 -0.01475 -0.02864 -0.00192
Br13 0.00140 -0.00136 0.00086
Br14 0.00182 0.00178 0.00092
Br15 -0.00067 -0.00106 0.00027
Br16 -0.03162 -0.00774 -0.05241
Br17 0.00003 0.00270 -0.00001
Br18 0.00041 0.00011 0.00074
Er1 0.00128 0.00068 -0.00097
Er2 -0.00222 -0.00057 0.00223
Pb1 0.00246 0.00399 0.00371
Pb2 -0.03525 -0.00137 0.00180

Al2 moved by 0.00015 0.01500 -0.00001; energy -92460.258098
Li1 0.00066 0.00072 -0.00115
Li2 0.00002 0.00057 0.00072
Al1 -0.00018 -0.00130 0.00519
Al2 0.01075 -0.18422 0.00526
Br1 0.00032 -0.00083 -0.00018
Br2 0.01796 0.01668 -0.01957
Br3 -0.05699 0.06238 -0.00324
Br4 0.00115 0.00031 0.00027
Br5 -0.00079 0.00047 -0.00137
Br6 0.00033 -0.00028 0.00018
Br7 0.00013 -0.00023 0.00150
Br8 -0.00049 -0.00060 0.00129
Br9 -0.00091 -0.00033 0.00030
Br10 0.00065 0.00077 0.00048
Br11 0.00110 0.00078 0.00096
Br12 0.01840 0.10924 0.01022
Br13 0.00209 -0.00143 -0.00173
Br14 -0.00117 0.00064 0.00189
Br15 -0.00050 -0.00107 0.00045
Br16 0.00078 0.01070 0.01219
Br17 -0.00043 0.00295 -0.00217
Br18 -0.00161 0.00188 -0.00093
Er1 0.00015 0.00053 -0.00243
Er2 0.00003 0.00025 -0.00150
Pb1 -0.00170 -0.00247 -0.00118
Pb2 0.01026 -0.01612 -0.00540

Al2 moved by -0.00015 -0.01500 0.00001; energy -92460.258126
Li1 0.00060 0.00067 -0.00149
Li2 0.00010 0.00045 0.00107
Al1 -0.00205 -0.00082 -0.00195
Al2 -0.01481 0.17771 -0.00720
Br1 0.00026 -0.00134 -0.00074
Br2 -0.01613 -0.01617 0.01897
Br3 0.05808 -0.06111 0.00322
Br4 -0.00036 -0.00224 0.00149
Br5 -0.00025 0.00006 -0.00090
Br6 0.00032 -0.00070 -0.00040
Br7 0.00010 -0.00027 0.00126
Br8 -0.00063 -0.00048 0.00124
Br9 -0.00064 -0.00096 0.00072
Br10 -0.00010 0.00100 -0.00087
Br11 0.00103 0.00074 0.00045
Br12 -0.01754 -0.10538 -0.00863
Br13 0.00136 -0.00002 0.00094
Br14 0.00139 -0.00004 -0.00022
Br15 -0.00046 -0.00107 0.00060
Br16 -0.00038 -0.01092 -0.00948
Br17 0.00056 0.00098 0.00051
Br18 0.00021 -0.00021 0.00106
Er1 0.00000 0.00102 -0.00231
Er2 -0.00099 -0.00110 -0.00027
Pb1 0.00102 0.00184 0.00021
Pb2 -0.01068 0.01838 0.00273

Al2 moved by 0.00276 0.00150 0.01467; energy -92460.258100
Li1 0.00067 0.00014 0.00121
Li2 0.00012 -0.00008 0.00356
Al1 0.00086 0.00210 0.00220
Al2 -0.03111 -0.00872 -0.17851
Br1 0.00045 -0.00044 -0.00248
Br2 -0.04189 -0.01762 0.06180
Br3 0.01000 -0.00832 0.00857
Br4 -0.00079 -0.00132 0.00314
Br5 -0.00054 -0.00056 -0.00238
Br6 0.00081 -0.00068 -0.00156
Br7 0.00049 0.00043 -0.00059
Br8 -0.00083 -0.00058 -0.00064
Br9 -0.00004 0.00063 -0.00081
Br10 -0.00077 0.00121 -0.00376
Br11 0.00101 0.00085 -0.00057
Br12 0.00075 0.02159 0.01193
Br13 0.00146 -0.00084 -0.00005
Br14 0.00003 0.00261 0.00306
Br15 -0.00098 -0.00075 -0.00250
Br16 0.04534 0.01554 0.11035
Br17 0.00031 -0.00026 -0.00190
Br18 -0.00039 0.00121 0.00195
Er1 -0.00094 -0.00038 0.00397
Er2 -0.00025 -0.00253 0.00186
Pb1 -0.00103 0.00179 0.00744
Pb2 0.01728 -0.00503 -0.02527

Al2 moved by -0.00276 -0.00150 -0.01467; energy -92460.258067
Li1 0.00059 0.00125 -0.00383
Li2 -0.00001 0.00109 -0.00177
Al1 -0.00307 -0.00414 0.00098
Al2 0.04082 0.01025 0.18373
Br1 0.00013 -0.00173 0.00156
Br2 0.04130 0.01699 -0.06078
Br3 -0.01241 0.01125 -0.00887
Br4 0.00157 -0.00059 -0.00142
Br5 -0.00050 0.00107 0.00011
Br6 -0.00015 -0.00031 0.00133
Br7 -0.00026 -0.00093 0.00335
Br8 -0.00029 -0.00050 0.00316
Br9 -0.00151 -0.00193 0.00183
Br10 0.00132 0.00056 0.00337
Br11 0.00111 0.00068 0.00197
Br12 -0.00254 -0.02559 -0.01135
Br13 0.00198 -0.00062 -0.00072
Br14 0.00017 -0.00203 -0.00142
Br15 0.00001 -0.00140 0.00354
Br16 -0.04989 -0.01660 -0.11527
Br17 -0.00021 0.00413 0.00024
Br18 -0.00102 0.00045 -0.00180
Er1 0.00109 0.00194 -0.00871
Er2 -0.00069 0.00171 -0.00358
Pb1 0.00033 -0.00240 -0.00839
Pb2 -0.01786 0.00741 0.02277

Br1 moved by 0.01500 -0.00001 -0.00001; energy -92460.259226
Li1 0.00075 0.00049 -0.00159
Li2 0.00490 0.00300 0.00591
Al1 -0.00260 0.00137 0.00015
Al2 0.00089 0.00024 -0.00018
Br1 -0.03251 -0.02264 0.00333
Br2 0.00075 0.00004 -0.00101
Br3 -0.00089 0.00129 -0.00005
Br4 0.00032 -0.00095 0.00060
Br5 -0.00114 0.00006 0.00045
Br6 0.00044 -0.00057 -0.00012
Br7 0.00079 -0.00100 -0.00196
Br8 -0.00065 -0.00041 0.00079
Br9 -0.00070 -0.00044 0.00039
Br10 0.00435 0.00504 0.00217
Br11 0.00106 0.00085 0.00055
Br12 -0.00074 -0.00203 0.00056
Br13 0.00544 0.00023 -0.00109
Br14 0.00006 0.00037 0.00050
Br15 0.00666 -0.00055 -0.00003
Br16 -0.00001 -0.00026 0.00084
Br17 0.00426 -0.00136 0.00215
Br18 -0.00140 0.00100 -0.00040
Er1 -0.00066 -0.00033 -0.00178
Er2 -0.00022 -0.00043 -0.00031
Pb1 0.01102 0.01570 -0.00908
Pb2 -0.00017 0.00129 -0.00077

Br1 moved by -0.01500 0.00001 0.00001; energy -92460.259216
Li1 0.00016 0.00111 -0.00087
Li2 -0.00473 -0.00194 -0.00387
Al1 0.00038 -0.00350 0.00307
Al2 0.00114 0.00017 -0.00055
Br1 0.03343 0.01973 -0.00453
Br2 0.00079 0.00001 0.00070
Br3 -0.00084 0.00112 -0.00004
Br4 0.00045 -0.00098 0.00115
Br5 0.00010 0.00045 -0.00271
Br6 0.00022 -0.00040 -0.00010
Br7 -0.00053 0.00051 0.00470
Br8 -0.00046 -0.00066 0.00172
Br9 -0.00085 -0.00086 0.00063
Br10 -0.00378 -0.00318 -0.00254
Br11 0.00107 0.00067 0.00085
Br12 -0.00093 -0.00166 0.00032
Br13 -0.00199 -0.00172 0.00030
Br14 0.00018 0.00022 0.00117
Br15 -0.00766 -0.00165 0.00121
Br16 0.00000 -0.00019 0.00112
Br17 -0.00425 0.00537 -0.00387
Br18 0.00000 0.00067 0.00052
Er1 0.00080 0.00187 -0.00298
Er2 -0.00074 -0.00041 -0.00144
Pb1 -0.01164 -0.01589 0.00793
Pb2 -0.00031 0.00112 -0.00187

Br1 moved by 0.00015 0.01500 -0.00001; energy -92460.258942
Li1 -0.00403 0.00631 0.00035
Li2 0.00323 0.00445 0.00590
Al1 -0.00255 -0.00079 0.00205
Al2 0.00162 0.00046 0.00017
Br1 -0.02178 -0.06922 0.01384
Br2 0.00043 -0.00029 -0.00063
Br3 -0.00090 0.00131 -0.00020
Br4 0.00022 -0.00090 0.00016
Br5 -0.00064 0.00909 -0.00171
Br6 0.00043 -0.00075 -0.00046
Br7 -0.00089 -0.00084 0.00379
Br8 -0.00053 0.00034 -0.00193
Br9 -0.00068 -0.00041 0.00026
Br10 0.00482 0.00305 0.00366
Br11 0.00098 0.00058 0.00020
Br12 -0.00078 -0.00213 0.00025
Br13 0.00534 0.00389 -0.00169
Br14 0.00007 0.00052 0.00015
Br15 -0.00009 -0.00092 -0.00181
Br16 -0.00004 -0.00032 0.00084
Br17 0.00104 0.00150 -0.00215
Br18 -0.00158 0.00108 -0.00084
Er1 -0.00028 0.00191 0.00006
Er2 0.00022 -0.00034 0.00112
Pb1 0.01689 0.04107 -0.02117
Pb2 -0.00051 0.00136 -0.00020

Br1 moved by -0.00015 -0.01500 0.00001; energy -92460.258984
Li1 0.00509 -0.00485 -0.00292
Li2 -0.00309 -0.00350 -0.00408
Al1 0.00030 -0.00126 0.00118
Al2 0.00042 -0.00004 -0.00088
Br1 0.02131 0.06511 -0.01378
Br2 0.00112 0.00033 0.00031
Br3 -0.00083 0.00111 0.00011
Br4 0.00055 -0.00103 0.00158
Br5 -0.00050 -0.00864 -0.00056
Br6 0.00023 -0.00022 0.00024
Br7 0.00114 0.00034 -0.00105
Br8 -0.00059 -0.00142 0.00449
Br9 -0.00086 -0.00089 0.00075
Br10 -0.00419 -0.00124 -0.00399
Br11 0.00114 0.00094 0.00120
Br12 -0.00089 -0.00156 0.00063
Br13 -0.00185 -0.00533 0.00089
Br14 0.00017 0.00007 0.00152
Br15 -0.00089 -0.00119 0.00285
Br16 0.00003 -0.00013 0.00110
Br17 -0.00088 0.00237 0.00051
Br18 0.00018 0.00058 0.00096
Er1 0.00043 -0.00039 -0.00478
Er2 -0.00119 -0.00051 -0.00285
Pb1 -0.01638 -0.03970 0.01905
Pb2 0.00003 0.00105 -0.00243

Br1 moved by 0.00276 0.00150 0.01467; energy -92460.259185
Li1 0.00032 0.00075 0.00208
Li2 0.00521 0.00329 0.01109
Al1 0.00097 -0.00069 0.00338
Al2 0.00221 0.00049 -0.00254
Br1 -0.00432 0.00158 -0.03764
Br2 -0.00071 -0.00134 0.00378
Br3 -0.00127 0.00107 0.00032
Br4 0.00061 -0.00129 0.00232
Br5 0.00020 0.00078 -0.00335
Br6 0.00011 -0.00070 0.00065
Br7 -0.00360 0.00184 0.00845
Br8 -0.00051 -0.00201 0.00461
Br9 -0.00127 -0.00094 0.00101
Br10 0.00313 0.00591 -0.00353
Br11 0.00133 0.00067 0.00164
Br12 -0.00119 -0.00195 0.00092
Br13 -0.00093 -0.00257 -0.00001
Br14 0.00028 -0.00023 0.00245
Br15 0.00051 -0.00164 0.00151
Br16 0.00013 -0.00018 0.00234
Br17 0.00291 -0.00005 0.00038
Br18 -0.00083 0.00099 0.00033
Er1 0.00143 0.00275 -0.00443
Er2 -0.00083 0.00014 -0.00417
Pb1 -0.00347 -0.00846 0.01259
Pb2 -0.00041 0.00178 -0.00412

Br1 moved by -0.00276 -0.00150 -0.01467; energy -92460.259206
Li1 0.00090 0.00063 -0.00470
Li2 -0.00454 -0.00206 -0.00842
Al1 -0.00319 -0.00142 -0.00017
Al2 -0.00020 -0.00009 0.00182
Br1 0.00443 -0.00403 0.03565
Br2 0.00231 0.00143 -0.00426
Br3 -0.00045 0.00134 -0.00041
Br4 0.00016 -0.00064 -0.00057
Br5 -0.00122 -0.00027 0.00109
Br6 0.00054 -0.00028 -0.00087
Br7 0.00374 -0.00226 -0.00553
Br8 -0.00062 0.00089 -0.00202
Br9 -0.00028 -0.00036 0.00000
Br10 -0.00254 -0.00412 0.00315
Br11 0.00080 0.00085 -0.00024
Br12 -0.00048 -0.00173 -0.00003
Br13 0.00435 0.00109 -0.00076
Br14 -0.00004 0.00081 -0.00077
Br15 -0.00146 -0.00051 -0.00048
Br16 -0.00014 -0.00027 -0.00040
Br17 -0.00287 0.00401 -0.00203
Br18 -0.00057 0.00068 -0.00018
Er1 -0.00127 -0.00118 -0.00028
Er2 -0.00013 -0.00097 0.00242
Pb1 0.00283 0.00783 -0.01344
Pb2 -0.00005 0.00062 0.00146

Br2 moved by 0.01500 -0.00001 -0.00001; energy -92460.258891
Li1 0.00046 0.00079 -0.00141
Li2 0.00023 0.00051 0.00123
Al1 -0.00229 -0.00176 0.00215
Al2 0.05995 0.01707 -0.05712
Br1 0.00027 -0.00144 -0.00197
Br2 -0.07804 -0.02299 0.06647
Br3 0.01155 -0.00010 -0.00605
Br4 -0.00012 -0.00240 0.00113
Br5 -0.00038 0.00050 -0.00090
Br6 0.00032 -0.00056 -0.00023
Br7 0.00024 -0.00016 0.00114
Br8 -0.00053 -0.00063 0.00107
Br9 -0.00074 -0.00062 0.00035
Br10 0.00008 0.00084 -0.00060
Br11 0.00111 0.00064 0.00027
Br12 0.00544 0.00435 -0.00435
Br13 0.00239 -0.00154 0.00013
Br14 0.00097 0.00035 0.00352
Br15 -0.00054 -0.00103 0.00029
Br16 -0.00166 -0.00022 0.00004
Br17 0.00270 0.00286 -0.00071
Br18 0.00090 0.00095 -0.00031
Er1 0.00007 0.00067 -0.00157
Er2 -0.00046 0.00034 -0.00053
Pb1 0.00149 0.00243 0.00209
Pb2 -0.00344 0.00115 -0.00412

Br2 moved by -0.01500 0.00001 0.00001; energy -92460.258877
Li1 0.00079 0.00060 -0.00123
Li2 -0.00011 0.00050 0.00057
Al1 0.00009 -0.00036 0.00105
Al2 -0.05611 -0.01580 0.05324
Br1 0.00032 -0.00074 0.00103
Br2 0.07774 0.02215 -0.06362
Br3 -0.01317 0.00247 0.00579
Br4 0.00090 0.00050 0.00059
Br5 -0.00065 0.00003 -0.00137
Br6 0.00034 -0.00041 0.00000
Br7 -0.00001 -0.00033 0.00162
Br8 -0.00059 -0.00045 0.00144
Br9 -0.00081 -0.00068 0.00066
Br10 0.00045 0.00094 0.00018
Br11 0.00101 0.00088 0.00112
Br12 -0.00714 -0.00798 0.00521
Br13 0.00106 0.00007 -0.00089
Br14 -0.00075 0.00024 -0.00190
Br15 -0.00043 -0.00111 0.00074
Br16 0.00165 -0.00024 0.00202
Br17 -0.00260 0.00111 -0.00086
Br18 -0.00231 0.00071 0.00046
Er1 0.00009 0.00088 -0.00315
Er2 -0.00050 -0.00119 -0.00119
Pb1 -0.00219 -0.00302 -0.00300
Pb2 0.00292 0.00125 0.00150

Br2 moved by 0.00015 0.01500 -0.00001; energy -92460.259224
Li1 0.00036 0.00089 -0.00097
Li2 0.00025 0.00073 0.00112
Al1 -0.00034 0.00003 0.00142
Al2 0.02173 0.01635 -0.02404
Br1 0.00030 -0.00140 -0.00187
Br2 -0.02253 -0.03236 0.02386
Br3 -0.00531 -0.00053 0.00248
Br4 0.00071 -0.00070 0.00085
Br5 -0.00132 0.00034 -0.00126
Br6 0.00036 -0.00052 -0.00018
Br7 0.00017 -0.00033 0.00123
Br8 -0.00058 -0.00048 0.00113
Br9 -0.00073 -0.00065 0.00055
Br10 0.00133 0.00069 0.00139
Br11 0.00104 0.00078 0.00062
Br12 0.00683 0.00294 -0.00430
Br13 0.00081 0.00022 -0.00063
Br14 -0.00014 0.00037 -0.00082
Br15 -0.00048 -0.00110 0.00036
Br16 0.00046 -0.00292 0.00171
Br17 0.00043 0.00189 -0.00079
Br18 -0.00068 0.00582 0.00035
Er1 0.00008 0.00082 -0.00213
Er2 -0.00078 -0.00095 -0.00075
Pb1 0.00072 0.00440 0.00335
Pb2 -0.00269 0.00566 -0.00267

Br2 moved by -0.00015 -0.01500 0.00001; energy -92460.259221
Li1 0.00089 0.00049 -0.00167
Li2 -0.00013 0.00028 0.00066
Al1 -0.00190 -0.00212 0.00181
Al2 -0.01982 -0.01642 0.02346
Br1 0.00028 -0.00077 0.00095
Br2 0.02424 0.03274 -0.02455
Br3 0.00355 0.00298 -0.00256
Br4 0.00005 -0.00124 0.00090
Br5 0.00028 0.00018 -0.00101
Br6 0.00029 -0.00046 -0.00004
Br7 0.00006 -0.00016 0.00154
Br8 -0.00054 -0.00060 0.00140
Br9 -0.00082 -0.00065 0.00047
Br10 -0.00078 0.00108 -0.00177
Br11 0.00109 0.00074 0.00079
Br12 -0.00837 -0.00655 0.00510
Br13 0.00267 -0.00170 -0.00014
Br14 0.00038 0.00022 0.00248
Br15 -0.00048 -0.00104 0.00069
Br16 -0.00047 0.00245 0.00033
Br17 -0.00030 0.00201 -0.00085
Br18 -0.00083 -0.00418 -0.00018
Er1 0.00008 0.00074 -0.00262
Er2 -0.00018 0.00012 -0.00101
Pb1 -0.00135 -0.00495 -0.00413
Pb2 0.00213 -0.00321 -0.00003

Br2 moved by 0.00276 0.00150 0.01467; energy -92460.258903
Li1 0.00040 0.00121 -0.00222
Li2 0.00017 0.00123 -0.00076
Al1 -0.00191 -0.00219 0.00372
Al2 -0.04017 -0.01299 0.05994
Br1 -0.00056 -0.00164 0.00341
Br2 0.04666 0.01503 -0.08716
Br3 -0.00393 0.00130 -0.00008
Br4 0.00009 -0.00215 0.00208
Br5 -0.00202 0.00105 -0.00088
Br6 -0.00001 -0.00068 0.00112
Br7 -0.00006 -0.00074 0.00276
Br8 -0.00027 -0.00063 0.00274
Br9 -0.00136 -0.00118 0.00152
Br10 0.00285 0.00020 0.00497
Br11 0.00133 0.00077 0.00196
Br12 -0.00170 -0.00390 -0.00090
Br13 0.00301 -0.00064 -0.00093
Br14 0.00052 -0.00048 0.00308
Br15 -0.00011 -0.00133 0.00230
Br16 -0.00098 -0.00361 0.01576
Br17 0.00026 0.00330 -0.00036
Br18 -0.00075 0.00140 -0.00198
Er1 0.00031 0.00155 -0.00655
Er2 -0.00044 0.00080 -0.00459
Pb1 -0.00002 0.00158 -0.00270
Pb2 -0.00129 0.00274 0.00380

Br2 moved by -0.00276 -0.00150 -0.01467; energy -92460.258899
Li1 0.00084 0.00019 -0.00041
Li2 -0.00005 -0.00021 0.00254
Al1 -0.00035 0.00007 -0.00042
Al2 0.04445 0.01420 -0.06214
Br1 0.00111 -0.00055 -0.00421
Br2 -0.04727 -0.01610 0.08844
Br3 0.00214 0.00110 0.00005
Br4 0.00068 0.00022 -0.00030
Br5 0.00094 -0.00051 -0.00139
Br6 0.00066 -0.00031 -0.00133
Br7 0.00029 0.00024 0.00002
Br8 -0.00085 -0.00045 -0.00020
Br9 -0.00020 -0.00012 -0.00049
Br10 -0.00224 0.00156 -0.00526
Br11 0.00080 0.00075 -0.00054
Br12 -0.00003 0.00015 0.00185
Br13 0.00047 -0.00081 0.00014
Br14 -0.00029 0.00106 -0.00139
Br15 -0.00085 -0.00082 -0.00124
Br16 0.00104 0.00323 -0.01422
Br17 -0.00010 0.00065 -0.00127
Br18 -0.00061 0.00027 0.00205
Er1 -0.00016 0.00001 0.00176
Er2 -0.00051 -0.00163 0.00279
Pb1 -0.00062 -0.00203 0.00185
Pb2 0.00072 -0.00018 -0.00663

Br3 moved by 0.01500 -0.00001 -0.00001; energy -92460.258632
Li1 0.00059 0.00069 -0.00115
Li2 0.00010 0.00045 0.00121
Al1 -0.00050 -0.00063 0.00126
Al2 0.08385 -0.05608 0.00101
Br1 0.00026 -0.00113 -0.00087
Br2 0.01308 -0.00447 -0.00506
Br3 -0.10985 0.06753 -0.00167
Br4 0.00300 0.00256 -0.00519
Br5 -0.00040 0.00016 -0.00105
Br6 0.00051 -0.00016 -0.00059
Br7 0.00014 -0.00019 0.00117
Br8 -0.00071 -0.00049 0.00083
Br9 -0.00053 -0.00098 0.00027
Br10 0.00003 0.00094 -0.00069
Br11 0.00093 0.00093 0.00084
Br12 -0.00094 -0.00631 0.00047
Br13 0.00156 -0.00067 -0.00064
Br14 0.00059 0.00059 0.00046
Br15 -0.00058 -0.00106 0.00022
Br16 0.01020 -0.00611 0.00579
Br17 0.00009 0.00199 -0.00069
Br18 -0.00025 0.00021 0.00168
Er1 0.00021 0.00074 -0.00161
Er2 0.00022 0.00041 0.00180
Pb1 -0.00003 0.00058 0.00087
Pb2 -0.00156 0.00048 0.00136

Br3 moved by -0.01500 0.00001 0.00001; energy -92460.258636
Li1 0.00067 0.00070 -0.00148
Li2 0.00002 0.00057 0.00058
Al1 -0.00170 -0.00147 0.00195
Al2 -0.08622 0.06076 -0.00187
Br1 0.00031 -0.00105 -0.00006
Br2 -0.01164 0.00465 0.00486
Br3 0.11250 -0.06961 0.00174
Br4 -0.00217 -0.00450 0.00685
Br5 -0.00064 0.00037 -0.00122
Br6 0.00015 -0.00082 0.00037
Br7 0.00009 -0.00031 0.00160
Br8 -0.00042 -0.00058 0.00169
Br9 -0.00102 -0.00032 0.00074
Br10 0.00052 0.00083 0.00030
Br11 0.00120 0.00059 0.00058
Br12 -0.00070 0.00257 0.00042
Br13 0.00189 -0.00077 -0.00015
Br14 -0.00037 -0.00002 0.00121
Br15 -0.00039 -0.00108 0.00082
Br16 -0.01031 0.00576 -0.00393
Br17 0.00003 0.00192 -0.00096
Br18 -0.00114 0.00144 -0.00151
Er1 -0.00007 0.00081 -0.00313
Er2 -0.00115 -0.00125 -0.00352
Pb1 -0.00065 -0.00120 -0.00184
Pb2 0.00122 0.00201 -0.00402

Br3 moved by 0.00015 0.01500 -0.00001; energy -92460.258790
Li1 0.00061 0.00068 -0.00123
Li2 0.00007 0.00047 0.00115
Al1 -0.00025 -0.00156 0.00123
Al2 -0.06652 0.06265 -0.00422
Br1 0.00037 -0.00100 -0.00064
Br2 -0.00036 -0.00179 0.00029
Br3 0.06780 -0.09264 0.00534
Br4 -0.00016 0.00496 -0.00204
Br5 -0.00059 0.00027 -0.00111
Br6 0.00048 -0.00040 -0.00055
Br7 0.00012 -0.00026 0.00128
Br8 -0.00078 -0.00042 0.00110
Br9 -0.00056 -0.00052 0.00037
Br10 0.00020 0.00098 -0.00046
Br11 0.00094 0.00135 0.00191
Br12 -0.00408 0.01063 0.00087
Br13 0.00168 0.00033 -0.00104
Br14 0.00055 0.00151 -0.00058
Br15 -0.00047 -0.00106 0.00039
Br16 -0.00150 -0.00160 0.00042
Br17 0.00008 0.00274 0.00078
Br18 -0.00151 0.00194 0.00070
Er1 -0.00042 0.00070 -0.00231
Er2 0.00066 -0.00079 0.00053
Pb1 -0.00044 -0.00050 -0.00020
Pb2 0.00407 0.01330 -0.00196

Br3 moved by -0.00015 -0.01500 0.00001; energy -92460.258764
Li1 0.00064 0.00071 -0.00139
Li2 0.00005 0.00054 0.00065
Al1 -0.00197 -0.00051 0.00196
Al2 0.06551 -0.06100 0.00340
Br1 0.00020 -0.00119 -0.00030
Br2 0.00196 0.00179 -0.00065
Br3 -0.06701 0.09304 -0.00514
Br4 0.00097 -0.00690 0.00371
Br5 -0.00045 0.00025 -0.00116
Br6 0.00018 -0.00058 0.00032
Br7 0.00011 -0.00023 0.00148
Br8 -0.00035 -0.00066 0.00142
Br9 -0.00099 -0.00078 0.00065
Br10 0.00035 0.00079 0.00006
Br11 0.00119 0.00016 -0.00053
Br12 0.00229 -0.01412 0.00002
Br13 0.00176 -0.00180 0.00028
Br14 -0.00031 -0.00094 0.00225
Br15 -0.00050 -0.00109 0.00065
Br16 0.00155 0.00108 0.00154
Br17 0.00005 0.00117 -0.00239
Br18 0.00013 -0.00031 -0.00053
Er1 0.00058 0.00085 -0.00241
Er2 -0.00160 -0.00002 -0.00224
Pb1 -0.00023 -0.00008 -0.00075
Pb2 -0.00411 -0.01018 -0.00086

Br3 moved by 0.00276 0.00150 0.01467; energy -92460.259316
Li1 0.00055 0.00083 -0.00188
Li2 0.00009 0.00063 0.00049
Al1 -0.00209 -0.00233 0.00227
Al2 0.01332 -0.00768 0.00810
Br1 0.00029 -0.00124 -0.00018
Br2 -0.00285 0.00154 -0.00027
Br3 -0.01639 0.00984 -0.01866
Br4 -0.00016 -0.00038 0.00023
Br5 -0.00029 0.00057 -0.00090
Br6 0.00022 -0.00057 0.00001
Br7 0.00006 -0.00037 0.00168
Br8 -0.00058 -0.00056 0.00163
Br9 -0.00090 -0.00083 0.00066
Br10 0.00025 0.00084 0.00031
Br11 0.00153 0.00163 0.00316
Br12 -0.00098 -0.00056 -0.00161
Br13 0.00150 -0.00124 0.00046
Br14 -0.00072 -0.00243 0.00222
Br15 -0.00036 -0.00112 0.00107
Br16 0.00842 -0.00443 0.00249
Br17 0.00014 0.00431 0.00149
Br18 -0.00019 0.00048 -0.00031
Er1 -0.00003 0.00103 -0.00346
Er2 0.00036 0.00052 -0.00046
Pb1 0.00018 -0.00045 -0.00116
Pb2 -0.00137 0.00199 0.00264

Br3 moved by -0.00276 -0.00150 -0.01467; energy -92460.259319
Li1 0.00070 0.00056 -0.00076
Li2 0.00003 0.00039 0.00130
Al1 -0.00015 0.00021 0.00096
Al2 -0.01069 0.00765 -0.00860
Br1 0.00029 -0.00094 -0.00075
Br2 0.00443 -0.00148 -0.00008
Br3 0.01415 -0.00687 0.01842
Br4 0.00093 -0.00158 0.00153
Br5 -0.00074 -0.00004 -0.00136
Br6 0.00044 -0.00041 -0.00022
Br7 0.00017 -0.00012 0.00108
Br8 -0.00054 -0.00051 0.00089
Br9 -0.00065 -0.00047 0.00036
Br10 0.00029 0.00093 -0.00070
Br11 0.00057 -0.00016 -0.00187
Br12 -0.00068 -0.00318 0.00249
Br13 0.00194 -0.00024 -0.00120
Br14 0.00097 0.00307 -0.00061
Br15 -0.00061 -0.00102 -0.00003
Br16 -0.00852 0.00403 -0.00057
Br17 0.00000 -0.00032 -0.00304
Br18 -0.00121 0.00118 0.00044
Er1 0.00019 0.00053 -0.00128
Er2 -0.00132 -0.00137 -0.00130
Pb1 -0.00085 -0.00015 0.00021
Pb2 0.00087 0.00033 -0.00528

Br4 moved by 0.01500 -0.00001 -0.00001; energy -92460.259222
Li1 0.00059 0.00079 -0.00155
Li2 0.00024 0.00076 0.00079
Al1 -0.00064 -0.00083 0.00077
Al2 0.00028 0.00098 -0.00152
Br1 0.00023 -0.00126 -0.00021
Br2 0.00027 0.00037 -0.00040
Br3 0.00173 0.00065 -0.00102
Br4 -0.03327 -0.02548 -0.02185
Br5 -0.00047 0.00019 -0.00071
Br6 -0.00008 -0.00054 -0.00100
Br7 0.00013 -0.00036 0.00160
Br8 0.00163 -0.00082 0.00359
Br9 -0.00108 -0.00086 -0.00154
Br10 0.00032 0.00086 0.00002
Br11 0.00714 -0.00022 0.00309
Br12 0.00079 -0.00262 0.00134
Br13 0.00155 -0.00073 -0.00026
Br14 0.00145 0.00485 0.00161
Br15 -0.00013 -0.00113 0.00088
Br16 0.00030 0.00061 0.00181
Br17 -0.00004 0.00181 -0.00060
Br18 -0.00134 0.00062 0.00020
Er1 -0.00186 0.00068 -0.00293
Er2 0.01425 0.00727 0.02437
Pb1 -0.00031 -0.00006 -0.00102
Pb2 0.00835 0.01447 -0.00543

Br4 moved by -0.01500 0.00001 0.00001; energy -92460.259212
Li1 0.00066 0.00060 -0.00108
Li2 -0.00012 0.00026 0.00100
Al1 -0.00159 -0.00127 0.00244
Al2 0.00171 -0.00054 0.00079
Br1 0.00035 -0.00093 -0.00072
Br2 0.00128 -0.00030 0.00008
Br3 -0.00344 0.00183 0.00095
Br4 0.03382 0.02377 0.02416
Br5 -0.00056 0.00033 -0.00156
Br6 0.00073 -0.00046 0.00080
Br7 0.00010 -0.00013 0.00116
Br8 -0.00274 -0.00026 -0.00104
Br9 -0.00048 -0.00044 0.00255
Br10 0.00023 0.00091 -0.00041
Br11 -0.00505 0.00178 -0.00182
Br12 -0.00240 -0.00113 -0.00041
Br13 0.00190 -0.00072 -0.00052
Br14 -0.00121 -0.00432 0.00003
Br15 -0.00084 -0.00101 0.00016
Br16 -0.00030 -0.00104 0.00015
Br17 0.00017 0.00211 -0.00104
Br18 -0.00006 0.00105 -0.00009
Er1 0.00201 0.00088 -0.00178
Er2 -0.01510 -0.00820 -0.02668
Pb1 -0.00036 -0.00054 0.00006
Pb2 -0.00871 -0.01221 0.00286

Br4 moved by 0.00015 0.01500 -0.00001; energy -92460.259010
Li1 0.00058 0.00061 -0.00094
Li2 0.00042 0.00059 0.00171
Al1 -0.00052 -0.00079 0.00195
Al2 -0.00029 0.00147 -0.00063
Br1 0.00030 -0.00103 -0.00080
Br2 -0.00067 0.00032 -0.00113
Br3 0.00265 0.00709 -0.00070
Br4 -0.02418 -0.05965 -0.00305
Br5 -0.00054 0.00018 -0.00121
Br6 0.00074 0.00047 -0.00507
Br7 0.00025 -0.00002 0.00106
Br8 0.00010 -0.00044 0.00188
Br9 -0.00120 -0.00118 0.00179
Br10 0.00014 0.00099 -0.00083
Br11 -0.00026 0.00036 -0.00144
Br12 0.00038 -0.00243 -0.00004
Br13 0.00164 -0.00063 -0.00052
Br14 0.00369 0.00298 0.00502
Br15 -0.00053 -0.00123 -0.00022
Br16 0.00051 0.00601 0.00130
Br17 0.00009 0.00172 -0.00102
Br18 -0.00105 0.00053 -0.00016
Er1 -0.00089 0.00199 -0.00007
Er2 0.00944 0.01119 0.01752
Pb1 -0.00045 -0.00009 0.00050
Pb2 0.00967 0.03097 -0.01490

Br4 moved by -0.00015 -0.01500 0.00001; energy -92460.259032
Li1 0.00067 0.00078 -0.00170
Li2 -0.00030 0.00043 0.00008
Al1 -0.00172 -0.00132 0.00125
Al2 0.00235 -0.00111 -0.00009
Br1 0.00027 -0.00116 -0.00012
Br2 0.00223 -0.00026 0.00081
Br3 -0.00447 -0.00469 0.00063
Br4 0.02575 0.05919 0.00387
Br5 -0.00050 0.00035 -0.00105
Br6 -0.00008 -0.00146 0.00478
Br7 -0.00002 -0.00048 0.00171
Br8 -0.00118 -0.00065 0.00071
Br9 -0.00037 -0.00011 -0.00076
Br10 0.00041 0.00078 0.00046
Br11 0.00242 0.00113 0.00284
Br12 -0.00207 -0.00123 0.00093
Br13 0.00181 -0.00082 -0.00026
Br14 -0.00355 -0.00247 -0.00345
Br15 -0.00043 -0.00092 0.00127
Br16 -0.00040 -0.00634 0.00063
Br17 0.00003 0.00220 -0.00061
Br18 -0.00034 0.00114 0.00027
Er1 0.00103 -0.00040 -0.00468
Er2 -0.01043 -0.01178 -0.01928
Pb1 -0.00021 -0.00052 -0.00149
Pb2 -0.01090 -0.03030 0.01326

Br4 moved by 0.00276 0.00150 0.01467; energy -92460.258826
Li1 0.00073 0.00120 -0.00284
Li2 0.00006 0.00121 -0.00091
Al1 0.00048 -0.00055 -0.00221
Al2 0.00353 -0.00014 0.00123
Br1 0.00001 -0.00180 0.00111
Br2 0.00079 0.00010 0.00083
Br3 -0.00590 -0.00104 0.00045
Br4 -0.02979 -0.01417 -0.08068
Br5 -0.00029 0.00010 0.00101
Br6 -0.00063 -0.00368 0.00472
Br7 -0.00012 -0.00092 0.00236
Br8 0.00432 -0.00107 0.00888
Br9 -0.00367 0.00104 0.00436
Br10 0.00087 0.00066 0.00219
Br11 0.00579 -0.00109 0.00141
Br12 0.00002 -0.00260 0.00076
Br13 0.00124 -0.00096 0.00026
Br14 0.00294 0.00775 -0.00438
Br15 0.00001 -0.00143 0.00240
Br16 0.00112 -0.00035 -0.00110
Br17 -0.00043 0.00184 0.00024
Br18 -0.00270 -0.00098 0.00679
Er1 -0.00043 0.00314 -0.00434
Er2 0.02077 0.01173 0.05258
Pb1 -0.00042 0.00030 -0.00477
Pb2 0.00169 0.00172 0.00968

Br4 moved by -0.00276 -0.00150 -0.01467; energy -92460.258779
Li1 0.00052 0.00019 0.00022
Li2 0.00006 -0.00021 0.00271
Al1 -0.00268 -0.00154 0.00545
Al2 -0.00152 0.00057 -0.00194
Br1 0.00057 -0.00037 -0.00205
Br2 0.00074 -0.00003 -0.00118
Br3 0.00422 0.00350 -0.00054
Br4 0.03261 0.01328 0.08636
Br5 -0.00074 0.00042 -0.00326
Br6 0.00129 0.00277 -0.00504
Br7 0.00035 0.00043 0.00040
Br8 -0.00553 0.00000 -0.00649
Br9 0.00217 -0.00237 -0.00341
Br10 -0.00033 0.00111 -0.00259
Br11 -0.00372 0.00264 0.00003
Br12 -0.00165 -0.00111 0.00014
Br13 0.00220 -0.00049 -0.00104
Br14 -0.00273 -0.00721 0.00611
Br15 -0.00099 -0.00071 -0.00137
Br16 -0.00115 -0.00009 0.00303
Br17 0.00056 0.00206 -0.00189
Br18 0.00125 0.00261 -0.00644
Er1 0.00061 -0.00162 -0.00044
Er2 -0.02362 -0.01349 -0.05826
Pb1 -0.00026 -0.00090 0.00384
Pb2 -0.00222 0.00057 -0.01231

Br5 moved by 0.01500 -0.00001 -0.00001; energy -92460.258985
Li1 0.00169 0.00091 -0.00057
Li2 -0.00028 0.00029 0.00063
Al1 0.02787 -0.00066 0.03913
Al2 -0.00002 -0.00006 -0.00015
Br1 -0.00036 -0.00116 0.00040
Br2 0.00091 -0.00078 -0.00164
Br3 -0.00074 0.00114 0.00016
Br4 0.00043 -0.00099 0.00110
Br5 -0.06397 0.00340 -0.04243
Br6 0.00033 -0.00049 -0.00014
Br7 -0.00005 -0.00075 0.00189
Br8 -0.00007 0.00001 0.00280
Br9 -0.00088 -0.00061 0.00064
Br10 0.00922 0.00238 -0.00010
Br11 0.00107 0.00074 0.00084
Br12 -0.00078 -0.00167 0.00049
Br13 0.01061 -0.00290 0.00625
Br14 0.00011 0.00021 0.00103
Br15 0.00108 -0.00336 -0.00098
Br16 0.00006 -0.00011 0.00090
Br17 0.01103 0.00910 0.00414
Br18 -0.00209 0.00121 -0.00106
Er1 0.00051 0.00084 -0.00248
Er2 -0.00046 -0.00043 -0.00132
Pb1 0.00472 -0.00747 -0.00783
Pb2 0.00006 0.00118 -0.00167

Br5 moved by -0.01500 0.00001 0.00001; energy -92460.259000
Li1 -0.00045 0.00039 -0.00204
Li2 0.00039 0.00073 0.00116
Al1 -0.03050 -0.00160 -0.03763
Al2 0.00203 0.00046 -0.00055
Br1 0.00089 -0.00103 -0.00130
Br2 0.00064 0.00083 0.00128
Br3 -0.00098 0.00128 -0.00026
Br4 0.00034 -0.00094 0.00065
Br5 0.06297 -0.00221 0.04216
Br6 0.00032 -0.00049 -0.00008
Br7 0.00027 0.00027 0.00085
Br8 -0.00106 -0.00108 -0.00025
Br9 -0.00067 -0.00069 0.00038
Br10 -0.00874 -0.00072 -0.00018
Br11 0.00106 0.00077 0.00057
Br12 -0.00089 -0.00202 0.00039
Br13 -0.00727 0.00153 -0.00716
Br14 0.00013 0.00038 0.00065
Br15 -0.00208 0.00127 0.00205
Br16 -0.00007 -0.00034 0.00104
Br17 -0.01078 -0.00521 -0.00583
Br18 0.00068 0.00047 0.00130
Er1 -0.00034 0.00071 -0.00224
Er2 -0.00050 -0.00041 -0.00043
Pb1 -0.00485 0.00644 0.00649
Pb2 -0.00054 0.00121 -0.00099

Br5 moved by 0.00015 0.01500 -0.00001; energy -92460.259186
Li1 0.00117 0.00302 -0.00031
Li2 0.00026 0.00076 0.00120
Al1 0.00730 0.01062 0.01594
Al2 0.00101 0.00041 -0.00121
Br1 0.00016 0.00781 -0.00080
Br2 0.00101 0.00010 0.00057
Br3 -0.00097 0.00122 0.00028
Br4 0.00032 -0.00105 0.00074
Br5 0.00145 -0.03791 -0.02375
Br6 0.00030 -0.00050 -0.00003
Br7 0.00000 0.00058 -0.00043
Br8 -0.00017 -0.00026 0.00210
Br9 -0.00080 -0.00066 0.00046
Br10 0.00190 0.00076 -0.00195
Br11 0.00106 0.00077 0.00069
Br12 -0.00083 -0.00210 0.00066
Br13 -0.00417 -0.00143 -0.00363
Br14 0.00005 0.00032 0.00065
Br15 -0.00250 0.00150 0.00189
Br16 0.00011 -0.00030 0.00111
Br17 0.00386 0.00631 0.00664
Br18 -0.00063 -0.00190 -0.00389
Er1 -0.00023 0.00100 -0.00231
Er2 -0.00033 -0.00037 -0.00068
Pb1 -0.00936 0.00928 0.00716
Pb2 0.00003 0.00201 -0.00107

Br5 moved by -0.00015 -0.01500 0.00001; energy -92460.259178
Li1 -0.00004 -0.00189 -0.00222
Li2 -0.00014 0.00024 0.00059
Al1 -0.00926 -0.01249 -0.01221
Al2 0.00102 0.00000 0.00049
Br1 0.00056 -0.00992 -0.00016
Br2 0.00054 -0.00004 -0.00089
Br3 -0.00076 0.00120 -0.00038
Br4 0.00046 -0.00088 0.00103
Br5 -0.00293 0.03847 0.02097
Br6 0.00036 -0.00048 -0.00018
Br7 0.00024 -0.00108 0.00322
Br8 -0.00095 -0.00081 0.00045
Br9 -0.00076 -0.00064 0.00056
Br10 -0.00134 0.00102 0.00154
Br11 0.00107 0.00075 0.00072
Br12 -0.00085 -0.00159 0.00023
Br13 0.00762 -0.00003 0.00285
Br14 0.00019 0.00027 0.00103
Br15 0.00145 -0.00357 -0.00079
Br16 -0.00012 -0.00014 0.00085
Br17 -0.00381 -0.00245 -0.00840
Br18 -0.00077 0.00355 0.00410
Er1 0.00038 0.00054 -0.00244
Er2 -0.00063 -0.00046 -0.00109
Pb1 0.00897 -0.00996 -0.00823
Pb2 -0.00051 0.00039 -0.00160

Br5 moved by 0.00276 0.00150 0.01467; energy -92460.258348
Li1 0.00254 0.00454 -0.00019
Li2 -0.00002 0.00101 0.00055
Al1 0.04813 0.00782 0.09872
Al2 0.00034 -0.00004 -0.00155
Br1 0.00169 -0.00077 -0.00281
Br2 0.00105 -0.00023 -0.00012
Br3 -0.00077 0.00122 0.00024
Br4 0.00080 -0.00106 0.00297
Br5 -0.05143 -0.02436 -0.13818
Br6 0.00003 -0.00072 0.00067
Br7 -0.00008 -0.00394 0.00551
Br8 0.00101 0.00076 0.00546
Br9 -0.00125 -0.00097 0.00103
Br10 0.00134 -0.00131 -0.00231
Br11 0.00134 0.00062 0.00187
Br12 -0.00097 -0.00161 0.00073
Br13 0.00767 -0.00192 0.00157
Br14 0.00031 -0.00024 0.00252
Br15 -0.00180 0.00013 0.00164
Br16 -0.00005 0.00001 0.00154
Br17 0.00694 0.00936 0.00406
Br18 -0.00177 0.00129 0.01372
Er1 0.00087 0.00238 -0.00477
Er2 -0.00078 0.00027 -0.00431
Pb1 -0.01479 0.00755 0.01624
Pb2 -0.00035 0.00020 -0.00476

Br5 moved by -0.00276 -0.00150 -0.01467; energy -92460.258349
Li1 -0.00130 -0.00315 -0.00238
Li2 0.00014 0.00000 0.00127
Al1 -0.05445 -0.01030 -0.10177
Al2 0.00170 0.00045 0.00080
Br1 -0.00113 -0.00137 0.00185
Br2 0.00050 0.00030 -0.00018
Br3 -0.00096 0.00119 -0.00033
Br4 -0.00003 -0.00088 -0.00121
Br5 0.05431 0.02544 0.14226
Br6 0.00063 -0.00026 -0.00090
Br7 0.00031 0.00334 -0.00266
Br8 -0.00207 -0.00176 -0.00278
Br9 -0.00030 -0.00033 -0.00001
Br10 -0.00072 0.00305 0.00189
Br11 0.00079 0.00089 -0.00047
Br12 -0.00070 -0.00208 0.00017
Br13 -0.00427 0.00048 -0.00235
Br14 -0.00007 0.00083 -0.00084
Br15 0.00081 -0.00224 -0.00060
Br16 0.00005 -0.00045 0.00042
Br17 -0.00700 -0.00559 -0.00576
Br18 0.00039 0.00040 -0.01395
Er1 -0.00070 -0.00081 0.00004
Er2 -0.00019 -0.00110 0.00255
Pb1 0.01439 -0.00828 -0.01712
Pb2 -0.00012 0.00223 0.00210

Br6 moved by 0.01500 -0.00001 -0.00001; energy -92460.258999
Li1 0.00055 0.00024 -0.00095
Li2 0.00042 0.00081 -0.00077
Al1 -0.00136 -0.00105 0.00233
Al2 0.00062 0.00021 0.00021
Br1 0.00040 -0.00099 -0.00072
Br2 0.00077 0.00006 -0.00051
Br3 -0.00068 0.00136 -0.00021
Br4 -0.00001 -0.00054 -0.00009
Br5 -0.00051 0.00023 -0.00144
Br6 -0.06317 0.00812 0.02120
Br7 0.00783 0.00131 0.00030
Br8 0.01109 -0.00032 0.00369
Br9 -0.00214 -0.00409 0.00160
Br10 0.00019 0.00084 -0.00033
Br11 0.01142 0.00027 0.00235
Br12 -0.00065 -0.00183 0.00025
Br13 0.00181 -0.00076 -0.00056
Br14 0.00266 0.00278 -0.00243
Br15 -0.00099 -0.00200 -0.00319
Br16 0.00052 0.00022 0.00181
Br17 0.00016 0.00199 -0.00102
Br18 -0.00056 0.00080 -0.00046
Er1 0.02631 -0.01546 -0.01573
Er2 0.00566 0.00720 -0.00590
Pb1 -0.00039 -0.00043 0.00033
Pb2 0.00006 0.00102 0.00025

Br6 moved by -0.01500 0.00001 0.00001; energy -92460.258998
Li1 0.00070 0.00115 -0.00167
Li2 -0.00035 0.00020 0.00248
Al1 -0.00087 -0.00105 0.00089
Al2 0.00141 0.00020 -0.00092
Br1 0.00018 -0.00119 -0.00022
Br2 0.00078 0.00000 0.00018
Br3 -0.00104 0.00106 0.00011
Br4 0.00080 -0.00136 0.00180
Br5 -0.00052 0.00029 -0.00083
Br6 0.06209 -0.00736 -0.02059
Br7 -0.00759 -0.00175 0.00235
Br8 -0.01213 -0.00085 -0.00119
Br9 0.00055 0.00281 -0.00058
Br10 0.00036 0.00092 -0.00004
Br11 -0.00931 0.00115 -0.00084
Br12 -0.00102 -0.00186 0.00063
Br13 0.00164 -0.00069 -0.00022
Br14 -0.00244 -0.00214 0.00412
Br15 -0.00003 -0.00013 0.00423
Br16 -0.00053 -0.00066 0.00014
Br17 -0.00003 0.00192 -0.00062
Br18 -0.00083 0.00086 0.00058
Er1 -0.02425 0.01573 0.01010
Er2 -0.00671 -0.00847 0.00431
Pb1 -0.00029 -0.00018 -0.00128
Pb2 -0.00054 0.00138 -0.00289

Br6 moved by 0.00015 0.01500 -0.00001; energy -92460.258848
Li1 0.00055 0.00102 -0.00062
Li2 0.00163 0.00283 0.00472
Al1 -0.00138 -0.00114 0.00212
Al2 0.00024 0.00042 -0.00043
Br1 0.00020 -0.00136 -0.00064
Br2 0.00070 0.00000 -0.00033
Br3 -0.00053 0.00129 -0.00020
Br4 0.00034 0.00001 -0.00253
Br5 -0.00052 0.00025 -0.00137
Br6 0.00766 -0.08194 -0.00021
Br7 0.00028 -0.00123 -0.00010
Br8 0.00162 0.00218 0.00360
Br9 -0.00420 0.01084 0.00088
Br10 -0.00002 0.00149 -0.00272
Br11 0.00220 -0.00048 0.00036
Br12 -0.00058 -0.00162 0.00052
Br13 0.00180 -0.00062 -0.00055
Br14 0.00079 0.00794 -0.00133
Br15 -0.00096 -0.00180 0.00302
Br16 0.00056 -0.00004 0.00219
Br17 0.00019 0.00197 -0.00100
Br18 -0.00063 0.00084 -0.00035
Er1 -0.02265 0.02299 0.00515
Er2 0.01236 0.03554 -0.01071
Pb1 0.00018 0.00000 0.00063
Pb2 0.00015 0.00058 -0.00008

Br6 moved by -0.00015 -0.01500 0.00001; energy -92460.258852
Li1 0.00071 0.00038 -0.00201
Li2 -0.00154 -0.00176 -0.00296
Al1 -0.00085 -0.00096 0.00109
Al2 0.00178 -0.00001 -0.00031
Br1 0.00037 -0.00083 -0.00028
Br2 0.00085 0.00006 0.00001
Br3 -0.00119 0.00112 0.00011
Br4 0.00043 -0.00193 0.00428
Br5 -0.00052 0.00027 -0.00089
Br6 -0.00644 0.08313 -0.00080
Br7 -0.00003 0.00071 0.00285
Br8 -0.00284 -0.00327 -0.00112
Br9 0.00278 -0.01228 0.00013
Br10 0.00057 0.00028 0.00230
Br11 -0.00011 0.00202 0.00101
Br12 -0.00109 -0.00207 0.00037
Br13 0.00165 -0.00083 -0.00023
Br14 -0.00060 -0.00737 0.00308
Br15 -0.00004 -0.00032 -0.00194
Br16 -0.00056 -0.00040 -0.00022
Br17 -0.00006 0.00195 -0.00064
Br18 -0.00077 0.00083 0.00049
Er1 0.02352 -0.02149 -0.01010
Er2 -0.01452 -0.03844 0.01000
Pb1 -0.00084 -0.00060 -0.00160
Pb2 -0.00064 0.00181 -0.00260

Br6 moved by 0.00276 0.00150 0.01467; energy -92460.259241
Li1 0.00104 0.00137 -0.00175
Li2 -0.00074 0.00149 0.00183
Al1 -0.00064 -0.00098 -0.00016
Al2 0.00117 0.00051 -0.00179
Br1 0.00029 -0.00144 0.00026
Br2 0.00066 -0.00004 0.00100
Br3 -0.00126 0.00082 0.00015
Br4 -0.00058 -0.00565 0.00596
Br5 -0.00055 0.00033 -0.00043
Br6 0.01000 -0.00739 -0.03202
Br7 0.00112 -0.00064 0.00145
Br8 0.00088 0.00297 0.00080
Br9 0.00008 -0.00025 -0.00211
Br10 0.00063 0.00011 0.00213
Br11 0.00177 -0.00067 -0.00057
Br12 -0.00085 -0.00161 0.00084
Br13 0.00154 -0.00077 0.00002
Br14 -0.00104 -0.00018 0.00239
Br15 -0.00478 0.00217 0.00680
Br16 0.00132 0.00057 0.00411
Br17 -0.00015 0.00194 -0.00032
Br18 -0.00099 0.00077 0.00119
Er1 -0.00786 0.00554 0.00949
Er2 -0.00126 -0.00142 0.00604
Pb1 -0.00041 -0.00023 -0.00263
Pb2 0.00064 0.00269 -0.00267

Br6 moved by -0.00276 -0.00150 -0.01467; energy -92460.259243
Li1 0.00021 0.00002 -0.00088
Li2 0.00074 -0.00048 -0.00034
Al1 -0.00160 -0.00111 0.00338
Al2 0.00086 -0.00010 0.00108
Br1 0.00029 -0.00074 -0.00120
Br2 0.00089 0.00009 -0.00134
Br3 -0.00046 0.00159 -0.00025
Br4 0.00133 0.00361 -0.00409
Br5 -0.00049 0.00019 -0.00184
Br6 -0.00930 0.00623 0.03200
Br7 -0.00093 0.00014 0.00132
Br8 -0.00209 -0.00407 0.00171
Br9 -0.00165 -0.00099 0.00313
Br10 -0.00009 0.00168 -0.00257
Br11 0.00040 0.00217 0.00197
Br12 -0.00081 -0.00207 0.00005
Br13 0.00191 -0.00069 -0.00080
Br14 0.00128 0.00083 -0.00074
Br15 0.00392 -0.00441 -0.00592
Br16 -0.00126 -0.00096 -0.00204
Br17 0.00028 0.00198 -0.00132
Br18 -0.00041 0.00090 -0.00106
Er1 0.00802 -0.00391 -0.01410
Er2 0.00033 0.00072 -0.00786
Pb1 -0.00026 -0.00037 0.00167
Pb2 -0.00110 -0.00027 0.00004

Br7 moved by 0.01500 -0.00001 -0.00001; energy -92460.259188
Li1 0.00593 0.00353 0.00346
Li2 -0.00087 0.00084 0.00068
Al1 -0.00088 -0.00097 0.00201
Al2 0.00095 0.00022 0.00004
Br1 0.00093 -0.00212 -0.00424
Br2 0.00090 0.00008 -0.00038
Br3 -0.00083 0.00121 -0.00011
Br4 0.00040 -0.00083 0.00062
Br5 -0.00068 0.00014 -0.00128
Br6 0.00805 -0.00046 -0.00047
Br7 -0.03749 -0.02908 0.00412
Br8 -0.00109 -0.00250 0.00280
Br9 0.00349 0.00134 -0.00179
Br10 0.00462 0.00121 -0.00030
Br11 0.00017 0.00043 0.00052
Br12 -0.00081 -0.00185 0.00039
Br13 0.00169 -0.00050 -0.00042
Br14 0.00069 0.00073 0.00087
Br15 0.00350 0.00305 0.00386
Br16 -0.00001 -0.00027 0.00081
Br17 0.00010 0.00183 -0.00089
Br18 -0.00068 0.00080 -0.00012
Er1 0.01600 0.02411 -0.00791
Er2 -0.00268 -0.00082 -0.00119
Pb1 -0.00099 -0.00125 -0.00001
Pb2 -0.00041 0.00114 -0.00106

Br7 moved by -0.01500 0.00001 0.00001; energy -92460.259186
Li1 -0.00471 -0.00217 -0.00633
Li2 0.00128 0.00002 0.00097
Al1 -0.00136 -0.00114 0.00120
Al2 0.00108 0.00019 -0.00076
Br1 -0.00039 -0.00006 0.00332
Br2 0.00065 -0.00002 0.00004
Br3 -0.00089 0.00120 0.00002
Br4 0.00036 -0.00111 0.00113
Br5 -0.00036 0.00037 -0.00097
Br6 -0.00737 -0.00063 0.00036
Br7 0.03752 0.02955 -0.00124
Br8 -0.00005 0.00145 -0.00028
Br9 -0.00505 -0.00259 0.00280
Br10 -0.00405 0.00059 -0.00018
Br11 0.00194 0.00111 0.00085
Br12 -0.00087 -0.00184 0.00049
Br13 0.00176 -0.00095 -0.00037
Br14 -0.00045 -0.00014 0.00081
Br15 -0.00448 -0.00526 -0.00286
Br16 0.00001 -0.00018 0.00114
Br17 0.00003 0.00209 -0.00075
Br18 -0.00073 0.00087 0.00025
Er1 -0.01590 -0.02330 0.00344
Er2 0.00174 0.00002 -0.00057
Pb1 0.00034 0.00065 -0.00093
Pb2 -0.00007 0.00127 -0.00159

Br7 moved by 0.00015 0.01500 -0.00001; energy -92460.258823
Li1 0.00388 0.00506 0.00315
Li2 -0.00431 0.00578 0.00233
Al1 0.00002 -0.00067 0.00336
Al2 0.00087 0.00023 0.00036
Br1 -0.00047 -0.00168 0.00181
Br2 0.00086 -0.00006 -0.00067
Br3 -0.00080 0.00120 -0.00019
Br4 0.00027 -0.00074 0.00018
Br5 -0.00103 0.00110 -0.00488
Br6 0.00192 -0.00145 -0.00072
Br7 -0.02873 -0.08496 0.01320
Br8 -0.00321 0.01024 0.00027
Br9 0.00235 0.00696 -0.00171
Br10 0.00041 0.00094 -0.00229
Br11 0.00002 0.00216 -0.00296
Br12 -0.00077 -0.00185 0.00032
Br13 0.00134 -0.00048 -0.00057
Br14 0.00055 0.00097 0.00047
Br15 0.00410 0.00115 0.00463
Br16 0.00004 -0.00028 0.00056
Br17 0.00017 0.00171 -0.00116
Br18 -0.00064 0.00078 -0.00085
Er1 0.02452 0.05223 -0.01655
Er2 -0.00030 -0.00029 0.00116
Pb1 -0.00065 0.00081 0.00136
Pb2 -0.00041 0.00113 -0.00059

Br7 moved by -0.00015 -0.01500 0.00001; energy -92460.258816
Li1 -0.00265 -0.00361 -0.00580
Li2 0.00461 -0.00479 -0.00060
Al1 -0.00224 -0.00142 -0.00014
Al2 0.00116 0.00018 -0.00109
Br1 0.00102 -0.00050 -0.00269
Br2 0.00069 0.00011 0.00035
Br3 -0.00092 0.00122 0.00010
Br4 0.00050 -0.00120 0.00158
Br5 -0.00001 -0.00057 0.00256
Br6 -0.00128 0.00052 0.00047
Br7 0.03074 0.08739 -0.01160
Br8 0.00220 -0.01135 0.00228
Br9 -0.00398 -0.00829 0.00278
Br10 0.00014 0.00082 0.00190
Br11 0.00211 -0.00063 0.00439
Br12 -0.00090 -0.00184 0.00057
Br13 0.00210 -0.00097 -0.00021
Br14 -0.00031 -0.00038 0.00122
Br15 -0.00513 -0.00330 -0.00365
Br16 -0.00004 -0.00017 0.00140
Br17 -0.00004 0.00221 -0.00047
Br18 -0.00076 0.00089 0.00099
Er1 -0.02628 -0.05363 0.01306
Er2 -0.00063 -0.00060 -0.00293
Pb1 -0.00001 -0.00138 -0.00234
Pb2 -0.00007 0.00128 -0.00208

Br7 moved by 0.00276 0.00150 0.01467; energy -92460.259200
Li1 0.00639 0.00405 0.01030
Li2 -0.00094 0.00101 0.00467
Al1 -0.00119 -0.00119 -0.00044
Al2 0.00139 0.00032 -0.00227
Br1 -0.00288 0.00103 0.00635
Br2 0.00057 -0.00012 0.00117
Br3 -0.00106 0.00111 0.00028
Br4 0.00059 -0.00124 0.00172
Br5 -0.00009 -0.00143 0.00260
Br6 0.00092 -0.00201 0.00015
Br7 -0.00696 -0.00223 -0.03616
Br8 -0.00021 -0.00063 -0.00073
Br9 -0.00174 -0.00115 0.00141
Br10 0.00107 0.00060 0.00060
Br11 0.00193 -0.00411 0.00513
Br12 -0.00109 -0.00184 0.00088
Br13 0.00159 -0.00093 -0.00012
Br14 0.00067 0.00001 0.00261
Br15 0.00277 0.00330 -0.00078
Br16 0.00013 -0.00014 0.00170
Br17 -0.00009 0.00189 -0.00024
Br18 -0.00098 0.00099 0.00151
Er1 0.00034 -0.00106 0.00665
Er2 -0.00160 0.00137 -0.00030
Pb1 0.00080 0.00096 -0.00251
Pb2 -0.00031 0.00143 -0.00414

Br7 moved by -0.00276 -0.00150 -0.01467; energy -92460.259154
Li1 -0.00571 -0.00284 -0.01396
Li2 0.00109 0.00001 -0.00288
Al1 -0.00103 -0.00090 0.00366
Al2 0.00063 0.00009 0.00156
Br1 0.00353 -0.00329 -0.00743
Br2 0.00098 0.00018 -0.00150
Br3 -0.00066 0.00131 -0.00037
Br4 0.00018 -0.00069 0.00001
Br5 -0.00095 0.00201 -0.00494
Br6 -0.00022 0.00102 -0.00038
Br7 0.00754 0.00169 0.04016
Br8 -0.00093 -0.00040 0.00323
Br9 0.00023 -0.00008 -0.00042
Br10 -0.00054 0.00117 -0.00099
Br11 0.00020 0.00551 -0.00362
Br12 -0.00058 -0.00185 0.00001
Br13 0.00186 -0.00053 -0.00066
Br14 -0.00041 0.00060 -0.00090
Br15 -0.00378 -0.00549 0.00182
Br16 -0.00013 -0.00030 0.00024
Br17 0.00022 0.00203 -0.00140
Br18 -0.00042 0.00068 -0.00138
Er1 -0.00006 0.00289 -0.01150
Er2 0.00062 -0.00220 -0.00139
Pb1 -0.00148 -0.00157 0.00155
Pb2 -0.00016 0.00098 0.00150

Br8 moved by 0.01500 -0.00001 -0.00001; energy -92460.258984
Li1 0.00059 0.00094 -0.00191
Li2 0.00015 -0.00106 0.00203
Al1 -0.00099 -0.00101 0.00100
Al2 0.00104 0.00028 -0.00065
Br1 0.00019 -0.00107 -0.00038
Br2 0.00080 0.00001 0.00013
Br3 -0.00101 0.00099 -0.00001
Br4 0.00258 -0.00035 0.00542
Br5 -0.00002 0.00065 0.00030
Br6 0.01190 0.00165 -0.00096
Br7 -0.00037 -0.00295 0.00212
Br8 -0.06371 0.02122 -0.00513
Br9 0.01172 0.00006 -0.00024
Br10 0.00104 0.00007 -0.00050
Br11 -0.00032 -0.00041 -0.00374
Br12 -0.00086 -0.00185 0.00054
Br13 0.00165 -0.00070 -0.00026
Br14 -0.00016 -0.00060 0.00158
Br15 0.00537 -0.00170 0.00249
Br16 0.00012 -0.00026 0.00110
Br17 0.00004 0.00197 -0.00068
Br18 -0.00087 0.00082 0.00056
Er1 0.02537 -0.01751 -0.00993
Er2 0.00604 -0.00093 0.01030
Pb1 -0.00026 -0.00025 -0.00102
Pb2 -0.00003 0.00198 -0.00210

Br8 moved by -0.01500 0.00001 0.00001; energy -92460.258992
Li1 0.00066 0.00044 -0.00071
Li2 0.00001 0.00214 -0.00026
Al1 -0.00125 -0.00109 0.00222
Al2 0.00098 0.00013 -0.00007
Br1 0.00038 -0.00113 -0.00053
Br2 0.00075 0.00005 -0.00046
Br3 -0.00072 0.00142 -0.00008
Br4 -0.00180 -0.00159 -0.00370
Br5 -0.00101 -0.00012 -0.00258
Br6 -0.01132 -0.00257 0.00081
Br7 0.00067 0.00246 0.00063
Br8 0.06431 -0.02388 0.00638
Br9 -0.01323 -0.00141 0.00141
Br10 -0.00048 0.00168 0.00009
Br11 0.00248 0.00192 0.00513
Br12 -0.00081 -0.00184 0.00034
Br13 0.00180 -0.00075 -0.00052
Br14 0.00038 0.00119 0.00007
Br15 -0.00636 -0.00038 -0.00153
Br16 -0.00012 -0.00019 0.00086
Br17 0.00009 0.00195 -0.00095
Br18 -0.00053 0.00085 -0.00042
Er1 -0.02716 0.02049 0.00592
Er2 -0.00689 0.00017 -0.01152
Pb1 -0.00040 -0.00036 0.00007
Pb2 -0.00044 0.00043 -0.00055

Br8 moved by 0.00015 0.01500 -0.00001; energy -92460.259142
Li1 0.00090 0.00070 -0.00060
Li2 -0.00042 0.00185 0.00194
Al1 -0.00141 -0.00092 0.00156
Al2 0.00091 0.00015 -0.00037
Br1 0.00041 -0.00021 -0.00207
Br2 0.00069 0.00009 -0.00025
Br3 -0.00081 0.00133 -0.00009
Br4 0.00011 -0.00085 0.00037
Br5 0.00003 0.00054 0.00003
Br6 0.00074 0.00228 0.00318
Br7 -0.00193 0.01057 0.00053
Br8 0.02177 -0.04322 -0.02116
Br9 -0.00171 -0.00208 -0.00092
Br10 -0.00036 0.00178 -0.00005
Br11 0.00021 0.00075 0.00528
Br12 -0.00076 -0.00184 0.00040
Br13 0.00184 -0.00073 -0.00044
Br14 -0.00054 0.00081 -0.00235
Br15 -0.00092 -0.00132 -0.00069
Br16 -0.00007 -0.00022 0.00101
Br17 0.00016 0.00211 -0.00074
Br18 -0.00071 0.00075 0.00001
Er1 -0.02136 0.02049 0.00594
Er2 0.00330 0.00616 0.01043
Pb1 -0.00037 -0.00060 -0.00029
Pb2 0.00031 0.00162 -0.00061

Br8 moved by -0.00015 -0.01500 0.00001; energy -92460.259159
Li1 0.00035 0.00070 -0.00203
Li2 0.00060 -0.00068 -0.00023
Al1 -0.00081 -0.00119 0.00168
Al2 0.00111 0.00026 -0.00034
Br1 0.00017 -0.00197 0.00112
Br2 0.00086 -0.00003 -0.00008
Br3 -0.00091 0.00109 0.00000
Br4 0.00063 -0.00108 0.00130
Br5 -0.00107 -0.00001 -0.00232
Br6 -0.00002 -0.00321 -0.00336
Br7 0.00202 -0.01101 0.00223
Br8 -0.02201 0.04197 0.02372
Br9 0.00015 0.00081 0.00196
Br10 0.00093 -0.00004 -0.00036
Br11 0.00192 0.00074 -0.00385
Br12 -0.00091 -0.00185 0.00049
Br13 0.00161 -0.00072 -0.00035
Br14 0.00079 -0.00021 0.00406
Br15 -0.00005 -0.00083 0.00175
Br16 0.00007 -0.00023 0.00094
Br17 -0.00004 0.00181 -0.00090
Br18 -0.00069 0.00092 0.00011
Er1 0.02071 -0.01880 -0.01049
Er2 -0.00432 -0.00718 -0.01235
Pb1 -0.00029 0.00000 -0.00066
Pb2 -0.00080 0.00077 -0.00203

Br8 moved by 0.00276 0.00150 0.01467; energy -92460.258860
Li1 0.00052 0.00124 -0.00157
Li2 0.00188 0.00383 0.00180
Al1 -0.00101 -0.00055 -0.00139
Al2 0.00170 0.00023 -0.00244
Br1 -0.00017 -0.00410 0.00308
Br2 0.00059 -0.00009 0.00139
Br3 -0.00131 0.00103 0.00042
Br4 0.00304 -0.00027 0.00893
Br5 0.00109 0.00113 0.00293
Br6 0.00493 0.00246 -0.00111
Br7 0.00134 -0.00069 -0.00072
Br8 -0.01662 -0.02282 -0.07912
Br9 0.00386 -0.00113 -0.00121
Br10 -0.00016 0.00123 0.00071
Br11 -0.00379 0.00566 0.00622
Br12 -0.00113 -0.00182 0.00090
Br13 0.00146 -0.00111 0.00007
Br14 0.00034 -0.00196 0.00417
Br15 0.00097 -0.00280 -0.00024
Br16 0.00003 -0.00010 0.00187
Br17 -0.00001 0.00221 0.00008
Br18 -0.00120 0.00081 0.00210
Er1 -0.01308 0.00853 0.01452
Er2 0.01594 0.00600 0.04640
Pb1 0.00071 0.00069 -0.00306
Pb2 0.00006 0.00239 -0.00469

Br8 moved by -0.00276 -0.00150 -0.01467; energy -92460.258844
Li1 0.00073 0.00015 -0.00108
Li2 -0.00174 -0.00280 -0.00007
Al1 -0.00122 -0.00156 0.00461
Al2 0.00033 0.00018 0.00173
Br1 0.00075 0.00198 -0.00407
Br2 0.00096 0.00016 -0.00172
Br3 -0.00042 0.00139 -0.00051
Br4 -0.00223 -0.00164 -0.00705
Br5 -0.00219 -0.00067 -0.00535
Br6 -0.00417 -0.00343 0.00084
Br7 -0.00108 0.00013 0.00351
Br8 0.01381 0.02139 0.07870
Br9 -0.00532 -0.00017 0.00219
Br10 0.00072 0.00052 -0.00108
Br11 0.00583 -0.00403 -0.00468
Br12 -0.00054 -0.00187 -0.00001
Br13 0.00198 -0.00034 -0.00085
Br14 -0.00010 0.00251 -0.00247
Br15 -0.00199 0.00069 0.00130
Br16 -0.00004 -0.00035 0.00008
Br17 0.00012 0.00170 -0.00172
Br18 -0.00020 0.00085 -0.00197
Er1 0.01322 -0.00705 -0.01942
Er2 -0.01529 -0.00648 -0.04499
Pb1 -0.00139 -0.00130 0.00208
Pb2 -0.00053 0.00004 0.00205

Br9 moved by 0.01500 -0.00001 -0.00001; energy -92460.258963
Li1 0.00059 0.00048 -0.00058
Li2 -0.00024 0.00056 0.00057
Al1 -0.00134 -0.00112 0.00280
Al2 0.00061 0.00008 0.00048
Br1 0.00037 -0.00100 -0.00100
Br2 0.00081 0.00007 -0.00077
Br3 -0.00062 0.00142 -0.00024
Br4 0.00010 -0.00138 -0.00201
Br5 -0.00062 0.00024 -0.00160
Br6 -0.00100 -0.00398 0.00139
Br7 0.00440 0.00285 -0.00076
Br8 0.01191 -0.00153 0.00366
Br9 -0.06625 0.00610 0.02483
Br10 0.00018 0.00116 -0.00054
Br11 0.01393 0.00025 0.00411
Br12 -0.00066 -0.00188 0.00012
Br13 0.00183 -0.00068 -0.00062
Br14 0.00418 0.00271 -0.00277
Br15 -0.00125 -0.00021 -0.00074
Br16 0.00001 -0.00041 0.00089
Br17 0.00021 0.00199 -0.00115
Br18 -0.00051 0.00083 -0.00076
Er1 0.00501 0.01020 -0.00935
Er2 0.02881 -0.01682 -0.01769
Pb1 -0.00038 -0.00042 0.00100
Pb2 -0.00007 0.00049 0.00074

Br9 moved by -0.01500 0.00001 0.00001; energy -92460.258976
Li1 0.00067 0.00091 -0.00205
Li2 0.00035 0.00044 0.00122
Al1 -0.00089 -0.00098 0.00041
Al2 0.00143 0.00034 -0.00120
Br1 0.00021 -0.00118 0.00006
Br2 0.00074 -0.00001 0.00044
Br3 -0.00111 0.00100 0.00015
Br4 0.00070 -0.00056 0.00377
Br5 -0.00042 0.00028 -0.00067
Br6 0.00169 0.00298 -0.00161
Br7 -0.00413 -0.00340 0.00351
Br8 -0.01304 0.00057 -0.00126
Br9 0.06675 -0.00942 -0.02479
Br10 0.00038 0.00061 0.00016
Br11 -0.01187 0.00137 -0.00269
Br12 -0.00102 -0.00181 0.00077
Br13 0.00162 -0.00077 -0.00016
Br14 -0.00401 -0.00217 0.00454
Br15 0.00026 -0.00197 0.00182
Br16 -0.00002 -0.00003 0.00104
Br17 -0.00008 0.00192 -0.00048
Br18 -0.00089 0.00084 0.00090
Er1 -0.00469 -0.00811 0.00445
Er2 -0.03188 0.01742 0.01709
Pb1 -0.00030 -0.00018 -0.00197
Pb2 -0.00042 0.00192 -0.00341

Br9 moved by 0.00015 0.01500 -0.00001; energy -92460.258798
Li1 0.00076 0.00026 -0.00074
Li2 0.00020 0.00045 0.00166
Al1 -0.00118 -0.00097 0.00206
Al2 0.00182 0.00051 0.00077
Br1 0.00050 -0.00085 -0.00084
Br2 0.00080 0.00003 -0.00072
Br3 -0.00119 0.00135 -0.00018
Br4 0.00018 -0.00151 0.00266
Br5 -0.00048 0.00025 -0.00148
Br6 -0.00320 0.01113 -0.00025
Br7 0.00215 0.00740 -0.00036
Br8 0.00032 -0.00202 0.00082
Br9 0.00590 -0.08912 0.00554
Br10 0.00070 0.00137 0.00050
Br11 0.00301 0.00346 0.00283
Br12 -0.00076 -0.00202 0.00023
Br13 0.00175 -0.00077 -0.00049
Br14 0.00223 -0.00017 -0.00125
Br15 -0.00080 0.00010 -0.00312
Br16 -0.00050 0.00014 -0.00149
Br17 0.00006 0.00198 -0.00090
Br18 -0.00061 0.00072 -0.00021
Er1 0.01692 0.04361 -0.01450
Er2 -0.02751 0.02289 0.00981
Pb1 -0.00074 -0.00042 -0.00028
Pb2 -0.00032 0.00221 -0.00006

Br9 moved by -0.00015 -0.01500 0.00001; energy -92460.258830
Li1 0.00050 0.00113 -0.00188
Li2 -0.00009 0.00059 0.00013
Al1 -0.00105 -0.00113 0.00116
Al2 0.00019 -0.00011 -0.00149
Br1 0.00008 -0.00133 -0.00010
Br2 0.00075 0.00003 0.00039
Br3 -0.00053 0.00107 0.00009
Br4 0.00060 -0.00043 -0.00095
Br5 -0.00056 0.00028 -0.00080
Br6 0.00373 -0.01198 0.00004
Br7 -0.00187 -0.00787 0.00308
Br8 -0.00139 0.00090 0.00173
Br9 -0.00816 0.08542 -0.00385
Br10 -0.00016 0.00040 -0.00092
Br11 -0.00078 -0.00195 -0.00140
Br12 -0.00091 -0.00166 0.00066
Br13 0.00170 -0.00068 -0.00029
Br14 -0.00200 0.00078 0.00294
Br15 -0.00017 -0.00226 0.00415
Br16 0.00051 -0.00059 0.00348
Br17 0.00007 0.00194 -0.00074
Br18 -0.00079 0.00095 0.00034
Er1 -0.01533 -0.03981 0.00874
Er2 0.02577 -0.02368 -0.01124
Pb1 0.00007 -0.00019 -0.00066
Pb2 -0.00016 0.00017 -0.00258

Br9 moved by 0.00276 0.00150 0.01467; energy -92460.259306
Li1 0.00106 0.00138 -0.00155
Li2 -0.00015 0.00093 0.00125
Al1 -0.00079 -0.00092 0.00036
Al2 0.00119 0.00000 -0.00142
Br1 0.00021 -0.00129 -0.00005
Br2 0.00063 0.00008 0.00069
Br3 -0.00108 0.00113 0.00011
Br4 -0.00172 0.00020 0.00471
Br5 -0.00040 0.00021 -0.00075
Br6 0.00081 0.00036 -0.00271
Br7 -0.00115 -0.00111 0.00238
Br8 0.00098 -0.00227 0.00026
Br9 0.01205 -0.00352 -0.02426
Br10 0.00106 0.00101 0.00155
Br11 0.00126 0.00434 0.00083
Br12 -0.00101 -0.00182 0.00060
Br13 0.00158 -0.00078 -0.00018
Br14 -0.00137 -0.00047 0.00156
Br15 -0.00110 -0.00539 0.00448
Br16 0.00028 -0.00164 0.00371
Br17 -0.00011 0.00188 -0.00042
Br18 -0.00090 0.00077 0.00093
Er1 -0.00134 -0.00084 0.00398
Er2 -0.00977 0.00555 0.00895
Pb1 -0.00047 -0.00007 -0.00208
Pb2 0.00027 0.00226 -0.00292

Br9 moved by -0.00276 -0.00150 -0.01467; energy -92460.259297
Li1 0.00019 0.00000 -0.00109
Li2 0.00027 0.00008 0.00054
Al1 -0.00144 -0.00118 0.00285
Al2 0.00084 0.00040 0.00070
Br1 0.00037 -0.00089 -0.00088
Br2 0.00092 -0.00002 -0.00102
Br3 -0.00064 0.00129 -0.00020
Br4 0.00243 -0.00208 -0.00287
Br5 -0.00063 0.00031 -0.00151
Br6 -0.00014 -0.00139 0.00249
Br7 0.00137 0.00056 0.00039
Br8 -0.00215 0.00121 0.00226
Br9 -0.01349 0.00251 0.02533
Br10 -0.00054 0.00073 -0.00200
Br11 0.00095 -0.00280 0.00059
Br12 -0.00066 -0.00187 0.00028
Br13 0.00187 -0.00068 -0.00060
Br14 0.00161 0.00106 0.00011
Br15 0.00015 0.00335 -0.00355
Br16 -0.00028 0.00114 -0.00169
Br17 0.00023 0.00204 -0.00121
Br18 -0.00050 0.00090 -0.00080
Er1 0.00142 0.00216 -0.00861
Er2 0.00883 -0.00646 -0.01089
Pb1 -0.00020 -0.00054 0.00113
Pb2 -0.00074 0.00015 0.00028

Br10 moved by 0.01500 -0.00001 -0.00001; energy -92460.259184
Li1 0.00134 -0.00070 -0.00122
Li2 0.00458 0.00517 0.00058
Al1 -0.00248 -0.00272 0.00339
Al2 0.00213 0.00057 -0.00168
Br1 0.00434 0.00334 0.00118
Br2 0.00059 0.00109 0.00237
Br3 -0.00111 0.00113 -0.00001
Br4 0.00043 -0.00110 0.00149
Br5 0.00851 0.00184 -0.00202
Br6 0.00024 -0.00078 0.00030
Br7 0.00445 -0.00018 0.00141
Br8 0.00019 -0.00119 0.00074
Br9 -0.00088 -0.00022 0.00131
Br10 -0.03829 -0.00660 -0.02095
Br11 0.00123 0.00076 0.00108
Br12 -0.00109 -0.00189 0.00054
Br13 0.00165 -0.00050 -0.00113
Br14 0.00015 0.00009 0.00147
Br15 0.00078 -0.00451 0.00192
Br16 0.00003 -0.00027 0.00155
Br17 0.00051 0.00177 -0.00451
Br18 0.00055 0.00042 0.00043
Er1 -0.00126 0.00050 -0.00418
Er2 0.00018 -0.00018 -0.00189
Pb1 0.01372 0.00276 0.02027
Pb2 -0.00048 0.00141 -0.00240

Br10 moved by -0.01500 0.00001 0.00001; energy -92460.259177
Li1 0.00031 0.00181 -0.00147
Li2 -0.00450 -0.00434 0.00128
Al1 0.00025 0.00062 -0.00013
Al2 -0.00010 -0.00016 0.00095
Br1 -0.00379 -0.00559 -0.00217
Br2 0.00096 -0.00103 -0.00269
Br3 -0.00061 0.00128 -0.00008
Br4 0.00034 -0.00083 0.00026
Br5 -0.00946 -0.00123 -0.00043
Br6 0.00041 -0.00019 -0.00053
Br7 -0.00421 -0.00037 0.00142
Br8 -0.00132 0.00012 0.00179
Br9 -0.00068 -0.00107 -0.00028
Br10 0.03855 0.00890 0.02127
Br11 0.00090 0.00076 0.00032
Br12 -0.00058 -0.00180 0.00035
Br13 0.00178 -0.00095 0.00035
Br14 0.00009 0.00050 0.00020
Br15 -0.00178 0.00239 -0.00088
Br16 -0.00004 -0.00017 0.00041
Br17 -0.00037 0.00213 0.00285
Br18 -0.00194 0.00124 -0.00030
Er1 0.00142 0.00107 -0.00055
Er2 -0.00113 -0.00065 0.00015
Pb1 -0.01449 -0.00345 -0.02183
Pb2 0.00000 0.00100 -0.00025

Br10 moved by 0.00015 0.01500 -0.00001; energy -92460.259205
Li1 -0.00228 0.00475 -0.00045
Li2 0.00442 0.00995 -0.00105
Al1 -0.00233 -0.00005 0.00378
Al2 0.00093 0.00010 -0.00002
Br1 0.00439 0.00104 0.00367
Br2 0.00073 -0.00015 -0.00079
Br3 -0.00081 0.00131 -0.00011
Br4 0.00036 -0.00087 0.00065
Br5 0.00112 0.00012 -0.00366
Br6 0.00029 0.00011 -0.00096
Br7 0.00047 -0.00018 0.00102
Br8 -0.00137 0.00039 0.00169
Br9 -0.00050 -0.00016 0.00056
Br10 -0.00782 -0.03579 -0.00870
Br11 0.00089 0.00086 0.00055
Br12 -0.00078 -0.00188 0.00043
Br13 0.00192 0.00011 -0.00274
Br14 0.00013 0.00038 0.00062
Br15 -0.00389 0.00982 -0.00193
Br16 -0.00003 -0.00022 0.00081
Br17 -0.00028 0.00112 0.00055
Br18 -0.00037 0.00059 -0.00013
Er1 0.00133 0.00095 -0.00037
Er2 -0.00078 -0.00080 -0.00067
Pb1 0.00453 0.00738 0.00825
Pb2 -0.00025 0.00110 -0.00098

Br10 moved by -0.00015 -0.01500 0.00001; energy -92460.259175
Li1 0.00370 -0.00341 -0.00219
Li2 -0.00471 -0.00954 0.00313
Al1 0.00008 -0.00203 -0.00054
Al2 0.00111 0.00032 -0.00072
Br1 -0.00391 -0.00326 -0.00465
Br2 0.00082 0.00022 0.00050
Br3 -0.00092 0.00111 0.00002
Br4 0.00041 -0.00107 0.00111
Br5 -0.00215 0.00038 0.00136
Br6 0.00037 -0.00109 0.00075
Br7 -0.00023 -0.00030 0.00173
Br8 0.00023 -0.00144 0.00086
Br9 -0.00106 -0.00113 0.00047
Br10 0.00845 0.03824 0.00782
Br11 0.00125 0.00067 0.00087
Br12 -0.00090 -0.00181 0.00046
Br13 0.00155 -0.00154 0.00190
Br14 0.00011 0.00020 0.00106
Br15 0.00307 -0.01214 0.00303
Br16 0.00003 -0.00023 0.00115
Br17 0.00041 0.00280 -0.00218
Br18 -0.00101 0.00107 0.00027
Er1 -0.00117 0.00057 -0.00439
Er2 -0.00018 -0.00004 -0.00110
Pb1 -0.00512 -0.00784 -0.00900
Pb2 -0.00023 0.00131 -0.00170

Br10 moved by 0.00276 0.00150 0.01467; energy -92460.258900
Li1 -0.00395 0.00296 0.00426
Li2 0.00222 0.00363 0.00350
Al1 -0.00118 0.00037 0.00441
Al2 0.00255 0.00090 -0.00444
Br1 0.00374 0.00364 -0.00387
Br2 0.00036 0.00175 0.00523
Br3 -0.00139 0.00096 0.00058
Br4 0.00060 -0.00161 0.00338
Br5 0.00129 -0.00117 -0.00343
Br6 0.00017 -0.00296 0.00253
Br7 0.00091 -0.00228 0.00236
Br8 -0.00080 -0.00041 0.00213
Br9 -0.00109 0.00020 0.00246
Br10 -0.02738 -0.01197 -0.07049
Br11 0.00135 0.00081 0.00198
Br12 -0.00135 -0.00187 0.00109
Br13 0.00121 -0.00190 0.00038
Br14 0.00026 -0.00061 0.00326
Br15 0.00065 -0.00273 -0.00102
Br16 0.00016 -0.00019 0.00267
Br17 -0.00209 0.00225 0.00190
Br18 0.00140 -0.00045 0.00163
Er1 -0.00082 0.00255 -0.00392
Er2 0.00087 0.00128 -0.00560
Pb1 0.02263 0.00492 0.05507
Pb2 -0.00031 0.00194 -0.00602

Br10 moved by -0.00276 -0.00150 -0.01467; energy -92460.258884
Li1 0.00526 -0.00158 -0.00685
Li2 -0.00211 -0.00262 -0.00166
Al1 -0.00100 -0.00247 -0.00129
Al2 -0.00054 -0.00050 0.00374
Br1 -0.00319 -0.00586 0.00299
Br2 0.00120 -0.00171 -0.00562
Br3 -0.00033 0.00146 -0.00067
Br4 0.00017 -0.00032 -0.00163
Br5 -0.00240 0.00171 0.00123
Br6 0.00049 0.00193 -0.00270
Br7 -0.00063 0.00177 0.00040
Br8 -0.00034 -0.00066 0.00038
Br9 -0.00043 -0.00145 -0.00138
Br10 0.02971 0.01418 0.07330
Br11 0.00077 0.00071 -0.00059
Br12 -0.00032 -0.00182 -0.00021
Br13 0.00225 0.00047 -0.00118
Br14 -0.00002 0.00120 -0.00160
Br15 -0.00167 0.00066 0.00199
Br16 -0.00016 -0.00026 -0.00073
Br17 0.00227 0.00164 -0.00361
Br18 -0.00284 0.00213 -0.00150
Er1 0.00098 -0.00100 -0.00073
Er2 -0.00181 -0.00211 0.00388
Pb1 -0.02511 -0.00597 -0.05932
Pb2 -0.00016 0.00047 0.00339

Br11 moved by 0.01500 -0.00001 -0.00001; energy -92460.258961
Li1 0.00069 0.00109 -0.00171
Li2 -0.00018 0.00032 0.00112
Al1 -0.00074 -0.00104 0.00101
Al2 0.00143 0.00024 -0.00049
Br1 0.00028 -0.00117 -0.00019
Br2 0.00083 0.00001 0.00010
Br3 -0.00100 0.00108 0.00048
Br4 0.00651 -0.00239 0.00479
Br5 -0.00052 0.00025 -0.00085
Br6 0.01069 0.00058 -0.00154
Br7 -0.00076 -0.00129 0.00256
Br8 -0.00198 -0.00138 -0.00330
Br9 0.01217 0.00108 -0.00199
Br10 0.00044 0.00070 0.00009
Br11 -0.06906 0.02797 -0.00116
Br12 -0.00073 -0.00190 0.00052
Br13 0.00160 -0.00066 -0.00022
Br14 0.00043 -0.00273 0.00242
Br15 0.00280 -0.00104 0.00494
Br16 0.00165 -0.00224 -0.00021
Br17 -0.00004 0.00188 -0.00066
Br18 -0.00089 0.00083 0.00054
Er1 0.00409 -0.00064 0.00720
Er2 0.03325 -0.02188 -0.00912
Pb1 -0.00038 -0.00014 -0.00120
Pb2 -0.00058 0.00246 -0.00311

Br11 moved by -0.01500 0.00001 0.00001; energy -92460.258940
Li1 0.00056 0.00029 -0.00093
Li2 0.00030 0.00070 0.00068
Al1 -0.00149 -0.00106 0.00220
Al2 0.00059 0.00017 -0.00023
Br1 0.00029 -0.00101 -0.00074
Br2 0.00073 0.00005 -0.00043
Br3 -0.00073 0.00133 -0.00057
Br4 -0.00568 0.00039 -0.00292
Br5 -0.00052 0.00027 -0.00141
Br6 -0.01004 -0.00152 0.00118
Br7 0.00101 0.00078 0.00025
Br8 0.00082 0.00031 0.00584
Br9 -0.01363 -0.00245 0.00292
Br10 0.00011 0.00107 -0.00048
Br11 0.06895 -0.02472 0.00386
Br12 -0.00094 -0.00178 0.00036
Br13 0.00185 -0.00079 -0.00056
Br14 -0.00024 0.00330 -0.00074
Br15 -0.00377 -0.00110 -0.00387
Br16 -0.00168 0.00184 0.00220
Br17 0.00016 0.00204 -0.00098
Br18 -0.00051 0.00083 -0.00041
Er1 -0.00407 0.00213 -0.01243
Er2 -0.03189 0.01942 0.00653
Pb1 -0.00029 -0.00047 0.00024
Pb2 0.00013 -0.00003 0.00045

Br11 moved by 0.00015 0.01500 -0.00001; energy -92460.259207
Li1 0.00101 0.00093 -0.00084
Li2 -0.00010 0.00110 0.00115
Al1 -0.00116 -0.00104 0.00158
Al2 0.00107 0.00022 -0.00029
Br1 0.00038 -0.00128 -0.00055
Br2 0.00066 0.00005 -0.00013
Br3 -0.00069 0.00181 0.00079
Br4 -0.00056 -0.00135 -0.00078
Br5 -0.00053 0.00027 -0.00127
Br6 -0.00001 -0.00173 -0.00138
Br7 -0.00023 0.00115 -0.00365
Br8 -0.00173 -0.00052 0.00636
Br9 -0.00124 0.00206 0.00394
Br10 0.00028 0.00098 -0.00015
Br11 0.02626 -0.03587 -0.01962
Br12 -0.00093 -0.00179 0.00026
Br13 0.00171 -0.00073 -0.00037
Br14 -0.00172 0.00809 -0.00126
Br15 -0.00074 -0.00071 0.00032
Br16 -0.00225 0.00179 0.00242
Br17 0.00007 0.00201 -0.00076
Br18 -0.00066 0.00078 -0.00001
Er1 0.00288 0.00675 0.00696
Er2 -0.02191 0.01621 0.00790
Pb1 -0.00037 -0.00033 -0.00055
Pb2 0.00051 0.00114 -0.00002

Br11 moved by -0.00015 -0.01500 0.00001; energy -92460.259185
Li1 0.00025 0.00046 -0.00179
Li2 0.00021 -0.00008 0.00065
Al1 -0.00107 -0.00106 0.00162
Al2 0.00096 0.00018 -0.00044
Br1 0.00019 -0.00091 -0.00038
Br2 0.00089 0.00001 -0.00019
Br3 -0.00103 0.00062 -0.00086
Br4 0.00132 -0.00058 0.00251
Br5 -0.00050 0.00025 -0.00100
Br6 0.00067 0.00074 0.00114
Br7 0.00046 -0.00163 0.00633
Br8 0.00061 -0.00054 -0.00388
Br9 -0.00037 -0.00340 -0.00296
Br10 0.00027 0.00079 -0.00023
Br11 -0.02500 0.03730 0.02099
Br12 -0.00075 -0.00189 0.00064
Br13 0.00173 -0.00072 -0.00041
Br14 0.00209 -0.00757 0.00296
Br15 -0.00019 -0.00144 0.00079
Br16 0.00218 -0.00217 -0.00041
Br17 0.00006 0.00191 -0.00087
Br18 -0.00074 0.00089 0.00015
Er1 -0.00265 -0.00504 -0.01146
Er2 0.02169 -0.01710 -0.00981
Pb1 -0.00030 -0.00028 -0.00042
Pb2 -0.00097 0.00125 -0.00264

Br11 moved by 0.00276 0.00150 0.01467; energy -92460.258858
Li1 0.00073 0.00132 -0.00249
Li2 0.00008 0.00116 0.00089
Al1 -0.00079 -0.00103 -0.00105
Al2 0.00242 0.00045 -0.00191
Br1 0.00015 -0.00161 0.00060
Br2 0.00035 -0.00005 0.00122
Br3 -0.00073 0.00247 0.00256
Br4 0.00385 -0.00340 0.00187
Br5 -0.00039 0.00025 0.00005
Br6 0.00371 -0.00076 -0.00199
Br7 -0.00024 -0.00385 0.00583
Br8 -0.00522 0.00377 0.00667
Br9 0.00481 0.00198 -0.00028
Br10 0.00067 0.00070 0.00110
Br11 -0.01064 -0.01789 -0.07984
Br12 -0.00115 -0.00232 0.00093
Br13 0.00149 -0.00075 0.00020
Br14 0.00145 -0.00013 -0.00049
Br15 0.00328 -0.00115 0.00784
Br16 -0.00121 0.00097 0.00225
Br17 -0.00019 0.00202 0.00003
Br18 -0.00103 0.00080 0.00162
Er1 0.01461 0.00632 0.04438
Er2 -0.01576 0.00845 0.01717
Pb1 -0.00010 0.00000 -0.00357
Pb2 -0.00016 0.00228 -0.00355

Br11 moved by -0.00276 -0.00150 -0.01467; energy -92460.258812
Li1 0.00052 0.00006 -0.00014
Li2 0.00004 -0.00014 0.00088
Al1 -0.00145 -0.00107 0.00426
Al2 -0.00038 -0.00004 0.00121
Br1 0.00043 -0.00057 -0.00152
Br2 0.00119 0.00011 -0.00155
Br3 -0.00097 0.00001 -0.00253
Br4 -0.00300 0.00142 -0.00013
Br5 -0.00065 0.00028 -0.00232
Br6 -0.00314 -0.00023 0.00181
Br7 0.00048 0.00343 -0.00314
Br8 0.00419 -0.00495 -0.00429
Br9 -0.00649 -0.00329 0.00135
Br10 -0.00013 0.00107 -0.00148
Br11 0.01452 0.01962 0.08443
Br12 -0.00053 -0.00139 -0.00004
Br13 0.00196 -0.00070 -0.00098
Br14 -0.00123 0.00078 0.00210
Br15 -0.00431 -0.00099 -0.00693
Br16 0.00118 -0.00141 -0.00030
Br17 0.00031 0.00190 -0.00166
Br18 -0.00037 0.00086 -0.00149
Er1 -0.01610 -0.00506 -0.05236
Er2 0.01479 -0.00924 -0.01871
Pb1 -0.00057 -0.00061 0.00261
Pb2 -0.00031 0.00013 0.00094

Br12 moved by 0.01500 -0.00001 -0.00001; energy -92460.259132
Li1 0.00056 0.00064 -0.00120
Li2 0.00005 0.00044 0.00120
Al1 -0.00098 -0.00166 0.00182
Al2 0.01483 0.01778 -0.00316
Br1 0.00038 -0.00104 -0.00085
Br2 0.00708 0.00752 -0.00293
Br3 -0.00100 -0.00194 0.00016
Br4 0.00195 0.00027 0.00128
Br5 -0.00046 0.00027 -0.00128
Br6 0.00051 -0.00024 -0.00019
Br7 0.00014 -0.00018 0.00111
Br8 -0.00059 -0.00046 0.00095
Br9 -0.00059 -0.00057 0.00029
Br10 0.00002 0.00095 -0.00068
Br11 0.00117 0.00067 0.00037
Br12 -0.04423 -0.02330 0.00014
Br13 0.00170 -0.00072 -0.00041
Br14 0.00092 0.00038 -0.00100
Br15 -0.00058 -0.00105 0.00020
Br16 0.01209 0.00286 0.00477
Br17 0.00038 0.00140 0.00090
Br18 0.00215 0.00153 0.00008
Er1 0.00023 0.00060 -0.00159
Er2 -0.00092 -0.00141 0.00002
Pb1 -0.00018 -0.00014 0.00122
Pb2 0.00537 -0.00258 -0.00116

Br12 moved by -0.01500 0.00001 0.00001; energy -92460.259163
Li1 0.00069 0.00075 -0.00142
Li2 0.00007 0.00058 0.00059
Al1 -0.00123 -0.00042 0.00141
Al2 -0.01270 -0.01772 0.00233
Br1 0.00019 -0.00114 -0.00008
Br2 -0.00550 -0.00756 0.00269
Br3 -0.00076 0.00444 -0.00024
Br4 -0.00124 -0.00215 0.00042
Br5 -0.00057 0.00025 -0.00099
Br6 0.00014 -0.00074 -0.00003
Br7 0.00009 -0.00031 0.00165
Br8 -0.00054 -0.00062 0.00156
Br9 -0.00096 -0.00072 0.00073
Br10 0.00053 0.00082 0.00028
Br11 0.00096 0.00084 0.00103
Br12 0.04141 0.02036 0.00106
Br13 0.00174 -0.00074 -0.00038
Br14 -0.00070 0.00020 0.00265
Br15 -0.00039 -0.00110 0.00084
Br16 -0.01189 -0.00344 -0.00292
Br17 -0.00026 0.00251 -0.00254
Br18 -0.00356 0.00017 0.00012
Er1 -0.00007 0.00096 -0.00313
Er2 -0.00003 0.00058 -0.00175
Pb1 -0.00050 -0.00047 -0.00216
Pb2 -0.00490 0.00466 -0.00170

Br12 moved by 0.00015 0.01500 -0.00001; energy -92460.258388
Li1 0.00062 0.00072 -0.00133
Li2 0.00008 0.00053 0.00077
Al1 -0.00222 0.00004 -0.00114
Al2 0.02678 0.10373 0.00737
Br1 0.00010 -0.00137 -0.00052
Br2 0.00696 0.00476 -0.00389
Br3 -0.00524 0.01350 0.00085
Br4 -0.00034 -0.00156 0.00031
Br5 -0.00034 0.00000 -0.00090
Br6 0.00035 -0.00026 0.00010
Br7 0.00011 -0.00025 0.00139
Br8 -0.00056 -0.00053 0.00128
Br9 -0.00081 -0.00083 0.00056
Br10 0.00022 0.00085 -0.00022
Br11 0.00101 0.00081 0.00022
Br12 -0.02196 -0.14078 -0.01327
Br13 0.00180 0.00031 0.00220
Br14 -0.00013 -0.00027 0.00132
Br15 -0.00047 -0.00104 0.00075
Br16 0.00658 0.00422 0.00578
Br17 -0.00050 0.00152 -0.00200
Br18 0.00060 0.00077 0.00127
Er1 0.00046 0.00082 -0.00247
Er2 -0.00083 -0.00004 -0.00020
Pb1 0.00010 0.00128 -0.00053
Pb2 -0.01236 0.01305 0.00236

Br12 moved by -0.00015 -0.01500 0.00001; energy -92460.258406
Li1 0.00063 0.00066 -0.00129
Li2 0.00004 0.00049 0.00102
Al1 -0.00002 -0.00210 0.00434
Al2 -0.02728 -0.11071 -0.00877
Br1 0.00047 -0.00081 -0.00041
Br2 -0.00551 -0.00475 0.00359
Br3 0.00363 -0.01128 -0.00097
Br4 0.00112 -0.00039 0.00142
Br5 -0.00069 0.00052 -0.00137
Br6 0.00031 -0.00072 -0.00032
Br7 0.00012 -0.00025 0.00137
Br8 -0.00056 -0.00055 0.00124
Br9 -0.00074 -0.00047 0.00046
Br10 0.00032 0.00091 -0.00018
Br11 0.00112 0.00071 0.00117
Br12 0.02274 0.14464 0.01491
Br13 0.00165 -0.00176 -0.00293
Br14 0.00036 0.00086 0.00038
Br15 -0.00050 -0.00111 0.00030
Br16 -0.00671 -0.00467 -0.00388
Br17 0.00063 0.00239 0.00035
Br18 -0.00198 0.00089 -0.00112
Er1 -0.00030 0.00073 -0.00226
Er2 -0.00013 -0.00077 -0.00154
Pb1 -0.00078 -0.00187 -0.00042
Pb2 0.01207 -0.01060 -0.00509

Br12 moved by 0.00276 0.00150 0.01467; energy -92460.259251
Li1 0.00054 0.00077 -0.00219
Li2 0.00006 0.00061 0.00029
Al1 -0.00185 -0.00230 0.00094
Al2 0.00863 0.02348 0.01039
Br1 0.00040 -0.00130 -0.00007
Br2 -0.00212 -0.00265 -0.00110
Br3 -0.00132 0.00231 -0.00201
Br4 0.00145 -0.00128 0.00109
Br5 -0.00044 0.00045 -0.00089
Br6 0.00018 -0.00035 0.00032
Br7 0.00007 -0.00036 0.00179
Br8 -0.00047 -0.00057 0.00165
Br9 -0.00106 -0.00086 0.00072
Br10 0.00031 0.00088 0.00035
Br11 0.00116 0.00057 0.00108
Br12 -0.01139 -0.03403 -0.02420
Br13 0.00185 0.00109 0.00193
Br14 -0.00198 0.00047 0.00287
Br15 -0.00036 -0.00113 0.00126
Br16 0.00743 0.00754 0.00547
Br17 0.00166 0.00063 0.00376
Br18 0.00027 0.00106 0.00047
Er1 0.00033 0.00094 -0.00366
Er2 -0.00038 0.00058 -0.00149
Pb1 0.00033 -0.00024 -0.00188
Pb2 -0.00328 0.00367 0.00313

Br12 moved by -0.00276 -0.00150 -0.01467; energy -92460.259250
Li1 0.00072 0.00062 -0.00046
Li2 0.00005 0.00041 0.00149
Al1 -0.00038 0.00019 0.00228
Al2 -0.00648 -0.02290 -0.01075
Br1 0.00018 -0.00089 -0.00086
Br2 0.00368 0.00273 0.00073
Br3 -0.00043 0.00017 0.00192
Br4 -0.00070 -0.00065 0.00065
Br5 -0.00059 0.00008 -0.00138
Br6 0.00047 -0.00063 -0.00054
Br7 0.00016 -0.00013 0.00097
Br8 -0.00066 -0.00051 0.00088
Br9 -0.00049 -0.00044 0.00031
Br10 0.00023 0.00089 -0.00074
Br11 0.00097 0.00096 0.00032
Br12 0.00971 0.03017 0.02462
Br13 0.00160 -0.00248 -0.00262
Br14 0.00227 0.00009 -0.00127
Br15 -0.00060 -0.00102 -0.00021
Br16 -0.00759 -0.00813 -0.00360
Br17 -0.00147 0.00322 -0.00526
Br18 -0.00163 0.00062 -0.00032
Er1 -0.00018 0.00061 -0.00109
Er2 -0.00057 -0.00143 -0.00027
Pb1 -0.00099 -0.00036 0.00091
Pb2 0.00272 -0.00121 -0.00571

Br13 moved by 0.01500 -0.00001 -0.00001; energy -92460.258607
Li1 0.00054 0.00190 -0.00162
Li2 0.00013 0.00069 0.00165
Al1 0.09541 -0.06744 0.00248
Al2 0.00132 0.00056 -0.00072
Br1 0.00397 0.00245 -0.00421
Br2 0.00144 -0.00089 0.00109
Br3 -0.00102 0.00116 -0.00023
Br4 0.00021 -0.00106 0.00042
Br5 0.00847 -0.00577 0.00394
Br6 0.00041 -0.00041 -0.00032
Br7 0.00008 -0.00063 0.00129
Br8 -0.00064 -0.00043 0.00100
Br9 -0.00067 -0.00062 0.00034
Br10 0.00022 0.00108 -0.00074
Br11 0.00094 0.00075 0.00049
Br12 -0.00085 -0.00176 0.00057
Br13 -0.11735 0.07583 -0.00251
Br14 -0.00001 0.00039 0.00036
Br15 -0.00066 -0.00085 0.00052
Br16 0.00016 -0.00031 0.00107
Br17 0.00010 -0.00217 -0.00053
Br18 0.01101 -0.00387 -0.00537
Er1 0.00038 0.00079 -0.00145
Er2 -0.00046 -0.00053 -0.00017
Pb1 -0.00325 -0.00130 0.00262
Pb2 0.00013 0.00244 0.00004

Br13 moved by -0.01500 0.00001 0.00001; energy -92460.258579
Li1 0.00073 -0.00050 -0.00101
Li2 -0.00002 0.00033 0.00013
Al1 -0.09292 0.06076 0.00085
Al2 0.00067 -0.00016 0.00001
Br1 -0.00346 -0.00466 0.00333
Br2 0.00010 0.00098 -0.00145
Br3 -0.00070 0.00124 0.00015
Br4 0.00056 -0.00088 0.00132
Br5 -0.00940 0.00619 -0.00613
Br6 0.00024 -0.00057 0.00010
Br7 0.00015 0.00013 0.00148
Br8 -0.00049 -0.00065 0.00152
Br9 -0.00088 -0.00067 0.00068
Br10 0.00035 0.00070 0.00035
Br11 0.00119 0.00077 0.00091
Br12 -0.00082 -0.00191 0.00033
Br13 0.11604 -0.07252 0.00165
Br14 0.00024 0.00020 0.00130
Br15 -0.00033 -0.00130 0.00049
Br16 -0.00016 -0.00014 0.00088
Br17 0.00000 0.00613 -0.00112
Br18 -0.01231 0.00543 0.00537
Er1 -0.00022 0.00076 -0.00328
Er2 -0.00050 -0.00030 -0.00157
Pb1 0.00251 0.00066 -0.00359
Pb2 -0.00059 -0.00002 -0.00268

Br13 moved by 0.00015 0.01500 -0.00001; energy -92460.258805
Li1 0.00049 0.00033 -0.00048
Li2 0.00037 0.00023 0.00144
Al1 -0.06908 0.06124 -0.00145
Al2 0.00165 -0.00052 -0.00052
Br1 0.00128 0.00355 -0.00301
Br2 -0.00004 0.00101 -0.00003
Br3 -0.00081 0.00228 -0.00069
Br4 0.00038 -0.00087 0.00062
Br5 -0.00267 -0.00044 -0.00183
Br6 0.00029 -0.00039 -0.00016
Br7 0.00034 -0.00001 0.00111
Br8 -0.00054 -0.00054 0.00086
Br9 -0.00073 -0.00069 0.00045
Br10 0.00049 0.00172 -0.00154
Br11 0.00113 0.00075 0.00066
Br12 -0.00083 -0.00080 0.00215
Br13 0.07327 -0.08811 0.00327
Br14 0.00010 0.00045 0.00057
Br15 0.00016 -0.00037 0.00228
Br16 -0.00006 -0.00019 0.00100
Br17 -0.00307 0.01397 -0.00085
Br18 -0.00224 -0.00065 0.00065
Er1 -0.00047 0.00061 -0.00240
Er2 -0.00045 -0.00045 -0.00024
Pb1 0.00129 0.00707 -0.00068
Pb2 -0.00027 0.00082 -0.00115

Br13 moved by -0.00015 -0.01500 0.00001; energy -92460.258818
Li1 0.00077 0.00104 -0.00216
Li2 -0.00026 0.00078 0.00035
Al1 0.07001 -0.06459 0.00475
Al2 0.00037 0.00090 -0.00018
Br1 -0.00074 -0.00573 0.00212
Br2 0.00156 -0.00091 -0.00033
Br3 -0.00091 0.00015 0.00058
Br4 0.00039 -0.00106 0.00113
Br5 0.00159 0.00103 -0.00045
Br6 0.00036 -0.00059 -0.00006
Br7 -0.00011 -0.00048 0.00165
Br8 -0.00058 -0.00054 0.00166
Br9 -0.00083 -0.00060 0.00057
Br10 0.00004 0.00006 0.00115
Br11 0.00100 0.00077 0.00075
Br12 -0.00085 -0.00287 -0.00129
Br13 -0.07266 0.08847 -0.00428
Br14 0.00013 0.00014 0.00110
Br15 -0.00112 -0.00177 -0.00120
Br16 0.00005 -0.00026 0.00095
Br17 0.00331 -0.01022 -0.00078
Br18 0.00079 0.00237 -0.00049
Er1 0.00062 0.00094 -0.00235
Er2 -0.00051 -0.00039 -0.00151
Pb1 -0.00223 -0.00818 -0.00014
Pb2 -0.00020 0.00156 -0.00150

Br13 moved by 0.00276 0.00150 0.01467; energy -92460.259312
Li1 0.00051 0.00133 -0.00109
Li2 0.00034 0.00090 0.00087
Al1 0.01107 -0.00887 0.00959
Al2 -0.00009 -0.00109 0.00025
Br1 0.00039 -0.00122 -0.00078
Br2 0.00131 -0.00028 -0.00052
Br3 -0.00112 0.00068 0.00078
Br4 0.00048 -0.00110 0.00140
Br5 0.00751 -0.00416 0.00079
Br6 0.00017 -0.00062 0.00030
Br7 0.00011 -0.00047 0.00163
Br8 -0.00045 -0.00056 0.00161
Br9 -0.00098 -0.00075 0.00074
Br10 -0.00045 -0.00128 0.00074
Br11 0.00121 0.00078 0.00121
Br12 -0.00085 0.00074 0.00261
Br13 -0.01407 0.00741 -0.01926
Br14 0.00005 0.00006 0.00142
Br15 0.00047 0.00017 0.00418
Br16 0.00022 0.00010 0.00121
Br17 -0.00002 0.00318 -0.00289
Br18 -0.00442 0.00234 0.00013
Er1 -0.00007 0.00104 -0.00355
Er2 -0.00042 -0.00008 -0.00216
Pb1 -0.00137 0.00073 0.00292
Pb2 0.00046 0.00101 -0.00212

Br13 moved by -0.00276 -0.00150 -0.01467; energy -92460.259315
Li1 0.00074 0.00006 -0.00154
Li2 -0.00023 0.00012 0.00092
Al1 -0.01398 0.00724 -0.00660
Al2 0.00212 0.00151 -0.00098
Br1 0.00019 -0.00094 -0.00016
Br2 0.00023 0.00036 0.00019
Br3 -0.00059 0.00176 -0.00091
Br4 0.00029 -0.00083 0.00034
Br5 -0.00845 0.00464 -0.00303
Br6 0.00048 -0.00037 -0.00052
Br7 0.00012 -0.00002 0.00113
Br8 -0.00068 -0.00051 0.00091
Br9 -0.00058 -0.00055 0.00028
Br10 0.00099 0.00301 -0.00109
Br11 0.00092 0.00074 0.00019
Br12 -0.00082 -0.00451 -0.00181
Br13 0.01811 -0.00942 0.01861
Br14 0.00019 0.00053 0.00025
Br15 -0.00141 -0.00224 -0.00299
Br16 -0.00023 -0.00055 0.00073
Br17 0.00014 0.00079 0.00126
Br18 0.00299 -0.00067 0.00002
Er1 0.00022 0.00052 -0.00117
Er2 -0.00054 -0.00076 0.00043
Pb1 0.00071 -0.00128 -0.00389
Pb2 -0.00094 0.00139 -0.00053

Br14 moved by 0.01500 -0.00001 -0.00001; energy -92460.259174
Li1 0.00055 0.00072 -0.00152
Li2 0.00025 0.00058 0.00082
Al1 -0.00045 -0.00086 0.00110
Al2 -0.00069 -0.00106 0.00000
Br1 0.00023 -0.00114 -0.00029
Br2 0.00163 -0.00023 0.00011
Br3 -0.00037 0.00163 -0.00104
Br4 0.00172 0.00267 0.00316
Br5 -0.00053 0.00019 -0.00093
Br6 0.00287 0.00015 -0.00184
Br7 0.00068 0.00017 0.00178
Br8 -0.00082 -0.00120 0.00161
Br9 0.00334 0.00145 -0.00203
Br10 0.00030 0.00089 -0.00006
Br11 0.00140 -0.00115 0.00220
Br12 -0.00003 -0.00210 -0.00184
Br13 0.00160 -0.00074 -0.00044
Br14 -0.03939 -0.03027 -0.00827
Br15 -0.00035 -0.00094 0.00061
Br16 0.00787 -0.00013 0.00287
Br17 -0.00004 0.00191 -0.00079
Br18 -0.00085 0.00152 0.00134
Er1 -0.00202 -0.00038 -0.00311
Er2 0.01263 0.02263 -0.00827
Pb1 -0.00043 -0.00026 -0.00073
Pb2 0.01089 0.00594 0.01559

Br14 moved by -0.01500 0.00001 0.00001; energy -92460.259169
Li1 0.00071 0.00066 -0.00110
Li2 -0.00014 0.00044 0.00097
Al1 -0.00179 -0.00124 0.00212
Al2 0.00274 0.00147 -0.00075
Br1 0.00035 -0.00104 -0.00065
Br2 -0.00009 0.00030 -0.00045
Br3 -0.00134 0.00078 0.00095
Br4 -0.00094 -0.00455 -0.00139
Br5 -0.00051 0.00034 -0.00134
Br6 -0.00223 -0.00119 0.00162
Br7 -0.00046 -0.00067 0.00098
Br8 -0.00029 0.00012 0.00092
Br9 -0.00484 -0.00269 0.00298
Br10 0.00025 0.00088 -0.00033
Br11 0.00074 0.00267 -0.00081
Br12 -0.00165 -0.00158 0.00276
Br13 0.00185 -0.00071 -0.00034
Br14 0.03976 0.03051 0.00964
Br15 -0.00062 -0.00121 0.00043
Br16 -0.00787 -0.00040 -0.00076
Br17 0.00016 0.00201 -0.00084
Br18 -0.00055 0.00014 -0.00123
Er1 0.00220 0.00193 -0.00162
Er2 -0.01378 -0.02311 0.00635
Pb1 -0.00024 -0.00035 -0.00023
Pb2 -0.01142 -0.00350 -0.01787

Br14 moved by 0.00015 0.01500 -0.00001; energy -92460.258874
Li1 0.00058 0.00057 -0.00079
Li2 0.00010 0.00027 0.00168
Al1 -0.00121 -0.00124 0.00294
Al2 -0.00049 0.00053 0.00224
Br1 0.00037 -0.00086 -0.00104
Br2 0.00082 0.00011 -0.00098
Br3 -0.00056 0.00242 -0.00302
Br4 0.00504 0.00178 0.00746
Br5 -0.00061 0.00029 -0.00167
Br6 0.00286 0.00717 -0.00192
Br7 0.00056 0.00042 0.00092
Br8 -0.00146 -0.00003 -0.00092
Br9 0.00170 -0.00114 -0.00070
Br10 0.00006 0.00098 -0.00110
Br11 -0.00200 0.00863 0.00000
Br12 -0.00073 -0.00241 0.00064
Br13 0.00182 -0.00057 -0.00067
Br14 -0.03143 -0.07968 0.01077
Br15 -0.00064 -0.00094 -0.00017
Br16 -0.00017 -0.00013 -0.00149
Br17 0.00020 0.00192 -0.00116
Br18 -0.00070 0.00035 -0.00129
Er1 -0.00004 0.00069 -0.00034
Er2 0.01978 0.05032 -0.01966
Pb1 -0.00039 -0.00040 0.00108
Pb2 0.00656 0.01097 0.00919

Br14 moved by -0.00015 -0.01500 0.00001; energy -92460.258879
Li1 0.00068 0.00082 -0.00183
Li2 0.00002 0.00075 0.00013
Al1 -0.00104 -0.00087 0.00031
Al2 0.00254 -0.00016 -0.00299
Br1 0.00021 -0.00132 0.00010
Br2 0.00069 -0.00003 0.00063
Br3 -0.00118 -0.00003 0.00299
Br4 -0.00417 -0.00365 -0.00562
Br5 -0.00043 0.00024 -0.00061
Br6 -0.00211 -0.00811 0.00164
Br7 -0.00033 -0.00092 0.00182
Br8 0.00033 -0.00105 0.00342
Br9 -0.00326 -0.00019 0.00172
Br10 0.00048 0.00079 0.00069
Br11 0.00402 -0.00705 0.00136
Br12 -0.00093 -0.00127 0.00023
Br13 0.00163 -0.00088 -0.00012
Br14 0.03019 0.07748 -0.00759
Br15 -0.00033 -0.00120 0.00119
Br16 0.00015 -0.00029 0.00345
Br17 -0.00006 0.00200 -0.00049
Br18 -0.00070 0.00130 0.00136
Er1 0.00018 0.00090 -0.00437
Er2 -0.01930 -0.04834 0.01642
Pb1 -0.00028 -0.00021 -0.00200
Pb2 -0.00701 -0.00871 -0.01185

Br14 moved by 0.00276 0.00150 0.01467; energy -92460.259024
Li1 0.00062 0.00117 -0.00302
Li2 0.00040 0.00124 -0.00083
Al1 0.00046 -0.00022 -0.00272
Al2 0.00046 0.00105 0.00216
Br1 -0.00004 -0.00174 0.00125
Br2 0.00361 -0.00166 0.00172
Br3 -0.00111 0.00002 0.00111
Br4 0.00188 0.00412 -0.00389
Br5 -0.00034 0.00006 0.00052
Br6 -0.00218 -0.00176 0.00179
Br7 0.00028 -0.00048 0.00318
Br8 0.00004 -0.00370 0.00458
Br9 -0.00337 -0.00233 0.00155
Br10 0.00088 0.00067 0.00209
Br11 0.00238 -0.00091 -0.00045
Br12 -0.00248 -0.00146 0.00242
Br13 0.00125 -0.00097 0.00027
Br14 -0.01962 -0.00430 -0.05783
Br15 -0.00007 -0.00125 0.00227
Br16 0.00278 -0.00183 0.00053
Br17 -0.00041 0.00184 0.00012
Br18 -0.00129 0.00311 0.00567
Er1 -0.00033 0.00264 -0.00434
Er2 0.00161 0.00062 0.00897
Pb1 -0.00039 0.00015 -0.00486
Pb2 0.01499 0.00592 0.03776

Br14 moved by -0.00276 -0.00150 -0.01467; energy -92460.259012
Li1 0.00063 0.00022 0.00037
Li2 -0.00029 -0.00023 0.00260
Al1 -0.00267 -0.00187 0.00590
Al2 0.00152 -0.00063 -0.00279
Br1 0.00062 -0.00044 -0.00217
Br2 -0.00201 0.00169 -0.00203
Br3 -0.00061 0.00237 -0.00118
Br4 -0.00109 -0.00600 0.00559
Br5 -0.00069 0.00046 -0.00277
Br6 0.00280 0.00071 -0.00199
Br7 -0.00008 -0.00004 -0.00045
Br8 -0.00116 0.00271 -0.00212
Br9 0.00179 0.00103 -0.00051
Br10 -0.00033 0.00109 -0.00246
Br11 -0.00022 0.00238 0.00188
Br12 0.00077 -0.00221 -0.00148
Br13 0.00219 -0.00048 -0.00105
Br14 0.01863 0.00461 0.05680
Br15 -0.00090 -0.00090 -0.00121
Br16 -0.00271 0.00135 0.00137
Br17 0.00054 0.00207 -0.00175
Br18 -0.00011 -0.00140 -0.00547
Er1 0.00051 -0.00109 -0.00047
Er2 -0.00257 -0.00153 -0.01064
Pb1 -0.00028 -0.00076 0.00387
Pb2 -0.01426 -0.00314 -0.03782

Br15 moved by 0.01500 -0.00001 -0.00001; energy -92460.259154
Li1 0.00633 0.00699 -0.00059
Li2 -0.00012 -0.00010 0.00142
Al1 0.00000 -0.00126 0.00143
Al2 0.00120 0.00018 -0.00090
Br1 0.00744 -0.00072 -0.00089
Br2 0.00073 0.00003 0.00022
Br3 -0.00095 0.00123 0.00010
Br4 0.00074 -0.00102 0.00132
Br5 0.00108 -0.00176 -0.00257
Br6 -0.00014 -0.00095 -0.00443
Br7 0.00411 0.00436 0.00353
Br8 0.00530 -0.00105 0.00178
Br9 -0.00152 -0.00095 0.00003
Br10 0.00157 -0.00262 0.00111
Br11 0.00435 0.00046 0.00397
Br12 -0.00093 -0.00183 0.00058
Br13 0.00157 -0.00008 0.00054
Br14 0.00025 0.00014 0.00125
Br15 -0.04134 -0.00866 -0.02667
Br16 0.00001 -0.00016 0.00118
Br17 0.00011 0.00177 -0.00066
Br18 -0.00088 0.00085 0.00035
Er1 0.01550 0.00525 0.02298
Er2 -0.00251 -0.00077 -0.00081
Pb1 -0.00160 -0.00067 -0.00201
Pb2 -0.00028 0.00133 -0.00224

Br15 moved by -0.01500 0.00001 0.00001; energy -92460.259168
Li1 -0.00503 -0.00534 -0.00212
Li2 -0.00011 0.00136 0.00047
Al1 -0.00224 -0.00084 0.00177
Al2 0.00083 0.00023 0.00018
Br1 -0.00688 -0.00138 -0.00014
Br2 0.00083 0.00003 -0.00055
Br3 -0.00077 0.00119 -0.00019
Br4 0.00003 -0.00092 0.00043
Br5 -0.00208 0.00223 0.00028
Br6 0.00082 -0.00003 0.00420
Br7 -0.00387 -0.00479 -0.00072
Br8 -0.00643 -0.00007 0.00086
Br9 -0.00001 -0.00033 0.00096
Br10 -0.00099 0.00437 -0.00150
Br11 -0.00222 0.00106 -0.00260
Br12 -0.00074 -0.00186 0.00030
Br13 0.00190 -0.00137 -0.00132
Br14 -0.00001 0.00045 0.00042
Br15 0.04058 0.00594 0.02699
Br16 -0.00001 -0.00029 0.00077
Br17 0.00001 0.00214 -0.00098
Br18 -0.00052 0.00082 -0.00022
Er1 -0.01532 -0.00365 -0.02696
Er2 0.00153 -0.00007 -0.00096
Pb1 0.00093 0.00004 0.00105
Pb2 -0.00020 0.00108 -0.00040

Br15 moved by 0.00015 0.01500 -0.00001; energy -92460.259140
Li1 0.00708 0.01276 -0.00237
Li2 -0.00298 0.00444 0.00204
Al1 -0.00138 -0.00146 0.00167
Al2 0.00100 0.00020 -0.00002
Br1 0.00090 -0.00097 -0.00116
Br2 0.00082 0.00000 -0.00043
Br3 -0.00085 0.00123 -0.00010
Br4 0.00033 -0.00112 0.00054
Br5 -0.00278 0.00277 0.00021
Br6 -0.00061 -0.00123 0.00345
Br7 0.00434 0.00200 0.00492
Br8 -0.00117 -0.00077 -0.00036
Br9 0.00009 0.00051 -0.00422
Br10 -0.00323 0.01195 -0.00241
Br11 0.00110 0.00112 0.00057
Br12 -0.00081 -0.00181 0.00038
Br13 0.00195 -0.00002 0.00072
Br14 0.00025 0.00042 0.00062
Br15 -0.00827 -0.04269 -0.01107
Br16 -0.00005 -0.00027 0.00076
Br17 0.00002 0.00244 -0.00116
Br18 -0.00071 0.00089 -0.00005
Er1 0.00545 0.00740 0.00681
Er2 -0.00114 0.00142 0.00053
Pb1 0.00095 -0.00036 0.00110
Pb2 -0.00030 0.00114 -0.00094

Br15 moved by -0.00015 -0.01500 0.00001; energy -92460.259176
Li1 -0.00531 -0.01062 -0.00052
Li2 0.00294 -0.00338 -0.00023
Al1 -0.00085 -0.00064 0.00156
Al2 0.00102 0.00020 -0.00069
Br1 -0.00035 -0.00124 0.00025
Br2 0.00073 0.00006 0.00009
Br3 -0.00087 0.00119 0.00000
Br4 0.00044 -0.00080 0.00121
Br5 0.00182 -0.00231 -0.00253
Br6 0.00126 0.00024 -0.00367
Br7 -0.00404 -0.00246 -0.00210
Br8 0.00004 -0.00029 0.00290
Br9 -0.00165 -0.00182 0.00531
Br10 0.00364 -0.01001 0.00198
Br11 0.00098 0.00040 0.00077
Br12 -0.00086 -0.00188 0.00050
Br13 0.00150 -0.00143 -0.00152
Br14 -0.00002 0.00017 0.00105
Br15 0.00713 0.03984 0.01268
Br16 0.00004 -0.00018 0.00119
Br17 0.00011 0.00148 -0.00048
Br18 -0.00069 0.00077 0.00017
Er1 -0.00542 -0.00604 -0.01186
Er2 0.00021 -0.00229 -0.00227
Pb1 -0.00163 -0.00022 -0.00205
Pb2 -0.00018 0.00126 -0.00169

Br15 moved by 0.00276 0.00150 0.01467; energy -92460.258711
Li1 0.00337 0.00384 0.00266
Li2 -0.00459 0.00293 0.00741
Al1 0.00107 -0.00060 -0.00017
Al2 0.00129 0.00012 -0.00349
Br1 0.00102 -0.00328 0.00074
Br2 0.00055 -0.00013 0.00172
Br3 -0.00117 0.00109 0.00059
Br4 0.00080 -0.00172 0.00282
Br5 -0.00193 0.00147 0.00001
Br6 -0.00351 0.00186 0.00630
Br7 0.00457 0.00485 -0.00023
Br8 0.00244 -0.00187 0.00014
Br9 -0.00208 -0.00416 0.00459
Br10 0.00155 -0.00113 -0.00165
Br11 0.00602 0.00047 0.00795
Br12 -0.00116 -0.00162 0.00123
Br13 0.00172 0.00112 0.00323
Br14 0.00024 -0.00039 0.00268
Br15 -0.03616 -0.01815 -0.09566
Br16 0.00013 -0.00002 0.00245
Br17 -0.00036 0.00090 0.00014
Br18 -0.00141 0.00081 0.00186
Er1 0.02885 0.00848 0.06485
Er2 -0.00076 0.00235 -0.00171
Pb1 -0.00058 0.00112 -0.00283
Pb2 0.00011 0.00166 -0.00561

Br15 moved by -0.00276 -0.00150 -0.01467; energy -92460.258725
Li1 -0.00212 -0.00247 -0.00533
Li2 0.00462 -0.00189 -0.00565
Al1 -0.00332 -0.00150 0.00335
Al2 0.00074 0.00029 0.00276
Br1 -0.00051 0.00111 -0.00166
Br2 0.00100 0.00019 -0.00203
Br3 -0.00055 0.00133 -0.00068
Br4 -0.00003 -0.00022 -0.00107
Br5 0.00091 -0.00096 -0.00226
Br6 0.00410 -0.00277 -0.00641
Br7 -0.00431 -0.00530 0.00295
Br8 -0.00352 0.00078 0.00233
Br9 0.00053 0.00280 -0.00351
Br10 -0.00096 0.00282 0.00133
Br11 -0.00381 0.00105 -0.00643
Br12 -0.00051 -0.00208 -0.00035
Br13 0.00170 -0.00266 -0.00416
Br14 0.00000 0.00097 -0.00101
Br15 0.03298 0.01569 0.09241
Br16 -0.00014 -0.00043 -0.00050
Br17 0.00049 0.00304 -0.00179
Br18 0.00002 0.00086 -0.00172
Er1 -0.02640 -0.00653 -0.06536
Er2 -0.00024 -0.00317 0.00003
Pb1 -0.00009 -0.00174 0.00182
Pb2 -0.00058 0.00075 0.00296

Br16 moved by 0.01500 -0.00001 -0.00001; energy -92460.258979
Li1 0.00061 0.00070 -0.00145
Li2 0.00007 0.00053 0.00076
Al1 -0.00220 -0.00129 0.00190
Al2 0.03267 0.00060 0.04325
Br1 0.00028 -0.00113 -0.00033
Br2 -0.00087 0.00051 -0.00100
Br3 0.00946 -0.00045 0.00692
Br4 0.00069 -0.00051 0.00192
Br5 -0.00045 0.00037 -0.00121
Br6 0.00086 0.00006 0.00104
Br7 0.00010 -0.00021 0.00152
Br8 -0.00044 -0.00061 0.00128
Br9 -0.00076 -0.00116 0.00084
Br10 0.00031 0.00085 -0.00004
Br11 0.00274 -0.00150 -0.00062
Br12 0.01109 0.00470 0.00522
Br13 0.00188 -0.00078 -0.00018
Br14 0.00798 0.00011 0.00212
Br15 -0.00047 -0.00111 0.00066
Br16 -0.06528 0.00242 -0.04807
Br17 0.00013 0.00211 -0.00077
Br18 -0.00055 -0.00023 -0.00159
Er1 0.00037 0.00090 -0.00234
Er2 -0.00117 -0.00022 -0.00156
Pb1 -0.00014 -0.00035 -0.00075
Pb2 0.00311 -0.00432 -0.00750

Br16 moved by -0.01500 0.00001 0.00001; energy -92460.258979
Li1 0.00064 0.00069 -0.00118
Li2 0.00005 0.00048 0.00103
Al1 -0.00002 -0.00080 0.00130
Al2 -0.03017 0.00000 -0.04206
Br1 0.00029 -0.00106 -0.00061
Br2 0.00243 -0.00046 0.00055
Br3 -0.01105 0.00279 -0.00688
Br4 0.00010 -0.00141 -0.00020
Br5 -0.00058 0.00015 -0.00105
Br6 -0.00020 -0.00105 -0.00128
Br7 0.00013 -0.00029 0.00125
Br8 -0.00068 -0.00047 0.00124
Br9 -0.00078 -0.00015 0.00018
Br10 0.00024 0.00092 -0.00035
Br11 -0.00059 0.00297 0.00200
Br12 -0.01290 -0.00835 -0.00428
Br13 0.00156 -0.00067 -0.00059
Br14 -0.00776 0.00058 -0.00057
Br15 -0.00049 -0.00103 0.00038
Br16 0.06531 -0.00347 0.04777
Br17 0.00000 0.00180 -0.00087
Br18 -0.00085 0.00191 0.00175
Er1 -0.00022 0.00065 -0.00240
Er2 0.00022 -0.00063 -0.00018
Pb1 -0.00052 -0.00024 -0.00019
Pb2 -0.00414 0.00712 0.00529

Br16 moved by 0.00015 0.01500 -0.00001; energy -92460.259246
Li1 0.00061 0.00073 -0.00151
Li2 0.00012 0.00055 0.00084
Al1 -0.00119 -0.00088 0.00048
Al2 0.00855 0.01082 0.01360
Br1 0.00025 -0.00119 -0.00041
Br2 0.00077 -0.00265 -0.00345
Br3 -0.00670 -0.00008 -0.00305
Br4 0.00115 0.00515 -0.00002
Br5 -0.00040 0.00018 -0.00091
Br6 0.00077 -0.00032 0.00057
Br7 0.00007 -0.00030 0.00147
Br8 -0.00060 -0.00054 0.00139
Br9 -0.00097 -0.00029 -0.00093
Br10 0.00022 0.00089 -0.00016
Br11 -0.00092 0.00270 0.00206
Br12 0.00248 0.00267 0.00750
Br13 0.00164 -0.00069 -0.00004
Br14 0.00033 0.00037 -0.00081
Br15 -0.00042 -0.00112 0.00072
Br16 0.00261 -0.02938 -0.02084
Br17 0.00004 0.00177 -0.00052
Br18 -0.00040 0.00100 0.00088
Er1 -0.00010 0.00132 -0.00276
Er2 -0.00054 0.00053 -0.00038
Pb1 -0.00008 0.00024 -0.00058
Pb2 -0.00727 0.00852 0.00686

Br16 moved by -0.00015 -0.01500 0.00001; energy -92460.259251
Li1 0.00064 0.00065 -0.00112
Li2 0.00000 0.00047 0.00096
Al1 -0.00104 -0.00122 0.00274
Al2 -0.00686 -0.01067 -0.01491
Br1 0.00032 -0.00099 -0.00053
Br2 0.00079 0.00272 0.00304
Br3 0.00497 0.00252 0.00296
Br4 -0.00051 -0.00719 0.00179
Br5 -0.00063 0.00034 -0.00136
Br6 -0.00012 -0.00068 -0.00081
Br7 0.00016 -0.00019 0.00128
Br8 -0.00053 -0.00054 0.00112
Br9 -0.00059 -0.00101 0.00192
Br10 0.00032 0.00088 -0.00024
Br11 0.00312 -0.00126 -0.00071
Br12 -0.00407 -0.00629 -0.00651
Br13 0.00181 -0.00076 -0.00074
Br14 -0.00010 0.00021 0.00249
Br15 -0.00055 -0.00102 0.00032
Br16 -0.00204 0.02925 0.02332
Br17 0.00009 0.00215 -0.00112
Br18 -0.00099 0.00067 -0.00076
Er1 0.00025 0.00025 -0.00197
Er2 -0.00043 -0.00135 -0.00137
Pb1 -0.00058 -0.00084 -0.00037
Pb2 0.00658 -0.00608 -0.00942

Br16 moved by 0.00276 0.00150 0.01467; energy -92460.258247
Li1 0.00072 0.00092 -0.00231
Li2 -0.00006 0.00081 -0.00042
Al1 -0.00182 -0.00127 0.00038
Al2 0.06124 0.01181 0.11436
Br1 0.00015 -0.00123 0.00098
Br2 -0.00051 0.00054 0.01467
Br3 0.00521 0.00018 0.00161
Br4 0.00134 0.00005 -0.00125
Br5 -0.00056 0.00040 -0.00057
Br6 0.00126 0.00076 0.00291
Br7 -0.00005 -0.00065 0.00221
Br8 -0.00042 -0.00052 0.00215
Br9 -0.00087 -0.00309 0.00334
Br10 0.00083 0.00071 0.00145
Br11 0.00000 0.00193 0.00195
Br12 0.00554 0.00455 0.00539
Br13 0.00184 -0.00071 -0.00010
Br14 0.00332 -0.00216 0.00042
Br15 -0.00028 -0.00129 0.00202
Br16 -0.06083 -0.02429 -0.15490
Br17 -0.00006 0.00214 -0.00037
Br18 -0.00042 0.00058 0.00003
Er1 0.00059 0.00185 -0.00530
Er2 -0.00043 0.00080 -0.00186
Pb1 -0.00062 -0.00125 -0.00380
Pb2 -0.01512 0.00843 0.01703

Br16 moved by -0.00276 -0.00150 -0.01467; energy -92460.258257
Li1 0.00053 0.00047 -0.00032
Li2 0.00018 0.00020 0.00222
Al1 -0.00042 -0.00084 0.00287
Al2 -0.05468 -0.01083 -0.10833
Br1 0.00043 -0.00095 -0.00191
Br2 0.00203 -0.00050 -0.01461
Br3 -0.00688 0.00222 -0.00171
Br4 -0.00055 -0.00199 0.00305
Br5 -0.00048 0.00012 -0.00171
Br6 -0.00067 -0.00182 -0.00326
Br7 0.00028 0.00016 0.00055
Br8 -0.00070 -0.00056 0.00038
Br9 -0.00069 0.00188 -0.00241
Br10 -0.00029 0.00106 -0.00184
Br11 0.00215 -0.00043 -0.00055
Br12 -0.00703 -0.00812 -0.00445
Br13 0.00161 -0.00074 -0.00069
Br14 -0.00316 0.00278 0.00127
Br15 -0.00069 -0.00085 -0.00099
Br16 0.05657 0.02303 0.14989
Br17 0.00019 0.00178 -0.00127
Br18 -0.00098 0.00108 0.00007
Er1 -0.00046 -0.00031 0.00057
Er2 -0.00054 -0.00164 0.00005
Pb1 -0.00006 0.00063 0.00286
Pb2 0.01430 -0.00583 -0.01971

Br17 moved by 0.01500 -0.00001 -0.00001; energy -92460.259154
Li1 0.00121 0.00090 -0.00216
Li2 -0.00017 0.00002 0.00105
Al1 0.01155 0.01478 -0.00096
Al2 0.00105 -0.00030 -0.00005
Br1 0.00459 -0.00023 0.00165
Br2 0.00343 0.00035 -0.00055
Br3 -0.00083 0.00123 0.00002
Br4 0.00028 -0.00094 0.00039
Br5 0.01028 0.00405 0.00360
Br6 0.00042 -0.00037 -0.00036
Br7 0.00015 -0.00014 0.00120
Br8 -0.00058 -0.00044 0.00119
Br9 -0.00063 -0.00066 0.00031
Br10 0.00073 0.00053 -0.00246
Br11 0.00096 0.00077 0.00047
Br12 -0.00052 -0.00240 0.00204
Br13 0.00179 -0.00395 -0.00016
Br14 0.00002 0.00042 0.00036
Br15 -0.00043 -0.00111 0.00008
Br16 0.00006 -0.00025 0.00084
Br17 -0.04178 -0.01708 -0.00146
Br18 0.00446 0.00842 -0.00341
Er1 0.00033 0.00060 -0.00162
Er2 -0.00057 -0.00060 -0.00004
Pb1 0.00424 -0.00516 -0.00028
Pb2 -0.00006 0.00155 0.00036

Br17 moved by -0.01500 0.00001 0.00001; energy -92460.259148
Li1 0.00006 0.00048 -0.00044
Li2 0.00028 0.00099 0.00073
Al1 -0.01394 -0.01667 0.00426
Al2 0.00098 0.00069 -0.00068
Br1 -0.00393 -0.00207 -0.00248
Br2 -0.00186 -0.00032 0.00015
Br3 -0.00089 0.00120 -0.00011
Br4 0.00049 -0.00100 0.00137
Br5 -0.01152 -0.00340 -0.00578
Br6 0.00023 -0.00062 0.00014
Br7 0.00008 -0.00035 0.00156
Br8 -0.00054 -0.00064 0.00134
Br9 -0.00092 -0.00064 0.00071
Br10 -0.00015 0.00124 0.00209
Br11 0.00117 0.00075 0.00094
Br12 -0.00115 -0.00127 -0.00116
Br13 0.00169 0.00244 -0.00063
Br14 0.00022 0.00016 0.00132
Br15 -0.00054 -0.00102 0.00097
Br16 -0.00007 -0.00019 0.00111
Br17 0.04286 0.02051 -0.00052
Br18 -0.00589 -0.00667 0.00347
Er1 -0.00017 0.00096 -0.00313
Er2 -0.00039 -0.00024 -0.00172
Pb1 -0.00568 0.00484 -0.00047
Pb2 -0.00041 0.00086 -0.00303

Br17 moved by 0.00015 0.01500 -0.00001; energy -92460.258457
Li1 0.00199 0.00228 0.00200
Li2 -0.00005 0.00069 0.00134
Al1 0.02315 0.10338 0.00821
Al2 0.00027 0.00118 -0.00255
Br1 -0.00304 -0.00147 -0.00184
Br2 0.00167 -0.00003 0.00102
Br3 -0.00082 0.00199 0.00221
Br4 0.00023 -0.00120 0.00081
Br5 0.00681 0.00462 0.00480
Br6 0.00036 -0.00048 -0.00014
Br7 -0.00002 -0.00049 0.00136
Br8 -0.00055 -0.00039 0.00150
Br9 -0.00074 -0.00063 0.00042
Br10 0.00011 0.00004 0.00020
Br11 0.00099 0.00081 0.00077
Br12 -0.00139 -0.00228 -0.00072
Br13 -0.00247 0.01146 0.00039
Br14 0.00007 0.00026 0.00072
Br15 -0.00067 -0.00060 -0.00059
Br16 0.00015 -0.00041 0.00115
Br17 -0.02036 -0.13782 -0.01577
Br18 0.00550 0.00593 -0.00415
Er1 0.00059 0.00084 -0.00201
Er2 -0.00053 -0.00044 -0.00099
Pb1 -0.01145 0.00972 0.00327
Pb2 0.00020 0.00304 -0.00137

Br17 moved by -0.00015 -0.01500 0.00001; energy -92460.258435
Li1 -0.00073 -0.00093 -0.00461
Li2 0.00016 0.00032 0.00045
Al1 -0.02316 -0.09828 -0.00447
Al2 0.00176 -0.00080 0.00185
Br1 0.00362 -0.00068 0.00092
Br2 -0.00013 0.00010 -0.00137
Br3 -0.00090 0.00042 -0.00235
Br4 0.00054 -0.00073 0.00094
Br5 -0.00772 -0.00407 -0.00699
Br6 0.00029 -0.00050 -0.00008
Br7 0.00025 0.00000 0.00140
Br8 -0.00057 -0.00069 0.00102
Br9 -0.00081 -0.00067 0.00060
Br10 0.00046 0.00172 -0.00061
Br11 0.00114 0.00071 0.00063
Br12 -0.00029 -0.00141 0.00160
Br13 0.00582 -0.01275 -0.00115
Br14 0.00017 0.00033 0.00094
Br15 -0.00030 -0.00155 0.00165
Br16 -0.00016 -0.00003 0.00080
Br17 0.01824 0.13443 0.01353
Br18 -0.00680 -0.00420 0.00424
Er1 -0.00044 0.00070 -0.00272
Er2 -0.00043 -0.00039 -0.00075
Pb1 0.01067 -0.01041 -0.00416
Pb2 -0.00067 -0.00065 -0.00128

Br17 moved by 0.00276 0.00150 0.01467; energy -92460.259209
Li1 0.00019 0.00209 -0.00199
Li2 0.00021 0.00092 0.00047
Al1 0.00611 0.02163 0.01375
Al2 0.00014 -0.00108 -0.00131
Br1 0.00371 -0.00230 0.00057
Br2 0.00141 0.00011 0.00032
Br3 -0.00072 0.00281 0.00223
Br4 0.00057 -0.00118 0.00182
Br5 0.00716 0.00878 0.00360
Br6 0.00015 -0.00064 0.00039
Br7 0.00004 -0.00059 0.00197
Br8 -0.00043 -0.00043 0.00214
Br9 -0.00107 -0.00072 0.00092
Br10 -0.00330 0.00213 0.00277
Br11 0.00119 0.00082 0.00147
Br12 0.00082 -0.00312 0.00486
Br13 0.00162 -0.00018 -0.00240
Br14 0.00012 -0.00001 0.00170
Br15 -0.00034 -0.00137 0.00129
Br16 0.00007 0.00005 0.00138
Br17 -0.01012 -0.02941 -0.02975
Br18 -0.00395 -0.00250 -0.00057
Er1 0.00027 0.00102 -0.00414
Er2 -0.00045 -0.00009 -0.00319
Pb1 -0.00409 0.00191 0.00534
Pb2 0.00069 0.00135 -0.00364

Br17 moved by -0.00276 -0.00150 -0.01467; energy -92460.259226
Li1 0.00109 -0.00070 -0.00051
Li2 -0.00009 0.00010 0.00132
Al1 -0.00844 -0.02387 -0.01084
Al2 0.00188 0.00150 0.00059
Br1 -0.00307 0.00010 -0.00149
Br2 0.00011 -0.00006 -0.00067
Br3 -0.00101 -0.00046 -0.00241
Br4 0.00020 -0.00075 -0.00008
Br5 -0.00804 -0.00809 -0.00579
Br6 0.00050 -0.00034 -0.00062
Br7 0.00019 0.00010 0.00079
Br8 -0.00069 -0.00065 0.00038
Br9 -0.00048 -0.00058 0.00009
Br10 0.00378 -0.00032 -0.00306
Br11 0.00094 0.00070 -0.00008
Br12 -0.00255 -0.00050 -0.00411
Br13 0.00186 -0.00135 0.00161
Br14 0.00012 0.00060 -0.00003
Br15 -0.00063 -0.00078 -0.00026
Br16 -0.00008 -0.00049 0.00057
Br17 0.01022 0.03346 0.02833
Br18 0.00253 0.00414 0.00075
Er1 -0.00011 0.00053 -0.00058
Er2 -0.00051 -0.00075 0.00146
Pb1 0.00346 -0.00257 -0.00634
Pb2 -0.00117 0.00105 0.00100

Br18 moved by 0.01500 -0.00001 -0.00001; energy -92460.258847
Li1 0.00066 0.00072 -0.00041
Li2 0.00004 0.00065 0.00117
Al1 0.06048 0.01516 -0.05563
Al2 -0.00012 -0.00069 0.00028
Br1 -0.00042 -0.00197 -0.00037
Br2 0.00238 0.00009 -0.00055
Br3 -0.00041 0.00039 0.00047
Br4 -0.00027 -0.00132 -0.00098
Br5 -0.00190 0.00036 -0.00204
Br6 0.00046 -0.00042 -0.00044
Br7 0.00014 -0.00019 0.00108
Br8 -0.00073 -0.00055 0.00078
Br9 -0.00058 -0.00056 0.00026
Br10 0.00153 0.00119 0.00173
Br11 0.00087 0.00080 0.00039
Br12 0.00202 -0.00061 0.00071
Br13 0.01334 -0.00234 -0.00614
Br14 -0.00003 0.00029 0.00028
Br15 -0.00066 -0.00108 -0.00017
Br16 0.00014 0.00007 0.00120
Br17 0.00524 0.00803 -0.00571
Br18 -0.08182 -0.02238 0.06604
Er1 0.00013 0.00067 -0.00126
Er2 -0.00005 -0.00042 0.00043
Pb1 -0.00272 -0.00064 -0.00285
Pb2 0.00227 0.00473 0.00175

Br18 moved by -0.01500 0.00001 0.00001; energy -92460.258858
Li1 0.00059 0.00066 -0.00222
Li2 0.00008 0.00037 0.00061
Al1 -0.06466 -0.01813 0.06217
Al2 0.00211 0.00112 -0.00097
Br1 0.00098 -0.00023 -0.00055
Br2 -0.00082 -0.00002 0.00021
Br3 -0.00130 0.00204 -0.00058
Br4 0.00102 -0.00062 0.00275
Br5 0.00087 0.00018 -0.00032
Br6 0.00019 -0.00056 0.00022
Br7 0.00009 -0.00031 0.00168
Br8 -0.00039 -0.00053 0.00174
Br9 -0.00097 -0.00074 0.00076
Br10 -0.00096 0.00058 -0.00208
Br11 0.00126 0.00072 0.00101
Br12 -0.00368 -0.00313 0.00011
Br13 -0.00999 0.00094 0.00551
Br14 0.00028 0.00029 0.00143
Br15 -0.00031 -0.00107 0.00122
Br16 -0.00016 -0.00052 0.00075
Br17 -0.00510 -0.00416 0.00411
Br18 0.08241 0.02494 -0.06926
Er1 0.00002 0.00089 -0.00350
Er2 -0.00090 -0.00040 -0.00218
Pb1 0.00208 0.00004 0.00185
Pb2 -0.00270 -0.00235 -0.00445

Br18 moved by 0.00015 0.01500 -0.00001; energy -92460.259236
Li1 0.00111 0.00085 -0.00092
Li2 -0.00005 0.00040 0.00083
Al1 0.02004 0.01501 -0.02141
Al2 0.00173 0.00123 -0.00021
Br1 0.00045 -0.00084 -0.00037
Br2 0.00097 0.00504 -0.00014
Br3 -0.00149 0.00234 -0.00040
Br4 0.00016 -0.00128 -0.00092
Br5 -0.00016 -0.00245 -0.00053
Br6 0.00030 -0.00048 -0.00018
Br7 0.00008 -0.00029 0.00154
Br8 -0.00058 -0.00062 0.00124
Br9 -0.00077 -0.00076 0.00044
Br10 -0.00012 0.00065 -0.00139
Br11 0.00106 0.00071 0.00067
Br12 -0.00013 -0.00189 0.00056
Br13 -0.00279 -0.00222 0.00211
Br14 0.00081 -0.00018 0.00304
Br15 -0.00047 -0.00101 0.00047
Br16 -0.00107 -0.00005 0.00090
Br17 0.00759 0.00696 -0.00615
Br18 -0.02531 -0.03153 0.02291
Er1 0.00012 0.00086 -0.00239
Er2 0.00007 0.00048 -0.00043
Pb1 -0.00250 0.00311 -0.00112
Pb2 0.00098 0.00597 0.00188

Br18 moved by -0.00015 -0.01500 0.00001; energy -92460.259213
Li1 0.00014 0.00053 -0.00171
Li2 0.00017 0.00062 0.00097
Al1 -0.02211 -0.01663 0.02443
Al2 0.00031 -0.00084 -0.00052
Br1 0.00013 -0.00133 -0.00057
Br2 0.00069 -0.00496 -0.00022
Br3 -0.00026 0.00010 0.00030
Br4 0.00060 -0.00066 0.00266
Br5 -0.00087 0.00300 -0.00182
Br6 0.00036 -0.00050 -0.00005
Br7 0.00015 -0.00019 0.00121
Br8 -0.00054 -0.00046 0.00127
Br9 -0.00077 -0.00054 0.00057
Br10 0.00067 0.00112 0.00101
Br11 0.00107 0.00081 0.00073
Br12 -0.00154 -0.00178 0.00033
Br13 0.00627 0.00074 -0.00291
Br14 -0.00057 0.00078 -0.00139
Br15 -0.00050 -0.00113 0.00056
Br16 0.00107 -0.00040 0.00105
Br17 -0.00760 -0.00313 0.00460
Br18 0.02374 0.03292 -0.02233
Er1 0.00003 0.00069 -0.00233
Er2 -0.00102 -0.00132 -0.00128
Pb1 0.00189 -0.00376 0.00020
Pb2 -0.00151 -0.00367 -0.00474

Br18 moved by 0.00276 0.00150 0.01467; energy -92460.258914
Li1 0.00102 0.00210 -0.00216
Li2 0.00012 0.00098 -0.00044
Al1 -0.04536 -0.01343 0.06175
Al2 0.00023 -0.00082 0.00183
Br1 -0.00027 -0.00210 -0.00002
Br2 0.00069 0.00080 -0.00217
Br3 0.00070 0.00175 -0.00071
Br4 0.00040 -0.00126 0.00686
Br5 -0.00192 -0.00391 0.01341
Br6 -0.00016 -0.00088 0.00108
Br7 -0.00007 -0.00114 0.00291
Br8 -0.00012 -0.00060 0.00311
Br9 -0.00155 -0.00090 0.00149
Br10 0.00082 0.00072 0.00154
Br11 0.00149 0.00068 0.00211
Br12 -0.00028 -0.00046 0.00079
Br13 -0.00181 -0.00056 -0.00025
Br14 0.00140 -0.00105 0.00637
Br15 -0.00023 -0.00117 0.00212
Br16 -0.00169 0.00066 0.00122
Br17 -0.00157 -0.00046 -0.00190
Br18 0.04903 0.01518 -0.08654
Er1 0.00035 0.00154 -0.00652
Er2 -0.00019 0.00135 -0.00540
Pb1 -0.00139 0.00118 0.00301
Pb2 0.00036 0.00183 -0.00349

Br18 moved by -0.00276 -0.00150 -0.01467; energy -92460.258918
Li1 0.00024 -0.00070 -0.00045
Li2 0.00000 0.00003 0.00225
Al1 0.04088 0.01058 -0.05709
Al2 0.00182 0.00124 -0.00262
Br1 0.00085 -0.00008 -0.00093
Br2 0.00083 -0.00075 0.00190
Br3 -0.00246 0.00066 0.00063
Br4 0.00039 -0.00065 -0.00532
Br5 0.00081 0.00437 -0.01530
Br6 0.00082 -0.00010 -0.00131
Br7 0.00030 0.00064 -0.00016
Br8 -0.00101 -0.00047 -0.00061
Br9 0.00000 -0.00039 -0.00049
Br10 -0.00027 0.00105 -0.00195
Br11 0.00063 0.00084 -0.00072
Br12 -0.00142 -0.00325 0.00010
Br13 0.00533 -0.00088 -0.00059
Br14 -0.00120 0.00165 -0.00480
Br15 -0.00074 -0.00097 -0.00110
Br16 0.00173 -0.00112 0.00075
Br17 0.00175 0.00443 0.00019
Br18 -0.04820 -0.01247 0.08528
Er1 -0.00019 0.00001 0.00182
Er2 -0.00078 -0.00222 0.00370
Pb1 0.00077 -0.00188 -0.00384
Pb2 -0.00088 0.00042 0.00069

Er1 moved by 0.01500 -0.00001 -0.00001; energy -92460.258476
Li1 -0.00419 -0.00304 -0.00394
Li2 0.01068 0.00165 0.00171
Al1 -0.00272 -0.00097 0.00067
Al2 -0.00019 0.00029 -0.00118
Br1 -0.00044 -0.00144 0.00109
Br2 0.00077 0.00003 0.00007
Br3 -0.00072 0.00071 -0.00013
Br4 -0.00155 -0.00190 0.00079
Br5 -0.00009 -0.00004 -0.00037
Br6 0.02458 -0.02325 -0.01019
Br7 0.01612 0.02526 -0.00411
Br8 0.02675 -0.02256 -0.01530
Br9 0.00403 0.01523 -0.00339
Br10 -0.00106 0.00215 -0.00099
Br11 0.00519 0.00349 0.01546
Br12 -0.00069 -0.00146 0.00064
Br13 0.00202 -0.00127 -0.00054
Br14 -0.00198 0.00021 0.00080
Br15 0.01488 0.00421 0.02500
Br16 0.00029 -0.00040 0.00147
Br17 0.00032 0.00247 -0.00072
Br18 -0.00064 0.00088 0.00032
Er1 -0.13240 -0.00815 -0.00864
Er2 0.03868 0.00621 0.00313
Pb1 0.00153 0.00020 -0.00027
Pb2 0.00084 0.00150 -0.00134

Er1 moved by -0.01500 0.00001 0.00001; energy -92460.258474
Li1 0.00544 0.00441 0.00134
Li2 -0.01057 -0.00059 -0.00001
Al1 0.00048 -0.00113 0.00255
Al2 0.00222 0.00012 0.00047
Br1 0.00101 -0.00075 -0.00202
Br2 0.00078 0.00003 -0.00041
Br3 -0.00100 0.00171 0.00004
Br4 0.00232 -0.00001 0.00093
Br5 -0.00094 0.00057 -0.00189
Br6 -0.02598 0.02349 0.01081
Br7 -0.01578 -0.02516 0.00667
Br8 -0.02577 0.02011 0.01714
Br9 -0.00568 -0.01687 0.00456
Br10 0.00161 -0.00038 0.00060
Br11 -0.00298 -0.00198 -0.01377
Br12 -0.00099 -0.00223 0.00024
Br13 0.00143 -0.00018 -0.00025
Br14 0.00223 0.00039 0.00085
Br15 -0.01594 -0.00639 -0.02452
Br16 -0.00030 -0.00005 0.00047
Br17 -0.00019 0.00145 -0.00091
Br18 -0.00076 0.00079 -0.00020
Er1 0.13251 0.00979 0.00384
Er2 -0.03965 -0.00725 -0.00454
Pb1 -0.00219 -0.00080 -0.00068
Pb2 -0.00132 0.00090 -0.00130

Er1 moved by 0.00015 0.01500 -0.00001; energy -92460.258547
Li1 -0.00291 -0.00070 -0.00973
Li2 0.00441 -0.00594 -0.00289
Al1 -0.00122 -0.00135 0.00031
Al2 0.00110 -0.00004 -0.00155
Br1 -0.00082 0.00008 0.00166
Br2 0.00067 0.00007 0.00064
Br3 -0.00089 0.00113 0.00022
Br4 0.00027 0.00022 0.00320
Br5 -0.00045 0.00049 0.00048
Br6 -0.01524 0.02170 0.00533
Br7 0.02494 0.05424 -0.01116
Br8 -0.01894 0.01903 0.01049
Br9 0.00781 0.03998 -0.00662
Br10 -0.00002 0.00110 0.00166
Br11 -0.00035 0.00664 0.00608
Br12 -0.00102 -0.00179 0.00064
Br13 0.00174 -0.00090 -0.00011
Br14 -0.00105 0.00019 0.00296
Br15 0.00421 0.00574 0.00708
Br16 0.00012 0.00031 0.00201
Br17 -0.00012 0.00204 -0.00054
Br18 -0.00081 0.00092 0.00087
Er1 -0.01065 -0.12367 0.00870
Er2 0.00913 -0.02063 -0.01397
Pb1 0.00014 -0.00016 -0.00254
Pb2 -0.00004 0.00130 -0.00320

Er1 moved by -0.00015 -0.01500 0.00001; energy -92460.258528
Li1 0.00413 0.00205 0.00700
Li2 -0.00422 0.00690 0.00466
Al1 -0.00102 -0.00074 0.00290
Al2 0.00094 0.00045 0.00083
Br1 0.00139 -0.00224 -0.00257
Br2 0.00088 -0.00001 -0.00097
Br3 -0.00083 0.00129 -0.00032
Br4 0.00050 -0.00216 -0.00146
Br5 -0.00058 0.00003 -0.00274
Br6 0.01538 -0.02262 -0.00538
Br7 -0.02286 -0.05166 0.01276
Br8 0.01849 -0.02022 -0.00817
Br9 -0.01066 -0.04358 0.00854
Br10 0.00058 0.00069 -0.00202
Br11 0.00235 -0.00523 -0.00507
Br12 -0.00066 -0.00190 0.00024
Br13 0.00171 -0.00056 -0.00067
Br14 0.00129 0.00038 -0.00130
Br15 -0.00496 -0.00772 -0.00559
Br16 -0.00013 -0.00076 -0.00006
Br17 0.00024 0.00188 -0.00110
Br18 -0.00059 0.00075 -0.00074
Er1 0.01008 0.12439 -0.01315
Er2 -0.01020 0.01995 0.01225
Pb1 -0.00081 -0.00045 0.00157
Pb2 -0.00044 0.00111 0.00056

Er1 moved by 0.00276 0.00150 0.01467; energy -92460.258354
Li1 -0.00325 -0.00812 0.00209
Li2 0.00562 -0.00328 -0.00556
Al1 -0.00333 -0.00121 0.00788
Al2 -0.00056 0.00016 0.00597
Br1 0.00062 0.00132 -0.00240
Br2 0.00154 0.00026 -0.00436
Br3 -0.00010 0.00115 -0.00127
Br4 -0.00054 0.00124 -0.00096
Br5 -0.00055 0.00029 -0.00323
Br6 -0.00913 0.00498 0.01177
Br7 -0.00024 -0.00494 0.01087
Br8 -0.00547 0.00575 0.01693
Br9 -0.00565 -0.00463 0.00765
Br10 -0.00177 0.00310 -0.00162
Br11 0.01214 0.01098 0.05125
Br12 -0.00008 -0.00188 -0.00092
Br13 0.00268 -0.00087 -0.00175
Br14 -0.00113 0.00224 -0.00094
Br15 0.02610 0.00931 0.06309
Br16 0.00010 -0.00059 -0.00173
Br17 0.00083 0.00240 -0.00273
Br18 0.00039 0.00081 -0.00418
Er1 -0.03106 -0.00267 -0.14335
Er2 0.01444 -0.01394 -0.01579
Pb1 -0.00079 -0.00193 0.00668
Pb2 -0.00082 0.00008 0.00661

Er1 moved by -0.00276 -0.00150 -0.01467; energy -92460.258414
Li1 0.00455 0.00963 -0.00477
Li2 -0.00559 0.00433 0.00742
Al1 0.00110 -0.00088 -0.00466
Al2 0.00259 0.00025 -0.00669
Br1 -0.00006 -0.00352 0.00146
Br2 0.00001 -0.00020 0.00404
Br3 -0.00162 0.00126 0.00118
Br4 0.00132 -0.00317 0.00275
Br5 -0.00049 0.00023 0.00096
Br6 0.00991 -0.00610 -0.01224
Br7 0.00023 0.00400 -0.00795
Br8 0.00413 -0.00664 -0.01420
Br9 0.00421 0.00366 -0.00682
Br10 0.00233 -0.00136 0.00122
Br11 -0.00836 -0.00913 -0.04651
Br12 -0.00160 -0.00181 0.00180
Br13 0.00077 -0.00058 0.00096
Br14 0.00135 -0.00166 0.00264
Br15 -0.02940 -0.01187 -0.06644
Br16 -0.00010 0.00014 0.00368
Br17 -0.00070 0.00151 0.00109
Br18 -0.00179 0.00086 0.00431
Er1 0.03195 0.00432 0.13987
Er2 -0.01519 0.01303 0.01384
Pb1 0.00012 0.00134 -0.00764
Pb2 0.00034 0.00233 -0.00927

Er2 moved by 0.01500 -0.00001 -0.00001; energy -92460.258479
Li1 0.00136 0.00090 -0.00138
Li2 -0.00251 -0.00171 -0.00065
Al1 -0.00119 -0.00108 0.00193
Al2 0.00276 0.00070 -0.00051
Br1 0.00055 -0.00039 -0.00094
Br2 0.00080 -0.00027 -0.00010
Br3 -0.00018 0.00232 0.00056
Br4 0.01505 0.00886 0.01998
Br5 -0.00050 0.00041 -0.00145
Br6 0.00652 0.01298 -0.00352
Br7 -0.00210 -0.00007 0.00066
Br8 0.00588 0.00320 0.01544
Br9 0.03071 -0.02832 -0.01252
Br10 0.00093 0.00058 0.00110
Br11 0.03240 -0.02062 -0.01839
Br12 -0.00128 -0.00219 0.00066
Br13 0.00174 -0.00070 -0.00033
Br14 0.01336 0.01955 -0.00144
Br15 -0.00250 -0.00174 0.00072
Br16 -0.00070 -0.00027 0.00116
Br17 -0.00003 0.00191 -0.00076
Br18 -0.00028 0.00138 0.00024
Er1 0.03924 0.01017 0.00429
Er2 -0.13140 0.00208 0.00175
Pb1 -0.00120 -0.00071 -0.00121
Pb2 -0.00745 -0.00698 -0.00526

Er2 moved by -0.01500 0.00001 0.00001; energy -92460.258493
Li1 -0.00011 0.00049 -0.00126
Li2 0.00262 0.00272 0.00244
Al1 -0.00104 -0.00101 0.00127
Al2 -0.00073 -0.00029 -0.00021
Br1 0.00003 -0.00179 0.00002
Br2 0.00076 0.00033 -0.00023
Br3 -0.00155 0.00008 -0.00066
Br4 -0.01429 -0.01073 -0.01779
Br5 -0.00054 0.00011 -0.00081
Br6 -0.00585 -0.01373 0.00319
Br7 0.00232 -0.00044 0.00214
Br8 -0.00706 -0.00430 -0.01322
Br9 -0.02998 0.02564 0.01243
Br10 -0.00038 0.00119 -0.00147
Br11 -0.03273 0.02370 0.02061
Br12 -0.00039 -0.00150 0.00023
Br13 0.00171 -0.00075 -0.00045
Br14 -0.01306 -0.01922 0.00324
Br15 0.00154 -0.00042 0.00035
Br16 0.00069 -0.00017 0.00078
Br17 0.00015 0.00201 -0.00087
Br18 -0.00113 0.00029 -0.00009
Er1 -0.03909 -0.00842 -0.00938
Er2 0.13060 -0.00331 -0.00302
Pb1 0.00053 0.00011 0.00023
Pb2 0.00697 0.00943 0.00255

Er2 moved by 0.00015 0.01500 -0.00001; energy -92460.258566
Li1 0.00075 0.00085 -0.00238
Li2 -0.00214 -0.00032 -0.00410
Al1 -0.00072 -0.00091 0.00001
Al2 0.00120 0.00088 -0.00262
Br1 0.00028 -0.00100 0.00009
Br2 0.00154 -0.00051 0.00099
Br3 -0.00003 0.00082 0.00082
Br4 0.00818 0.01039 0.01116
Br5 -0.00052 0.00031 -0.00043
Br6 0.00880 0.03762 -0.00697
Br7 -0.00032 -0.00008 0.00327
Br8 -0.00100 0.00622 0.00731
Br9 -0.01729 0.02252 0.00723
Br10 0.00052 0.00050 0.00155
Br11 -0.01957 0.01745 0.01180
Br12 -0.00184 -0.00148 0.00161
Br13 0.00161 -0.00076 -0.00001
Br14 0.02243 0.04811 -0.00678
Br15 -0.00086 0.00079 0.00323
Br16 0.00019 0.00071 0.00208
Br17 -0.00012 0.00194 -0.00044
Br18 -0.00071 0.00174 0.00180
Er1 0.00723 -0.01957 -0.01526
Er2 0.00101 -0.11977 0.00465
Pb1 -0.00052 -0.00048 -0.00247
Pb2 -0.00811 -0.00597 -0.01608

Er2 moved by -0.00015 -0.01500 0.00001; energy -92460.258573
Li1 0.00050 0.00054 -0.00026
Li2 0.00223 0.00131 0.00585
Al1 -0.00150 -0.00119 0.00322
Al2 0.00084 -0.00047 0.00193
Br1 0.00030 -0.00118 -0.00103
Br2 0.00001 0.00058 -0.00133
Br3 -0.00170 0.00159 -0.00090
Br4 -0.00754 -0.01260 -0.00964
Br5 -0.00051 0.00022 -0.00183
Br6 -0.00705 -0.03648 0.00585
Br7 0.00056 -0.00040 -0.00050
Br8 -0.00001 -0.00720 -0.00448
Br9 0.01627 -0.02385 -0.00642
Br10 0.00003 0.00126 -0.00194
Br11 0.02103 -0.01584 -0.01018
Br12 0.00017 -0.00222 -0.00074
Br13 0.00184 -0.00069 -0.00077
Br14 -0.02364 -0.05049 0.00981
Br15 -0.00012 -0.00292 -0.00216
Br16 -0.00020 -0.00116 -0.00016
Br17 0.00024 0.00198 -0.00119
Br18 -0.00069 -0.00008 -0.00167
Er1 -0.00696 0.02096 0.01052
Er2 -0.00160 0.11998 -0.00700
Pb1 -0.00016 -0.00013 0.00151
Pb2 0.00769 0.00847 0.01356

Er2 moved by 0.00276 0.00150 0.01467; energy -92460.258377
Li1 0.00048 -0.00029 0.00118
Li2 -0.00189 -0.00436 0.00415
Al1 -0.00218 -0.00175 0.00985
Al2 -0.00169 -0.00021 0.00273
Br1 0.00089 0.00097 -0.00409
Br2 0.00118 0.00004 -0.00380
Br3 0.00196 0.00271 -0.00005
Br4 0.02987 0.02028 0.05632
Br5 -0.00096 0.00049 -0.00449
Br6 -0.00279 -0.00452 0.00763
Br7 -0.00063 0.00181 0.00182
Br8 0.01048 0.01168 0.04541
Br9 -0.01390 0.00726 0.01108
Br10 -0.00059 0.00101 -0.00436
Br11 -0.00250 0.00702 0.01662
Br12 -0.00015 -0.00122 -0.00023
Br13 0.00240 -0.00012 -0.00183
Br14 -0.00225 -0.00863 0.01245
Br15 -0.00082 0.00036 -0.00022
Br16 -0.00079 0.00035 0.00024
Br17 0.00085 0.00182 -0.00324
Br18 0.00065 0.00143 -0.00456
Er1 0.01159 -0.01240 -0.01652
Er2 -0.02233 -0.00662 -0.14321
Pb1 -0.00106 -0.00132 0.00851
Pb2 -0.00584 -0.01580 0.00863

Er2 moved by -0.00276 -0.00150 -0.01467; energy -92460.258412
Li1 0.00078 0.00168 -0.00381
Li2 0.00203 0.00543 -0.00237
Al1 -0.00005 -0.00035 -0.00664
Al2 0.00370 0.00062 -0.00346
Br1 -0.00031 -0.00317 0.00317
Br2 0.00038 0.00001 0.00348
Br3 -0.00366 -0.00029 -0.00003
Br4 -0.02710 -0.02122 -0.05048
Br5 -0.00008 0.00003 0.00223
Br6 0.00334 0.00327 -0.00770
Br7 0.00088 -0.00230 0.00092
Br8 -0.01320 -0.01319 -0.04614
Br9 0.01232 -0.00846 -0.00982
Br10 0.00113 0.00076 0.00397
Br11 0.00492 -0.00571 -0.01541
Br12 -0.00152 -0.00246 0.00113
Br13 0.00105 -0.00133 0.00104
Br14 0.00260 0.00948 -0.01094
Br15 -0.00016 -0.00251 0.00122
Br16 0.00077 -0.00079 0.00171
Br17 -0.00072 0.00210 0.00160
Br18 -0.00205 0.00025 0.00470
Er1 -0.01165 0.01400 0.01196
Er2 0.02094 0.00543 0.14038
Pb1 0.00039 0.00072 -0.00948
Pb2 0.00530 0.01800 -0.01121

Pb1 moved by 0.01500 -0.00001 -0.00001; energy -92460.258989
Li1 0.00880 0.00127 -0.00132
Li2 -0.00347 -0.00268 -0.00095
Al1 0.02757 0.00805 0.01171
Al2 -0.00181 -0.00114 -0.00039
Br1 0.01155 0.01516 -0.00738
Br2 0.00263 0.00103 -0.00033
Br3 -0.00055 0.00110 0.00044
Br4 0.00041 -0.00109 0.00081
Br5 0.00386 -0.00874 -0.01581
Br6 0.00028 0.00002 -0.00023
Br7 -0.00055 -0.00056 0.00270
Br8 -0.00049 -0.00058 0.00233
Br9 -0.00082 -0.00105 0.00042
Br10 0.01446 0.00563 0.02134
Br11 0.00102 0.00073 0.00095
Br12 -0.00067 -0.00140 0.00105
Br13 -0.00113 0.00106 -0.00110
Br14 0.00002 0.00024 0.00081
Br15 -0.00175 0.00023 0.00037
Br16 0.00019 0.00003 0.00063
Br17 0.00548 -0.00933 -0.00459
Br18 -0.00315 -0.00133 -0.00037
Er1 0.00194 0.00123 -0.00324
Er2 -0.00134 -0.00059 -0.00145
Pb1 -0.06356 -0.00931 -0.00505
Pb2 0.00108 0.00200 -0.00133

Pb1 moved by -0.01500 0.00001 0.00001; energy -92460.259000
Li1 -0.00753 0.00007 -0.00121
Li2 0.00358 0.00371 0.00270
Al1 -0.02971 -0.00980 -0.00858
Al2 0.00377 0.00153 -0.00032
Br1 -0.01112 -0.01784 0.00672
Br2 -0.00105 -0.00099 -0.00005
Br3 -0.00117 0.00131 -0.00052
Br4 0.00036 -0.00085 0.00095
Br5 -0.00571 0.00973 0.01398
Br6 0.00038 -0.00101 0.00001
Br7 0.00078 0.00007 0.00006
Br8 -0.00063 -0.00050 0.00020
Br9 -0.00074 -0.00025 0.00060
Br10 -0.01376 -0.00378 -0.02113
Br11 0.00111 0.00079 0.00045
Br12 -0.00099 -0.00228 -0.00015
Br13 0.00463 -0.00250 0.00031
Br14 0.00021 0.00034 0.00087
Br15 0.00078 -0.00238 0.00067
Br16 -0.00019 -0.00047 0.00132
Br17 -0.00444 0.01291 0.00273
Br18 0.00166 0.00302 0.00049
Er1 -0.00178 0.00033 -0.00151
Er2 0.00039 -0.00025 -0.00032
Pb1 0.06270 0.00865 0.00310
Pb2 -0.00154 0.00040 -0.00135

Pb1 moved by 0.00015 0.01500 -0.00001; energy -92460.259007
Li1 0.00510 -0.00489 -0.00377
Li2 -0.00314 -0.00173 -0.00486
Al1 0.00179 -0.01365 -0.00424
Al2 -0.00329 -0.00192 0.00279
Br1 0.01563 0.03825 -0.01542
Br2 0.00349 0.00464 0.00063
Br3 0.00003 0.00099 -0.00034
Br4 0.00062 -0.00075 0.00143
Br5 -0.00756 0.00992 0.00719
Br6 0.00020 -0.00018 -0.00004
Br7 -0.00084 0.00085 0.00275
Br8 -0.00051 -0.00084 0.00231
Br9 -0.00090 -0.00076 0.00079
Br10 0.00348 0.00846 0.00413
Br11 0.00123 0.00073 0.00099
Br12 -0.00067 -0.00026 0.00031
Br13 0.00076 0.00714 -0.00002
Br14 0.00016 0.00019 0.00131
Br15 -0.00085 -0.00113 0.00205
Br16 -0.00006 0.00032 -0.00003
Br17 -0.00480 0.01200 0.00131
Br18 -0.00109 0.00428 0.00132
Er1 0.00059 0.00092 -0.00416
Er2 -0.00089 -0.00059 -0.00185
Pb1 -0.00933 -0.06084 0.00776
Pb2 0.00083 -0.00115 -0.00232

Pb1 moved by -0.00015 -0.01500 0.00001; energy -92460.259007
Li1 -0.00391 0.00633 0.00115
Li2 0.00328 0.00279 0.00669
Al1 -0.00391 0.01129 0.00751
Al2 0.00533 0.00233 -0.00352
Br1 -0.01623 -0.04253 0.01563
Br2 -0.00199 -0.00467 -0.00108
Br3 -0.00176 0.00143 0.00025
Br4 0.00015 -0.00118 0.00033
Br5 0.00622 -0.00927 -0.00931
Br6 0.00046 -0.00080 -0.00017
Br7 0.00108 -0.00136 0.00000
Br8 -0.00061 -0.00024 0.00021
Br9 -0.00066 -0.00053 0.00024
Br10 -0.00298 -0.00678 -0.00460
Br11 0.00090 0.00079 0.00041
Br12 -0.00101 -0.00342 0.00057
Br13 0.00277 -0.00817 -0.00085
Br14 0.00008 0.00039 0.00037
Br15 -0.00013 -0.00102 -0.00103
Br16 0.00005 -0.00077 0.00199
Br17 0.00509 -0.00802 -0.00299
Br18 -0.00036 -0.00255 -0.00122
Er1 -0.00044 0.00063 -0.00057
Er2 -0.00006 -0.00024 0.00008
Pb1 0.00994 0.06202 -0.00971
Pb2 -0.00131 0.00356 -0.00034

Pb1 moved by 0.00276 0.00150 0.01467; energy -92460.258827
Li1 0.00506 -0.00236 -0.00441
Li2 -0.00256 -0.00594 0.00500
Al1 0.00136 -0.00488 -0.01687
Al2 -0.00399 -0.00088 0.00866
Br1 -0.00437 -0.01358 0.01323
Br2 0.00384 0.00423 -0.00328
Br3 0.00060 0.00142 -0.00095
Br4 -0.00012 0.00001 -0.00338
Br5 -0.00743 0.00718 0.01417
Br6 0.00109 0.00071 -0.00253
Br7 0.00035 0.00161 -0.00053
Br8 -0.00107 -0.00040 -0.00092
Br9 0.00065 -0.00056 -0.00137
Br10 0.02474 0.01102 0.05836
Br11 0.00037 0.00069 -0.00216
Br12 0.00085 -0.00168 -0.00115
Br13 0.00413 0.00006 0.00238
Br14 -0.00014 0.00177 -0.00358
Br15 -0.00225 0.00073 -0.00154
Br16 -0.00025 -0.00023 -0.00245
Br17 0.00055 0.00458 0.00419
Br18 -0.00347 0.00018 0.00397
Er1 0.00067 -0.00113 0.00460
Er2 -0.00138 -0.00240 0.00823
Pb1 -0.01765 0.00025 -0.08418
Pb2 0.00042 -0.00040 0.00655

Pb1 moved by -0.00276 -0.00150 -0.01467; energy -92460.258861
Li1 -0.00374 0.00373 0.00173
Li2 0.00266 0.00688 -0.00319
Al1 -0.00366 0.00273 0.02027
Al2 0.00609 0.00130 -0.00947
Br1 0.00492 0.01140 -0.01425
Br2 -0.00237 -0.00435 0.00282
Br3 -0.00234 0.00100 0.00086
Br4 0.00089 -0.00194 0.00515
Br5 0.00618 -0.00658 -0.01647
Br6 -0.00044 -0.00169 0.00232
Br7 -0.00011 -0.00210 0.00331
Br8 -0.00004 -0.00069 0.00346
Br9 -0.00221 -0.00074 0.00240
Br10 -0.02234 -0.00881 -0.05525
Br11 0.00176 0.00083 0.00358
Br12 -0.00255 -0.00201 0.00205
Br13 -0.00069 -0.00155 -0.00317
Br14 0.00038 -0.00119 0.00528
Br15 0.00127 -0.00285 0.00261
Br16 0.00024 -0.00022 0.00442
Br17 -0.00047 -0.00063 -0.00581
Br18 0.00208 0.00153 -0.00397
Er1 -0.00052 0.00269 -0.00938
Er2 0.00042 0.00157 -0.01002
Pb1 0.01548 -0.00114 0.07997
Pb2 -0.00091 0.00283 -0.00923

Pb2 moved by 0.01500 -0.00001 -0.00001; energy -92460.259061
Li1 0.00054 0.00072 -0.00165
Li2 -0.00009 0.00049 0.00067
Al1 -0.00417 -0.00256 0.00111
Al2 0.03599 0.01015 0.01003
Br1 0.00036 -0.00136 -0.00064
Br2 -0.00234 -0.00237 -0.00034
Br3 -0.00230 0.00525 -0.00133
Br4 0.00891 0.00933 0.00013
Br5 -0.00022 0.00053 -0.00133
Br6 0.00063 -0.00009 0.00068
Br7 -0.00006 -0.00041 0.00135
Br8 -0.00036 0.00002 0.00146
Br9 -0.00060 -0.00073 0.00100
Br10 0.00003 0.00087 -0.00023
Br11 0.00070 0.00151 0.00077
Br12 0.00375 -0.01392 -0.00223
Br13 0.00208 -0.00076 0.00025
Br14 0.01126 0.00695 0.01280
Br15 -0.00053 -0.00113 0.00088
Br16 0.00402 -0.00742 -0.01428
Br17 0.00023 0.00239 0.00005
Br18 0.00177 0.00206 0.00014
Er1 0.00116 0.00096 -0.00318
Er2 -0.00767 -0.00826 -0.00435
Pb1 0.00097 0.00076 -0.00014
Pb2 -0.05404 -0.00295 -0.00160

Pb2 moved by -0.01500 0.00001 0.00001; energy -92460.259066
Li1 0.00072 0.00067 -0.00097
Li2 0.00021 0.00053 0.00113
Al1 0.00202 0.00048 0.00210
Al2 -0.03405 -0.01014 -0.01066
Br1 0.00022 -0.00082 -0.00030
Br2 0.00402 0.00240 0.00004
Br3 0.00047 -0.00294 0.00127
Br4 -0.00816 -0.01104 0.00145
Br5 -0.00082 -0.00001 -0.00093
Br6 0.00003 -0.00087 -0.00091
Br7 0.00029 -0.00008 0.00140
Br8 -0.00077 -0.00109 0.00104
Br9 -0.00095 -0.00057 0.00001
Br10 0.00051 0.00090 -0.00017
Br11 0.00142 0.00002 0.00064
Br12 -0.00651 0.01064 0.00333
Br13 0.00136 -0.00069 -0.00105
Br14 -0.01106 -0.00640 -0.01148
Br15 -0.00044 -0.00101 0.00015
Br16 -0.00322 0.00654 0.01577
Br17 -0.00012 0.00152 -0.00170
Br18 -0.00320 -0.00036 0.00006
Er1 -0.00100 0.00059 -0.00155
Er2 0.00674 0.00739 0.00272
Pb1 -0.00165 -0.00136 -0.00078
Pb2 0.05397 0.00572 -0.00059

Pb2 moved by 0.00015 0.01500 -0.00001; energy -92460.259078
Li1 0.00060 0.00060 -0.00168
Li2 -0.00012 0.00052 0.00041
Al1 -0.00666 -0.00377 0.00597
Al2 0.00395 -0.01686 -0.00536
Br1 0.00037 -0.00094 0.00009
Br2 0.00074 0.00440 0.00091
Br3 -0.00176 0.01267 -0.00021
Br4 0.01420 0.03058 -0.00466
Br5 -0.00053 0.00108 -0.00226
Br6 0.00015 -0.00110 0.00151
Br7 0.00004 -0.00033 0.00163
Br8 0.00022 -0.00011 0.00228
Br9 -0.00149 0.00038 0.00163
Br10 0.00048 0.00078 0.00052
Br11 0.00232 0.00070 0.00159
Br12 -0.00446 0.00988 0.00239
Br13 0.00296 -0.00110 -0.00077
Br14 0.00496 0.01021 0.00365
Br15 -0.00036 -0.00113 0.00097
Br16 -0.00553 0.00701 0.00835
Br17 0.00041 0.00381 -0.00091
Br18 0.00290 0.00570 -0.00031
Er1 0.00038 0.00088 -0.00360
Er2 -0.00880 -0.00771 -0.01596
Pb1 0.00048 -0.00266 -0.00204
Pb2 -0.00545 -0.05348 0.00587

Pb2 moved by -0.00015 -0.01500 0.00001; energy -92460.259048
Li1 0.00065 0.00078 -0.00094
Li2 0.00023 0.00050 0.00139
Al1 0.00439 0.00166 -0.00273
Al2 -0.00204 0.01749 0.00457
Br1 0.00021 -0.00124 -0.00103
Br2 0.00089 -0.00442 -0.00118
Br3 -0.00021 -0.01091 0.00025
Br4 -0.01269 -0.03064 0.00550
Br5 -0.00051 -0.00055 -0.00002
Br6 0.00051 0.00012 -0.00173
Br7 0.00018 -0.00017 0.00112
Br8 -0.00134 -0.00095 0.00024
Br9 -0.00006 -0.00167 -0.00060
Br10 0.00007 0.00099 -0.00093
Br11 -0.00018 0.00082 -0.00017
Br12 0.00266 -0.01360 -0.00146
Br13 0.00050 -0.00034 -0.00002
Br14 -0.00467 -0.00949 -0.00200
Br15 -0.00061 -0.00101 0.00007
Br16 0.00581 -0.00757 -0.00654
Br17 -0.00028 0.00011 -0.00073
Br18 -0.00423 -0.00390 0.00057
Er1 -0.00023 0.00068 -0.00114
Er2 0.00777 0.00673 0.01413
Pb1 -0.00114 0.00205 0.00110
Pb2 0.00435 0.05454 -0.00769

Pb2 moved by 0.00276 0.00150 0.01467; energy -92460.258955
Li1 0.00068 -0.00025 0.00214
Li2 -0.00022 -0.00038 0.00437
Al1 -0.00649 -0.00198 0.01173
Al2 0.00468 -0.00359 -0.02207
Br1 0.00085 -0.00004 -0.00345
Br2 -0.00254 -0.00127 0.00586
Br3 0.00144 0.00260 0.00322
Br4 -0.00076 -0.00975 0.01342
Br5 -0.00080 0.00066 -0.00469
Br6 0.00190 0.00073 -0.00158
Br7 0.00033 0.00044 -0.00155
Br8 -0.00121 0.00030 -0.00191
Br9 0.00121 0.00064 -0.00140
Br10 -0.00081 0.00123 -0.00468
Br11 -0.00062 0.00218 -0.00126
Br12 0.00002 0.00071 0.00412
Br13 0.00325 -0.00062 -0.00137
Br14 0.01842 0.01248 0.03563
Br15 -0.00138 -0.00072 -0.00353
Br16 -0.00605 0.00722 0.01770
Br17 0.00180 0.00216 -0.00330
Br18 0.00319 0.00485 -0.00287
Er1 0.00029 -0.00101 0.00551
Er2 -0.00643 -0.01695 0.00908
Pb1 0.00000 -0.00131 0.00742
Pb2 -0.01075 0.00164 -0.06652

Pb2 moved by -0.00276 -0.00150 -0.01467; energy -92460.258978
Li1 0.00057 0.00163 -0.00476
Li2 0.00033 0.00139 -0.00256
Al1 0.00419 -0.00012 -0.00843
Al2 -0.00255 0.00407 0.02120
Br1 -0.00027 -0.00214 0.00251
Br2 0.00412 0.00124 -0.00600
Br3 -0.00316 -0.00014 -0.00331
Br4 0.00152 0.00781 -0.01166
Br5 -0.00024 -0.00013 0.00240
Br6 -0.00125 -0.00171 0.00134
Br7 -0.00010 -0.00093 0.00430
Br8 0.00008 -0.00138 0.00441
Br9 -0.00277 -0.00195 0.00241
Br10 0.00135 0.00054 0.00428
Br11 0.00275 -0.00068 0.00265
Br12 -0.00167 -0.00444 -0.00324
Br13 0.00021 -0.00084 0.00059
Br14 -0.01942 -0.01227 -0.03673
Br15 0.00041 -0.00142 0.00455
Br16 0.00624 -0.00776 -0.01575
Br17 -0.00164 0.00176 0.00165
Br18 -0.00450 -0.00297 0.00318
Er1 -0.00013 0.00257 -0.01021
Er2 0.00551 0.01625 -0.01084
Pb1 -0.00067 0.00070 -0.00836
Pb2 0.01109 0.00094 0.06641
```

The force constants are Φ(iα, jβ) = −ΔF(jβ)/Δu(iα), with the forces at rest taken off. In the first cell the force on Li1 changes by -0.01895 eV/Å along its shift, so its spring that way is 0.01895/0.015 = 1.263 eV/Å² from this one sense. The two senses are averaged, and symmetry supplies the other atoms.

An exact Φ is symmetric, and each row sums to zero over the atoms, since moving the whole crystal costs nothing. The raw one is asymmetric by 0.00031 eV/Å² in root mean square and 0.0036 at most, and its sums miss zero by up to 0.00019. Both faults were taken out. That repair, weighted by the masses and applied to a mode's eigenvector, measures the mode's noise, which is taken as no less than the root-mean-square asymmetry divided by the mode's mean mass, weighted by the squared displacements. For the lowest mode its size is 4.8e-06 eV/Å²/amu, which is worth 521.47 × √4.8e-06 = 1.1 cm⁻¹. A mode whose frequency is under its own noise can't be told from zero.

Each site's own block of Φ gives the springs that hold it when all other atoms stand still, and the frequencies at which it would rattle alone:

| Site | Atoms | Principal springs (eV/Å²) | Lone frequencies (cm⁻¹) |
| --- | --- | --- | --- |
| Li1 | 1 | 0.93 1.52 1.75 | 190 244 262 |
| Li2 | 1 | 0.88 1.24 1.47 | 186 220 240 |
| Al1 | 1 | 10.49 12.67 15.59 | 325 357 396 |
| Al2 | 1 | 11.51 12.65 14.98 | 341 357 389 |
| Br1 | 1 | 1.49 2.36 5.46 | 71 90 136 |
| Br2 | 1 | 1.47 1.81 11.03 | 71 79 194 |
| Br3 | 1 | 1.23 2.25 11.44 | 65 88 197 |
| Br4 | 1 | 0.90 4.31 6.35 | 55 121 147 |
| Br5 | 1 | 1.79 3.45 10.41 | 78 108 188 |
| Br6 | 1 | 1.65 4.71 5.77 | 75 127 140 |
| Br7 | 1 | 1.54 2.59 6.81 | 72 94 152 |
| Br8 | 1 | 1.33 4.97 5.98 | 67 130 143 |
| Br9 | 1 | 1.14 5.14 6.02 | 62 132 143 |
| Br10 | 1 | 1.76 2.37 5.48 | 77 90 137 |
| Br11 | 1 | 1.10 5.19 6.20 | 61 133 145 |
| Br12 | 1 | 1.44 2.57 9.91 | 70 94 184 |
| Br13 | 1 | 1.26 1.85 11.89 | 66 79 201 |
| Br14 | 1 | 1.26 4.09 6.36 | 66 118 147 |
| Br15 | 1 | 1.91 2.58 6.98 | 81 94 154 |
| Br16 | 1 | 1.37 3.27 11.31 | 68 105 196 |
| Br17 | 1 | 1.72 2.61 9.43 | 77 94 179 |
| Br18 | 1 | 1.38 1.86 11.23 | 68 80 195 |
| Er1 | 1 | 7.55 9.21 9.98 | 111 122 127 |
| Er2 | 1 | 7.87 8.77 9.83 | 113 119 126 |
| Pb1 | 1 | 3.37 4.72 5.80 | 67 79 87 |
| Pb2 | 1 | 3.21 3.81 4.75 | 65 71 79 |

### The modes

Dividing Φ by the square roots of the two masses gives the dynamical matrix, whose eigenvalues are the squared frequencies. Three are the crystal's rigid translations, which leaves 75 optical modes. The matrix was first split by the point group's representations, so that each mode has a label however close two frequencies lie. By symmetry the optical modes are 75A, allowed in both Raman and infrared spectra.

For the highest mode the eigenvalue is 0.6863 eV/Å²/amu, and 521.47 × √0.6863 = 432.0 cm⁻¹. These are transverse frequencies, without the field of a long polar wave. The number of atoms that take part is the inverse of the sum of the squares of their shares of the kinetic energy.

| Mode | cm⁻¹ | THz | Symmetry | Allowed in | Atoms taking part | Kinetic energy and motion |
| --- | --- | --- | --- | --- | --- | --- |
| 1 | 21.9 | 0.66 | A | Raman and infrared | 13.2 | Br 61%, Pb 24% |
| 2 | 23.7 | 0.71 | A | Raman and infrared | 10.7 | Br 60%, Pb 27% |
| 3 | 24.4 | 0.73 | A | Raman and infrared | 11.6 | Br 59%, Pb 31% |
| 4 | 27.1 | 0.81 | A | Raman and infrared | 15.7 | Br 64%, Er 19% |
| 5 | 34.8 | 1.04 | A | Raman and infrared | 6.3 | Pb 46%, Br 46% |
| 6 | 38.0 | 1.14 | A | Raman and infrared | 15.0 | Br 66%, Pb 21% |
| 7 | 38.7 | 1.16 | A | Raman and infrared | 10.8 | Br 73%, Er 16% |
| 8 | 41.5 | 1.24 | A | Raman and infrared | 10.3 | Br 73%, Pb 22% |
| 9 | 44.2 | 1.33 | A | Raman and infrared | 11.7 | Br 80% |
| 10 | 46.9 | 1.41 | A | Raman and infrared | 15.5 | Br 72% |
| 11 | 47.8 | 1.43 | A | Raman and infrared | 10.9 | Br 71%, Er 16% |
| 12 | 48.7 | 1.46 | A | Raman and infrared | 8.8 | Br 73%, Pb 17% |
| 13 | 50.3 | 1.51 | A | Raman and infrared | 12.8 | Br 80% |
| 14 | 51.4 | 1.54 | A | Raman and infrared | 12.3 | Br 86% |
| 15 | 53.1 | 1.59 | A | Raman and infrared | 8.2 | Br 90% |
| 16 | 55.4 | 1.66 | A | Raman and infrared | 11.9 | Br 82% |
| 17 | 58.2 | 1.75 | A | Raman and infrared | 12.6 | Br 86% |
| 18 | 59.8 | 1.79 | A | Raman and infrared | 10.5 | Br 86% |
| 19 | 60.2 | 1.81 | A | Raman and infrared | 13.5 | Br 74%, Pb 17% |
| 20 | 62.6 | 1.88 | A | Raman and infrared | 12.0 | Br 77%, Pb 20% |
| 21 | 64.8 | 1.94 | A | Raman and infrared | 11.9 | Br 92% |
| 22 | 65.7 | 1.97 | A | Raman and infrared | 9.7 | Br 88% |
| 23 | 66.9 | 2.01 | A | Raman and infrared | 8.7 | Br 82% |
| 24 | 67.9 | 2.04 | A | Raman and infrared | 9.9 | Br 92% |
| 25 | 71.8 | 2.15 | A | Raman and infrared | 13.3 | Br 85% |
| 26 | 73.7 | 2.21 | A | Raman and infrared | 13.7 | Br 88% |
| 27 | 74.9 | 2.24 | A | Raman and infrared | 13.1 | Br 70%, Er 17% |
| 28 | 76.5 | 2.29 | A | Raman and infrared | 9.5 | Br 59%, Er 25% |
| 29 | 76.7 | 2.30 | A | Raman and infrared | 9.9 | Br 65%, Pb 24% |
| 30 | 78.5 | 2.35 | A | Raman and infrared | 8.8 | Br 71%, Pb 22%; stretches Pb–Br |
| 31 | 85.3 | 2.56 | A | Raman and infrared | 9.2 | Br 89%; bends AlBr₄ groups |
| 32 | 86.2 | 2.59 | A | Raman and infrared | 13.0 | Br 86% |
| 33 | 89.0 | 2.67 | A | Raman and infrared | 14.3 | Br 75%, Er 23% |
| 34 | 89.8 | 2.69 | A | Raman and infrared | 17.1 | Br 76%, Er 18% |
| 35 | 94.7 | 2.84 | A | Raman and infrared | 7.3 | Br 89% |
| 36 | 95.4 | 2.86 | A | Raman and infrared | 6.3 | Br 89% |
| 37 | 104.6 | 3.14 | A | Raman and infrared | 7.3 | Br 96% |
| 38 | 106.9 | 3.21 | A | Raman and infrared | 3.7 | Br 97%; bends AlBr₄ groups |
| 39 | 108.5 | 3.25 | A | Raman and infrared | 9.5 | Br 93%; bends AlBr₄ groups |
| 40 | 109.7 | 3.29 | A | Raman and infrared | 6.8 | Br 92%; bends AlBr₄ groups |
| 41 | 113.8 | 3.41 | A | Raman and infrared | 6.1 | Br 91%; bends AlBr₄ groups |
| 42 | 115.3 | 3.46 | A | Raman and infrared | 5.1 | Br 91%; bends AlBr₄ groups |
| 43 | 117.0 | 3.51 | A | Raman and infrared | 8.0 | Br 91%; bends AlBr₄ groups |
| 44 | 119.6 | 3.58 | A | Raman and infrared | 9.1 | Br 89%; stretches Pb–Br |
| 45 | 121.8 | 3.65 | A | Raman and infrared | 4.3 | Br 91%; bends AlBr₄ groups |
| 46 | 124.1 | 3.72 | A | Raman and infrared | 7.8 | Br 90%; bends AlBr₄ groups |
| 47 | 128.7 | 3.86 | A | Raman and infrared | 5.6 | Br 88%; stretches Er–Br |
| 48 | 130.8 | 3.92 | A | Raman and infrared | 4.3 | Br 97%; stretches Er–Br |
| 49 | 133.1 | 3.99 | A | Raman and infrared | 4.6 | Br 78%; stretches Pb–Br |
| 50 | 136.0 | 4.08 | A | Raman and infrared | 5.9 | Br 92%; stretches Er–Br |
| 51 | 138.8 | 4.16 | A | Raman and infrared | 6.9 | Br 97%; stretches Er–Br |
| 52 | 139.6 | 4.19 | A | Raman and infrared | 5.3 | Br 87%; stretches Pb–Br |
| 53 | 150.0 | 4.50 | A | Raman and infrared | 6.2 | Br 54%, Li 25%, Er 20%; stretches Er–Br |
| 54 | 156.3 | 4.68 | A | Raman and infrared | 8.2 | Br 71%, Er 25%; stretches Er–Br |
| 55 | 158.0 | 4.74 | A | Raman and infrared | 5.5 | Br 79%, Pb 16%; stretches Pb–Br |
| 56 | 160.7 | 4.82 | A | Raman and infrared | 5.6 | Br 93%; stretches Er–Br |
| 57 | 164.6 | 4.93 | A | Raman and infrared | 7.0 | Br 92%; stretches Er–Br |
| 58 | 169.7 | 5.09 | A | Raman and infrared | 5.5 | Br 49%, Er 27%, Li 23%; stretches Er–Br |
| 59 | 174.6 | 5.23 | A | Raman and infrared | 6.3 | Br 54%, Er 28%, Li 16%; stretches Er–Br |
| 60 | 177.0 | 5.31 | A | Raman and infrared | 7.2 | Br 50%, Er 31%, Li 19%; stretches Er–Br |
| 61 | 179.4 | 5.38 | A | Raman and infrared | 3.9 | Br 64%, Er 29%; stretches Er–Br |
| 62 | 186.3 | 5.59 | A | Raman and infrared | 6.6 | Li 36%, Br 34%, Er 28%; stretches Er–Br |
| 63 | 195.2 | 5.85 | A | Raman and infrared | 3.6 | Li 73%, Br 16% |
| 64 | 206.7 | 6.20 | A | Raman and infrared | 4.1 | Br 100%; stretches Al–Br symmetrically |
| 65 | 208.4 | 6.25 | A | Raman and infrared | 4.1 | Br 100%; stretches Al–Br symmetrically |
| 66 | 230.2 | 6.90 | A | Raman and infrared | 1.9 | Li 88% |
| 67 | 250.0 | 7.50 | A | Raman and infrared | 2.2 | Li 88% |
| 68 | 264.6 | 7.93 | A | Raman and infrared | 2.1 | Li 86% |
| 69 | 270.1 | 8.10 | A | Raman and infrared | 1.7 | Li 93% |
| 70 | 362.4 | 10.86 | A | Raman and infrared | 1.8 | Al 78%, Br 19%; stretches Al–Br out of phase |
| 71 | 378.0 | 11.33 | A | Raman and infrared | 1.7 | Al 81%, Br 19%; stretches Al–Br out of phase |
| 72 | 392.6 | 11.77 | A | Raman and infrared | 3.0 | Al 80%, Br 19%; stretches Al–Br out of phase |
| 73 | 398.2 | 11.94 | A | Raman and infrared | 2.9 | Al 81%, Br 18%; stretches Al–Br out of phase |
| 74 | 422.1 | 12.65 | A | Raman and infrared | 1.4 | Al 84%, Br 16%; stretches Al–Br out of phase |
| 75 | 432.0 | 12.95 | A | Raman and infrared | 1.4 | Al 83%, Br 16%; stretches Al–Br out of phase |

The eigenvectors of the lowest and highest modes follow, weighted by mass and of unit length, with one partner of any degenerate set:

| Atom | 22 cm⁻¹ (A) | 24 cm⁻¹ (A) | 24 cm⁻¹ (A) | 422 cm⁻¹ (A) | 432 cm⁻¹ (A) |
| --- | --- | --- | --- | --- | --- |
| Li1 | 0.000 -0.040 -0.021 | 0.020 0.049 0.015 | -0.050 0.025 0.010 | -0.002 0.003 -0.005 | -0.013 -0.026 0.009 |
| Li2 | 0.004 -0.046 -0.012 | 0.029 0.046 0.012 | -0.029 -0.015 -0.005 | 0.001 -0.001 0.005 | 0.007 0.001 -0.009 |
| Al1 | -0.031 -0.091 0.023 | 0.001 -0.005 -0.013 | -0.151 -0.008 0.010 | 0.067 -0.048 -0.019 | -0.820 0.374 0.122 |
| Al2 | -0.049 0.010 -0.014 | -0.114 -0.100 0.034 | 0.082 -0.012 -0.004 | 0.853 -0.323 -0.009 | 0.082 -0.019 0.003 |
| Br1 | 0.003 -0.245 -0.031 | 0.071 0.120 0.080 | -0.192 -0.013 -0.012 | 0.001 -0.001 -0.003 | -0.006 -0.004 0.005 |
| Br2 | -0.101 -0.123 -0.079 | -0.184 -0.106 0.071 | 0.072 0.003 -0.051 | -0.117 -0.036 0.121 | -0.013 -0.003 0.010 |
| Br3 | -0.061 0.051 -0.073 | -0.193 -0.175 0.024 | 0.131 -0.032 0.036 | -0.251 0.215 -0.010 | -0.020 0.021 -0.002 |
| Br4 | 0.027 0.130 0.092 | 0.006 -0.192 0.057 | 0.160 -0.045 -0.004 | 0.003 0.004 -0.009 | 0.002 0.001 0.005 |
| Br5 | 0.001 -0.212 0.009 | 0.030 0.124 -0.048 | -0.288 0.012 0.043 | 0.000 0.000 -0.002 | 0.044 0.005 0.063 |
| Br6 | 0.101 0.140 -0.034 | 0.106 0.046 0.071 | 0.112 0.021 0.057 | 0.001 0.002 0.000 | -0.001 0.000 0.002 |
| Br7 | 0.058 0.036 -0.118 | 0.092 0.146 0.048 | 0.000 0.063 -0.005 | 0.000 0.000 -0.001 | 0.001 0.002 0.000 |
| Br8 | 0.104 0.065 0.052 | 0.119 0.133 -0.036 | 0.112 0.081 -0.034 | 0.000 0.000 -0.002 | 0.001 -0.001 0.001 |
| Br9 | 0.093 0.127 0.129 | 0.150 0.077 0.007 | 0.130 0.006 -0.031 | 0.001 -0.002 0.000 | -0.001 -0.001 0.001 |
| Br10 | -0.024 -0.175 -0.081 | 0.041 0.171 0.001 | -0.236 0.019 0.038 | -0.002 0.000 -0.003 | -0.003 -0.004 -0.003 |
| Br11 | 0.105 0.248 -0.017 | 0.143 0.067 0.004 | 0.133 -0.017 -0.009 | -0.001 0.000 -0.004 | 0.001 0.000 0.002 |
| Br12 | -0.103 0.012 0.109 | -0.156 -0.181 0.032 | 0.148 -0.027 -0.050 | -0.009 0.029 0.003 | -0.001 -0.003 0.000 |
| Br13 | -0.070 -0.180 0.083 | 0.026 0.028 -0.045 | -0.245 0.005 -0.003 | -0.027 0.019 0.001 | 0.265 -0.216 0.006 |
| Br14 | -0.050 0.224 -0.017 | -0.097 0.012 -0.145 | 0.162 -0.027 -0.062 | 0.004 0.004 0.001 | 0.002 0.000 0.005 |
| Br15 | 0.069 -0.129 0.041 | 0.095 0.163 0.027 | -0.055 0.056 0.050 | -0.001 0.000 -0.002 | 0.004 0.002 0.006 |
| Br16 | -0.072 0.143 -0.038 | -0.152 -0.191 0.031 | 0.188 -0.042 -0.037 | -0.066 -0.011 -0.116 | -0.009 -0.001 -0.012 |
| Br17 | -0.006 -0.170 -0.023 | -0.020 -0.015 0.099 | -0.262 -0.011 0.075 | 0.000 0.011 0.002 | 0.006 -0.046 -0.007 |
| Br18 | -0.074 -0.071 0.041 | -0.049 -0.152 -0.096 | -0.206 -0.035 0.054 | -0.010 -0.004 0.014 | 0.131 0.038 -0.133 |
| Er1 | 0.131 0.113 0.015 | 0.183 0.172 0.028 | 0.127 0.049 0.001 | 0.002 0.000 0.004 | -0.003 0.000 -0.006 |
| Er2 | 0.140 0.288 0.075 | 0.160 0.002 -0.021 | 0.205 0.008 -0.016 | -0.003 0.000 0.006 | 0.000 0.001 -0.003 |
| Pb1 | -0.076 -0.413 -0.107 | 0.058 0.145 0.006 | -0.447 0.062 0.081 | 0.001 0.003 0.005 | 0.028 0.012 0.002 |
| Pb2 | -0.139 0.178 0.001 | -0.351 -0.329 -0.138 | 0.274 -0.120 -0.104 | -0.039 -0.013 0.004 | -0.007 -0.007 -0.007 |

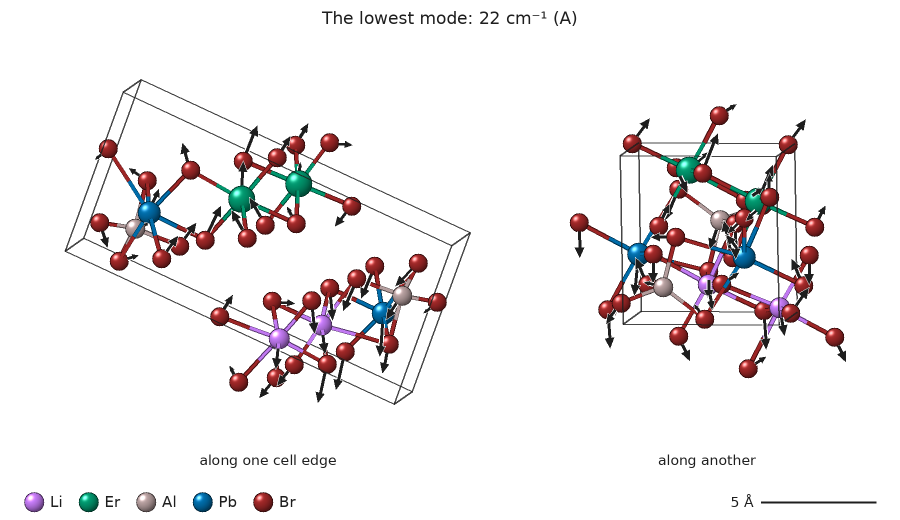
The lowest mode of polymorph F1 of LiErAlPbBr9, at 22 cm⁻¹ (A). Its kinetic energy and motion: Br 61%, Pb 24%. The arrows give the atoms' displacements, much enlarged and seen along two edges of the cell. Those under 15% of the largest are left out.

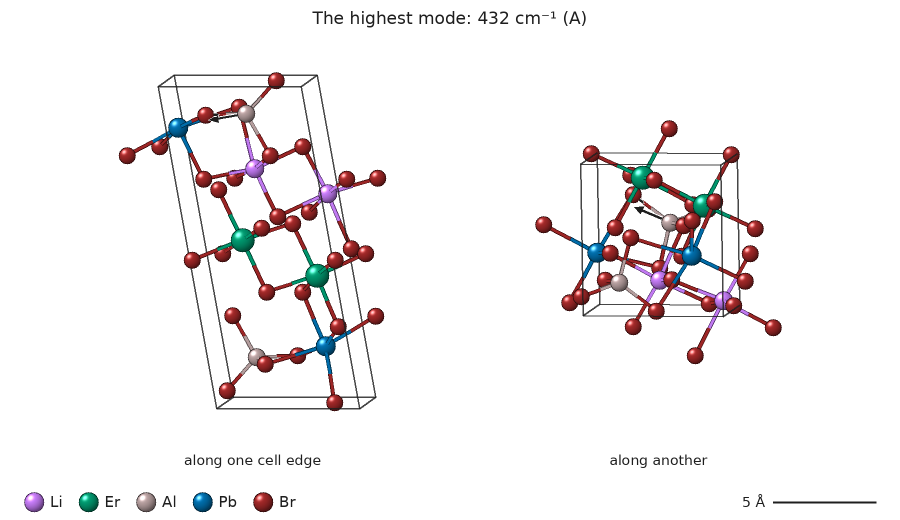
The highest mode of polymorph F1 of LiErAlPbBr9, at 432 cm⁻¹ (A). Its kinetic energy and motion: Al 83%, Br 16%; stretches Al–Br out of phase. The arrows give the atoms' displacements, much enlarged and seen along two edges of the cell. Those under 15% of the largest are left out.

### Convergence and error bars

To test the settings, a mode was frozen in, by 0.03 Å for the atom that moves most, in both senses. The table has its normal coordinate Q in Å √amu, and the returned forces projected on it, in eV/(Å √amu). The frequency is 521.47 times the root of (F₋ − F₊)/2Q.

| Mode | k-mesh | Cutoff (eV) | Q | F₊ | F₋ | cm⁻¹ |
| --- | --- | --- | --- | --- | --- | --- |
| 75 cm⁻¹ (A) | 4×3×2 | 500 | 0.75570 | -0.015693 | 0.015486 | 74.90 |
| 75 cm⁻¹ (A) | 5×5×3 | 500 | 0.75570 | -0.015686 | 0.015493 | 74.90 |
| 75 cm⁻¹ (A) | 4×3×2 | 650 | 0.75570 | -0.015702 | 0.015476 | 74.90 |
| 432 cm⁻¹ (A) | 4×3×2 | 500 | 0.17130 | -0.123066 | 0.112550 | 432.45 |
| 432 cm⁻¹ (A) | 5×5×3 | 500 | 0.17130 | -0.123054 | 0.112562 | 432.45 |
| 432 cm⁻¹ (A) | 4×3×2 | 650 | 0.17130 | -0.123003 | 0.112554 | 432.40 |

So the mode at 75 cm⁻¹ (A) moves by 0.00 for the finer mesh, 0.00 for the higher cutoff, 0.04 for freezing the mode in place of single atoms and 0.02 for the noise in the force constants, which add in quadrature to ±0.1 cm⁻¹.

So the mode at 432 cm⁻¹ (A) moves by 0.00 for the finer mesh, 0.05 for the higher cutoff, 0.43 for freezing the mode in place of single atoms and 0.03 for the noise in the force constants, which add in quadrature to ±0.5 cm⁻¹.

The error bars are numerical, and rounded up. They leave out the functional's own error, which is usually the larger, and all effects of temperature.

### Against the learned potential

The search for structures calculated the same modes in its learned interatomic potential, which is neither PET-MAD nor PET-OMat, and returned the frequencies in the last column.

| Place | DFT (cm⁻¹) | Potential (cm⁻¹) |
| --- | --- | --- |
| 1 | 22 | 21 |
| 2 | 24 | 22 |
| 3 | 24 | 23 |
| 4 | 27 | 26 |
| 5 | 35 | 34 |
| 6 | 38 | 37 |
| 7 | 39 | 37 |
| 8 | 41 | 40 |
| 9 | 44 | 42 |
| 10 | 47 | 46 |
| 11 | 48 | 46 |
| 12 | 49 | 48 |
| 13 | 50 | 49 |
| 14 | 51 | 50 |
| 15 | 53 | 51 |
| 16 | 55 | 54 |
| 17 | 58 | 57 |
| 18 | 60 | 58 |
| 19 | 60 | 59 |
| 20 | 63 | 61 |
| 21 | 65 | 63 |
| 22 | 66 | 64 |
| 23 | 67 | 65 |
| 24 | 68 | 67 |
| 25 | 72 | 70 |
| 26 | 74 | 72 |
| 27 | 75 | 73 |
| 28 | 76 | 74 |
| 29 | 77 | 76 |
| 30 | 79 | 78 |
| 31 | 85 | 84 |
| 32 | 86 | 86 |
| 33 | 89 | 89 |
| 34 | 90 | 90 |
| 35 | 95 | 94 |
| 36 | 95 | 95 |
| 37 | 105 | 104 |
| 38 | 107 | 107 |
| 39 | 109 | 109 |
| 40 | 110 | 110 |
| 41 | 114 | 114 |
| 42 | 115 | 116 |
| 43 | 117 | 118 |
| 44 | 120 | 120 |
| 45 | 122 | 122 |
| 46 | 124 | 125 |
| 47 | 129 | 130 |
| 48 | 131 | 131 |
| 49 | 133 | 134 |
| 50 | 136 | 137 |
| 51 | 139 | 139 |
| 52 | 140 | 142 |
| 53 | 150 | 151 |
| 54 | 156 | 159 |
| 55 | 158 | 160 |
| 56 | 161 | 162 |
| 57 | 165 | 165 |
| 58 | 170 | 171 |
| 59 | 175 | 178 |
| 60 | 177 | 179 |
| 61 | 179 | 183 |
| 62 | 186 | 188 |
| 63 | 195 | 195 |
| 64 | 207 | 211 |
| 65 | 208 | 212 |
| 66 | 230 | 233 |
| 67 | 250 | 252 |
| 68 | 265 | 263 |
| 69 | 270 | 271 |
| 70 | 362 | 368 |
| 71 | 378 | 385 |
| 72 | 393 | 401 |
| 73 | 398 | 407 |
| 74 | 422 | 432 |
| 75 | 432 | 443 |

Paired in order of frequency, the learned potential's 75 optical modes differ from DFT's by 3 cm⁻¹ in root mean square, and by 11 at most. Above 100 cm⁻¹ the potential is 1.0% higher at the median. Its lowest is 21 cm⁻¹ and its highest 443. Each method is on its own relaxed cell.

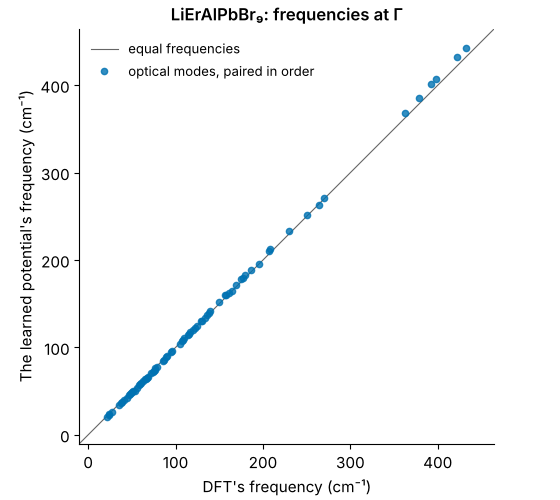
The optical frequencies at Γ of polymorph F1 of LiErAlPbBr9, in the learned potential against DFT, paired in order of frequency and not by symmetry. An imaginary frequency is drawn as negative.


```
Our DFT code, r²SCAN+rVV10, a relaxation of the cell and the atoms: 26 atoms (P1 at rest), 4×3×2 k-points, 500 eV, 27 s on one NVIDIA H100 GPU
Our DFT code, r²SCAN+rVV10, the forces and stress at rest: 26 atoms (P1 at rest), 4×3×2 k-points, 500 eV, 7 s on one NVIDIA H100 GPU
Our DFT code, r²SCAN+rVV10, the forces of a displaced cell: 26 atoms (P1 at rest), 4×3×2 k-points, 500 eV, 6 s (median of 156 runs) on one NVIDIA H100 GPU
Our DFT code, r²SCAN+rVV10, the forces of a frozen mode: 26 atoms (P1 at rest), 4×3×2 k-points, 500 eV, 6 s (median of 4 runs) on one NVIDIA H100 GPU
Our DFT code, r²SCAN+rVV10, the forces of a frozen mode: 26 atoms (P1 at rest), 5×5×3 k-points, 500 eV, 8 s (median of 4 runs) on one NVIDIA H100 GPU
Our DFT code, r²SCAN+rVV10, the forces of a frozen mode: 26 atoms (P1 at rest), 4×3×2 k-points, 650 eV, 7 s (median of 4 runs) on one NVIDIA H100 GPU
```

### Limits

Only Γ was calculated, so these modes say nothing of distortions that enlarge the cell. They are harmonic, at 0 K.

## Permittivity and Born charges: polymorph F1 of LiErAlPbBr9

The state of this polymorph that was run is F1-1.

### The electrons' response

A steady field polarises the electrons while the nuclei stay where they are. Density-functional perturbation theory gives that response, local fields included, here in r²SCAN in our DFT code, starting from a mesh of 3×3×2 k-points. The cell is the one that was relaxed for the vibrations, in r²SCAN+rVV10, and the axes are its Cartesian ones. The gap in this run is 4.18 eV.

It printed the following, with the sites numbered from 0 in the order Li1, Li2, Al1, Al2, Br1, Br2, Br3, Br4, Br5, Br6, Br7, Br8, Br9, Br10, Br11, Br12, Br13, Br14, Br15, Br16, Br17, Br18, Er1, Er2, Pb1, Pb2.

```
  ε∞ (high-frequency dielectric tensor):
        3.585850     0.022627    -0.022109
        0.022627     3.252614    -0.111529
       -0.022109    -0.111529     3.470812
  Born effective charges Z* (e; rows j = field, columns β = displacement):
    site 0:
         1.28428   -0.12657   -0.08112
         0.02804    0.92492   -0.27654
        -0.01104   -0.29133    1.13582
    site 1:
         1.27506   -0.10699   -0.08456
        -0.05827    0.88042   -0.29229
        -0.01008   -0.29113    1.26028
    site 2:
         2.74707    0.20181    0.25104
        -0.12981    1.81900   -0.07368
        -0.28778   -0.16290    2.35507
    site 3:
         2.94294    0.30654    0.30185
        -0.02054    1.72904   -0.02639
        -0.26228   -0.06669    2.18145
    site 4:
        -1.04353   -0.38241    0.28349
        -0.35926   -1.31557    0.50163
         0.18284    0.36371   -1.08890
    site 5:
        -1.09538   -0.02662    0.13185
         0.04548   -0.54003    0.06220
         0.16433    0.05369   -1.51290
    site 6:
        -1.35105    0.03175    0.05345
        -0.05638   -1.09297    0.15120
         0.22051    0.15996   -0.41773
    site 7:
        -0.61600   -0.33215   -0.09996
        -0.20956   -1.18935    0.56664
        -0.24652    0.33089   -1.67906
    site 8:
        -1.40523    0.27838   -0.19973
         0.28424   -0.57609   -0.04445
        -0.12722    0.01736   -1.01708
    site 9:
        -1.48405   -0.07653    0.34402
        -0.07578   -1.04255    0.24351
         0.34165    0.24487   -0.93329
    site 10:
        -1.10420   -0.29944    0.16166
        -0.33087   -1.24732    0.33899
         0.13725    0.35511   -1.02882
    site 11:
        -1.48741    0.27087   -0.24851
         0.26595   -0.70209    0.03982
        -0.27050    0.05901   -1.26368
    site 12:
        -1.58626   -0.14860    0.53227
        -0.12065   -1.10217    0.17794
         0.52522    0.18022   -0.74531
    site 13:
        -1.15610    0.01126   -0.43033
        -0.05911   -0.65932    0.06092
        -0.41512    0.16392   -1.58060
    site 14:
        -1.61723    0.42177   -0.30100
         0.41735   -0.64881   -0.06772
        -0.30742   -0.02951   -1.18491
    site 15:
        -1.57261   -0.26556    0.17813
        -0.05498   -0.94448   -0.11650
         0.26058   -0.11093   -0.50833
    site 16:
        -1.26720    0.08973    0.05441
         0.07685   -1.06083    0.14131
         0.18522    0.15098   -0.45993
    site 17:
        -0.70945   -0.22578   -0.24207
        -0.29351   -1.07084    0.37959
        -0.11745    0.57374   -1.68419
    site 18:
        -1.10612    0.05472   -0.25179
        -0.00263   -0.75281    0.09075
        -0.32643    0.12223   -1.51853
    site 19:
        -1.49338    0.36454   -0.19843
         0.32369   -0.47036   -0.18925
        -0.10454   -0.13244   -0.99902
    site 20:
        -1.41829   -0.25438    0.14679
        -0.06960   -0.93195   -0.05674
         0.25135   -0.03164   -0.71422
    site 21:
        -0.96884   -0.05425    0.19799
        -0.00520   -0.55737   -0.01715
         0.29002   -0.03809   -1.56805
    site 22:
         4.01651    0.27150    0.08543
         0.22694    2.80298   -0.42305
         0.08415   -0.49672    3.34160
    site 23:
         3.64196   -0.17208   -0.10750
        -0.14506    2.74103   -0.64832
        -0.02691   -0.67341    3.56717
    site 24:
         3.28658    0.24784   -0.19127
         0.26957    2.37007   -0.22400
        -0.04225   -0.18180    2.91552
    site 25:
         3.28794   -0.07935   -0.28612
         0.05310    2.63743   -0.29843
        -0.08756   -0.26908    3.14764
  Z* charge neutrality: 1.557e-1 e pre-enforcement
  solved inside a basis spanned on kpoints, on 6×6×4 k-points, taken by the longest dipole's decay: ε∞ is read to err by 3.3e-2, Z* by 1.1e-1 e
```

From the change between its meshes, our DFT code puts the error of ε∞ at 0.033 and that of the charges at 0.11 e.

The principal values of the electronic permittivity ε∞ are 3.205, 3.507 and 3.597, with a mean of 3.436. Their square roots, 1.790, 1.873 and 1.897, are the refractive indices well below the gap and above the vibrations.

The log of the vibrations tells of the 4f electrons.

### Born charges

A Born charge Z*(αβ) is the dipole along α that appears for each Å that the atom moves along β, which is also the force along β in a field along α. The charges have to sum to zero over the cell. Our DFT code's raw ones missed that by 0.16 e, which it took off itself. The printed tensors come to the following in e, for one atom of each site:

| Site | Atoms | Mean | Principal values of the symmetric part |
| --- | --- | --- | --- |
| Li1 | 1 | 1.115 | 0.72 1.29 1.34 |
| Li2 | 1 | 1.139 | 0.71 1.29 1.42 |
| Al1 | 1 | 2.307 | 1.79 2.38 2.75 |
| Al2 | 1 | 2.284 | 1.71 2.19 2.96 |
| Br1 | 1 | -1.149 | -1.88 -0.83 -0.74 |
| Br2 | 1 | -1.049 | -1.56 -1.05 -0.54 |
| Br3 | 1 | -0.954 | -1.38 -1.12 -0.37 |
| Br4 | 1 | -1.161 | -1.95 -1.13 -0.41 |
| Br5 | 1 | -0.999 | -1.54 -0.98 -0.48 |
| Br6 | 1 | -1.153 | -1.70 -1.10 -0.67 |
| Br7 | 1 | -1.127 | -1.70 -0.93 -0.75 |
| Br8 | 1 | -1.151 | -1.72 -1.11 -0.62 |
| Br9 | 1 | -1.145 | -1.89 -1.07 -0.47 |
| Br10 | 1 | -1.132 | -1.85 -0.92 -0.63 |
| Br11 | 1 | -1.150 | -1.88 -1.11 -0.46 |
| Br12 | 1 | -1.008 | -1.64 -0.96 -0.42 |
| Br13 | 1 | -0.929 | -1.30 -1.08 -0.40 |
| Br14 | 1 | -1.155 | -1.95 -1.08 -0.44 |
| Br15 | 1 | -1.126 | -1.68 -0.96 -0.74 |
| Br16 | 1 | -0.988 | -1.61 -1.04 -0.31 |
| Br17 | 1 | -1.021 | -1.51 -0.92 -0.64 |
| Br18 | 1 | -1.031 | -1.66 -0.89 -0.55 |
| Er1 | 1 | 3.387 | 2.50 3.60 4.07 |
| Er2 | 1 | 3.317 | 2.35 3.66 3.93 |
| Pb1 | 1 | 2.857 | 2.26 2.90 3.41 |
| Pb2 | 1 | 3.024 | 2.50 3.12 3.45 |

The mean Born charges are +1.13 on Li (nominally +1), +2.30 on Al (nominally +3), -1.08 on Br (nominally -1), +3.35 on Er (nominally +3) and +2.94 on Pb (nominally +2). A Born charge differs from the ion's own charge because electrons shift along the bonds as their lengths change. The nominal charges are only those assumed for the formula, and needn't be the ions' own.

### The lattice's part

In a slow field the ions move too, along the modes that were calculated for the vibrations at Γ. A mode with the mass-weighted eigenvector e has the dipole p(α) = Σ Z*(αβ) e(β)/√m, summed over the atoms, and adds 4π(e²/4πε₀) p(α) p(β)/(V ω²) to the permittivity, where e²/4πε₀ = 14.400 eV Å.

For the mode that adds most, at 75 cm⁻¹ (A), |p|² is 0.07457 e²/amu, ω² is 0.02061 eV/Å²/amu and V is 810.02 Å³. So it adds 4π × 14.400 × 0.07457/(810.02 × 0.02061) = 0.808 to the trace, or 0.269 to the mean. All the real modes that carry a dipole follow.

| cm⁻¹ | Symmetry | Dipole p (e/√amu) | Δε xx | yy | zz | yz | xz | xy | Mean |
| --- | --- | --- | --- | --- | --- | --- | --- | --- | --- |
| 21.9 | A | -0.0094 -0.0003 -0.0048 | 0.011 | 0.000 | 0.003 | 0.000 | 0.006 | 0.000 | 0.005 |
| 23.7 | A | -0.0014 -0.0075 -0.0134 | 0.000 | 0.006 | 0.020 | 0.011 | 0.002 | 0.001 | 0.009 |
| 24.4 | A | -0.0002 -0.0046 -0.0075 | 0.000 | 0.002 | 0.006 | 0.003 | 0.000 | 0.000 | 0.003 |
| 27.1 | A | 0.0080 -0.0022 -0.0143 | 0.005 | 0.000 | 0.017 | 0.003 | -0.009 | -0.001 | 0.008 |
| 34.8 | A | -0.0047 -0.0021 -0.0078 | 0.001 | 0.000 | 0.003 | 0.001 | 0.002 | 0.000 | 0.001 |
| 38.0 | A | -0.0186 -0.0073 0.0162 | 0.015 | 0.002 | 0.011 | -0.005 | -0.013 | 0.006 | 0.009 |
| 38.7 | A | 0.0126 -0.0304 0.0442 | 0.006 | 0.037 | 0.079 | -0.054 | 0.023 | -0.015 | 0.041 |
| 41.5 | A | -0.0252 0.0017 0.0683 | 0.022 | 0.000 | 0.165 | 0.004 | -0.061 | -0.002 | 0.062 |
| 44.2 | A | 0.0033 -0.0139 0.0828 | 0.000 | 0.006 | 0.213 | -0.036 | 0.008 | -0.001 | 0.073 |
| 46.9 | A | -0.0139 0.0192 -0.0802 | 0.005 | 0.010 | 0.177 | -0.043 | 0.031 | -0.007 | 0.064 |
| 47.8 | A | 0.0499 -0.0386 0.0481 | 0.066 | 0.040 | 0.062 | -0.050 | 0.064 | -0.051 | 0.056 |
| 48.7 | A | -0.0032 -0.0391 0.0420 | 0.000 | 0.039 | 0.045 | -0.042 | -0.003 | 0.003 | 0.028 |
| 50.3 | A | -0.0253 0.0126 -0.1074 | 0.015 | 0.004 | 0.276 | -0.032 | 0.065 | -0.008 | 0.099 |
| 51.4 | A | -0.0324 -0.0537 0.0401 | 0.024 | 0.066 | 0.037 | -0.050 | -0.030 | 0.040 | 0.043 |
| 53.1 | A | 0.0062 0.0176 -0.0432 | 0.001 | 0.007 | 0.040 | -0.016 | -0.006 | 0.002 | 0.016 |
| 55.4 | A | -0.0250 -0.0444 -0.0352 | 0.012 | 0.039 | 0.025 | 0.031 | 0.017 | 0.022 | 0.025 |
| 58.2 | A | 0.0091 0.0238 0.0439 | 0.001 | 0.010 | 0.034 | 0.019 | 0.007 | 0.004 | 0.015 |
| 59.8 | A | -0.0991 -0.0180 -0.0198 | 0.167 | 0.006 | 0.007 | 0.006 | 0.033 | 0.030 | 0.060 |
| 60.2 | A | 0.0825 -0.0007 -0.0527 | 0.114 | 0.000 | 0.046 | 0.001 | -0.073 | -0.001 | 0.054 |
| 62.6 | A | -0.1213 -0.0249 -0.0319 | 0.228 | 0.010 | 0.016 | 0.012 | 0.060 | 0.047 | 0.084 |
| 64.8 | A | 0.0065 0.0398 -0.0903 | 0.001 | 0.023 | 0.118 | -0.052 | -0.008 | 0.004 | 0.047 |
| 65.7 | A | -0.0131 0.0732 -0.0312 | 0.002 | 0.075 | 0.014 | -0.032 | 0.006 | -0.014 | 0.031 |
| 66.9 | A | 0.0084 0.0033 -0.0005 | 0.001 | 0.000 | 0.000 | 0.000 | 0.000 | 0.000 | 0.000 |
| 67.9 | A | -0.0578 -0.0399 0.0988 | 0.044 | 0.021 | 0.128 | -0.052 | -0.075 | 0.030 | 0.064 |
| 71.8 | A | -0.0517 -0.0139 0.0287 | 0.032 | 0.002 | 0.010 | -0.005 | -0.017 | 0.008 | 0.014 |
| 73.7 | A | 0.0307 -0.0040 0.0227 | 0.011 | 0.000 | 0.006 | -0.001 | 0.008 | -0.001 | 0.005 |
| 74.9 | A | -0.2653 -0.0055 0.0645 | 0.763 | 0.000 | 0.045 | -0.004 | -0.185 | 0.016 | 0.269 |
| 76.5 | A | -0.0150 -0.0178 0.0659 | 0.002 | 0.003 | 0.045 | -0.012 | -0.010 | 0.003 | 0.017 |
| 76.7 | A | -0.1739 0.0776 -0.0184 | 0.312 | 0.062 | 0.003 | -0.015 | 0.033 | -0.139 | 0.126 |
| 78.5 | A | -0.1492 0.0024 0.0443 | 0.219 | 0.000 | 0.019 | 0.001 | -0.065 | -0.003 | 0.079 |
| 85.3 | A | -0.1592 -0.0954 0.1459 | 0.212 | 0.076 | 0.178 | -0.116 | -0.194 | 0.127 | 0.155 |
| 86.2 | A | 0.0535 -0.0510 0.1057 | 0.023 | 0.021 | 0.091 | -0.044 | 0.046 | -0.022 | 0.045 |
| 89.0 | A | -0.0835 0.0427 -0.0526 | 0.053 | 0.014 | 0.021 | -0.017 | 0.034 | -0.027 | 0.030 |
| 89.8 | A | 0.0337 0.0330 -0.0397 | 0.009 | 0.008 | 0.012 | -0.010 | -0.010 | 0.008 | 0.010 |
| 94.7 | A | 0.0522 0.0112 -0.0048 | 0.018 | 0.001 | 0.000 | 0.000 | -0.002 | 0.004 | 0.006 |
| 95.4 | A | 0.0967 -0.0101 0.0176 | 0.062 | 0.001 | 0.002 | -0.001 | 0.011 | -0.007 | 0.022 |
| 104.6 | A | 0.0141 -0.0291 0.0797 | 0.001 | 0.005 | 0.035 | -0.013 | 0.006 | -0.002 | 0.014 |
| 106.9 | A | 0.0033 0.0408 -0.1168 | 0.000 | 0.009 | 0.072 | -0.025 | -0.002 | 0.001 | 0.027 |
| 108.5 | A | -0.0384 0.0076 0.1869 | 0.008 | 0.000 | 0.180 | 0.007 | -0.037 | -0.002 | 0.063 |
| 109.7 | A | 0.0113 0.0615 -0.0717 | 0.001 | 0.019 | 0.026 | -0.022 | -0.004 | 0.004 | 0.015 |
| 113.8 | A | 0.0585 0.0092 0.0791 | 0.016 | 0.000 | 0.029 | 0.003 | 0.022 | 0.003 | 0.015 |
| 115.3 | A | -0.0804 0.1316 -0.0326 | 0.030 | 0.079 | 0.005 | -0.020 | 0.012 | -0.048 | 0.038 |
| 117.0 | A | 0.0142 -0.1088 0.0868 | 0.001 | 0.053 | 0.033 | -0.042 | 0.005 | -0.007 | 0.029 |
| 119.6 | A | 0.1631 0.1360 0.0190 | 0.113 | 0.079 | 0.002 | 0.011 | 0.013 | 0.094 | 0.064 |
| 121.8 | A | -0.2406 0.0262 -0.0492 | 0.237 | 0.003 | 0.010 | -0.005 | 0.048 | -0.026 | 0.083 |
| 124.1 | A | -0.0579 0.0305 0.0264 | 0.013 | 0.004 | 0.003 | 0.003 | -0.006 | -0.007 | 0.007 |
| 128.7 | A | 0.2281 0.0229 -0.0585 | 0.191 | 0.002 | 0.013 | -0.005 | -0.049 | 0.019 | 0.068 |
| 130.8 | A | 0.0533 -0.0108 0.0398 | 0.010 | 0.000 | 0.006 | -0.002 | 0.008 | -0.002 | 0.005 |
| 133.1 | A | 0.3238 0.0486 0.0528 | 0.359 | 0.008 | 0.010 | 0.009 | 0.059 | 0.054 | 0.126 |
| 136.0 | A | 0.0070 -0.0028 -0.0552 | 0.000 | 0.000 | 0.010 | 0.001 | -0.001 | 0.000 | 0.003 |
| 138.8 | A | -0.0790 -0.0518 0.0929 | 0.020 | 0.008 | 0.027 | -0.015 | -0.023 | 0.013 | 0.018 |
| 139.6 | A | -0.0283 -0.1803 0.3302 | 0.002 | 0.101 | 0.340 | -0.186 | -0.029 | 0.016 | 0.148 |
| 150.0 | A | -0.3125 0.0036 0.0010 | 0.264 | 0.000 | 0.000 | 0.000 | -0.001 | -0.003 | 0.088 |
| 156.3 | A | 0.4043 -0.0721 0.1347 | 0.407 | 0.013 | 0.045 | -0.024 | 0.136 | -0.073 | 0.155 |
| 158.0 | A | 0.1422 0.0983 -0.2061 | 0.049 | 0.024 | 0.103 | -0.049 | -0.071 | 0.034 | 0.059 |
| 160.7 | A | -0.0520 -0.0542 0.1145 | 0.006 | 0.007 | 0.031 | -0.015 | -0.014 | 0.007 | 0.015 |
| 164.6 | A | 0.0027 0.0884 -0.0747 | 0.000 | 0.018 | 0.013 | -0.015 | 0.000 | 0.001 | 0.010 |
| 169.7 | A | 0.1207 -0.2232 -0.0169 | 0.031 | 0.105 | 0.001 | 0.008 | -0.004 | -0.057 | 0.045 |
| 174.6 | A | 0.1386 0.1257 -0.2349 | 0.038 | 0.032 | 0.110 | -0.059 | -0.065 | 0.035 | 0.060 |
| 177.0 | A | -0.0584 0.0700 -0.0920 | 0.007 | 0.009 | 0.016 | -0.012 | 0.010 | -0.008 | 0.011 |
| 179.4 | A | 0.0055 -0.1994 0.2172 | 0.000 | 0.075 | 0.089 | -0.082 | 0.002 | -0.002 | 0.055 |
| 186.3 | A | 0.1088 0.0282 0.2551 | 0.021 | 0.001 | 0.114 | 0.013 | 0.049 | 0.005 | 0.045 |
| 195.2 | A | -0.5251 0.1443 0.1173 | 0.440 | 0.033 | 0.022 | 0.027 | -0.098 | -0.121 | 0.165 |
| 206.7 | A | -0.0026 -0.0184 -0.0011 | 0.000 | 0.000 | 0.000 | 0.000 | 0.000 | 0.000 | 0.000 |
| 208.4 | A | 0.0133 0.0188 0.0262 | 0.000 | 0.000 | 0.001 | 0.001 | 0.000 | 0.000 | 0.001 |
| 230.2 | A | 0.0551 0.3314 -0.1201 | 0.003 | 0.126 | 0.017 | -0.046 | -0.008 | 0.021 | 0.049 |
| 250.0 | A | -0.0974 -0.2692 -0.2411 | 0.009 | 0.070 | 0.057 | 0.063 | 0.023 | 0.025 | 0.045 |
| 264.6 | A | 0.0547 0.0186 0.3477 | 0.003 | 0.000 | 0.105 | 0.006 | 0.016 | 0.001 | 0.036 |
| 270.1 | A | 0.0198 0.3313 -0.5058 | 0.000 | 0.091 | 0.213 | -0.140 | -0.008 | 0.005 | 0.102 |
| 362.4 | A | -0.3540 -0.3458 -0.2768 | 0.058 | 0.055 | 0.035 | 0.044 | 0.045 | 0.057 | 0.050 |
| 378.0 | A | -0.1857 -0.2384 -0.0823 | 0.015 | 0.024 | 0.003 | 0.008 | 0.007 | 0.019 | 0.014 |
| 392.6 | A | -0.0220 -0.0735 0.0249 | 0.000 | 0.002 | 0.000 | -0.001 | 0.000 | 0.001 | 0.001 |
| 398.2 | A | -0.0836 -0.2106 0.5165 | 0.003 | 0.017 | 0.102 | -0.042 | -0.017 | 0.007 | 0.041 |
| 422.1 | A | 0.5604 -0.1610 -0.0593 | 0.107 | 0.009 | 0.001 | 0.003 | -0.011 | -0.031 | 0.039 |
| 432.0 | A | -0.4233 0.1667 0.1024 | 0.058 | 0.009 | 0.003 | 0.006 | -0.014 | -0.023 | 0.024 |

With ε∞, the static permittivity is:

```
 8.567   0.088  -0.331
 0.088   4.938  -1.314
-0.331  -1.314   7.327
```

Its principal values are 4.36, 7.77 and 8.71, with a mean of 6.94, of which the lattice gives 51%. It is the value at fixed cell shape, harmonic and at 0 K.

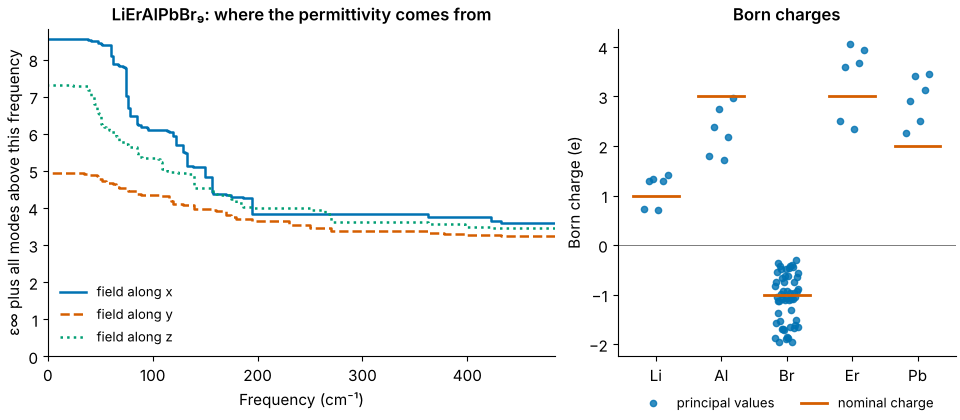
Left: the diagonal entries of the permittivity of polymorph F1 of LiErAlPbBr9, as ε∞ plus what each real polar mode adds, summed from the highest mode down, so that they reach the static values at zero frequency. Right: the three principal values of the Born charge of each site, by element.

### Longitudinal modes

A long longitudinal wave of polarisation carries its own field, which stiffens it. For a wave along the unit vector q, the dynamical matrix gains 4π(e²/4πε₀) (q·p)(q·p)′/(V q·ε∞·q) between any two polar modes. The table has the polar modes' frequencies in cm⁻¹, in order, without that field and for waves along each axis. A row needn't be one mode throughout, since the field mixes them.

| No field | q along x | q along y | q along z |
| --- | --- | --- | --- |
| 21.9 | 21.9 | 21.9 | 21.9 |
| 23.7 | 23.7 | 23.7 | 23.7 |
| 24.4 | 24.4 | 24.4 | 24.4 |
| 27.1 | 27.1 | 27.1 | 27.2 |
| 34.8 | 34.8 | 34.8 | 34.8 |
| 38.0 | 38.1 | 38.0 | 38.1 |
| 38.7 | 38.7 | 38.9 | 38.9 |
| 41.5 | 41.5 | 41.5 | 41.8 |
| 44.2 | 44.2 | 44.3 | 44.7 |
| 46.9 | 46.9 | 47.0 | 47.3 |
| 47.8 | 47.9 | 47.9 | 48.0 |
| 48.7 | 48.7 | 48.9 | 48.9 |
| 50.3 | 50.4 | 50.3 | 51.1 |
| 51.4 | 51.4 | 51.7 | 51.9 |
| 53.1 | 53.1 | 53.2 | 53.4 |
| 55.4 | 55.5 | 55.7 | 55.6 |
| 58.2 | 58.2 | 58.3 | 58.4 |
| 59.8 | 60.0 | 59.8 | 59.8 |
| 60.2 | 60.6 | 60.2 | 60.5 |
| 62.6 | 63.4 | 62.7 | 62.7 |
| 64.8 | 64.8 | 64.9 | 65.3 |
| 65.7 | 65.7 | 66.2 | 65.8 |
| 66.9 | 66.9 | 66.9 | 66.9 |
| 67.9 | 68.0 | 68.1 | 68.8 |
| 71.8 | 71.8 | 71.8 | 71.9 |
| 73.7 | 73.7 | 73.7 | 73.7 |
| 74.9 | 76.0 | 74.9 | 75.1 |
| 76.5 | 76.5 | 76.5 | 76.7 |
| 76.7 | 77.9 | 77.3 | 76.9 |
| 78.5 | 81.5 | 78.5 | 78.7 |
| 85.3 | 86.1 | 85.8 | 85.8 |
| 86.2 | 87.5 | 86.6 | 87.6 |
| 89.0 | 89.6 | 89.2 | 89.3 |
| 89.8 | 90.3 | 89.9 | 90.0 |
| 94.7 | 94.8 | 94.7 | 94.7 |
| 95.4 | 96.2 | 95.4 | 95.4 |
| 104.6 | 104.6 | 104.6 | 104.8 |
| 106.9 | 106.9 | 107.0 | 107.2 |
| 108.5 | 108.6 | 108.5 | 109.4 |
| 109.7 | 109.7 | 109.8 | 111.0 |
| 113.8 | 113.9 | 113.8 | 114.2 |
| 115.3 | 115.4 | 115.8 | 115.3 |
| 117.0 | 117.0 | 117.7 | 117.6 |
| 119.6 | 120.0 | 121.0 | 119.6 |
| 121.8 | 123.3 | 122.0 | 122.0 |
| 124.1 | 124.3 | 124.1 | 124.1 |
| 128.7 | 129.8 | 128.8 | 128.9 |
| 130.8 | 130.9 | 130.8 | 130.8 |
| 133.1 | 136.0 | 133.3 | 133.2 |
| 136.0 | 137.3 | 136.0 | 136.0 |
| 138.8 | 139.3 | 138.9 | 138.9 |
| 139.6 | 139.8 | 141.4 | 144.4 |
| 150.0 | 151.9 | 150.0 | 150.0 |
| 156.3 | 157.8 | 156.4 | 156.6 |
| 158.0 | 160.6 | 158.4 | 159.5 |
| 160.7 | 164.6 | 160.8 | 161.8 |
| 164.6 | 166.3 | 164.8 | 164.9 |
| 169.7 | 171.1 | 171.5 | 169.7 |
| 174.6 | 175.9 | 175.3 | 175.9 |
| 177.0 | 177.4 | 177.2 | 177.3 |
| 179.4 | 179.4 | 182.1 | 181.6 |
| 186.3 | 186.7 | 186.4 | 190.8 |
| 195.2 | 206.7 | 196.2 | 196.6 |
| 206.7 | 208.4 | 206.7 | 206.7 |
| 208.4 | 214.4 | 208.5 | 208.5 |
| 230.2 | 230.5 | 234.0 | 230.7 |
| 250.0 | 250.5 | 252.8 | 251.3 |
| 264.6 | 264.8 | 264.6 | 266.1 |
| 270.1 | 270.1 | 275.0 | 282.9 |
| 362.4 | 365.1 | 365.3 | 364.2 |
| 378.0 | 378.8 | 379.7 | 378.1 |
| 392.6 | 392.6 | 392.7 | 392.6 |
| 398.2 | 398.3 | 399.5 | 405.3 |
| 422.1 | 426.4 | 422.8 | 422.2 |
| 432.0 | 439.3 | 432.8 | 432.3 |

The Lyddane–Sachs–Teller relation checks the bookkeeping: the product of the squared frequencies with the field, over that without it, has to equal ε(0)/ε∞ along q. Along x the product is 2.389, and 8.567/3.586 = 2.389. Along y the product is 1.518, and 4.938/3.253 = 1.518. Along z the product is 2.111, and 7.327/3.471 = 2.111.

Over all directions the highest polar vibration reaches 440 cm⁻¹, against 432 without the field.

### Error bars

The response was calculated again on the same structure in HSE06, from a mesh of 2×2×1, to see how much rests on the functional. That run printed:

```
  ε∞ (high-frequency dielectric tensor):
        3.477548     0.022689    -0.028890
        0.022689     3.185552    -0.111881
       -0.028890    -0.111881     3.386200
  Born effective charges Z* (e; rows j = field, columns β = displacement):
    site 0:
         1.30530   -0.12889   -0.08092
         0.02404    0.94246   -0.27667
        -0.00968   -0.28966    1.14461
    site 1:
         1.28929   -0.10907   -0.08241
        -0.06417    0.89849   -0.29256
        -0.01063   -0.28906    1.27528
    site 2:
         2.73690    0.18774    0.24424
        -0.12913    1.83736   -0.07695
        -0.27519   -0.16148    2.35899
    site 3:
         2.92954    0.29275    0.29667
        -0.02418    1.74763   -0.03085
        -0.25052   -0.06339    2.19490
    site 4:
        -1.06067   -0.39232    0.29308
        -0.36393   -1.33928    0.50301
         0.19031    0.37249   -1.09715
    site 5:
        -1.09065   -0.02199    0.12872
         0.04308   -0.54551    0.06114
         0.16628    0.05457   -1.51090
    site 6:
        -1.34333    0.02652    0.05720
        -0.05182   -1.09312    0.14901
         0.21748    0.15742   -0.41956
    site 7:
        -0.61962   -0.33709   -0.08932
        -0.21893   -1.21750    0.57031
        -0.24079    0.33687   -1.67505
    site 8:
        -1.41266    0.28306   -0.18820
         0.28190   -0.58019   -0.04693
        -0.12814    0.01179   -1.01800
    site 9:
        -1.47196   -0.06880    0.33631
        -0.07296   -1.04447    0.23885
         0.33359    0.24321   -0.93990
    site 10:
        -1.11123   -0.29392    0.15878
        -0.32264   -1.24600    0.33143
         0.13904    0.35234   -1.03341
    site 11:
        -1.47575    0.26710   -0.24042
         0.26059   -0.70750    0.04152
        -0.26596    0.05052   -1.26727
    site 12:
        -1.56930   -0.13832    0.52409
        -0.11848   -1.10501    0.17704
         0.52079    0.18368   -0.74460
    site 13:
        -1.17224    0.01077   -0.44551
        -0.05534   -0.66779    0.06306
        -0.42660    0.15769   -1.60080
    site 14:
        -1.59979    0.41439   -0.29631
         0.41206   -0.64858   -0.06484
        -0.30363   -0.03471   -1.19041
    site 15:
        -1.57947   -0.25571    0.18169
        -0.05767   -0.94542   -0.11481
         0.26223   -0.11279   -0.50915
    site 16:
        -1.25755    0.08654    0.05864
         0.08105   -1.05860    0.13846
         0.18331    0.14864   -0.45878
    site 17:
        -0.71299   -0.22472   -0.25512
        -0.29024   -1.07151    0.37104
        -0.13082    0.56080   -1.70314
    site 18:
        -1.11325    0.04912   -0.25160
         0.00016   -0.76301    0.09707
        -0.31902    0.11919   -1.50858
    site 19:
        -1.50046    0.37169   -0.18907
         0.32674   -0.47047   -0.18897
        -0.10658   -0.14053   -1.00219
    site 20:
        -1.42409   -0.24297    0.14794
        -0.07655   -0.93572   -0.05339
         0.24918   -0.03080   -0.71502
    site 21:
        -0.96456   -0.05060    0.19650
        -0.00768   -0.56344   -0.01575
         0.28817   -0.03830   -1.56198
    site 22:
         3.98902    0.25807    0.08465
         0.21961    2.80399   -0.42185
         0.07659   -0.48815    3.34206
    site 23:
         3.61544   -0.17302   -0.10945
        -0.14516    2.74742   -0.64145
        -0.02866   -0.65943    3.56883
    site 24:
         3.30838    0.25845   -0.18961
         0.28146    2.37913   -0.22322
        -0.04053   -0.18370    2.91919
    site 25:
         3.30571   -0.06878   -0.29058
         0.06821    2.64663   -0.29369
        -0.09021   -0.25721    3.15203
  Z* charge neutrality: 4.934e-6 e pre-enforcement
```

Its mean ε∞ is 3.3498, and its Born charges differ from the first run's by at most 0.029 e. Our DFT code warns that this run's mesh is coarse for a field.

The mean of ε∞ is 3.44 ± 0.04. Worked out again, it changes by 0.033 with ε∞ raised by the program's estimate of its error. With the field's response in HSE06 instead it is 3.35, which the error bar leaves out.

The mean static permittivity is 6.94 ± 0.20. Worked out again, it changes by 0.006 with every frequency raised by 0.05%, as the tests moved the first frozen mode, with its noise added in quadrature; by 0.195 with the Born charges raised by the program's estimate of their error; by 0.033 with ε∞ raised by the program's estimate of its error. In quadrature those give 0.198. With the field's response in HSE06 instead it is 6.87, which the error bar leaves out.

The error bars are numerical, and rounded up. They leave out the functional's own error, which is usually the larger, and all effects of temperature.


```
Our DFT code, r²SCAN, ε∞ and the Born charges: 26 atoms (P1 at rest), 3×3×2 k-points, 500 eV, 140 s on one NVIDIA H100 GPU
Our DFT code, HSE06, ε∞ and the Born charges: 26 atoms (P1 at rest), 2×2×1 k-points, 500 eV, 17.5 min on 12 CPU threads (AMD EPYC 7R13 Processor)
```

### Limits

The static value is harmonic, at 0 K and fixed cell shape, and leaves out any conduction by ions or electrons.

## Raman spectrum: polymorph F1 of LiErAlPbBr9

The state of this polymorph that was run is F1-1.

### The Raman tensors

A vibration scatters light if it changes the polarisability. The modes are from r²SCAN+rVV10. Third-order perturbation theory in r²SCAN, in our DFT code, gives how a shift of each atom changes the cell's polarisability. It bounds its own error by the change between its k-meshes and by a sum rule.

The log of the vibrations tells of the 4f electrons.

It returned these slopes of the polarisability in Å², for a shift of each atom along each axis, and 0.496 Å² as the bound on any one's error. They were then made to sum to zero over the atoms, and averaged over the symmetry.

| Atom | Shift | xx | yy | zz | yz | xz | xy |
| --- | --- | --- | --- | --- | --- | --- | --- |
| Li1 | x | 0.1033 | -0.9209 | 0.5749 | 0.4573 | 0.2839 | -0.1599 |
| Li1 | y | 0.0158 | 0.5398 | 0.5493 | -0.3612 | -0.0810 | 0.3524 |
| Li1 | z | -0.1612 | -0.6325 | -1.2762 | 0.2238 | -0.5123 | -0.1337 |
| Li2 | x | -0.2050 | 0.4452 | -0.4370 | -0.3447 | 0.0073 | 0.2147 |
| Li2 | y | -0.1390 | -0.4476 | -0.0661 | 0.2869 | 0.0880 | -0.5939 |
| Li2 | z | 0.1225 | 0.4384 | 1.0700 | -0.1605 | 0.4765 | 0.3435 |
| Al1 | x | 1.7220 | 1.8444 | -2.8454 | -1.6423 | -0.4442 | 0.9451 |
| Al1 | y | 0.6831 | -1.3209 | -1.4868 | 0.7255 | -0.9290 | -0.5163 |
| Al1 | z | -0.1751 | -0.1926 | 1.2417 | -0.6221 | 0.1393 | 1.3496 |
| Al2 | x | -1.2681 | -1.7032 | 3.1649 | 1.1666 | 0.7881 | -1.6403 |
| Al2 | y | -1.0945 | 1.2964 | 1.6898 | -0.8984 | 0.9863 | 0.6653 |
| Al2 | z | 0.2555 | 0.4503 | -1.8556 | 1.0743 | -1.0602 | -1.0877 |
| Br1 | x | -4.7217 | -1.2237 | -1.6718 | 0.3512 | 1.4045 | -3.1480 |
| Br1 | y | -4.0817 | -10.4877 | -3.9906 | 0.5127 | 0.1227 | -1.7100 |
| Br1 | z | 1.3372 | -0.4382 | 3.4030 | -2.7137 | -1.6975 | 0.4991 |
| Br2 | x | -4.4953 | -1.8642 | -3.6936 | 0.9895 | -0.9683 | 0.5340 |
| Br2 | y | -1.3339 | -5.3454 | 1.7677 | 2.1908 | 0.9127 | -1.5802 |
| Br2 | z | 0.8493 | 2.3274 | 10.9282 | 2.0733 | -0.9397 | 0.7233 |
| Br3 | x | 4.4101 | 5.5274 | 1.0172 | -0.8836 | -0.2630 | 0.1795 |
| Br3 | y | -2.2267 | -10.2134 | -3.4582 | 0.1989 | -0.5961 | 2.9348 |
| Br3 | z | 0.0531 | -0.0818 | 1.6552 | -3.0546 | 0.9221 | -0.2194 |
| Br4 | x | 5.4488 | 1.8374 | 0.2011 | -0.3746 | -0.0395 | 3.0212 |
| Br4 | y | 3.7964 | 8.1656 | 2.2328 | 2.5451 | 0.1252 | 1.8938 |
| Br4 | z | -0.0013 | 3.8059 | -1.0152 | 0.5909 | 0.2095 | -0.1912 |
| Br5 | x | -0.2706 | 1.5898 | 0.0225 | 0.6784 | 1.5064 | -1.3103 |
| Br5 | y | 0.0160 | 6.3597 | 2.6280 | 3.4685 | 0.2632 | 0.6874 |
| Br5 | z | 3.9282 | 4.3766 | 9.0394 | 1.6351 | -0.2476 | -0.1441 |
| Br6 | x | -0.4168 | -1.3063 | -0.0716 | 1.0069 | -1.2069 | 0.0330 |
| Br6 | y | 0.7233 | 6.7669 | 2.9288 | 1.2830 | 1.1607 | -1.5243 |
| Br6 | z | -0.7332 | 2.3608 | 0.1856 | 1.9107 | -0.6381 | 1.3137 |
| Br7 | x | 2.4846 | -0.1257 | 1.6527 | 0.3164 | 0.0813 | 1.1638 |
| Br7 | y | 2.5167 | 6.0289 | 3.5920 | 0.9547 | 0.7976 | -0.0136 |
| Br7 | z | 0.4860 | 1.9113 | -1.2783 | 2.4090 | 1.4065 | 0.3286 |
| Br8 | x | 0.7148 | -0.5187 | 2.1593 | -0.3312 | -0.4056 | 0.7893 |
| Br8 | y | -0.1165 | -3.8910 | -2.7356 | -2.8944 | -0.4978 | -0.3524 |
| Br8 | z | -0.9182 | -2.9665 | -5.3569 | -1.4744 | 2.1541 | -0.5172 |
| Br9 | x | 1.4936 | 2.0827 | 0.1541 | -1.2073 | 1.0432 | 0.0195 |
| Br9 | y | -0.6926 | -6.9356 | -3.1385 | -0.9967 | -1.0623 | 1.7204 |
| Br9 | z | 0.2294 | -1.7491 | -0.8918 | -2.4452 | -0.0978 | -0.7756 |
| Br10 | x | 4.9142 | 1.4331 | 1.8978 | -0.3778 | 2.1300 | 0.4667 |
| Br10 | y | 1.7342 | 2.5672 | 1.6329 | 4.3086 | -0.4843 | 2.0051 |
| Br10 | z | 3.7775 | 4.6011 | 10.5375 | 0.9515 | 1.1180 | -0.5057 |
| Br11 | x | -1.7862 | -0.0249 | -2.9985 | -0.5035 | 1.4810 | -0.5470 |
| Br11 | y | 0.3727 | 4.0403 | 2.2247 | 3.1948 | -0.9657 | -0.4150 |
| Br11 | z | 1.8885 | 3.2764 | 3.3195 | 1.5982 | -2.5711 | -0.7044 |
| Br12 | x | -0.7827 | -0.4624 | -0.7542 | 0.3281 | -1.1575 | 1.5896 |
| Br12 | y | 4.2833 | 7.8584 | 3.1193 | 0.5067 | 0.0211 | -0.4459 |
| Br12 | z | -0.9847 | 0.1402 | 3.4377 | 1.9096 | -0.3040 | 0.3863 |
| Br13 | x | -5.8683 | -5.8874 | -1.7360 | 1.5609 | 0.1334 | 0.0944 |
| Br13 | y | 2.0727 | 9.1544 | 3.2027 | -0.2530 | 1.0577 | -2.9926 |
| Br13 | z | 0.0811 | -0.0538 | -1.1252 | 2.7473 | -0.8025 | 0.5069 |
| Br14 | x | -5.9689 | -0.9688 | -1.6357 | -0.4726 | -1.1619 | -1.8217 |
| Br14 | y | -3.0837 | -3.9760 | -1.8963 | -4.5692 | -0.5053 | -1.5393 |
| Br14 | z | -2.3789 | -5.5625 | -4.0804 | -1.3392 | -0.9155 | 0.1178 |
| Br15 | x | -2.2224 | -0.5840 | 0.2905 | 0.6648 | -1.7125 | -0.4012 |
| Br15 | y | -1.5154 | -2.9053 | -2.0079 | -3.7580 | 1.0187 | -0.6433 |
| Br15 | z | -2.8346 | -3.6714 | -3.6146 | -0.9983 | 0.6328 | 0.6223 |
| Br16 | x | 0.9799 | -1.4356 | 0.4700 | -0.6690 | -1.8091 | 1.2572 |
| Br16 | y | -0.2539 | -6.2148 | -2.2805 | -3.5290 | 0.1453 | -0.7166 |
| Br16 | z | -4.7312 | -4.8384 | -8.0363 | -1.5315 | 0.4797 | 0.5741 |
| Br17 | x | -0.7110 | 0.2751 | 0.3444 | -0.2310 | 1.2102 | -1.4759 |
| Br17 | y | -3.9502 | -7.3886 | -3.2459 | -0.3589 | -0.2105 | 0.3227 |
| Br17 | z | 0.9668 | -0.2564 | -3.4576 | -1.7787 | 0.7140 | -0.6979 |
| Br18 | x | 4.9956 | 1.9588 | 3.8709 | -0.4933 | 0.7153 | -0.1899 |
| Br18 | y | 1.3839 | 5.1846 | -1.7689 | -2.3351 | -0.6786 | 1.6218 |
| Br18 | z | -0.5004 | -2.4235 | -9.6639 | -2.3322 | 0.8687 | -0.7249 |
| Er1 | x | -0.3260 | 1.2805 | -1.5251 | -0.5178 | 0.7414 | -0.6153 |
| Er1 | y | -0.9759 | -1.4250 | -0.4699 | 1.0429 | -0.5220 | -0.4369 |
| Er1 | z | 1.5751 | 0.4375 | 2.7086 | -0.3081 | 0.4544 | 0.7641 |
| Er2 | x | -0.0784 | -2.4746 | 1.6469 | 1.7272 | -1.7031 | 0.7997 |
| Er2 | y | 1.0034 | -0.2572 | 0.5924 | -0.0848 | 1.0322 | 1.1884 |
| Er2 | z | -0.6532 | -0.9957 | -1.8070 | 1.3989 | -0.4625 | -1.4867 |
| Pb1 | x | 1.8411 | -0.4941 | -1.2199 | -0.5835 | -5.1681 | 5.0715 |
| Pb1 | y | 4.9894 | 4.4086 | -1.2487 | -4.5158 | 0.1632 | 0.0123 |
| Pb1 | z | -7.0907 | -4.3694 | -15.5040 | -0.3957 | -0.9195 | -0.8787 |
| Pb2 | x | 0.0134 | 1.7203 | 1.1213 | -0.6149 | 4.5137 | -4.8696 |
| Pb2 | y | -4.1270 | -1.5624 | 1.6334 | 3.3355 | -1.3623 | 0.0760 |
| Pb2 | z | 5.6123 | 4.1059 | 11.4366 | 0.6319 | 1.5928 | 0.5380 |

Summing over the atoms with a mode's eigenvector, over the roots of the masses, gives its Raman tensor, in Å²/√amu. A degenerate mode has one for each partner.

| cm⁻¹ | Symmetry | xx | yy | zz | yz | xz | xy |
| --- | --- | --- | --- | --- | --- | --- | --- |
| 21.9 | A | -0.024 | -0.091 | 0.014 | -0.029 | -0.060 | 0.095 |
| 23.7 | A | 0.034 | 0.066 | -0.035 | 0.018 | -0.043 | 0.029 |
| 24.4 | A | -0.013 | 0.128 | -0.111 | -0.085 | 0.025 | -0.096 |
| 27.1 | A | -0.003 | 0.016 | -0.045 | -0.014 | 0.014 | -0.066 |
| 34.8 | A | 0.100 | 0.110 | 0.109 | 0.010 | 0.073 | -0.041 |
| 38.0 | A | 0.091 | 0.112 | -0.230 | -0.141 | 0.073 | -0.166 |
| 38.7 | A | 0.029 | -0.069 | -0.090 | 0.028 | -0.050 | 0.101 |
| 41.5 | A | -0.095 | 0.086 | 0.153 | 0.081 | -0.024 | 0.069 |
| 44.2 | A | 0.156 | -0.149 | -0.127 | -0.031 | 0.033 | 0.005 |
| 46.9 | A | -0.135 | 0.003 | 0.069 | 0.110 | -0.018 | 0.048 |
| 47.8 | A | 0.003 | 0.164 | -0.155 | 0.033 | 0.031 | 0.018 |
| 48.7 | A | -0.153 | -0.023 | 0.321 | -0.131 | 0.046 | -0.154 |
| 50.3 | A | -0.004 | 0.200 | -0.116 | 0.105 | -0.087 | 0.042 |
| 51.4 | A | 0.024 | -0.145 | 0.143 | -0.056 | -0.118 | 0.104 |
| 53.1 | A | 0.191 | -0.352 | 0.165 | -0.089 | -0.020 | 0.156 |
| 55.4 | A | 0.150 | -0.024 | -0.127 | -0.030 | 0.259 | -0.078 |
| 58.2 | A | 0.190 | 0.025 | -0.022 | -0.128 | 0.164 | -0.059 |
| 59.8 | A | -0.224 | -0.037 | 0.003 | 0.241 | -0.051 | 0.194 |
| 60.2 | A | 0.106 | -0.390 | 0.085 | -0.071 | -0.049 | 0.151 |
| 62.6 | A | 0.015 | -0.109 | 0.050 | -0.170 | 0.087 | -0.163 |
| 64.8 | A | -0.121 | 0.273 | -0.115 | -0.039 | 0.017 | -0.091 |
| 65.7 | A | 0.108 | -0.146 | -0.116 | 0.019 | 0.063 | 0.082 |
| 66.9 | A | 0.181 | -0.046 | -0.044 | -0.072 | 0.227 | -0.133 |
| 67.9 | A | -0.239 | 0.293 | -0.142 | 0.062 | 0.019 | -0.118 |
| 71.8 | A | -0.080 | -0.371 | 0.251 | 0.191 | 0.171 | -0.174 |
| 73.7 | A | -0.683 | 0.319 | 0.537 | 0.591 | 0.037 | -0.366 |
| 74.9 | A | -0.007 | 0.037 | 0.167 | -0.046 | -0.120 | 0.009 |
| 76.5 | A | 0.075 | -0.176 | 0.282 | -0.364 | 0.038 | 0.025 |
| 76.7 | A | -0.033 | -0.153 | -0.033 | 0.108 | -0.134 | 0.068 |
| 78.5 | A | -0.111 | 0.143 | -0.116 | 0.028 | 0.106 | -0.063 |
| 85.3 | A | 0.045 | -0.033 | -0.165 | 0.243 | 0.012 | 0.168 |
| 86.2 | A | 0.134 | 0.032 | -0.182 | 0.162 | -0.007 | 0.059 |
| 89.0 | A | -0.065 | 0.233 | 0.008 | 0.061 | 0.196 | -0.112 |
| 89.8 | A | 0.031 | -0.062 | 0.172 | 0.316 | -0.220 | 0.142 |
| 94.7 | A | -0.020 | 0.315 | -0.314 | -0.082 | 0.175 | -0.027 |
| 95.4 | A | 0.035 | 0.084 | 0.030 | -0.014 | 0.230 | -0.065 |
| 104.6 | A | -0.199 | -0.410 | 0.485 | -0.369 | -0.036 | -0.236 |
| 106.9 | A | 0.094 | 0.120 | 0.684 | 0.398 | 0.060 | -0.187 |
| 108.5 | A | 0.176 | 0.205 | 0.202 | 0.459 | -0.008 | 0.056 |
| 109.7 | A | -0.207 | 0.303 | 0.115 | 0.307 | 0.145 | 0.028 |
| 113.8 | A | -0.343 | -0.288 | 0.520 | -0.036 | 0.052 | 0.063 |
| 115.3 | A | -0.297 | 0.501 | 0.040 | 0.118 | -0.111 | 0.061 |
| 117.0 | A | -0.199 | 0.658 | -0.058 | 0.177 | 0.268 | -0.251 |
| 119.6 | A | 0.155 | 0.038 | -0.244 | -0.352 | 0.170 | -0.354 |
| 121.8 | A | -0.034 | -0.227 | -0.238 | -0.326 | 0.184 | -0.257 |
| 124.1 | A | 0.045 | -0.301 | 0.484 | 0.101 | -0.191 | 0.260 |
| 128.7 | A | -0.158 | -0.172 | 0.069 | 0.026 | -0.042 | 0.088 |
| 130.8 | A | 0.043 | -0.066 | 0.077 | -0.003 | -0.035 | -0.148 |
| 133.1 | A | 0.032 | 0.405 | -0.398 | -0.169 | -0.255 | 0.214 |
| 136.0 | A | -0.042 | 0.032 | -0.319 | -0.004 | -0.208 | 0.102 |
| 138.8 | A | 0.400 | 0.407 | 0.339 | 0.008 | -0.048 | -0.026 |
| 139.6 | A | 0.589 | 0.886 | 0.490 | 0.301 | 0.094 | 0.258 |
| 150.0 | A | 0.041 | 0.168 | 0.048 | -0.045 | 0.165 | -0.063 |
| 156.3 | A | -0.265 | -0.394 | -0.342 | 0.143 | 0.041 | -0.179 |
| 158.0 | A | 1.082 | 0.970 | 1.247 | -0.088 | 0.127 | 0.287 |
| 160.7 | A | -0.664 | -1.774 | -1.332 | -0.502 | 0.091 | 0.076 |
| 164.6 | A | -0.233 | -0.235 | -0.147 | -0.065 | 0.090 | -0.121 |
| 169.7 | A | -0.296 | -0.257 | -0.174 | -0.163 | -0.047 | -0.210 |
| 174.6 | A | 0.256 | 0.281 | -0.210 | 0.168 | 0.301 | 0.079 |
| 177.0 | A | 0.252 | -0.304 | 0.477 | 0.465 | -0.257 | 0.159 |
| 179.4 | A | 0.359 | 0.440 | 0.300 | 0.003 | -0.047 | 0.054 |
| 186.3 | A | 0.047 | -0.202 | 0.583 | 0.168 | 0.190 | -0.185 |
| 195.2 | A | 0.072 | 0.271 | -0.130 | -0.099 | 0.011 | -0.050 |
| 206.7 | A | -1.056 | -1.671 | -1.485 | -0.149 | -0.016 | 0.110 |
| 208.4 | A | -0.776 | -1.394 | -1.120 | -0.125 | 0.013 | 0.128 |
| 230.2 | A | -0.333 | -0.400 | -0.669 | -0.020 | -0.235 | -0.252 |
| 250.0 | A | -0.127 | -0.435 | -0.319 | 0.158 | -0.051 | -0.216 |
| 264.6 | A | 0.011 | -0.309 | 0.149 | 0.191 | 0.009 | -0.074 |
| 270.1 | A | 0.091 | 0.052 | 0.496 | 0.036 | 0.111 | -0.024 |
| 362.4 | A | -0.098 | 0.103 | 0.440 | 0.094 | 0.132 | -0.088 |
| 378.0 | A | 0.210 | -0.244 | -0.713 | -0.004 | -0.189 | 0.067 |
| 392.6 | A | -0.148 | -0.010 | 0.572 | -0.332 | 0.202 | 0.337 |
| 398.2 | A | 0.069 | 0.130 | -0.103 | 0.091 | -0.100 | -0.007 |
| 422.1 | A | -0.146 | -0.520 | 0.562 | 0.278 | 0.061 | -0.234 |
| 432.0 | A | -0.335 | -0.675 | 0.544 | 0.408 | -0.025 | -0.087 |

### The lines of a powder

A powder sees only a tensor's mean a and its anisotropy γ, summed in squares over any partners. The activity, here for each primitive cell, is 45a² + 7γ², and the depolarisation ratio is 3γ²/(45a² + 4γ²), which is 0.75 unless the mode keeps the whole symmetry. For the strongest line, at 74 cm⁻¹ (A), a² = 0.0033 and γ² = 2.7238 Å⁴/amu, so 45a² + 7γ² = 19.22. A line's area is the activity times (ν₀ − ν)⁴ (n + 1)/ν, where ν₀ is the laser's 18,797 cm⁻¹ and n is the mode's occupation, here 2.359 at 300 K. These modes include polar ones. Light that is sent straight back makes a wave along its own path, whose field mixes those modes and moves some of their scattering to other frequencies. So the waves were found for 300 directions, and each one's scattering was shared among the modes that it is made of, with a weight of 1/(1 + (Δ/15 cm⁻¹)⁴) for its distance Δ from each. That usually lowers a polar line's activity, and mixing can raise it. The depolarisation ratios are those of the plain tensors. For this line the activity that is seen becomes 19.17. As the share of the light that is sent straight back, this line's is 77.4 × 10⁻⁹ per cm and steradian.

| cm⁻¹ | Symmetry | a² | γ² | Activity (Å⁴/amu) | Activity seen | Depolarisation | Area (strongest = 100) | Kinetic energy and motion |
| --- | --- | --- | --- | --- | --- | --- | --- | --- |
| 21.9 | A | 0.0011 | 0.0485 | 0.390 | 0.392 | 0.59 | 20.8 | Br 61%, Pb 24% |
| 23.7 | A | 0.0005 | 0.0170 | 0.140 | 0.142 | 0.57 | 6.5 | Br 60%, Pb 27% |
| 24.4 | A | 0 | 0.0948 | 0.663 | 0.659 | 0.75 | 28.3 | Br 59%, Pb 31% |
| 27.1 | A | 0.0001 | 0.0173 | 0.126 | 0.127 | 0.70 | 4.4 | Br 64%, Er 19% |
| 34.8 | A | 0.0113 | 0.0212 | 0.656 | 0.655 | 0.11 | 14.1 | Pb 46%, Br 46% |
| 38.0 | A | 0.0001 | 0.268 | 1.88 | 1.91 | 0.75 | 34.8 | Br 66%, Pb 21% |
| 38.7 | A | 0.0019 | 0.0523 | 0.451 | 0.432 | 0.53 | 7.6 | Br 73%, Er 16% |
| 41.5 | A | 0.0023 | 0.0850 | 0.700 | 0.756 | 0.57 | 11.7 | Br 73%, Pb 22% |
| 44.2 | A | 0.0016 | 0.0929 | 0.722 | 0.661 | 0.63 | 9.0 | Br 80% |
| 46.9 | A | 0.0004 | 0.0767 | 0.557 | 0.598 | 0.70 | 7.3 | Br 72% |
| 47.8 | A | 0 | 0.0837 | 0.586 | 0.807 | 0.75 | 9.5 | Br 71%, Er 16% |
| 48.7 | A | 0.0024 | 0.309 | 2.27 | 2.02 | 0.69 | 22.8 | Br 73%, Pb 17% |
| 50.3 | A | 0.0007 | 0.138 | 0.999 | 1.17 | 0.71 | 12.4 | Br 80% |
| 51.4 | A | 0.0001 | 0.146 | 1.03 | 1.31 | 0.75 | 13.4 | Br 86% |
| 53.1 | A | 0 | 0.379 | 2.66 | 2.28 | 0.75 | 21.9 | Br 90% |
| 55.4 | A | 0 | 0.280 | 1.96 | 1.99 | 0.75 | 17.7 | Br 82% |
| 58.2 | A | 0.0041 | 0.177 | 1.43 | 1.31 | 0.59 | 10.6 | Br 86% |
| 59.8 | A | 0.0074 | 0.339 | 2.71 | 2.83 | 0.60 | 21.8 | Br 86% |
| 60.2 | A | 0.0044 | 0.327 | 2.49 | 2.61 | 0.65 | 19.8 | Br 74%, Pb 17% |
| 62.6 | A | 0.0002 | 0.210 | 1.48 | 1.28 | 0.74 | 9.0 | Br 77%, Pb 20% |
| 64.8 | A | 0.0002 | 0.183 | 1.29 | 1.51 | 0.74 | 10.0 | Br 92% |
| 65.7 | A | 0.0026 | 0.0915 | 0.760 | 0.697 | 0.57 | 4.5 | Br 88% |
| 66.9 | A | 0.0009 | 0.275 | 1.96 | 1.93 | 0.72 | 12.1 | Br 82% |
| 67.9 | A | 0.0009 | 0.295 | 2.10 | 1.93 | 0.73 | 11.7 | Br 92% |
| 71.8 | A | 0.0044 | 0.579 | 4.25 | 4.22 | 0.69 | 23.1 | Br 85% |
| 73.7 | A | 0.0033 | 2.72 | 19.2 | 19.2 | 0.74 | 100.0 | Br 88% |
| 74.9 | A | 0.0043 | 0.0747 | 0.718 | 1.11 | 0.45 | 5.6 | Br 70%, Er 17% |
| 76.5 | A | 0.0036 | 0.561 | 4.09 | 3.86 | 0.70 | 18.8 | Br 59%, Er 25% |
| 76.7 | A | 0.0053 | 0.117 | 1.06 | 1.33 | 0.50 | 6.4 | Br 65%, Pb 24% |
| 78.5 | A | 0.0008 | 0.114 | 0.832 | 0.850 | 0.70 | 3.9 | Br 71%, Pb 22%; stretches Pb–Br |
| 85.3 | A | 0.0026 | 0.296 | 2.19 | 2.01 | 0.68 | 8.0 | Br 89%; bends AlBr₄ groups |
| 86.2 | A | 0 | 0.168 | 1.18 | 1.44 | 0.75 | 5.6 | Br 86% |
| 89.0 | A | 0.0035 | 0.236 | 1.81 | 2.13 | 0.64 | 7.9 | Br 75%, Er 23% |
| 89.8 | A | 0.0022 | 0.547 | 3.93 | 3.01 | 0.72 | 10.9 | Br 76%, Er 18% |
| 94.7 | A | 0 | 0.411 | 2.88 | 2.52 | 0.75 | 8.3 | Br 89% |
| 95.4 | A | 0.0025 | 0.174 | 1.33 | 1.64 | 0.65 | 5.3 | Br 89% |
| 104.6 | A | 0.0017 | 1.23 | 8.72 | 8.79 | 0.74 | 24.2 | Br 96% |
| 106.9 | A | 0.0896 | 0.925 | 10.5 | 11.6 | 0.36 | 30.6 | Br 97%; bends AlBr₄ groups |
| 108.5 | A | 0.0378 | 0.642 | 6.19 | 5.66 | 0.45 | 14.6 | Br 93%; bends AlBr₄ groups |
| 109.7 | A | 0.0050 | 0.547 | 4.05 | 3.83 | 0.68 | 9.7 | Br 92%; bends AlBr₄ groups |
| 113.8 | A | 0.0014 | 0.725 | 5.13 | 5.20 | 0.73 | 12.3 | Br 91%; bends AlBr₄ groups |
| 115.3 | A | 0.0066 | 0.572 | 4.30 | 6.00 | 0.66 | 13.9 | Br 91%; bends AlBr₄ groups |
| 117.0 | A | 0.0178 | 1.13 | 8.72 | 7.45 | 0.64 | 16.8 | Br 91%; bends AlBr₄ groups |
| 119.6 | A | 0.0003 | 0.960 | 6.73 | 7.34 | 0.75 | 15.9 | Br 89%; stretches Pb–Br |
| 121.8 | A | 0.0277 | 0.658 | 5.85 | 4.90 | 0.51 | 10.3 | Br 91%; bends AlBr₄ groups |
| 124.1 | A | 0.0058 | 0.807 | 5.91 | 5.22 | 0.69 | 10.6 | Br 90%; bends AlBr₄ groups |
| 128.7 | A | 0.0076 | 0.0855 | 0.940 | 1.51 | 0.38 | 2.9 | Br 88%; stretches Er–Br |
| 130.8 | A | 0.0003 | 0.0862 | 0.618 | 0.984 | 0.72 | 1.8 | Br 97%; stretches Er–Br |
| 133.1 | A | 0.0002 | 0.903 | 6.33 | 5.64 | 0.75 | 10.1 | Br 78%; stretches Pb–Br |
| 136.0 | A | 0.0121 | 0.264 | 2.39 | 2.74 | 0.49 | 4.8 | Br 92%; stretches Er–Br |
| 138.8 | A | 0.146 | 0.0132 | 6.65 | 5.87 | 0.01 | 9.8 | Br 97%; stretches Er–Br |
| 139.6 | A | 0.429 | 0.625 | 23.7 | 28.5 | 0.09 | 47.2 | Br 87%; stretches Pb–Br |
| 150.0 | A | 0.0073 | 0.115 | 1.13 | 6.03 | 0.44 | 8.8 | Br 54%, Li 25%, Er 20%; stretches Er–Br |
| 156.3 | A | 0.111 | 0.175 | 6.24 | 18.3 | 0.09 | 25.0 | Br 71%, Er 25%; stretches Er–Br |
| 158.0 | A | 1.21 | 0.377 | 57.1 | 42.6 | 0.02 | 57.0 | Br 79%, Pb 16%; stretches Pb–Br |
| 160.7 | A | 1.58 | 1.73 | 83.2 | 64.3 | 0.07 | 83.7 | Br 93%; stretches Er–Br |
| 164.6 | A | 0.0420 | 0.0890 | 2.51 | 6.20 | 0.12 | 7.7 | Br 92%; stretches Er–Br |
| 169.7 | A | 0.0588 | 0.230 | 4.26 | 5.07 | 0.19 | 6.0 | Br 49%, Er 27%, Li 23%; stretches Er–Br |
| 174.6 | A | 0.0119 | 0.605 | 4.77 | 6.83 | 0.61 | 7.7 | Br 54%, Er 28%, Li 16%; stretches Er–Br |
| 177.0 | A | 0.0200 | 1.41 | 10.8 | 12.1 | 0.65 | 13.3 | Br 50%, Er 31%, Li 19%; stretches Er–Br |
| 179.4 | A | 0.134 | 0.0305 | 6.25 | 5.20 | 0.01 | 5.6 | Br 64%, Er 29%; stretches Er–Br |
| 186.3 | A | 0.0204 | 0.778 | 6.36 | 5.28 | 0.58 | 5.4 | Li 36%, Br 34%, Er 28%; stretches Er–Br |
| 195.2 | A | 0.0050 | 0.158 | 1.33 | 2.85 | 0.55 | 2.7 | Li 73%, Br 16% |
| 206.7 | A | 1.97 | 0.402 | 91.5 | 90.8 | 0.01 | 77.7 | Br 100%; stretches Al–Br symmetrically |
| 208.4 | A | 1.20 | 0.384 | 56.8 | 54.7 | 0.02 | 46.1 | Br 100%; stretches Al–Br symmetrically |
| 230.2 | A | 0.218 | 0.452 | 13.0 | 13.0 | 0.12 | 9.3 | Li 88% |
| 250.0 | A | 0.0864 | 0.294 | 5.95 | 5.53 | 0.17 | 3.5 | Li 88% |
| 264.6 | A | 0.0025 | 0.291 | 2.15 | 1.97 | 0.68 | 1.1 | Li 86% |
| 270.1 | A | 0.0452 | 0.224 | 3.60 | 2.88 | 0.23 | 1.6 | Li 93% |
| 362.4 | A | 0.0220 | 0.323 | 3.25 | 4.19 | 0.42 | 1.5 | Al 78%, Br 19%; stretches Al–Br out of phase |
| 378.0 | A | 0.0621 | 0.759 | 8.11 | 7.08 | 0.39 | 2.4 | Al 81%, Br 19%; stretches Al–Br out of phase |
| 392.6 | A | 0.0191 | 1.23 | 9.49 | 9.42 | 0.64 | 3.0 | Al 80%, Br 19%; stretches Al–Br out of phase |
| 398.2 | A | 0.0010 | 0.0983 | 0.735 | 0.624 | 0.67 | 0.2 | Al 81%, Br 18%; stretches Al–Br out of phase |
| 422.1 | A | 0.0012 | 1.31 | 9.24 | 13.0 | 0.74 | 3.8 | Al 84%, Br 16%; stretches Al–Br out of phase |
| 432.0 | A | 0.0241 | 1.71 | 13.1 | 8.85 | 0.65 | 2.5 | Al 83%, Br 16%; stretches Al–Br out of phase |

The Raman tensors are static ones, which hold for a laser well below the crystal's electronic transitions. The laser's 2.33 eV is 1.74 eV below the smallest calculated gap. The 4f levels of Er are in the core, so the gaps and the tensors leave out their transitions. Any that lie near or below the laser's energy could add resonance, luminescence or electronic Raman lines to a measured spectrum.

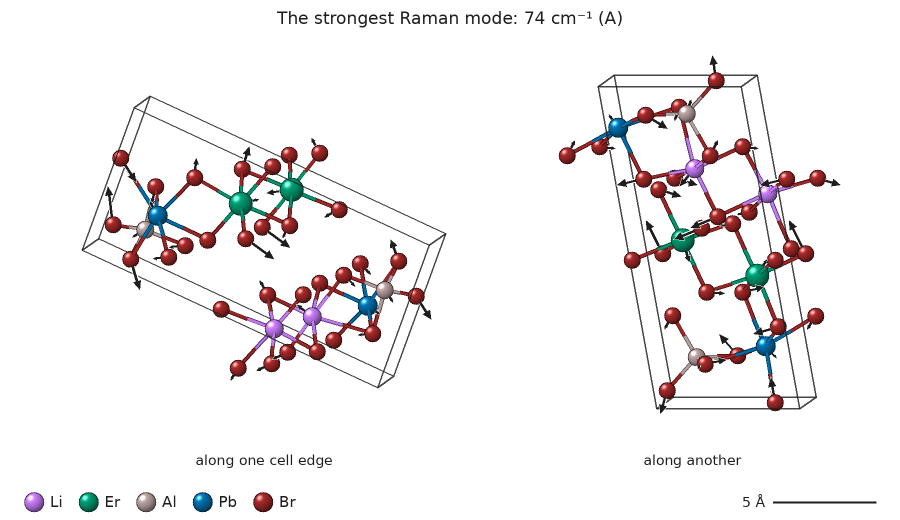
The strongest Raman mode of polymorph F1 of LiErAlPbBr9, at 74 cm⁻¹ (A). Its kinetic energy and motion: Br 88%. The arrows give the atoms' displacements, much enlarged and seen along two edges of the cell. Those under 15% of the largest are left out.

With each line a Lorentzian of 6 cm⁻¹, an assumed width, the spectrum's peaks are as follows, in % of the tallest.

| cm⁻¹ | Height |
| --- | --- |
| 24 | 37.6 |
| 38 | 44.8 |
| 50 | 55.9 |
| 60 | 57.1 |
| 74 | 100.0 |
| 89 | 26.4 |
| 94 | 21.0 |
| 107 | 49.4 |
| 116 | 39.5 |
| 140 | 45.9 |
| 160 | 91.0 |
| 176 | 20.4 |
| 186 | 9.4 |
| 207 | 77.6 |
| 230 | 8.2 |
| 250 | 3.3 |
| 265 | 1.7 |
| 270 | 1.8 |
| 362 | 1.2 |
| 378 | 1.8 |
| 392 | 2.2 |
| 422 | 2.8 |
| 432 | 2.0 |

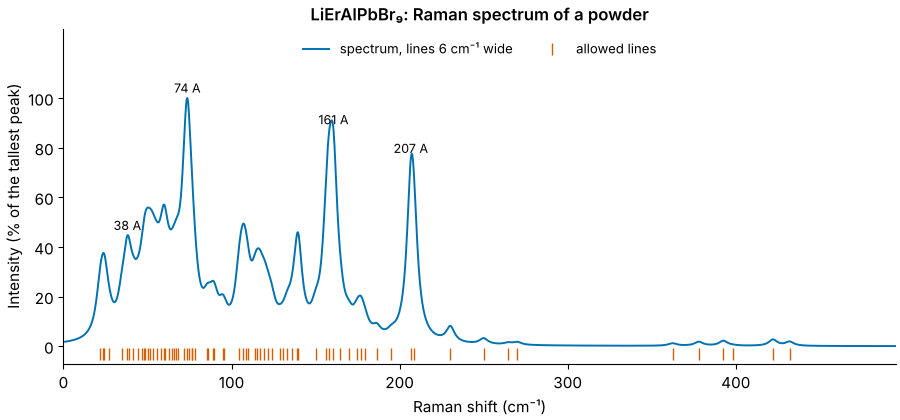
The Stokes Raman spectrum of a powder of polymorph F1 of LiErAlPbBr9, for a laser at 532 nm and 300 K, with resonance left out, with an assumed width of 6 cm⁻¹. The ticks mark every real line that symmetry allows.

### Error bars

The program's bound of 0.496 Å² is 3% of the largest slope, 15.5 Å². An area goes as a slope's square, so the strongest lines' areas are within about 7%, and weak lines' less well.

The error bars are numerical, and rounded up. They leave out the functional's own error, which is usually the larger, and all effects of temperature.


```
Our DFT code, r²SCAN, the Raman tensors by third-order perturbation theory: 26 atoms (P1 at rest), 3×2×1 k-points, 500 eV, 5.5 min on one NVIDIA H100 GPU
```

### Limits

The polarisability is the static one. Widths are assumed, and overtones and longitudinal lines are left out.

## The vibrations under pressure: polymorph F1 of LiErAlPbBr9

The state of this polymorph that was run is F1-1.

The modes are from r²SCAN+rVV10, in our DFT code. The log of the vibrations tells of the 4f electrons.

Pressure shortens bonds and usually raises their frequencies, and a mode that falls instead may point to a coming distortion. The elastic constants and the atoms' shifts under strain, from strained cells, gave the cell and the atoms for a small pressure of each sign. Each of those cells then had its force constants calculated as the relaxed one had, by displacements of 0.015 Å in r²SCAN+rVV10, in our DFT code.

### The squeezed cell

Its vectors, as rows in Å, are:

```
 6.9819  -0.0009  -0.0030
 0.0749   7.3786  -0.0144
 2.9295   1.5735  15.5310
```

It returned this stress in GPa, positive in tension:

```
-0.1532  -0.0007  -0.0003
-0.0007  -0.1565  -0.0010
-0.0003  -0.0010  -0.1556
```

So its pressure is +0.1564 GPa from the relaxed cell's -0.0013, at a volume -1.20% from it. The largest force left on an atom is 2.7 meV/Å. Its displaced cells returned these forces in eV/Å, with the shifts in Å:

```
at rest
Li1 0.00057 0.00045 -0.00121
Li2 0.00007 0.00059 0.00076
Al1 -0.00105 -0.00113 0.00152
Al2 0.00107 0.00031 -0.00047
Br1 0.00029 -0.00050 -0.00038
Br2 0.00136 0.00063 -0.00071
Br3 -0.00113 0.00192 -0.00011
Br4 0.00013 -0.00128 0.00052
Br5 -0.00048 -0.00049 -0.00209
Br6 0.00033 -0.00141 -0.00039
Br7 0.00004 -0.00123 0.00127
Br8 -0.00053 0.00018 0.00206
Br9 -0.00090 0.00044 0.00059
Br10 0.00022 0.00026 -0.00061
Br11 0.00125 0.00013 0.00009
Br12 -0.00091 -0.00251 0.00026
Br13 0.00196 -0.00143 -0.00039
Br14 0.00028 0.00091 0.00102
Br15 -0.00045 -0.00035 0.00113
Br16 -0.00003 0.00040 0.00191
Br17 0.00022 0.00253 -0.00058
Br18 -0.00125 0.00014 0.00077
Er1 0.00011 0.00077 -0.00230
Er2 -0.00046 -0.00038 -0.00076
Pb1 -0.00022 -0.00018 -0.00022
Pb2 -0.00051 0.00123 -0.00169

Li1 moved by 0.01500 0.00000 -0.00001
Li1 -0.01874 -0.00373 -0.00315
Li2 0.00426 0.00141 0.00123
Al1 -0.00345 -0.00336 -0.00006
Al2 0.00134 0.00033 -0.00048
Br1 0.00083 -0.00519 -0.00037
Br2 0.00119 0.00036 -0.00088
Br3 -0.00117 0.00191 -0.00017
Br4 0.00010 -0.00133 0.00065
Br5 0.00066 0.00027 -0.00041
Br6 0.00026 -0.00148 0.00006
Br7 0.00538 0.00199 0.00622
Br8 -0.00057 0.00045 0.00194
Br9 -0.00094 0.00057 0.00103
Br10 0.00070 -0.00272 -0.00509
Br11 0.00132 0.00051 0.00015
Br12 -0.00098 -0.00251 0.00018
Br13 0.00187 -0.00157 -0.00048
Br14 0.00020 0.00086 0.00104
Br15 0.00527 0.00582 0.00222
Br16 -0.00005 0.00039 0.00202
Br17 0.00079 0.00389 -0.00128
Br18 -0.00123 0.00063 0.00112
Er1 -0.00471 -0.00268 -0.00504
Er2 0.00027 -0.00025 -0.00107
Pb1 0.00798 0.00424 0.00225
Pb2 -0.00060 0.00119 -0.00162

Li1 moved by -0.01500 0.00000 0.00001
Li1 0.01994 0.00472 0.00061
Li2 -0.00412 -0.00025 0.00033
Al1 0.00135 0.00108 0.00312
Al2 0.00081 0.00028 -0.00046
Br1 0.00009 0.00399 -0.00054
Br2 0.00153 0.00090 -0.00053
Br3 -0.00109 0.00194 -0.00004
Br4 0.00017 -0.00124 0.00040
Br5 -0.00160 -0.00123 -0.00377
Br6 0.00041 -0.00133 -0.00083
Br7 -0.00525 -0.00443 -0.00351
Br8 -0.00049 -0.00010 0.00219
Br9 -0.00086 0.00032 0.00015
Br10 -0.00069 0.00351 0.00396
Br11 0.00118 -0.00025 0.00004
Br12 -0.00084 -0.00251 0.00034
Br13 0.00205 -0.00129 -0.00029
Br14 0.00037 0.00096 0.00101
Br15 -0.00622 -0.00672 0.00009
Br16 -0.00001 0.00042 0.00180
Br17 -0.00036 0.00117 0.00013
Br18 -0.00128 -0.00035 0.00041
Er1 0.00493 0.00424 0.00041
Er2 -0.00119 -0.00051 -0.00046
Pb1 -0.00842 -0.00457 -0.00276
Pb2 -0.00042 0.00126 -0.00177

Li1 moved by 0.00015 0.01500 -0.00003
Li1 -0.00363 -0.02069 0.00290
Li2 0.00114 -0.00194 0.00008
Al1 -0.00439 -0.00061 -0.00477
Al2 0.00097 0.00034 -0.00102
Br1 -0.00002 0.00499 -0.00084
Br2 0.00146 0.00083 -0.00022
Br3 -0.00113 0.00191 0.00004
Br4 0.00023 -0.00137 0.00103
Br5 0.00001 0.00248 0.00146
Br6 -0.00012 -0.00109 0.00036
Br7 0.00292 0.00305 0.00382
Br8 -0.00028 0.00017 0.00257
Br9 -0.00111 0.00000 0.00138
Br10 -0.00122 0.00438 0.00149
Br11 0.00165 0.00036 0.00064
Br12 -0.00097 -0.00248 0.00034
Br13 0.00317 -0.00181 0.00009
Br14 0.00031 0.00079 0.00152
Br15 0.00568 0.01114 0.00205
Br16 -0.00003 0.00044 0.00214
Br17 0.00043 0.00416 0.00066
Br18 -0.00122 0.00030 0.00219
Er1 -0.00364 -0.00052 -0.01057
Er2 -0.00025 -0.00023 -0.00181
Pb1 0.00052 -0.00577 -0.00286
Pb2 -0.00049 0.00113 -0.00265

Li1 moved by -0.00015 -0.01500 0.00003
Li1 0.00523 0.02215 -0.00545
Li2 -0.00101 0.00313 0.00145
Al1 0.00225 -0.00168 0.00775
Al2 0.00117 0.00028 0.00009
Br1 0.00070 -0.00604 0.00003
Br2 0.00126 0.00043 -0.00119
Br3 -0.00113 0.00193 -0.00025
Br4 0.00004 -0.00120 0.00002
Br5 -0.00087 -0.00320 -0.00568
Br6 0.00079 -0.00173 -0.00113
Br7 -0.00288 -0.00557 -0.00135
Br8 -0.00078 0.00017 0.00155
Br9 -0.00068 0.00088 -0.00020
Br10 0.00152 -0.00380 -0.00269
Br11 0.00085 -0.00010 -0.00046
Br12 -0.00086 -0.00254 0.00017
Br13 0.00076 -0.00105 -0.00085
Br14 0.00025 0.00103 0.00053
Br15 -0.00706 -0.01262 0.00045
Br16 -0.00003 0.00037 0.00168
Br17 0.00000 0.00092 -0.00180
Br18 -0.00129 -0.00002 -0.00064
Er1 0.00387 0.00210 0.00603
Er2 -0.00066 -0.00053 0.00029
Pb1 -0.00093 0.00538 0.00242
Pb2 -0.00053 0.00132 -0.00074

Li1 moved by 0.00277 0.00149 0.01467
Li1 -0.00559 0.00152 -0.02460
Li2 0.00176 -0.00017 -0.00200
Al1 -0.00351 -0.00766 0.00202
Al2 0.00151 0.00048 0.00192
Br1 -0.00005 0.00085 0.00287
Br2 0.00124 0.00095 -0.00161
Br3 -0.00098 0.00199 -0.00071
Br4 -0.00009 -0.00093 -0.00093
Br5 0.00045 0.00074 -0.00054
Br6 0.00062 -0.00071 -0.00080
Br7 0.00639 0.00420 0.01374
Br8 -0.00110 0.00093 0.00190
Br9 -0.00020 0.00097 0.00033
Br10 0.00031 0.00097 0.00420
Br11 0.00093 0.00068 -0.00100
Br12 -0.00083 -0.00252 -0.00064
Br13 0.00178 -0.00068 -0.00015
Br14 0.00006 0.00139 -0.00064
Br15 0.00200 0.00111 0.00535
Br16 -0.00016 0.00022 0.00100
Br17 -0.00048 0.00614 -0.00149
Br18 -0.00037 0.00061 -0.00008
Er1 -0.00373 -0.00822 0.00118
Er2 -0.00037 -0.00135 0.00168
Pb1 0.00127 -0.00235 -0.00281
Pb2 -0.00085 0.00086 0.00180

Li1 moved by -0.00277 -0.00149 -0.01467
Li1 0.00608 -0.00079 0.02112
Li2 -0.00160 0.00134 0.00350
Al1 0.00145 0.00550 0.00107
Al2 0.00062 0.00013 -0.00286
Br1 0.00065 -0.00182 -0.00364
Br2 0.00148 0.00030 0.00019
Br3 -0.00128 0.00186 0.00050
Br4 0.00036 -0.00163 0.00198
Br5 -0.00142 -0.00175 -0.00366
Br6 0.00005 -0.00210 0.00003
Br7 -0.00576 -0.00649 -0.01015
Br8 0.00004 -0.00057 0.00224
Br9 -0.00159 -0.00009 0.00085
Br10 0.00016 -0.00047 -0.00545
Br11 0.00157 -0.00042 0.00119
Br12 -0.00099 -0.00249 0.00117
Br13 0.00216 -0.00219 -0.00062
Br14 0.00050 0.00043 0.00268
Br15 -0.00281 -0.00168 -0.00307
Br16 0.00010 0.00059 0.00282
Br17 0.00091 -0.00114 0.00021
Br18 -0.00215 -0.00034 0.00160
Er1 0.00392 0.00966 -0.00575
Er2 -0.00054 0.00059 -0.00322
Pb1 -0.00176 0.00199 0.00244
Pb2 -0.00016 0.00159 -0.00520

Li2 moved by 0.01500 0.00000 -0.00001
Li1 0.00475 0.00149 -0.00040
Li2 -0.01793 -0.00138 -0.00122
Al1 -0.00038 -0.00097 0.00134
Al2 0.00096 0.00027 -0.00038
Br1 0.00505 0.00259 0.00331
Br2 0.00154 0.00082 -0.00065
Br3 -0.00109 0.00194 -0.00008
Br4 0.00031 -0.00093 0.00046
Br5 -0.00082 -0.00028 -0.00211
Br6 0.00077 0.00019 -0.00130
Br7 -0.00097 -0.00572 0.00086
Br8 -0.00043 -0.00027 0.00395
Br9 -0.00119 0.00060 0.00042
Br10 0.00477 0.00490 0.00022
Br11 0.00101 -0.00002 0.00017
Br12 -0.00092 -0.00249 0.00026
Br13 0.00204 -0.00111 -0.00014
Br14 0.00048 0.00094 0.00134
Br15 -0.00003 -0.00359 -0.00341
Br16 -0.00002 0.00047 0.00177
Br17 -0.00001 0.00242 -0.00037
Br18 -0.00127 0.00002 0.00084
Er1 0.01081 0.00494 0.00104
Er2 -0.00303 -0.00256 -0.00210
Pb1 -0.00372 -0.00335 -0.00189
Pb2 -0.00066 0.00106 -0.00193

Li2 moved by -0.01500 0.00000 0.00001
Li1 -0.00363 -0.00057 -0.00205
Li2 0.01804 0.00255 0.00290
Al1 -0.00172 -0.00129 0.00171
Al2 0.00118 0.00035 -0.00055
Br1 -0.00453 -0.00362 -0.00426
Br2 0.00119 0.00043 -0.00077
Br3 -0.00117 0.00191 -0.00013
Br4 -0.00005 -0.00164 0.00059
Br5 -0.00013 -0.00070 -0.00206
Br6 -0.00007 -0.00302 0.00052
Br7 0.00073 0.00342 0.00182
Br8 -0.00066 0.00063 0.00018
Br9 -0.00060 0.00029 0.00075
Br10 -0.00428 -0.00424 -0.00150
Br11 0.00149 0.00029 0.00001
Br12 -0.00090 -0.00252 0.00025
Br13 0.00189 -0.00174 -0.00064
Br14 0.00008 0.00087 0.00071
Br15 -0.00048 0.00266 0.00556
Br16 -0.00004 0.00034 0.00205
Br17 0.00045 0.00263 -0.00079
Br18 -0.00124 0.00025 0.00069
Er1 -0.01059 -0.00346 -0.00556
Er2 0.00212 0.00181 0.00056
Pb1 0.00328 0.00297 0.00147
Pb2 -0.00036 0.00139 -0.00145

Li2 moved by 0.00015 0.01500 -0.00003
Li1 0.00144 -0.00209 -0.00187
Li2 -0.00229 -0.01543 0.00255
Al1 -0.00088 -0.00086 0.00049
Al2 0.00119 0.00036 -0.00109
Br1 0.00282 0.00347 0.00157
Br2 0.00137 0.00086 0.00001
Br3 -0.00119 0.00189 0.00003
Br4 0.00039 -0.00119 0.00119
Br5 -0.00071 -0.00021 -0.00155
Br6 0.00065 0.00089 0.00033
Br7 0.00028 0.00406 0.00123
Br8 -0.00209 0.00155 0.00561
Br9 -0.00084 0.00036 0.00101
Br10 0.00526 0.01042 0.00051
Br11 0.00105 0.00071 0.00073
Br12 -0.00098 -0.00249 0.00037
Br13 0.00215 -0.00171 0.00001
Br14 0.00035 0.00067 0.00179
Br15 -0.00128 0.00356 0.00330
Br16 -0.00001 0.00045 0.00221
Br17 -0.00027 0.00272 -0.00009
Br18 -0.00111 0.00002 0.00123
Er1 0.00136 -0.00560 -0.00571
Er2 -0.00271 -0.00118 -0.00529
Pb1 -0.00344 -0.00245 -0.00598
Pb2 -0.00053 0.00123 -0.00259

Li2 moved by -0.00015 -0.01500 0.00003
Li1 -0.00030 0.00297 -0.00055
Li2 0.00201 0.01609 -0.00079
Al1 -0.00123 -0.00139 0.00255
Al2 0.00094 0.00025 0.00016
Br1 -0.00222 -0.00441 -0.00231
Br2 0.00135 0.00039 -0.00142
Br3 -0.00108 0.00196 -0.00024
Br4 -0.00013 -0.00138 -0.00014
Br5 -0.00025 -0.00077 -0.00262
Br6 0.00002 -0.00373 -0.00112
Br7 -0.00027 -0.00650 0.00134
Br8 0.00101 -0.00134 -0.00147
Br9 -0.00096 0.00052 0.00016
Br10 -0.00443 -0.00925 -0.00200
Br11 0.00145 -0.00046 -0.00055
Br12 -0.00084 -0.00252 0.00014
Br13 0.00178 -0.00115 -0.00078
Br14 0.00021 0.00115 0.00025
Br15 0.00053 -0.00431 -0.00107
Br16 -0.00005 0.00036 0.00161
Br17 0.00070 0.00234 -0.00107
Br18 -0.00140 0.00025 0.00030
Er1 -0.00119 0.00720 0.00110
Er2 0.00183 0.00045 0.00381
Pb1 0.00299 0.00205 0.00551
Pb2 -0.00048 0.00122 -0.00079

Li2 moved by 0.00277 0.00149 0.01467
Li1 0.00185 -0.00028 -0.00388
Li2 -0.00524 0.00037 -0.02008
Al1 -0.00190 -0.00141 0.00278
Al2 0.00070 0.00013 0.00225
Br1 0.00598 0.00521 0.00845
Br2 0.00171 0.00091 -0.00236
Br3 -0.00083 0.00217 -0.00057
Br4 0.00009 -0.00042 -0.00130
Br5 -0.00081 -0.00014 -0.00239
Br6 -0.00100 0.00294 0.00091
Br7 -0.00034 -0.00004 0.00486
Br8 0.00044 0.00125 0.00343
Br9 -0.00127 0.00121 0.00094
Br10 0.00114 -0.00003 0.00251
Br11 0.00141 0.00040 0.00012
Br12 -0.00063 -0.00264 -0.00038
Br13 0.00273 -0.00087 -0.00051
Br14 0.00026 0.00164 -0.00062
Br15 -0.00012 0.00066 0.00690
Br16 -0.00015 0.00037 0.00061
Br17 0.00028 0.00295 -0.00100
Br18 -0.00098 0.00003 -0.00057
Er1 0.00307 -0.00282 -0.00838
Er2 -0.00269 -0.00575 0.00259
Pb1 -0.00293 -0.00657 0.00393
Pb2 -0.00076 0.00073 0.00176

Li2 moved by -0.00277 -0.00149 -0.01467
Li1 -0.00074 0.00119 0.00148
Li2 0.00585 0.00100 0.02220
Al1 -0.00020 -0.00085 0.00028
Al2 0.00144 0.00048 -0.00318
Br1 -0.00593 -0.00641 -0.01011
Br2 0.00102 0.00034 0.00094
Br3 -0.00144 0.00168 0.00036
Br4 0.00018 -0.00214 0.00235
Br5 -0.00014 -0.00085 -0.00179
Br6 0.00177 -0.00570 -0.00138
Br7 0.00041 -0.00243 -0.00232
Br8 -0.00148 -0.00087 0.00073
Br9 -0.00054 -0.00032 0.00024
Br10 -0.00074 0.00049 -0.00373
Br11 0.00110 -0.00014 0.00008
Br12 -0.00119 -0.00237 0.00090
Br13 0.00119 -0.00199 -0.00027
Br14 0.00031 0.00017 0.00267
Br15 -0.00080 -0.00133 -0.00460
Br16 0.00009 0.00044 0.00320
Br17 0.00016 0.00210 -0.00017
Br18 -0.00153 0.00025 0.00209
Er1 -0.00278 0.00435 0.00369
Er2 0.00175 0.00492 -0.00413
Pb1 0.00252 0.00627 -0.00439
Pb2 -0.00026 0.00172 -0.00514

Al1 moved by 0.01500 0.00000 -0.00001
Li1 -0.00183 -0.00284 -0.00297
Li2 0.00074 0.00075 -0.00025
Al1 -0.22154 0.02170 0.01471
Al2 0.00301 0.00126 0.00110
Br1 -0.00122 -0.00190 0.00218
Br2 0.00015 0.00142 -0.00136
Br3 -0.00052 0.00278 -0.00132
Br4 0.00061 -0.00068 0.00201
Br5 0.02891 0.00748 0.04515
Br6 0.00009 -0.00167 0.00018
Br7 0.00028 -0.00008 0.00100
Br8 -0.00041 -0.00013 0.00217
Br9 -0.00112 0.00038 0.00097
Br10 -0.00115 -0.00094 -0.00035
Br11 0.00163 0.00009 0.00036
Br12 -0.00080 -0.00365 -0.00039
Br13 0.09400 -0.06998 0.00203
Br14 0.00096 0.00082 0.00251
Br15 0.00069 -0.00064 0.00319
Br16 -0.00113 0.00033 0.00141
Br17 0.01295 0.02546 0.00212
Br18 0.06277 0.02139 -0.05906
Er1 -0.00149 0.00068 -0.00425
Er2 -0.00054 0.00000 -0.00187
Pb1 0.02863 0.00231 -0.00321
Pb2 -0.00365 -0.00435 -0.00603

Al1 moved by -0.01500 0.00000 0.00001
Li1 0.00296 0.00375 0.00052
Li2 -0.00060 0.00042 0.00178
Al1 0.22160 -0.02948 -0.00995
Al2 -0.00087 -0.00066 -0.00202
Br1 0.00181 0.00092 -0.00295
Br2 0.00257 -0.00016 -0.00005
Br3 -0.00174 0.00106 0.00111
Br4 -0.00034 -0.00188 -0.00097
Br5 -0.02954 -0.00833 -0.04778
Br6 0.00058 -0.00114 -0.00096
Br7 -0.00020 -0.00238 0.00154
Br8 -0.00065 0.00048 0.00197
Br9 -0.00067 0.00050 0.00021
Br10 0.00160 0.00149 -0.00090
Br11 0.00087 0.00018 -0.00017
Br12 -0.00102 -0.00135 0.00092
Br13 -0.09485 0.07167 -0.00292
Br14 -0.00039 0.00100 -0.00046
Br15 -0.00159 -0.00007 -0.00095
Br16 0.00107 0.00048 0.00242
Br17 -0.01224 -0.02033 -0.00327
Br18 -0.06327 -0.02023 0.05739
Er1 0.00173 0.00086 -0.00034
Er2 -0.00037 -0.00076 0.00034
Pb1 -0.02909 -0.00283 0.00286
Pb2 0.00265 0.00680 0.00266

Al1 moved by 0.00015 0.01500 -0.00003
Li1 -0.00167 0.00098 -0.00756
Li2 0.00024 0.00085 0.00042
Al1 0.02516 -0.17759 0.01368
Al2 0.00171 0.00008 0.00268
Br1 0.00269 -0.00035 -0.00048
Br2 0.00066 0.00176 -0.00185
Br3 -0.00070 0.00138 -0.00148
Br4 0.00036 -0.00101 0.00098
Br5 -0.00004 0.01078 0.00564
Br6 0.00034 -0.00149 -0.00031
Br7 0.00013 -0.00084 0.00105
Br8 -0.00048 0.00032 0.00259
Br9 -0.00097 0.00052 0.00073
Br10 -0.00147 0.00122 0.00103
Br11 0.00126 0.00014 0.00010
Br12 -0.00156 -0.00143 -0.00102
Br13 -0.06293 0.06209 -0.00322
Br14 0.00048 0.00072 0.00188
Br15 -0.00067 -0.00073 0.00168
Br16 -0.00028 0.00058 0.00172
Br17 0.01496 0.10004 0.00930
Br18 0.01627 0.01585 -0.01702
Er1 0.00020 0.00045 -0.00245
Er2 -0.00050 -0.00024 -0.00152
Pb1 0.00891 -0.01252 -0.00447
Pb2 -0.00210 -0.00157 -0.00208

Al1 moved by -0.00015 -0.01500 0.00003
Li1 0.00281 -0.00007 0.00521
Li2 -0.00010 0.00032 0.00112
Al1 -0.02135 0.18211 -0.00966
Al2 0.00043 0.00055 -0.00364
Br1 -0.00216 -0.00065 -0.00030
Br2 0.00206 -0.00051 0.00044
Br3 -0.00156 0.00246 0.00128
Br4 -0.00010 -0.00156 0.00006
Br5 -0.00130 -0.01196 -0.01053
Br6 0.00033 -0.00132 -0.00047
Br7 -0.00005 -0.00162 0.00149
Br8 -0.00058 0.00003 0.00153
Br9 -0.00083 0.00036 0.00044
Br10 0.00192 -0.00071 -0.00226
Br11 0.00124 0.00012 0.00008
Br12 -0.00026 -0.00361 0.00156
Br13 0.06390 -0.06380 0.00239
Br14 0.00009 0.00110 0.00017
Br15 -0.00023 0.00004 0.00056
Br16 0.00023 0.00023 0.00210
Br17 -0.01672 -0.10239 -0.01104
Br18 -0.01911 -0.01604 0.01887
Er1 0.00003 0.00109 -0.00213
Er2 -0.00041 -0.00052 -0.00001
Pb1 -0.00939 0.01229 0.00406
Pb2 0.00109 0.00406 -0.00130

Al1 moved by 0.00277 0.00149 0.01467
Li1 -0.00166 -0.00623 -0.00077
Li2 0.00003 -0.00037 0.00192
Al1 -0.03114 -0.00372 -0.17481
Al2 0.00312 0.00394 0.00013
Br1 -0.00123 -0.00033 0.00217
Br2 0.00163 0.00072 0.00106
Br3 -0.00132 0.00168 0.00032
Br4 -0.00059 -0.00081 -0.00287
Br5 0.04502 0.01558 0.10307
Br6 0.00099 -0.00098 -0.00224
Br7 0.00048 0.00073 -0.00112
Br8 -0.00109 0.00008 -0.00076
Br9 0.00023 0.00086 -0.00084
Br10 0.00157 0.00225 0.00195
Br11 0.00075 0.00010 -0.00242
Br12 -0.00073 -0.00530 -0.00041
Br13 0.01439 -0.01168 0.00800
Br14 -0.00007 0.00216 -0.00298
Br15 -0.00042 -0.00038 -0.00015
Br16 0.00005 -0.00070 0.00058
Br17 0.00165 0.02342 0.01317
Br18 -0.04462 -0.01620 0.05982
Er1 -0.00109 -0.00052 0.00395
Er2 -0.00015 -0.00185 0.00734
Pb1 0.01592 -0.00674 -0.02138
Pb2 -0.00172 0.00427 0.00729

Al1 moved by -0.00277 -0.00149 -0.01467
Li1 0.00278 0.00708 -0.00164
Li2 0.00011 0.00153 -0.00040
Al1 0.02165 0.00062 0.17223
Al2 -0.00100 -0.00341 -0.00102
Br1 0.00179 -0.00069 -0.00291
Br2 0.00110 0.00054 -0.00249
Br3 -0.00094 0.00218 -0.00054
Br4 0.00085 -0.00176 0.00392
Br5 -0.04182 -0.01615 -0.10078
Br6 -0.00032 -0.00183 0.00147
Br7 -0.00040 -0.00318 0.00365
Br8 0.00004 0.00028 0.00490
Br9 -0.00202 0.00002 0.00201
Br10 -0.00107 -0.00171 -0.00314
Br11 0.00175 0.00016 0.00261
Br12 -0.00106 0.00035 0.00094
Br13 -0.00971 0.00828 -0.00855
Br14 0.00063 -0.00034 0.00503
Br15 -0.00047 -0.00032 0.00240
Br16 -0.00010 0.00152 0.00325
Br17 -0.00109 -0.01802 -0.01404
Br18 0.04427 0.01712 -0.05956
Er1 0.00133 0.00205 -0.00855
Er2 -0.00076 0.00109 -0.00888
Pb1 -0.01626 0.00641 0.02078
Pb2 0.00075 -0.00183 -0.01069

Al2 moved by 0.01500 0.00000 -0.00001
Li1 0.00083 0.00035 -0.00080
Li2 -0.00004 0.00071 0.00039
Al1 0.00089 -0.00050 0.00319
Al2 -0.22005 0.01827 0.00125
Br1 0.00016 0.00011 0.00084
Br2 0.05866 0.02073 -0.05559
Br3 0.08628 -0.06748 0.00336
Br4 -0.00062 -0.00257 0.00337
Br5 -0.00151 -0.00050 -0.00260
Br6 -0.00007 -0.00218 -0.00009
Br7 -0.00002 -0.00136 0.00168
Br8 -0.00051 0.00007 0.00277
Br9 -0.00130 0.00129 0.00074
Br10 0.00134 0.00017 0.00078
Br11 0.00167 0.00018 0.00146
Br12 0.01258 0.02431 0.00269
Br13 0.00229 -0.00078 -0.00167
Br14 -0.00147 -0.00064 0.00095
Br15 -0.00026 -0.00036 0.00136
Br16 0.03123 0.00758 0.05400
Br17 0.00024 0.00173 -0.00140
Br18 -0.00239 0.00085 0.00008
Er1 -0.00111 0.00085 -0.00369
Er2 0.00135 -0.00021 -0.00385
Pb1 -0.00306 -0.00452 -0.00445
Pb2 0.03492 0.00391 -0.00478

Al2 moved by -0.01500 0.00000 0.00001
Li1 0.00030 0.00055 -0.00162
Li2 0.00018 0.00046 0.00113
Al1 -0.00299 -0.00175 -0.00016
Al2 0.22023 -0.01255 -0.00353
Br1 0.00041 -0.00111 -0.00160
Br2 -0.05776 -0.02035 0.05719
Br3 -0.08408 0.06709 -0.00341
Br4 0.00088 -0.00001 -0.00233
Br5 0.00055 -0.00049 -0.00158
Br6 0.00074 -0.00064 -0.00069
Br7 0.00011 -0.00109 0.00086
Br8 -0.00055 0.00028 0.00136
Br9 -0.00049 -0.00041 0.00044
Br10 -0.00089 0.00036 -0.00199
Br11 0.00083 0.00009 -0.00126
Br12 -0.01468 -0.02929 -0.00216
Br13 0.00163 -0.00207 0.00090
Br14 0.00201 0.00243 0.00112
Br15 -0.00063 -0.00034 0.00089
Br16 -0.03166 -0.00694 -0.05194
Br17 0.00019 0.00331 0.00023
Br18 -0.00011 -0.00058 0.00145
Er1 0.00133 0.00069 -0.00091
Er2 -0.00224 -0.00053 0.00231
Pb1 0.00262 0.00415 0.00399
Pb2 -0.03592 -0.00127 0.00131

Al2 moved by 0.00015 0.01500 -0.00003
Li1 0.00059 0.00048 -0.00104
Li2 0.00003 0.00065 0.00058
Al1 -0.00007 -0.00137 0.00515
Al2 0.01113 -0.18477 0.00558
Br1 0.00032 -0.00024 -0.00009
Br2 0.01887 0.01738 -0.02043
Br3 -0.05765 0.06339 -0.00347
Br4 0.00093 -0.00003 -0.00009
Br5 -0.00075 -0.00028 -0.00231
Br6 0.00034 -0.00118 -0.00007
Br7 0.00005 -0.00120 0.00139
Br8 -0.00045 0.00012 0.00209
Br9 -0.00103 0.00078 0.00036
Br10 0.00060 0.00015 0.00008
Br11 0.00128 0.00018 0.00036
Br12 0.01829 0.10899 0.01025
Br13 0.00233 -0.00215 -0.00177
Br14 -0.00102 0.00123 0.00207
Br15 -0.00047 -0.00035 0.00105
Br16 0.00061 0.01104 0.01280
Br17 -0.00030 0.00354 -0.00194
Br18 -0.00216 0.00123 -0.00022
Er1 0.00020 0.00051 -0.00236
Er2 0.00006 0.00029 -0.00138
Pb1 -0.00162 -0.00239 -0.00091
Pb2 0.00988 -0.01600 -0.00566

Al2 moved by -0.00015 -0.01500 0.00003
Li1 0.00054 0.00042 -0.00138
Li2 0.00011 0.00053 0.00095
Al1 -0.00203 -0.00090 -0.00208
Al2 -0.01507 0.17844 -0.00780
Br1 0.00025 -0.00075 -0.00066
Br2 -0.01588 -0.01568 0.01875
Br3 0.05821 -0.06071 0.00334
Br4 -0.00064 -0.00254 0.00115
Br5 -0.00021 -0.00070 -0.00187
Br6 0.00033 -0.00164 -0.00070
Br7 0.00003 -0.00125 0.00115
Br8 -0.00060 0.00023 0.00204
Br9 -0.00076 0.00011 0.00082
Br10 -0.00015 0.00038 -0.00129
Br11 0.00122 0.00009 -0.00016
Br12 -0.01760 -0.10642 -0.00901
Br13 0.00160 -0.00070 0.00099
Br14 0.00157 0.00061 -0.00001
Br15 -0.00042 -0.00035 0.00121
Br16 -0.00026 -0.01001 -0.00821
Br17 0.00074 0.00152 0.00077
Br18 -0.00035 -0.00095 0.00175
Er1 0.00001 0.00103 -0.00225
Er2 -0.00097 -0.00106 -0.00018
Pb1 0.00117 0.00199 0.00045
Pb2 -0.01084 0.01830 0.00225

Al2 moved by 0.00277 0.00149 0.01467
Li1 0.00061 -0.00010 0.00133
Li2 0.00013 0.00001 0.00344
Al1 0.00094 0.00207 0.00215
Al2 -0.03195 -0.00814 -0.17902
Br1 0.00044 0.00015 -0.00240
Br2 -0.04124 -0.01722 0.06082
Br3 0.01012 -0.00800 0.00840
Br4 -0.00109 -0.00164 0.00289
Br5 -0.00050 -0.00131 -0.00336
Br6 0.00081 -0.00161 -0.00185
Br7 0.00042 -0.00055 -0.00070
Br8 -0.00080 0.00013 0.00015
Br9 -0.00016 0.00173 -0.00075
Br10 -0.00082 0.00058 -0.00420
Br11 0.00120 0.00024 -0.00116
Br12 0.00072 0.02114 0.01170
Br13 0.00169 -0.00155 -0.00002
Br14 0.00019 0.00323 0.00328
Br15 -0.00094 -0.00003 -0.00191
Br16 0.04572 0.01586 0.11231
Br17 0.00049 0.00028 -0.00166
Br18 -0.00092 0.00055 0.00267
Er1 -0.00092 -0.00037 0.00408
Er2 -0.00023 -0.00252 0.00198
Pb1 -0.00094 0.00195 0.00780
Pb2 0.01703 -0.00488 -0.02596

Al2 moved by -0.00277 -0.00149 -0.01467
Li1 0.00053 0.00100 -0.00374
Li2 0.00001 0.00116 -0.00191
Al1 -0.00302 -0.00426 0.00086
Al2 0.04178 0.00985 0.18413
Br1 0.00013 -0.00114 0.00164
Br2 0.04184 0.01779 -0.06092
Br3 -0.01308 0.01236 -0.00882
Br4 0.00137 -0.00090 -0.00187
Br5 -0.00046 0.00032 -0.00082
Br6 -0.00014 -0.00122 0.00106
Br7 -0.00033 -0.00190 0.00324
Br8 -0.00026 0.00022 0.00398
Br9 -0.00163 -0.00085 0.00193
Br10 0.00127 -0.00005 0.00299
Br11 0.00129 0.00003 0.00135
Br12 -0.00266 -0.02646 -0.01150
Br13 0.00223 -0.00132 -0.00074
Br14 0.00035 -0.00142 -0.00127
Br15 0.00005 -0.00067 0.00416
Br16 -0.05036 -0.01564 -0.11542
Br17 -0.00008 0.00472 0.00048
Br18 -0.00160 -0.00029 -0.00112
Er1 0.00114 0.00192 -0.00869
Er2 -0.00067 0.00177 -0.00349
Pb1 0.00047 -0.00231 -0.00823
Pb2 -0.01815 0.00729 0.02273

Br1 moved by 0.01500 0.00000 -0.00001
Li1 0.00077 0.00019 -0.00152
Li2 0.00489 0.00309 0.00581
Al1 -0.00256 0.00130 0.00002
Al2 0.00095 0.00035 -0.00029
Br1 -0.03297 -0.02213 0.00353
Br2 0.00132 0.00064 -0.00158
Br3 -0.00116 0.00201 -0.00011
Br4 0.00007 -0.00127 0.00025
Br5 -0.00103 -0.00053 -0.00052
Br6 0.00044 -0.00149 -0.00039
Br7 0.00071 -0.00199 -0.00205
Br8 -0.00062 0.00030 0.00159
Br9 -0.00082 0.00065 0.00048
Br10 0.00427 0.00440 0.00175
Br11 0.00125 0.00022 -0.00005
Br12 -0.00081 -0.00270 0.00038
Br13 0.00580 -0.00055 -0.00113
Br14 0.00022 0.00098 0.00069
Br15 0.00692 0.00019 0.00059
Br16 -0.00004 0.00037 0.00177
Br17 0.00451 -0.00087 0.00247
Br18 -0.00197 0.00032 0.00029
Er1 -0.00062 -0.00033 -0.00173
Er2 -0.00019 -0.00039 -0.00020
Pb1 0.01113 0.01593 -0.00888
Pb2 -0.00044 0.00131 -0.00115

Br1 moved by -0.01500 0.00000 0.00001
Li1 0.00002 0.00093 -0.00073
Li2 -0.00469 -0.00187 -0.00404
Al1 0.00047 -0.00359 0.00303
Al2 0.00120 0.00027 -0.00064
Br1 0.03389 0.02042 -0.00456
Br2 0.00139 0.00060 0.00018
Br3 -0.00110 0.00184 -0.00010
Br4 0.00020 -0.00130 0.00080
Br5 0.00007 -0.00047 -0.00364
Br6 0.00023 -0.00132 -0.00038
Br7 -0.00059 -0.00046 0.00457
Br8 -0.00043 0.00005 0.00253
Br9 -0.00097 0.00023 0.00070
Br10 -0.00380 -0.00378 -0.00293
Br11 0.00125 0.00004 0.00024
Br12 -0.00101 -0.00231 0.00013
Br13 -0.00187 -0.00234 0.00035
Br14 0.00034 0.00083 0.00136
Br15 -0.00784 -0.00094 0.00181
Br16 -0.00002 0.00044 0.00205
Br17 -0.00419 0.00602 -0.00371
Br18 -0.00054 -0.00004 0.00123
Er1 0.00083 0.00185 -0.00290
Er2 -0.00072 -0.00037 -0.00134
Pb1 -0.01152 -0.01588 0.00824
Pb2 -0.00058 0.00114 -0.00224

Br1 moved by 0.00015 0.01500 -0.00003
Li1 -0.00412 0.00605 0.00048
Li2 0.00323 0.00449 0.00577
Al1 -0.00249 -0.00091 0.00194
Al2 0.00168 0.00056 0.00007
Br1 -0.02187 -0.06964 0.01426
Br2 0.00101 0.00031 -0.00119
Br3 -0.00117 0.00202 -0.00026
Br4 -0.00004 -0.00122 -0.00019
Br5 -0.00043 0.00890 -0.00271
Br6 0.00043 -0.00167 -0.00073
Br7 -0.00097 -0.00178 0.00370
Br8 -0.00050 0.00111 -0.00124
Br9 -0.00081 0.00069 0.00035
Br10 0.00474 0.00246 0.00323
Br11 0.00117 -0.00005 -0.00041
Br12 -0.00086 -0.00279 0.00007
Br13 0.00551 0.00333 -0.00165
Br14 0.00024 0.00114 0.00034
Br15 -0.00005 -0.00018 -0.00121
Br16 -0.00007 0.00030 0.00178
Br17 0.00113 0.00211 -0.00194
Br18 -0.00218 0.00042 -0.00014
Er1 -0.00026 0.00190 0.00012
Er2 0.00026 -0.00029 0.00122
Pb1 0.01717 0.04138 -0.02107
Pb2 -0.00078 0.00138 -0.00058

Br1 moved by -0.00015 -0.01500 0.00003
Li1 0.00505 -0.00507 -0.00283
Li2 -0.00306 -0.00338 -0.00421
Al1 0.00037 -0.00130 0.00111
Al2 0.00047 0.00006 -0.00099
Br1 0.02140 0.06673 -0.01403
Br2 0.00170 0.00093 -0.00022
Br3 -0.00109 0.00183 0.00005
Br4 0.00030 -0.00134 0.00123
Br5 -0.00065 -0.00997 -0.00146
Br6 0.00024 -0.00114 -0.00004
Br7 0.00108 -0.00069 -0.00119
Br8 -0.00056 -0.00076 0.00540
Br9 -0.00098 0.00020 0.00082
Br10 -0.00422 -0.00189 -0.00439
Br11 0.00132 0.00031 0.00059
Br12 -0.00096 -0.00223 0.00045
Br13 -0.00153 -0.00617 0.00087
Br14 0.00033 0.00069 0.00170
Br15 -0.00086 -0.00049 0.00346
Br16 0.00000 0.00050 0.00204
Br17 -0.00066 0.00289 0.00077
Br18 -0.00033 -0.00015 0.00166
Er1 0.00047 -0.00040 -0.00470
Er2 -0.00117 -0.00048 -0.00274
Pb1 -0.01642 -0.03975 0.01946
Pb2 -0.00023 0.00107 -0.00279

Br1 moved by 0.00277 0.00149 0.01467
Li1 0.00025 0.00051 0.00217
Li2 0.00525 0.00342 0.01100
Al1 0.00104 -0.00078 0.00336
Al2 0.00229 0.00060 -0.00265
Br1 -0.00429 0.00242 -0.03813
Br2 -0.00017 -0.00082 0.00344
Br3 -0.00154 0.00179 0.00026
Br4 0.00036 -0.00160 0.00198
Br5 0.00022 0.00008 -0.00437
Br6 0.00012 -0.00161 0.00038
Br7 -0.00364 0.00090 0.00835
Br8 -0.00047 -0.00138 0.00557
Br9 -0.00140 0.00016 0.00110
Br10 0.00307 0.00527 -0.00391
Br11 0.00151 0.00005 0.00104
Br12 -0.00126 -0.00262 0.00074
Br13 -0.00075 -0.00325 0.00001
Br14 0.00044 0.00039 0.00265
Br15 0.00059 -0.00093 0.00216
Br16 0.00010 0.00045 0.00330
Br17 0.00317 0.00046 0.00066
Br18 -0.00137 0.00030 0.00103
Er1 0.00146 0.00272 -0.00438
Er2 -0.00081 0.00015 -0.00409
Pb1 -0.00347 -0.00848 0.01289
Pb2 -0.00070 0.00180 -0.00452

Br1 moved by -0.00277 -0.00149 -0.01467
Li1 0.00085 0.00039 -0.00458
Li2 -0.00456 -0.00203 -0.00859
Al1 -0.00314 -0.00149 -0.00032
Al2 -0.00017 0.00001 0.00171
Br1 0.00439 -0.00368 0.03632
Br2 0.00294 0.00210 -0.00501
Br3 -0.00072 0.00206 -0.00047
Br4 -0.00009 -0.00097 -0.00093
Br5 -0.00117 -0.00107 0.00020
Br6 0.00054 -0.00120 -0.00115
Br7 0.00364 -0.00327 -0.00564
Br8 -0.00059 0.00168 -0.00137
Br9 -0.00040 0.00073 0.00008
Br10 -0.00259 -0.00472 0.00270
Br11 0.00099 0.00021 -0.00086
Br12 -0.00056 -0.00239 -0.00022
Br13 0.00466 0.00036 -0.00077
Br14 0.00012 0.00143 -0.00060
Br15 -0.00147 0.00023 0.00008
Br16 -0.00016 0.00036 0.00051
Br17 -0.00282 0.00464 -0.00184
Br18 -0.00113 -0.00004 0.00051
Er1 -0.00124 -0.00117 -0.00020
Er2 -0.00010 -0.00092 0.00255
Pb1 0.00306 0.00810 -0.01322
Pb2 -0.00030 0.00064 0.00112

Br2 moved by 0.01500 0.00000 -0.00001
Li1 0.00040 0.00055 -0.00131
Li2 0.00024 0.00059 0.00109
Al1 -0.00225 -0.00182 0.00208
Al2 0.06020 0.01744 -0.05724
Br1 0.00026 -0.00084 -0.00193
Br2 -0.07833 -0.02275 0.06575
Br3 0.01147 0.00063 -0.00607
Br4 -0.00039 -0.00278 0.00081
Br5 -0.00035 -0.00025 -0.00185
Br6 0.00032 -0.00148 -0.00049
Br7 0.00016 -0.00115 0.00104
Br8 -0.00050 0.00009 0.00188
Br9 -0.00086 0.00047 0.00043
Br10 0.00004 0.00021 -0.00099
Br11 0.00130 0.00001 -0.00033
Br12 0.00543 0.00370 -0.00452
Br13 0.00272 -0.00234 0.00019
Br14 0.00116 0.00097 0.00378
Br15 -0.00050 -0.00031 0.00091
Br16 -0.00167 0.00041 0.00091
Br17 0.00301 0.00340 -0.00053
Br18 0.00042 0.00049 0.00035
Er1 0.00010 0.00066 -0.00152
Er2 -0.00043 0.00040 -0.00045
Pb1 0.00161 0.00263 0.00241
Pb2 -0.00358 0.00107 -0.00439

Br2 moved by -0.01500 0.00000 0.00001
Li1 0.00073 0.00035 -0.00111
Li2 -0.00010 0.00058 0.00044
Al1 0.00017 -0.00046 0.00094
Al2 -0.05622 -0.01594 0.05314
Br1 0.00033 -0.00015 0.00117
Br2 0.07919 0.02309 -0.06397
Br3 -0.01363 0.00317 0.00569
Br4 0.00067 0.00024 0.00021
Br5 -0.00060 -0.00073 -0.00233
Br6 0.00035 -0.00132 -0.00028
Br7 -0.00008 -0.00131 0.00150
Br8 -0.00056 0.00026 0.00224
Br9 -0.00093 0.00041 0.00074
Br10 0.00038 0.00032 -0.00026
Br11 0.00119 0.00025 0.00051
Br12 -0.00727 -0.00865 0.00501
Br13 0.00121 -0.00054 -0.00094
Br14 -0.00060 0.00085 -0.00178
Br15 -0.00040 -0.00039 0.00134
Br16 0.00160 0.00039 0.00302
Br17 -0.00259 0.00170 -0.00055
Br18 -0.00293 -0.00023 0.00119
Er1 0.00013 0.00087 -0.00306
Er2 -0.00049 -0.00117 -0.00105
Pb1 -0.00207 -0.00298 -0.00280
Pb2 0.00251 0.00138 0.00102

Br2 moved by 0.00015 0.01500 -0.00003
Li1 0.00029 0.00066 -0.00085
Li2 0.00027 0.00082 0.00100
Al1 -0.00028 0.00000 0.00136
Al2 0.02224 0.01655 -0.02452
Br1 0.00031 -0.00081 -0.00187
Br2 -0.02239 -0.03296 0.02386
Br3 -0.00558 0.00020 0.00243
Br4 0.00048 -0.00099 0.00051
Br5 -0.00131 -0.00040 -0.00222
Br6 0.00037 -0.00144 -0.00046
Br7 0.00010 -0.00132 0.00111
Br8 -0.00054 0.00024 0.00193
Br9 -0.00086 0.00044 0.00064
Br10 0.00131 0.00007 0.00103
Br11 0.00123 0.00015 0.00001
Br12 0.00672 0.00231 -0.00444
Br13 0.00096 -0.00038 -0.00068
Br14 0.00001 0.00098 -0.00068
Br15 -0.00045 -0.00038 0.00096
Br16 0.00042 -0.00225 0.00261
Br17 0.00058 0.00246 -0.00056
Br18 -0.00100 0.00561 0.00095
Er1 0.00011 0.00081 -0.00205
Er2 -0.00077 -0.00093 -0.00064
Pb1 0.00090 0.00474 0.00387
Pb2 -0.00312 0.00583 -0.00328

Br2 moved by -0.00015 -0.01500 0.00003
Li1 0.00084 0.00025 -0.00157
Li2 -0.00013 0.00036 0.00052
Al1 -0.00184 -0.00224 0.00170
Al2 -0.02021 -0.01641 0.02372
Br1 0.00027 -0.00017 0.00111
Br2 0.02527 0.03454 -0.02563
Br3 0.00328 0.00368 -0.00262
Br4 -0.00021 -0.00159 0.00055
Br5 0.00035 -0.00058 -0.00195
Br6 0.00030 -0.00137 -0.00031
Br7 -0.00001 -0.00114 0.00144
Br8 -0.00051 0.00011 0.00221
Br9 -0.00094 0.00044 0.00054
Br10 -0.00086 0.00046 -0.00223
Br11 0.00127 0.00011 0.00019
Br12 -0.00841 -0.00723 0.00487
Br13 0.00300 -0.00251 -0.00007
Br14 0.00055 0.00083 0.00272
Br15 -0.00045 -0.00032 0.00131
Br16 -0.00048 0.00305 0.00130
Br17 -0.00014 0.00257 -0.00061
Br18 -0.00163 -0.00538 0.00062
Er1 0.00011 0.00073 -0.00257
Er2 -0.00015 0.00017 -0.00090
Pb1 -0.00130 -0.00503 -0.00413
Pb2 0.00202 -0.00333 -0.00018

Br2 moved by 0.00277 0.00149 0.01467
Li1 0.00033 0.00097 -0.00210
Li2 0.00018 0.00131 -0.00089
Al1 -0.00185 -0.00226 0.00366
Al2 -0.04015 -0.01306 0.05945
Br1 -0.00059 -0.00106 0.00369
Br2 0.04688 0.01587 -0.08814
Br3 -0.00413 0.00202 -0.00014
Br4 -0.00017 -0.00249 0.00175
Br5 -0.00201 0.00029 -0.00182
Br6 0.00000 -0.00159 0.00086
Br7 -0.00013 -0.00171 0.00265
Br8 -0.00024 0.00008 0.00355
Br9 -0.00148 -0.00009 0.00162
Br10 0.00283 -0.00043 0.00465
Br11 0.00152 0.00014 0.00136
Br12 -0.00170 -0.00454 -0.00112
Br13 0.00336 -0.00142 -0.00090
Br14 0.00070 0.00015 0.00332
Br15 -0.00008 -0.00060 0.00291
Br16 -0.00104 -0.00304 0.01666
Br17 0.00036 0.00387 -0.00011
Br18 -0.00131 0.00069 -0.00132
Er1 0.00035 0.00153 -0.00650
Er2 -0.00042 0.00084 -0.00452
Pb1 0.00017 0.00194 -0.00222
Pb2 -0.00137 0.00257 0.00367

Br2 moved by -0.00277 -0.00149 -0.01467
Li1 0.00079 -0.00006 -0.00031
Li2 -0.00004 -0.00013 0.00241
Al1 -0.00028 -0.00002 -0.00053
Al2 0.04453 0.01448 -0.06184
Br1 0.00113 0.00005 -0.00431
Br2 -0.04630 -0.01577 0.08829
Br3 0.00179 0.00182 -0.00002
Br4 0.00045 -0.00008 -0.00068
Br5 0.00101 -0.00126 -0.00237
Br6 0.00066 -0.00123 -0.00162
Br7 0.00022 -0.00075 -0.00009
Br8 -0.00082 0.00027 0.00059
Br9 -0.00032 0.00098 -0.00043
Br10 -0.00233 0.00094 -0.00576
Br11 0.00099 0.00013 -0.00115
Br12 -0.00019 -0.00053 0.00169
Br13 0.00060 -0.00144 0.00011
Br14 -0.00014 0.00166 -0.00126
Br15 -0.00081 -0.00010 -0.00064
Br16 0.00105 0.00392 -0.01325
Br17 0.00010 0.00121 -0.00105
Br18 -0.00116 -0.00041 0.00279
Er1 -0.00013 0.00002 0.00185
Er2 -0.00049 -0.00160 0.00292
Pb1 -0.00058 -0.00214 0.00190
Pb2 0.00025 0.00004 -0.00724

Br3 moved by 0.01500 0.00000 -0.00001
Li1 0.00053 0.00045 -0.00105
Li2 0.00011 0.00053 0.00108
Al1 -0.00042 -0.00071 0.00117
Al2 0.08406 -0.05637 0.00122
Br1 0.00026 -0.00053 -0.00079
Br2 0.01386 -0.00388 -0.00557
Br3 -0.11074 0.06843 -0.00197
Br4 0.00293 0.00208 -0.00566
Br5 -0.00036 -0.00060 -0.00200
Br6 0.00051 -0.00108 -0.00086
Br7 0.00007 -0.00117 0.00106
Br8 -0.00067 0.00022 0.00164
Br9 -0.00066 0.00010 0.00036
Br10 -0.00002 0.00032 -0.00110
Br11 0.00113 0.00033 0.00030
Br12 -0.00097 -0.00682 0.00028
Br13 0.00180 -0.00135 -0.00068
Br14 0.00076 0.00122 0.00065
Br15 -0.00054 -0.00034 0.00084
Br16 0.01004 -0.00546 0.00668
Br17 0.00025 0.00257 -0.00043
Br18 -0.00072 -0.00056 0.00248
Er1 0.00025 0.00074 -0.00156
Er2 0.00025 0.00045 0.00190
Pb1 0.00009 0.00072 0.00111
Pb2 -0.00178 0.00070 0.00092

Br3 moved by -0.01500 0.00000 0.00001
Li1 0.00061 0.00045 -0.00137
Li2 0.00003 0.00064 0.00045
Al1 -0.00165 -0.00155 0.00187
Al2 -0.08630 0.06127 -0.00230
Br1 0.00032 -0.00046 0.00003
Br2 -0.01124 0.00525 0.00429
Br3 0.11283 -0.06908 0.00193
Br4 -0.00260 -0.00466 0.00661
Br5 -0.00061 -0.00039 -0.00218
Br6 0.00016 -0.00174 0.00008
Br7 0.00002 -0.00128 0.00148
Br8 -0.00039 0.00013 0.00249
Br9 -0.00113 0.00079 0.00082
Br10 0.00047 0.00021 -0.00012
Br11 0.00137 -0.00005 -0.00009
Br12 -0.00082 0.00176 0.00024
Br13 0.00212 -0.00150 -0.00010
Br14 -0.00022 0.00058 0.00140
Br15 -0.00036 -0.00035 0.00142
Br16 -0.01021 0.00636 -0.00294
Br17 0.00019 0.00247 -0.00074
Br18 -0.00178 0.00081 -0.00092
Er1 -0.00004 0.00080 -0.00305
Er2 -0.00113 -0.00122 -0.00340
Pb1 -0.00054 -0.00109 -0.00157
Pb2 0.00090 0.00185 -0.00433

Br3 moved by 0.00015 0.01500 -0.00003
Li1 0.00055 0.00044 -0.00113
Li2 0.00008 0.00055 0.00102
Al1 -0.00018 -0.00166 0.00115
Al2 -0.06685 0.06308 -0.00460
Br1 0.00037 -0.00040 -0.00055
Br2 0.00026 -0.00118 -0.00026
Br3 0.06772 -0.09309 0.00548
Br4 -0.00051 0.00477 -0.00233
Br5 -0.00054 -0.00048 -0.00206
Br6 0.00048 -0.00132 -0.00083
Br7 0.00005 -0.00124 0.00117
Br8 -0.00075 0.00030 0.00190
Br9 -0.00068 0.00057 0.00045
Br10 0.00014 0.00036 -0.00087
Br11 0.00114 0.00075 0.00142
Br12 -0.00404 0.01011 0.00070
Br13 0.00194 -0.00033 -0.00111
Br14 0.00074 0.00218 -0.00044
Br15 -0.00043 -0.00033 0.00100
Br16 -0.00152 -0.00091 0.00136
Br17 0.00024 0.00337 0.00115
Br18 -0.00215 0.00135 0.00135
Er1 -0.00040 0.00070 -0.00225
Er2 0.00069 -0.00075 0.00062
Pb1 -0.00032 -0.00039 0.00007
Pb2 0.00397 0.01353 -0.00241

Br3 moved by -0.00015 -0.01500 0.00003
Li1 0.00058 0.00046 -0.00128
Li2 0.00006 0.00062 0.00051
Al1 -0.00192 -0.00057 0.00188
Al2 0.06594 -0.06119 0.00356
Br1 0.00020 -0.00059 -0.00021
Br2 0.00252 0.00238 -0.00118
Br3 -0.06745 0.09491 -0.00539
Br4 0.00082 -0.00735 0.00329
Br5 -0.00041 -0.00051 -0.00212
Br6 0.00018 -0.00149 0.00005
Br7 0.00004 -0.00121 0.00137
Br8 -0.00031 0.00005 0.00222
Br9 -0.00111 0.00031 0.00073
Br10 0.00030 0.00016 -0.00035
Br11 0.00136 -0.00049 -0.00126
Br12 0.00210 -0.01494 -0.00017
Br13 0.00198 -0.00255 0.00036
Br14 -0.00017 -0.00037 0.00247
Br15 -0.00047 -0.00036 0.00125
Br16 0.00152 0.00165 0.00247
Br17 0.00020 0.00166 -0.00228
Br18 -0.00033 -0.00112 0.00021
Er1 0.00063 0.00084 -0.00234
Er2 -0.00158 0.00002 -0.00213
Pb1 -0.00012 0.00004 -0.00050
Pb2 -0.00453 -0.01036 -0.00115

Br3 moved by 0.00277 0.00149 0.01467
Li1 0.00049 0.00059 -0.00178
Li2 0.00010 0.00071 0.00036
Al1 -0.00204 -0.00245 0.00222
Al2 0.01372 -0.00789 0.00789
Br1 0.00029 -0.00065 -0.00010
Br2 -0.00218 0.00214 -0.00081
Br3 -0.01710 0.01079 -0.01939
Br4 -0.00047 -0.00065 -0.00012
Br5 -0.00025 -0.00018 -0.00185
Br6 0.00023 -0.00149 -0.00027
Br7 -0.00002 -0.00136 0.00157
Br8 -0.00055 0.00015 0.00244
Br9 -0.00102 0.00026 0.00074
Br10 0.00019 0.00022 -0.00010
Br11 0.00177 0.00110 0.00282
Br12 -0.00104 -0.00123 -0.00176
Br13 0.00170 -0.00201 0.00058
Br14 -0.00056 -0.00187 0.00249
Br15 -0.00032 -0.00040 0.00169
Br16 0.00836 -0.00380 0.00344
Br17 0.00030 0.00504 0.00192
Br18 -0.00068 -0.00029 0.00043
Er1 -0.00001 0.00102 -0.00341
Er2 0.00040 0.00058 -0.00032
Pb1 0.00032 -0.00033 -0.00090
Pb2 -0.00164 0.00198 0.00224

Br3 moved by -0.00277 -0.00149 -0.01467
Li1 0.00064 0.00031 -0.00064
Li2 0.00004 0.00047 0.00116
Al1 -0.00007 0.00017 0.00084
Al2 -0.01097 0.00806 -0.00860
Br1 0.00029 -0.00035 -0.00067
Br2 0.00494 -0.00089 -0.00062
Br3 0.01432 -0.00639 0.01903
Br4 0.00074 -0.00194 0.00118
Br5 -0.00071 -0.00080 -0.00232
Br6 0.00044 -0.00133 -0.00050
Br7 0.00010 -0.00110 0.00098
Br8 -0.00051 0.00020 0.00169
Br9 -0.00077 0.00062 0.00044
Br10 0.00025 0.00031 -0.00112
Br11 0.00070 -0.00089 -0.00275
Br12 -0.00077 -0.00383 0.00227
Br13 0.00221 -0.00088 -0.00131
Br14 0.00114 0.00374 -0.00050
Br15 -0.00057 -0.00030 0.00057
Br16 -0.00852 0.00466 0.00035
Br17 0.00014 0.00009 -0.00299
Br18 -0.00182 0.00055 0.00111
Er1 0.00023 0.00052 -0.00120
Er2 -0.00132 -0.00135 -0.00123
Pb1 -0.00075 -0.00003 0.00046
Pb2 0.00059 0.00039 -0.00561

Br4 moved by 0.01500 0.00000 -0.00001
Li1 0.00053 0.00055 -0.00144
Li2 0.00025 0.00085 0.00066
Al1 -0.00058 -0.00091 0.00068
Al2 0.00030 0.00111 -0.00167
Br1 0.00022 -0.00066 -0.00012
Br2 0.00084 0.00098 -0.00096
Br3 0.00164 0.00126 -0.00116
Br4 -0.03431 -0.02606 -0.02230
Br5 -0.00043 -0.00056 -0.00166
Br6 -0.00008 -0.00145 -0.00126
Br7 0.00006 -0.00134 0.00149
Br8 0.00168 -0.00012 0.00445
Br9 -0.00120 0.00023 -0.00145
Br10 0.00026 0.00024 -0.00039
Br11 0.00748 -0.00082 0.00240
Br12 0.00085 -0.00338 0.00124
Br13 0.00178 -0.00143 -0.00025
Br14 0.00161 0.00540 0.00176
Br15 -0.00009 -0.00041 0.00149
Br16 0.00036 0.00135 0.00272
Br17 0.00012 0.00237 -0.00035
Br18 -0.00192 -0.00008 0.00087
Er1 -0.00182 0.00069 -0.00286
Er2 0.01447 0.00748 0.02481
Pb1 -0.00019 0.00006 -0.00077
Pb2 0.00817 0.01466 -0.00589

Br4 moved by -0.01500 0.00000 0.00001
Li1 0.00060 0.00036 -0.00098
Li2 -0.00011 0.00033 0.00087
Al1 -0.00153 -0.00135 0.00237
Al2 0.00181 -0.00047 0.00073
Br1 0.00035 -0.00033 -0.00064
Br2 0.00189 0.00027 -0.00045
Br3 -0.00389 0.00265 0.00098
Br4 0.03436 0.02372 0.02391
Br5 -0.00052 -0.00042 -0.00251
Br6 0.00074 -0.00137 0.00051
Br7 0.00002 -0.00112 0.00105
Br8 -0.00273 0.00047 -0.00028
Br9 -0.00060 0.00065 0.00262
Br10 0.00018 0.00029 -0.00082
Br11 -0.00501 0.00112 -0.00234
Br12 -0.00261 -0.00169 -0.00068
Br13 0.00214 -0.00143 -0.00052
Br14 -0.00105 -0.00365 0.00025
Br15 -0.00081 -0.00029 0.00076
Br16 -0.00041 -0.00052 0.00110
Br17 0.00032 0.00268 -0.00081
Br18 -0.00059 0.00036 0.00064
Er1 0.00205 0.00086 -0.00172
Er2 -0.01528 -0.00833 -0.02693
Pb1 -0.00024 -0.00042 0.00033
Pb2 -0.00906 -0.01236 0.00258

Br4 moved by 0.00015 0.01500 -0.00003
Li1 0.00052 0.00037 -0.00084
Li2 0.00043 0.00068 0.00157
Al1 -0.00045 -0.00086 0.00186
Al2 -0.00021 0.00156 -0.00074
Br1 0.00030 -0.00044 -0.00071
Br2 -0.00015 0.00095 -0.00168
Br3 0.00223 0.00794 -0.00070
Br4 -0.02467 -0.06058 -0.00323
Br5 -0.00050 -0.00058 -0.00216
Br6 0.00074 -0.00042 -0.00538
Br7 0.00018 -0.00101 0.00096
Br8 0.00015 0.00028 0.00272
Br9 -0.00132 -0.00006 0.00189
Br10 0.00009 0.00036 -0.00124
Br11 -0.00001 -0.00026 -0.00203
Br12 0.00023 -0.00306 -0.00024
Br13 0.00187 -0.00133 -0.00051
Br14 0.00378 0.00350 0.00511
Br15 -0.00049 -0.00051 0.00040
Br16 0.00064 0.00716 0.00215
Br17 0.00025 0.00229 -0.00078
Br18 -0.00161 -0.00017 0.00052
Er1 -0.00087 0.00198 -0.00002
Er2 0.00959 0.01117 0.01772
Pb1 -0.00034 0.00004 0.00075
Pb2 0.00963 0.03100 -0.01537

Br4 moved by -0.00015 -0.01500 0.00003
Li1 0.00061 0.00053 -0.00159
Li2 -0.00029 0.00050 -0.00005
Al1 -0.00166 -0.00140 0.00117
Al2 0.00238 -0.00099 -0.00018
Br1 0.00027 -0.00056 -0.00004
Br2 0.00288 0.00031 0.00028
Br3 -0.00460 -0.00411 0.00051
Br4 0.02574 0.05947 0.00335
Br5 -0.00046 -0.00040 -0.00201
Br6 -0.00006 -0.00240 0.00454
Br7 -0.00010 -0.00146 0.00160
Br8 -0.00116 0.00006 0.00148
Br9 -0.00049 0.00096 -0.00069
Br10 0.00035 0.00016 0.00004
Br11 0.00254 0.00049 0.00222
Br12 -0.00208 -0.00192 0.00076
Br13 0.00206 -0.00153 -0.00025
Br14 -0.00332 -0.00175 -0.00317
Br15 -0.00040 -0.00019 0.00187
Br16 -0.00058 -0.00623 0.00165
Br17 0.00019 0.00277 -0.00037
Br18 -0.00089 0.00045 0.00099
Er1 0.00107 -0.00040 -0.00460
Er2 -0.01053 -0.01168 -0.01926
Pb1 -0.00010 -0.00041 -0.00122
Pb2 -0.01140 -0.03028 0.01299

Br4 moved by 0.00277 0.00149 0.01467
Li1 0.00068 0.00095 -0.00274
Li2 0.00007 0.00129 -0.00105
Al1 0.00057 -0.00063 -0.00230
Al2 0.00358 -0.00004 0.00121
Br1 0.00001 -0.00120 0.00120
Br2 0.00140 0.00071 0.00030
Br3 -0.00626 -0.00027 0.00039
Br4 -0.03028 -0.01443 -0.08189
Br5 -0.00026 -0.00067 0.00008
Br6 -0.00061 -0.00462 0.00452
Br7 -0.00019 -0.00189 0.00225
Br8 0.00434 -0.00038 0.00974
Br9 -0.00379 0.00215 0.00447
Br10 0.00082 0.00005 0.00180
Br11 0.00595 -0.00172 0.00081
Br12 0.00008 -0.00332 0.00062
Br13 0.00148 -0.00166 0.00026
Br14 0.00309 0.00827 -0.00419
Br15 0.00005 -0.00069 0.00302
Br16 0.00108 0.00032 -0.00023
Br17 -0.00027 0.00242 0.00049
Br18 -0.00332 -0.00176 0.00778
Er1 -0.00040 0.00312 -0.00428
Er2 0.02121 0.01200 0.05296
Pb1 -0.00031 0.00041 -0.00455
Pb2 0.00131 0.00161 0.00933

Br4 moved by -0.00277 -0.00149 -0.01467
Li1 0.00046 -0.00005 0.00033
Li2 0.00007 -0.00012 0.00259
Al1 -0.00264 -0.00162 0.00537
Al2 -0.00146 0.00068 -0.00212
Br1 0.00057 0.00022 -0.00198
Br2 0.00131 0.00056 -0.00174
Br3 0.00404 0.00416 -0.00061
Br4 0.03262 0.01293 0.08686
Br5 -0.00070 -0.00032 -0.00425
Br6 0.00128 0.00189 -0.00539
Br7 0.00027 -0.00056 0.00029
Br8 -0.00548 0.00074 -0.00574
Br9 0.00204 -0.00130 -0.00336
Br10 -0.00038 0.00048 -0.00302
Br11 -0.00351 0.00200 -0.00057
Br12 -0.00185 -0.00172 -0.00009
Br13 0.00244 -0.00119 -0.00104
Br14 -0.00255 -0.00650 0.00629
Br15 -0.00094 0.00000 -0.00077
Br16 -0.00116 0.00049 0.00403
Br17 0.00071 0.00262 -0.00166
Br18 0.00076 0.00199 -0.00602
Er1 0.00065 -0.00161 -0.00037
Er2 -0.02403 -0.01370 -0.05845
Pb1 -0.00014 -0.00077 0.00414
Pb2 -0.00238 0.00072 -0.01271

Br5 moved by 0.01500 0.00000 -0.00001
Li1 0.00169 0.00084 -0.00050
Li2 -0.00028 0.00037 0.00051
Al1 0.02798 -0.00080 0.03943
Al2 0.00003 0.00005 -0.00025
Br1 -0.00029 -0.00038 0.00043
Br2 0.00148 -0.00021 -0.00221
Br3 -0.00101 0.00186 0.00011
Br4 0.00018 -0.00130 0.00074
Br5 -0.06489 0.00273 -0.04344
Br6 0.00034 -0.00140 -0.00043
Br7 -0.00013 -0.00175 0.00182
Br8 0.00002 0.00080 0.00378
Br9 -0.00100 0.00049 0.00072
Br10 0.00952 0.00179 -0.00057
Br11 0.00125 0.00012 0.00023
Br12 -0.00085 -0.00233 0.00031
Br13 0.01073 -0.00358 0.00621
Br14 0.00027 0.00082 0.00121
Br15 0.00131 -0.00289 -0.00052
Br16 0.00003 0.00052 0.00184
Br17 0.01119 0.00964 0.00443
Br18 -0.00263 0.00050 -0.00041
Er1 0.00055 0.00082 -0.00240
Er2 -0.00043 -0.00040 -0.00119
Pb1 0.00512 -0.00750 -0.00779
Pb2 -0.00020 0.00121 -0.00202

Br5 moved by -0.01500 0.00000 0.00001
Li1 -0.00057 -0.00002 -0.00190
Li2 0.00041 0.00081 0.00102
Al1 -0.03046 -0.00161 -0.03810
Al2 0.00210 0.00056 -0.00066
Br1 0.00081 -0.00062 -0.00118
Br2 0.00124 0.00145 0.00076
Br3 -0.00125 0.00199 -0.00033
Br4 0.00009 -0.00126 0.00031
Br5 0.06395 -0.00305 0.04126
Br6 0.00033 -0.00141 -0.00034
Br7 0.00020 -0.00069 0.00071
Br8 -0.00108 -0.00044 0.00038
Br9 -0.00080 0.00040 0.00045
Br10 -0.00915 -0.00138 -0.00053
Br11 0.00125 0.00015 -0.00004
Br12 -0.00097 -0.00268 0.00021
Br13 -0.00691 0.00080 -0.00711
Br14 0.00029 0.00099 0.00085
Br15 -0.00224 0.00225 0.00281
Br16 -0.00010 0.00029 0.00198
Br17 -0.01062 -0.00462 -0.00564
Br18 0.00011 -0.00021 0.00204
Er1 -0.00031 0.00072 -0.00219
Er2 -0.00049 -0.00037 -0.00034
Pb1 -0.00502 0.00671 0.00696
Pb2 -0.00081 0.00123 -0.00138

Br5 moved by 0.00015 0.01500 -0.00003
Li1 0.00126 0.00315 -0.00031
Li2 0.00028 0.00086 0.00106
Al1 0.00721 0.01029 0.01558
Al2 0.00106 0.00051 -0.00132
Br1 0.00032 0.00898 -0.00075
Br2 0.00160 0.00070 0.00002
Br3 -0.00124 0.00194 0.00023
Br4 0.00006 -0.00137 0.00037
Br5 0.00160 -0.03986 -0.02455
Br6 0.00031 -0.00142 -0.00030
Br7 -0.00009 -0.00033 -0.00067
Br8 -0.00008 0.00048 0.00303
Br9 -0.00092 0.00043 0.00054
Br10 0.00191 0.00017 -0.00235
Br11 0.00124 0.00014 0.00008
Br12 -0.00090 -0.00276 0.00047
Br13 -0.00391 -0.00209 -0.00363
Br14 0.00021 0.00093 0.00083
Br15 -0.00270 0.00247 0.00265
Br16 0.00008 0.00032 0.00204
Br17 0.00403 0.00691 0.00695
Br18 -0.00118 -0.00257 -0.00328
Er1 -0.00022 0.00103 -0.00221
Er2 -0.00030 -0.00033 -0.00055
Pb1 -0.00943 0.00936 0.00752
Pb2 -0.00023 0.00205 -0.00143

Br5 moved by -0.00015 -0.01500 0.00003
Li1 -0.00027 -0.00252 -0.00201
Li2 -0.00013 0.00031 0.00047
Al1 -0.00903 -0.01232 -0.01200
Al2 0.00109 0.00010 0.00038
Br1 0.00041 -0.00989 -0.00005
Br2 0.00112 0.00055 -0.00143
Br3 -0.00103 0.00191 -0.00044
Br4 0.00021 -0.00120 0.00069
Br5 -0.00301 0.03892 0.01984
Br6 0.00036 -0.00139 -0.00046
Br7 0.00017 -0.00213 0.00324
Br8 -0.00097 -0.00012 0.00113
Br9 -0.00088 0.00046 0.00064
Br10 -0.00144 0.00037 0.00112
Br11 0.00126 0.00012 0.00012
Br12 -0.00092 -0.00225 0.00004
Br13 0.00784 -0.00079 0.00285
Br14 0.00036 0.00088 0.00123
Br15 0.00172 -0.00308 -0.00033
Br16 -0.00014 0.00049 0.00179
Br17 -0.00368 -0.00192 -0.00823
Br18 -0.00133 0.00284 0.00490
Er1 0.00044 0.00050 -0.00240
Er2 -0.00062 -0.00043 -0.00100
Pb1 0.00927 -0.00980 -0.00808
Pb2 -0.00079 0.00039 -0.00198

Br5 moved by 0.00277 0.00149 0.01467
Li1 0.00248 0.00429 -0.00007
Li2 0.00000 0.00110 0.00041
Al1 0.04859 0.00752 0.09944
Al2 0.00039 0.00007 -0.00168
Br1 0.00170 -0.00015 -0.00279
Br2 0.00164 0.00035 -0.00065
Br3 -0.00103 0.00194 0.00019
Br4 0.00055 -0.00137 0.00265
Br5 -0.05164 -0.02514 -0.14091
Br6 0.00004 -0.00163 0.00040
Br7 -0.00014 -0.00509 0.00563
Br8 0.00123 0.00166 0.00666
Br9 -0.00137 0.00012 0.00110
Br10 0.00133 -0.00196 -0.00271
Br11 0.00152 -0.00001 0.00128
Br12 -0.00105 -0.00227 0.00054
Br13 0.00784 -0.00259 0.00158
Br14 0.00047 0.00038 0.00270
Br15 -0.00190 0.00098 0.00229
Br16 -0.00009 0.00063 0.00248
Br17 0.00710 0.00996 0.00442
Br18 -0.00236 0.00057 0.01442
Er1 0.00090 0.00242 -0.00469
Er2 -0.00076 0.00030 -0.00421
Pb1 -0.01484 0.00772 0.01666
Pb2 -0.00062 0.00021 -0.00514

Br5 moved by -0.00277 -0.00149 -0.01467
Li1 -0.00137 -0.00339 -0.00229
Li2 0.00014 0.00008 0.00113
Al1 -0.05479 -0.01013 -0.10271
Al2 0.00176 0.00055 0.00072
Br1 -0.00114 -0.00080 0.00199
Br2 0.00108 0.00091 -0.00074
Br3 -0.00123 0.00190 -0.00040
Br4 -0.00029 -0.00120 -0.00159
Br5 0.05460 0.02470 0.14311
Br6 0.00063 -0.00118 -0.00117
Br7 0.00022 0.00253 -0.00299
Br8 -0.00221 -0.00122 -0.00235
Br9 -0.00043 0.00076 0.00008
Br10 -0.00081 0.00246 0.00146
Br11 0.00098 0.00027 -0.00108
Br12 -0.00078 -0.00274 -0.00002
Br13 -0.00397 -0.00025 -0.00236
Br14 0.00009 0.00144 -0.00065
Br15 0.00098 -0.00166 -0.00004
Br16 0.00003 0.00018 0.00135
Br17 -0.00685 -0.00506 -0.00564
Br18 -0.00012 -0.00027 -0.01326
Er1 -0.00066 -0.00086 0.00009
Er2 -0.00016 -0.00106 0.00266
Pb1 0.01467 -0.00821 -0.01703
Pb2 -0.00039 0.00226 0.00174

Br6 moved by 0.01500 0.00000 -0.00001
Li1 0.00049 0.00000 -0.00085
Li2 0.00047 0.00089 -0.00081
Al1 -0.00130 -0.00112 0.00224
Al2 0.00067 0.00032 0.00011
Br1 0.00040 -0.00040 -0.00063
Br2 0.00135 0.00066 -0.00105
Br3 -0.00095 0.00207 -0.00026
Br4 -0.00027 -0.00086 -0.00043
Br5 -0.00047 -0.00052 -0.00239
Br6 -0.06401 0.00731 0.02092
Br7 0.00792 0.00031 0.00026
Br8 0.01120 0.00047 0.00451
Br9 -0.00222 -0.00287 0.00168
Br10 0.00014 0.00022 -0.00075
Br11 0.01159 -0.00035 0.00174
Br12 -0.00072 -0.00249 0.00007
Br13 0.00205 -0.00147 -0.00056
Br14 0.00296 0.00321 -0.00237
Br15 -0.00095 -0.00129 -0.00260
Br16 0.00055 0.00090 0.00288
Br17 0.00032 0.00256 -0.00078
Br18 -0.00112 0.00011 0.00024
Er1 0.02676 -0.01579 -0.01578
Er2 0.00562 0.00741 -0.00587
Pb1 -0.00027 -0.00031 0.00059
Pb2 -0.00020 0.00104 -0.00011

Br6 moved by -0.01500 0.00000 0.00001
Li1 0.00064 0.00091 -0.00156
Li2 -0.00037 0.00028 0.00225
Al1 -0.00080 -0.00113 0.00081
Al2 0.00148 0.00030 -0.00102
Br1 0.00018 -0.00059 -0.00014
Br2 0.00138 0.00059 -0.00037
Br3 -0.00131 0.00178 0.00005
Br4 0.00055 -0.00167 0.00144
Br5 -0.00049 -0.00046 -0.00179
Br6 0.06293 -0.00837 -0.02086
Br7 -0.00784 -0.00271 0.00218
Br8 -0.01217 -0.00022 -0.00041
Br9 0.00038 0.00376 -0.00050
Br10 0.00030 0.00031 -0.00046
Br11 -0.00911 0.00052 -0.00145
Br12 -0.00110 -0.00253 0.00044
Br13 0.00188 -0.00139 -0.00021
Br14 -0.00242 -0.00134 0.00443
Br15 -0.00001 0.00060 0.00486
Br16 -0.00061 -0.00008 0.00094
Br17 0.00012 0.00249 -0.00038
Br18 -0.00139 0.00017 0.00128
Er1 -0.02462 0.01603 0.01029
Er2 -0.00662 -0.00859 0.00448
Pb1 -0.00017 -0.00006 -0.00102
Pb2 -0.00083 0.00140 -0.00327

Br6 moved by 0.00015 0.01500 -0.00003
Li1 0.00049 0.00078 -0.00052
Li2 0.00167 0.00292 0.00461
Al1 -0.00132 -0.00121 0.00202
Al2 0.00029 0.00055 -0.00054
Br1 0.00020 -0.00076 -0.00055
Br2 0.00128 0.00059 -0.00087
Br3 -0.00080 0.00200 -0.00026
Br4 0.00009 -0.00027 -0.00292
Br5 -0.00047 -0.00050 -0.00232
Br6 0.00774 -0.08399 -0.00063
Br7 0.00016 -0.00217 -0.00024
Br8 0.00171 0.00297 0.00446
Br9 -0.00418 0.01220 0.00094
Br10 -0.00008 0.00089 -0.00319
Br11 0.00239 -0.00106 -0.00025
Br12 -0.00066 -0.00227 0.00035
Br13 0.00204 -0.00132 -0.00054
Br14 0.00087 0.00877 -0.00102
Br15 -0.00093 -0.00106 0.00366
Br16 0.00060 0.00061 0.00326
Br17 0.00034 0.00254 -0.00075
Br18 -0.00119 0.00015 0.00035
Er1 -0.02287 0.02302 0.00530
Er2 0.01245 0.03592 -0.01077
Pb1 0.00030 0.00013 0.00088
Pb2 -0.00012 0.00060 -0.00046

Br6 moved by -0.00015 -0.01500 0.00003
Li1 0.00065 0.00014 -0.00190
Li2 -0.00156 -0.00169 -0.00312
Al1 -0.00078 -0.00105 0.00101
Al2 0.00184 0.00007 -0.00040
Br1 0.00037 -0.00023 -0.00021
Br2 0.00144 0.00066 -0.00054
Br3 -0.00146 0.00184 0.00005
Br4 0.00018 -0.00228 0.00397
Br5 -0.00049 -0.00048 -0.00185
Br6 -0.00650 0.08335 -0.00094
Br7 -0.00006 -0.00032 0.00277
Br8 -0.00286 -0.00263 -0.00037
Br9 0.00252 -0.01143 0.00022
Br10 0.00052 -0.00036 0.00194
Br11 0.00008 0.00135 0.00041
Br12 -0.00117 -0.00274 0.00018
Br13 0.00189 -0.00153 -0.00023
Br14 -0.00035 -0.00697 0.00314
Br15 0.00001 0.00038 -0.00136
Br16 -0.00065 0.00021 0.00058
Br17 0.00009 0.00251 -0.00040
Br18 -0.00133 0.00013 0.00119
Er1 0.02381 -0.02154 -0.01011
Er2 -0.01457 -0.03876 0.01028
Pb1 -0.00073 -0.00049 -0.00133
Pb2 -0.00090 0.00184 -0.00296

Br6 moved by 0.00277 0.00149 0.01467
Li1 0.00098 0.00112 -0.00165
Li2 -0.00064 0.00159 0.00195
Al1 -0.00057 -0.00107 -0.00027
Al2 0.00121 0.00064 -0.00191
Br1 0.00029 -0.00084 0.00036
Br2 0.00125 0.00056 0.00048
Br3 -0.00153 0.00153 0.00009
Br4 -0.00082 -0.00600 0.00568
Br5 -0.00052 -0.00042 -0.00138
Br6 0.00983 -0.00849 -0.03320
Br7 0.00112 -0.00164 0.00138
Br8 0.00098 0.00374 0.00166
Br9 -0.00002 0.00086 -0.00202
Br10 0.00058 -0.00054 0.00179
Br11 0.00197 -0.00130 -0.00115
Br12 -0.00091 -0.00226 0.00067
Br13 0.00179 -0.00147 0.00003
Br14 -0.00099 0.00053 0.00265
Br15 -0.00476 0.00292 0.00749
Br16 0.00143 0.00130 0.00535
Br17 0.00000 0.00251 -0.00007
Br18 -0.00155 0.00007 0.00190
Er1 -0.00791 0.00556 0.00951
Er2 -0.00129 -0.00152 0.00613
Pb1 -0.00030 -0.00012 -0.00239
Pb2 0.00038 0.00271 -0.00305

Br6 moved by -0.00277 -0.00149 -0.01467
Li1 0.00015 -0.00022 -0.00077
Li2 0.00066 -0.00042 -0.00073
Al1 -0.00153 -0.00119 0.00331
Al2 0.00093 -0.00002 0.00098
Br1 0.00028 -0.00015 -0.00112
Br2 0.00148 0.00069 -0.00189
Br3 -0.00074 0.00231 -0.00031
Br4 0.00107 0.00332 -0.00452
Br5 -0.00044 -0.00056 -0.00280
Br6 -0.00911 0.00549 0.03263
Br7 -0.00108 -0.00082 0.00118
Br8 -0.00213 -0.00341 0.00246
Br9 -0.00179 0.00008 0.00320
Br10 -0.00014 0.00109 -0.00305
Br11 0.00057 0.00154 0.00133
Br12 -0.00090 -0.00275 -0.00015
Br13 0.00214 -0.00139 -0.00080
Br14 0.00156 0.00136 -0.00063
Br15 0.00397 -0.00372 -0.00539
Br16 -0.00142 -0.00043 -0.00140
Br17 0.00043 0.00254 -0.00108
Br18 -0.00096 0.00020 -0.00037
Er1 0.00813 -0.00395 -0.01397
Er2 0.00040 0.00090 -0.00774
Pb1 -0.00014 -0.00024 0.00195
Pb2 -0.00138 -0.00024 -0.00031

Br7 moved by 0.01500 0.00000 -0.00001
Li1 0.00586 0.00329 0.00358
Li2 -0.00063 0.00078 0.00043
Al1 -0.00081 -0.00104 0.00192
Al2 0.00100 0.00032 -0.00007
Br1 0.00092 -0.00154 -0.00412
Br2 0.00148 0.00068 -0.00091
Br3 -0.00111 0.00193 -0.00017
Br4 0.00015 -0.00115 0.00027
Br5 -0.00064 -0.00063 -0.00222
Br6 0.00823 -0.00144 -0.00069
Br7 -0.03834 -0.03021 0.00418
Br8 -0.00102 -0.00166 0.00360
Br9 0.00351 0.00229 -0.00181
Br10 0.00466 0.00061 -0.00074
Br11 0.00037 -0.00018 -0.00010
Br12 -0.00088 -0.00251 0.00021
Br13 0.00193 -0.00120 -0.00041
Br14 0.00087 0.00136 0.00111
Br15 0.00353 0.00374 0.00445
Br16 -0.00004 0.00036 0.00175
Br17 0.00025 0.00239 -0.00065
Br18 -0.00123 0.00010 0.00058
Er1 0.01614 0.02443 -0.00790
Er2 -0.00267 -0.00078 -0.00108
Pb1 -0.00087 -0.00112 0.00024
Pb2 -0.00068 0.00116 -0.00144

Br7 moved by -0.01500 0.00000 0.00001
Li1 -0.00476 -0.00242 -0.00624
Li2 0.00107 0.00023 0.00094
Al1 -0.00130 -0.00122 0.00112
Al2 0.00114 0.00029 -0.00086
Br1 -0.00038 0.00054 0.00337
Br2 0.00124 0.00057 -0.00050
Br3 -0.00116 0.00192 -0.00004
Br4 0.00011 -0.00142 0.00078
Br5 -0.00031 -0.00037 -0.00194
Br6 -0.00753 -0.00149 0.00003
Br7 0.03820 0.02873 -0.00151
Br8 -0.00006 0.00204 0.00053
Br9 -0.00532 -0.00136 0.00299
Br10 -0.00419 -0.00005 -0.00056
Br11 0.00212 0.00047 0.00026
Br12 -0.00094 -0.00250 0.00031
Br13 0.00200 -0.00165 -0.00036
Br14 -0.00031 0.00045 0.00095
Br15 -0.00443 -0.00450 -0.00223
Br16 -0.00002 0.00045 0.00207
Br17 0.00018 0.00266 -0.00051
Br18 -0.00128 0.00017 0.00095
Er1 -0.01596 -0.02365 0.00356
Er2 0.00177 0.00005 -0.00046
Pb1 0.00044 0.00076 -0.00067
Pb2 -0.00033 0.00129 -0.00195

Br7 moved by 0.00015 0.01500 -0.00003
Li1 0.00381 0.00480 0.00323
Li2 -0.00441 0.00590 0.00226
Al1 0.00011 -0.00074 0.00327
Al2 0.00093 0.00034 0.00025
Br1 -0.00048 -0.00104 0.00192
Br2 0.00144 0.00054 -0.00121
Br3 -0.00108 0.00191 -0.00025
Br4 0.00002 -0.00106 -0.00016
Br5 -0.00102 0.00041 -0.00601
Br6 0.00192 -0.00232 -0.00101
Br7 -0.02894 -0.08740 0.01318
Br8 -0.00308 0.01146 0.00110
Br9 0.00205 0.00830 -0.00154
Br10 0.00040 0.00034 -0.00271
Br11 0.00020 0.00157 -0.00358
Br12 -0.00085 -0.00251 0.00013
Br13 0.00157 -0.00119 -0.00057
Br14 0.00074 0.00160 0.00072
Br15 0.00409 0.00186 0.00522
Br16 0.00001 0.00035 0.00149
Br17 0.00032 0.00227 -0.00092
Br18 -0.00119 0.00009 -0.00015
Er1 0.02491 0.05271 -0.01654
Er2 -0.00027 -0.00027 0.00126
Pb1 -0.00054 0.00094 0.00159
Pb2 -0.00068 0.00116 -0.00098

Br7 moved by -0.00015 -0.01500 0.00003
Li1 -0.00270 -0.00382 -0.00567
Li2 0.00473 -0.00476 -0.00080
Al1 -0.00220 -0.00151 -0.00023
Al2 0.00121 0.00028 -0.00119
Br1 0.00103 0.00006 -0.00263
Br2 0.00128 0.00071 -0.00020
Br3 -0.00119 0.00194 0.00003
Br4 0.00025 -0.00151 0.00122
Br5 0.00005 -0.00138 0.00178
Br6 -0.00127 -0.00044 0.00021
Br7 0.03082 0.08788 -0.01180
Br8 0.00214 -0.01113 0.00306
Br9 -0.00393 -0.00744 0.00277
Br10 0.00006 0.00018 0.00149
Br11 0.00229 -0.00129 0.00380
Br12 -0.00097 -0.00251 0.00039
Br13 0.00235 -0.00168 -0.00020
Br14 -0.00017 0.00022 0.00134
Br15 -0.00505 -0.00256 -0.00302
Br16 -0.00007 0.00046 0.00233
Br17 0.00011 0.00278 -0.00024
Br18 -0.00132 0.00019 0.00169
Er1 -0.02661 -0.05415 0.01319
Er2 -0.00062 -0.00055 -0.00281
Pb1 0.00011 -0.00127 -0.00205
Pb2 -0.00033 0.00130 -0.00243

Br7 moved by 0.00277 0.00149 0.01467
Li1 0.00635 0.00382 0.01041
Li2 -0.00099 0.00112 0.00455
Al1 -0.00115 -0.00129 -0.00054
Al2 0.00145 0.00042 -0.00238
Br1 -0.00287 0.00166 0.00644
Br2 0.00117 0.00047 0.00063
Br3 -0.00133 0.00183 0.00021
Br4 0.00034 -0.00155 0.00138
Br5 -0.00002 -0.00230 0.00186
Br6 0.00102 -0.00296 -0.00009
Br7 -0.00701 -0.00325 -0.03662
Br8 -0.00017 0.00015 0.00004
Br9 -0.00194 0.00004 0.00152
Br10 0.00101 -0.00002 0.00021
Br11 0.00210 -0.00472 0.00453
Br12 -0.00116 -0.00250 0.00070
Br13 0.00183 -0.00163 -0.00012
Br14 0.00089 0.00067 0.00292
Br15 0.00278 0.00399 -0.00016
Br16 0.00010 0.00048 0.00263
Br17 0.00006 0.00247 0.00001
Br18 -0.00153 0.00030 0.00223
Er1 0.00032 -0.00111 0.00664
Er2 -0.00155 0.00140 -0.00018
Pb1 0.00092 0.00106 -0.00227
Pb2 -0.00060 0.00145 -0.00455

Br7 moved by -0.00277 -0.00149 -0.01467
Li1 -0.00579 -0.00309 -0.01386
Li2 0.00116 0.00005 -0.00302
Al1 -0.00095 -0.00096 0.00359
Al2 0.00070 0.00019 0.00145
Br1 0.00351 -0.00273 -0.00736
Br2 0.00156 0.00078 -0.00205
Br3 -0.00093 0.00202 -0.00043
Br4 -0.00007 -0.00102 -0.00033
Br5 -0.00094 0.00138 -0.00612
Br6 -0.00031 0.00013 -0.00069
Br7 0.00743 0.00073 0.04040
Br8 -0.00091 0.00025 0.00406
Br9 0.00019 0.00091 -0.00037
Br10 -0.00058 0.00055 -0.00142
Br11 0.00041 0.00487 -0.00423
Br12 -0.00066 -0.00252 -0.00018
Br13 0.00209 -0.00123 -0.00065
Br14 -0.00030 0.00116 -0.00083
Br15 -0.00372 -0.00473 0.00242
Br16 -0.00016 0.00033 0.00118
Br17 0.00038 0.00259 -0.00116
Br18 -0.00098 -0.00002 -0.00070
Er1 0.00003 0.00293 -0.01136
Er2 0.00062 -0.00215 -0.00130
Pb1 -0.00136 -0.00143 0.00182
Pb2 -0.00042 0.00100 0.00116

Br8 moved by 0.01500 0.00000 -0.00001
Li1 0.00052 0.00069 -0.00181
Li2 0.00021 -0.00093 0.00187
Al1 -0.00093 -0.00108 0.00092
Al2 0.00109 0.00038 -0.00075
Br1 0.00019 -0.00047 -0.00030
Br2 0.00139 0.00061 -0.00041
Br3 -0.00127 0.00171 -0.00008
Br4 0.00234 -0.00065 0.00505
Br5 0.00007 -0.00005 -0.00049
Br6 0.01198 0.00079 -0.00119
Br7 -0.00041 -0.00383 0.00200
Br8 -0.06454 0.02192 -0.00439
Br9 0.01166 0.00113 -0.00011
Br10 0.00108 -0.00066 -0.00101
Br11 -0.00010 -0.00102 -0.00433
Br12 -0.00093 -0.00251 0.00036
Br13 0.00189 -0.00141 -0.00026
Br14 0.00000 0.00002 0.00174
Br15 0.00549 -0.00093 0.00306
Br16 0.00009 0.00037 0.00204
Br17 0.00020 0.00255 -0.00045
Br18 -0.00142 0.00012 0.00125
Er1 0.02581 -0.01771 -0.01011
Er2 0.00604 -0.00090 0.01063
Pb1 -0.00014 -0.00014 -0.00075
Pb2 -0.00030 0.00200 -0.00246

Br8 moved by -0.01500 0.00000 0.00001
Li1 0.00060 0.00020 -0.00061
Li2 -0.00002 0.00216 -0.00036
Al1 -0.00118 -0.00117 0.00212
Al2 0.00105 0.00024 -0.00018
Br1 0.00038 -0.00054 -0.00045
Br2 0.00133 0.00064 -0.00100
Br3 -0.00099 0.00214 -0.00013
Br4 -0.00207 -0.00193 -0.00402
Br5 -0.00102 -0.00094 -0.00370
Br6 -0.01139 -0.00353 0.00048
Br7 0.00055 0.00138 0.00053
Br8 0.06522 -0.02316 0.00725
Br9 -0.01341 -0.00031 0.00144
Br10 -0.00062 0.00117 -0.00023
Br11 0.00264 0.00127 0.00450
Br12 -0.00089 -0.00251 0.00016
Br13 0.00204 -0.00146 -0.00052
Br14 0.00055 0.00180 0.00028
Br15 -0.00640 0.00029 -0.00088
Br16 -0.00015 0.00044 0.00179
Br17 0.00023 0.00251 -0.00071
Br18 -0.00109 0.00016 0.00028
Er1 -0.02754 0.02068 0.00624
Er2 -0.00685 0.00022 -0.01165
Pb1 -0.00028 -0.00023 0.00031
Pb2 -0.00071 0.00045 -0.00093

Br8 moved by 0.00015 0.01500 -0.00003
Li1 0.00084 0.00046 -0.00050
Li2 -0.00034 0.00209 0.00175
Al1 -0.00135 -0.00098 0.00147
Al2 0.00096 0.00025 -0.00048
Br1 0.00041 0.00044 -0.00208
Br2 0.00128 0.00069 -0.00080
Br3 -0.00108 0.00205 -0.00015
Br4 -0.00015 -0.00117 -0.00001
Br5 0.00014 -0.00019 -0.00077
Br6 0.00083 0.00144 0.00294
Br7 -0.00189 0.01008 0.00044
Br8 0.02177 -0.04330 -0.02045
Br9 -0.00186 -0.00093 -0.00086
Br10 -0.00052 0.00127 -0.00038
Br11 0.00042 0.00009 0.00459
Br12 -0.00083 -0.00250 0.00022
Br13 0.00208 -0.00143 -0.00043
Br14 -0.00036 0.00144 -0.00215
Br15 -0.00085 -0.00057 -0.00008
Br16 -0.00010 0.00040 0.00195
Br17 0.00032 0.00268 -0.00050
Br18 -0.00127 0.00005 0.00071
Er1 -0.02153 0.02042 0.00610
Er2 0.00331 0.00606 0.01051
Pb1 -0.00026 -0.00048 -0.00003
Pb2 0.00004 0.00163 -0.00099

Br8 moved by -0.00015 -0.01500 0.00003
Li1 0.00029 0.00046 -0.00191
Li2 0.00056 -0.00076 -0.00031
Al1 -0.00075 -0.00128 0.00159
Al2 0.00117 0.00037 -0.00044
Br1 0.00016 -0.00143 0.00130
Br2 0.00145 0.00056 -0.00063
Br3 -0.00118 0.00180 -0.00006
Br4 0.00040 -0.00140 0.00099
Br5 -0.00111 -0.00079 -0.00343
Br6 -0.00010 -0.00420 -0.00367
Br7 0.00182 -0.01249 0.00211
Br8 -0.02195 0.04349 0.02464
Br9 0.00006 0.00184 0.00205
Br10 0.00099 -0.00078 -0.00087
Br11 0.00208 0.00014 -0.00438
Br12 -0.00099 -0.00252 0.00030
Br13 0.00185 -0.00143 -0.00034
Br14 0.00094 0.00039 0.00423
Br15 -0.00005 -0.00013 0.00235
Br16 0.00004 0.00041 0.00187
Br17 0.00012 0.00237 -0.00067
Br18 -0.00124 0.00022 0.00081
Er1 0.02095 -0.01876 -0.01051
Er2 -0.00428 -0.00700 -0.01223
Pb1 -0.00017 0.00012 -0.00040
Pb2 -0.00107 0.00081 -0.00239

Br8 moved by 0.00277 0.00149 0.01467
Li1 0.00046 0.00099 -0.00146
Li2 0.00191 0.00390 0.00170
Al1 -0.00096 -0.00060 -0.00150
Al2 0.00175 0.00032 -0.00256
Br1 -0.00018 -0.00360 0.00332
Br2 0.00119 0.00050 0.00086
Br3 -0.00157 0.00175 0.00036
Br4 0.00285 -0.00054 0.00862
Br5 0.00131 0.00051 0.00236
Br6 0.00498 0.00161 -0.00133
Br7 0.00129 -0.00160 -0.00085
Br8 -0.01686 -0.02232 -0.07960
Br9 0.00378 -0.00004 -0.00110
Br10 -0.00030 0.00070 0.00035
Br11 -0.00358 0.00495 0.00556
Br12 -0.00120 -0.00248 0.00072
Br13 0.00171 -0.00182 0.00007
Br14 0.00049 -0.00134 0.00437
Br15 0.00094 -0.00206 0.00038
Br16 0.00000 0.00053 0.00281
Br17 0.00017 0.00280 0.00034
Br18 -0.00176 0.00012 0.00282
Er1 -0.01313 0.00851 0.01456
Er2 0.01611 0.00600 0.04714
Pb1 0.00083 0.00082 -0.00282
Pb2 -0.00021 0.00241 -0.00510

Br8 moved by -0.00277 -0.00149 -0.01467
Li1 0.00067 -0.00009 -0.00099
Li2 -0.00173 -0.00271 -0.00023
Al1 -0.00114 -0.00167 0.00454
Al2 0.00039 0.00029 0.00164
Br1 0.00075 0.00267 -0.00414
Br2 0.00154 0.00076 -0.00228
Br3 -0.00069 0.00210 -0.00058
Br4 -0.00254 -0.00200 -0.00744
Br5 -0.00234 -0.00156 -0.00670
Br6 -0.00421 -0.00441 0.00051
Br7 -0.00117 -0.00093 0.00343
Br8 0.01411 0.02232 0.08077
Br9 -0.00548 0.00093 0.00223
Br10 0.00076 -0.00019 -0.00155
Br11 0.00599 -0.00458 -0.00524
Br12 -0.00062 -0.00253 -0.00020
Br13 0.00221 -0.00103 -0.00084
Br14 0.00008 0.00313 -0.00229
Br15 -0.00189 0.00139 0.00190
Br16 -0.00006 0.00027 0.00100
Br17 0.00026 0.00224 -0.00151
Br18 -0.00075 0.00016 -0.00129
Er1 0.01334 -0.00704 -0.01933
Er2 -0.01540 -0.00640 -0.04550
Pb1 -0.00128 -0.00119 0.00235
Pb2 -0.00080 0.00007 0.00172

Br9 moved by 0.01500 0.00000 -0.00001
Li1 0.00053 0.00024 -0.00047
Li2 -0.00023 0.00064 0.00044
Al1 -0.00127 -0.00119 0.00272
Al2 0.00067 0.00018 0.00038
Br1 0.00036 -0.00041 -0.00092
Br2 0.00140 0.00067 -0.00131
Br3 -0.00089 0.00214 -0.00030
Br4 -0.00015 -0.00171 -0.00236
Br5 -0.00058 -0.00051 -0.00255
Br6 -0.00095 -0.00475 0.00110
Br7 0.00448 0.00169 -0.00096
Br8 0.01200 -0.00084 0.00448
Br9 -0.06694 0.00722 0.02506
Br10 0.00015 0.00056 -0.00090
Br11 0.01416 -0.00031 0.00353
Br12 -0.00074 -0.00254 -0.00007
Br13 0.00207 -0.00138 -0.00062
Br14 0.00435 0.00331 -0.00254
Br15 -0.00121 0.00051 -0.00013
Br16 -0.00003 0.00020 0.00184
Br17 0.00036 0.00256 -0.00091
Br18 -0.00106 0.00014 -0.00006
Er1 0.00506 0.01043 -0.00937
Er2 0.02908 -0.01704 -0.01772
Pb1 -0.00026 -0.00030 0.00127
Pb2 -0.00034 0.00051 0.00037

Br9 moved by -0.01500 0.00000 0.00001
Li1 0.00061 0.00067 -0.00195
Li2 0.00036 0.00052 0.00109
Al1 -0.00082 -0.00106 0.00032
Al2 0.00148 0.00044 -0.00131
Br1 0.00021 -0.00058 0.00015
Br2 0.00133 0.00058 -0.00010
Br3 -0.00137 0.00171 0.00009
Br4 0.00045 -0.00087 0.00341
Br5 -0.00038 -0.00047 -0.00163
Br6 0.00165 0.00192 -0.00188
Br7 -0.00436 -0.00420 0.00349
Br8 -0.01307 0.00132 -0.00047
Br9 0.06720 -0.00837 -0.02486
Br10 0.00031 -0.00003 -0.00030
Br11 -0.01173 0.00067 -0.00332
Br12 -0.00109 -0.00247 0.00058
Br13 0.00186 -0.00148 -0.00015
Br14 -0.00386 -0.00154 0.00468
Br15 0.00029 -0.00124 0.00242
Br16 -0.00004 0.00062 0.00196
Br17 0.00008 0.00249 -0.00024
Br18 -0.00145 0.00014 0.00160
Er1 -0.00467 -0.00835 0.00461
Er2 -0.03211 0.01773 0.01734
Pb1 -0.00019 -0.00007 -0.00173
Pb2 -0.00068 0.00194 -0.00378

Br9 moved by 0.00015 0.01500 -0.00003
Li1 0.00069 0.00001 -0.00063
Li2 0.00022 0.00052 0.00152
Al1 -0.00111 -0.00105 0.00197
Al2 0.00191 0.00063 0.00067
Br1 0.00050 -0.00026 -0.00075
Br2 0.00139 0.00062 -0.00127
Br3 -0.00146 0.00206 -0.00024
Br4 -0.00008 -0.00180 0.00232
Br5 -0.00044 -0.00051 -0.00243
Br6 -0.00306 0.01046 -0.00054
Br7 0.00195 0.00667 -0.00036
Br8 0.00034 -0.00125 0.00162
Br9 0.00578 -0.08928 0.00563
Br10 0.00069 0.00077 0.00019
Br11 0.00323 0.00289 0.00227
Br12 -0.00083 -0.00269 0.00004
Br13 0.00199 -0.00148 -0.00049
Br14 0.00236 0.00047 -0.00103
Br15 -0.00077 0.00086 -0.00254
Br16 -0.00056 0.00082 -0.00074
Br17 0.00021 0.00254 -0.00066
Br18 -0.00116 0.00002 0.00049
Er1 0.01713 0.04406 -0.01457
Er2 -0.02766 0.02295 0.01002
Pb1 -0.00063 -0.00029 -0.00004
Pb2 -0.00060 0.00224 -0.00046

Br9 moved by -0.00015 -0.01500 0.00003
Li1 0.00045 0.00090 -0.00177
Li2 -0.00009 0.00067 0.00001
Al1 -0.00099 -0.00121 0.00108
Al2 0.00022 -0.00002 -0.00161
Br1 0.00008 -0.00074 -0.00002
Br2 0.00133 0.00063 -0.00015
Br3 -0.00079 0.00178 0.00003
Br4 0.00035 -0.00078 -0.00131
Br5 -0.00052 -0.00048 -0.00175
Br6 0.00360 -0.01316 -0.00023
Br7 -0.00180 -0.00910 0.00286
Br8 -0.00135 0.00156 0.00254
Br9 -0.00829 0.08777 -0.00378
Br10 -0.00025 -0.00025 -0.00143
Br11 -0.00062 -0.00263 -0.00205
Br12 -0.00099 -0.00232 0.00047
Br13 0.00194 -0.00138 -0.00028
Br14 -0.00181 0.00137 0.00310
Br15 -0.00013 -0.00157 0.00479
Br16 0.00051 -0.00002 0.00460
Br17 0.00023 0.00251 -0.00050
Br18 -0.00135 0.00025 0.00103
Er1 -0.01546 -0.04024 0.00894
Er2 0.02597 -0.02366 -0.01124
Pb1 0.00020 -0.00007 -0.00039
Pb2 -0.00042 0.00019 -0.00293

Br9 moved by 0.00277 0.00149 0.01467
Li1 0.00100 0.00113 -0.00144
Li2 -0.00013 0.00101 0.00112
Al1 -0.00073 -0.00100 0.00028
Al2 0.00123 0.00008 -0.00154
Br1 0.00021 -0.00069 0.00004
Br2 0.00122 0.00068 0.00017
Br3 -0.00135 0.00184 0.00005
Br4 -0.00197 -0.00009 0.00439
Br5 -0.00036 -0.00054 -0.00171
Br6 0.00084 -0.00054 -0.00297
Br7 -0.00132 -0.00202 0.00231
Br8 0.00107 -0.00157 0.00110
Br9 0.01195 -0.00246 -0.02469
Br10 0.00108 0.00046 0.00132
Br11 0.00148 0.00376 0.00027
Br12 -0.00108 -0.00248 0.00042
Br13 0.00182 -0.00148 -0.00017
Br14 -0.00118 0.00015 0.00176
Br15 -0.00106 -0.00468 0.00512
Br16 0.00027 -0.00116 0.00489
Br17 0.00005 0.00245 -0.00018
Br18 -0.00145 0.00007 0.00163
Er1 -0.00136 -0.00093 0.00399
Er2 -0.00987 0.00567 0.00903
Pb1 -0.00036 0.00005 -0.00185
Pb2 0.00000 0.00227 -0.00331

Br9 moved by -0.00277 -0.00149 -0.01467
Li1 0.00013 -0.00024 -0.00099
Li2 0.00028 0.00016 0.00040
Al1 -0.00138 -0.00126 0.00277
Al2 0.00091 0.00053 0.00061
Br1 0.00036 -0.00031 -0.00080
Br2 0.00150 0.00057 -0.00159
Br3 -0.00092 0.00201 -0.00026
Br4 0.00217 -0.00242 -0.00324
Br5 -0.00060 -0.00044 -0.00246
Br6 -0.00015 -0.00232 0.00220
Br7 0.00139 -0.00050 0.00024
Br8 -0.00218 0.00195 0.00304
Br9 -0.01363 0.00365 0.02593
Br10 -0.00067 0.00004 -0.00261
Br11 0.00110 -0.00347 -0.00006
Br12 -0.00074 -0.00254 0.00010
Br13 0.00210 -0.00138 -0.00060
Br14 0.00174 0.00166 0.00029
Br15 0.00018 0.00409 -0.00296
Br16 -0.00033 0.00190 -0.00100
Br17 0.00039 0.00260 -0.00098
Br18 -0.00106 0.00021 -0.00010
Er1 0.00150 0.00224 -0.00849
Er2 0.00897 -0.00651 -0.01076
Pb1 -0.00007 -0.00042 0.00141
Pb2 -0.00101 0.00019 -0.00008

Br10 moved by 0.01500 0.00000 -0.00001
Li1 0.00147 -0.00107 -0.00116
Li2 0.00458 0.00529 0.00042
Al1 -0.00242 -0.00281 0.00333
Al2 0.00219 0.00067 -0.00178
Br1 0.00431 0.00391 0.00127
Br2 0.00119 0.00172 0.00185
Br3 -0.00137 0.00185 -0.00008
Br4 0.00017 -0.00141 0.00114
Br5 0.00890 0.00113 -0.00300
Br6 0.00025 -0.00170 0.00002
Br7 0.00447 -0.00113 0.00127
Br8 0.00032 -0.00058 0.00144
Br9 -0.00098 0.00092 0.00145
Br10 -0.03904 -0.00717 -0.02128
Br11 0.00142 0.00013 0.00047
Br12 -0.00117 -0.00255 0.00035
Br13 0.00190 -0.00119 -0.00113
Br14 0.00031 0.00071 0.00166
Br15 0.00086 -0.00376 0.00253
Br16 0.00000 0.00035 0.00248
Br17 0.00069 0.00233 -0.00427
Br18 0.00002 -0.00029 0.00114
Er1 -0.00125 0.00047 -0.00412
Er2 0.00022 -0.00016 -0.00178
Pb1 0.01374 0.00291 0.02056
Pb2 -0.00076 0.00143 -0.00278

Br10 moved by -0.01500 0.00000 0.00001
Li1 0.00007 0.00169 -0.00132
Li2 -0.00447 -0.00430 0.00118
Al1 0.00032 0.00055 -0.00023
Al2 -0.00004 -0.00005 0.00084
Br1 -0.00376 -0.00497 -0.00210
Br2 0.00153 -0.00046 -0.00326
Br3 -0.00089 0.00200 -0.00013
Br4 0.00009 -0.00115 -0.00009
Br5 -0.00977 -0.00203 -0.00136
Br6 0.00041 -0.00111 -0.00080
Br7 -0.00438 -0.00138 0.00134
Br8 -0.00139 0.00095 0.00270
Br9 -0.00082 -0.00002 -0.00027
Br10 0.03918 0.00823 0.02079
Br11 0.00109 0.00013 -0.00028
Br12 -0.00066 -0.00246 0.00017
Br13 0.00201 -0.00166 0.00036
Br14 0.00026 0.00111 0.00039
Br15 -0.00179 0.00308 -0.00029
Br16 -0.00006 0.00046 0.00134
Br17 -0.00024 0.00271 0.00309
Br18 -0.00251 0.00056 0.00039
Er1 0.00148 0.00108 -0.00048
Er2 -0.00112 -0.00060 0.00025
Pb1 -0.01428 -0.00336 -0.02160
Pb2 -0.00026 0.00102 -0.00062

Br10 moved by 0.00015 0.01500 -0.00003
Li1 -0.00245 0.00454 -0.00031
Li2 0.00449 0.01011 -0.00122
Al1 -0.00229 -0.00015 0.00371
Al2 0.00099 0.00020 -0.00013
Br1 0.00437 0.00166 0.00374
Br2 0.00131 0.00044 -0.00134
Br3 -0.00108 0.00202 -0.00017
Br4 0.00011 -0.00119 0.00031
Br5 0.00120 -0.00061 -0.00465
Br6 0.00029 -0.00078 -0.00127
Br7 0.00042 -0.00114 0.00090
Br8 -0.00145 0.00122 0.00260
Br9 -0.00060 0.00096 0.00070
Br10 -0.00781 -0.03721 -0.00921
Br11 0.00107 0.00023 -0.00005
Br12 -0.00085 -0.00254 0.00025
Br13 0.00216 -0.00056 -0.00277
Br14 0.00029 0.00100 0.00081
Br15 -0.00380 0.01101 -0.00130
Br16 -0.00006 0.00041 0.00174
Br17 -0.00013 0.00171 0.00079
Br18 -0.00092 -0.00011 0.00058
Er1 0.00137 0.00096 -0.00032
Er2 -0.00077 -0.00075 -0.00058
Pb1 0.00466 0.00744 0.00856
Pb2 -0.00052 0.00112 -0.00136

Br10 moved by -0.00015 -0.01500 0.00003
Li1 0.00375 -0.00368 -0.00211
Li2 -0.00475 -0.00955 0.00304
Al1 0.00017 -0.00208 -0.00063
Al2 0.00116 0.00042 -0.00083
Br1 -0.00388 -0.00269 -0.00456
Br2 0.00142 0.00082 -0.00004
Br3 -0.00118 0.00183 -0.00004
Br4 0.00016 -0.00138 0.00075
Br5 -0.00216 -0.00040 0.00045
Br6 0.00038 -0.00204 0.00051
Br7 -0.00032 -0.00130 0.00163
Br8 0.00036 -0.00084 0.00156
Br9 -0.00119 -0.00006 0.00049
Br10 0.00833 0.03841 0.00750
Br11 0.00143 0.00004 0.00025
Br12 -0.00097 -0.00248 0.00027
Br13 0.00178 -0.00228 0.00194
Br14 0.00028 0.00082 0.00125
Br15 0.00307 -0.01188 0.00362
Br16 0.00000 0.00040 0.00209
Br17 0.00056 0.00335 -0.00194
Br18 -0.00157 0.00037 0.00096
Er1 -0.00115 0.00055 -0.00430
Er2 -0.00014 -0.00002 -0.00098
Pb1 -0.00502 -0.00765 -0.00879
Pb2 -0.00050 0.00133 -0.00206

Br10 moved by 0.00277 0.00149 0.01467
Li1 -0.00401 0.00270 0.00436
Li2 0.00220 0.00366 0.00335
Al1 -0.00113 0.00027 0.00435
Al2 0.00261 0.00100 -0.00458
Br1 0.00371 0.00421 -0.00374
Br2 0.00098 0.00240 0.00478
Br3 -0.00165 0.00167 0.00052
Br4 0.00035 -0.00192 0.00305
Br5 0.00133 -0.00191 -0.00436
Br6 0.00018 -0.00392 0.00233
Br7 0.00083 -0.00325 0.00227
Br8 -0.00085 0.00039 0.00299
Br9 -0.00116 0.00141 0.00273
Br10 -0.02748 -0.01279 -0.07146
Br11 0.00153 0.00019 0.00139
Br12 -0.00142 -0.00253 0.00091
Br13 0.00145 -0.00261 0.00042
Br14 0.00042 0.00001 0.00346
Br15 0.00071 -0.00195 -0.00044
Br16 0.00012 0.00043 0.00361
Br17 -0.00191 0.00282 0.00213
Br18 0.00090 -0.00117 0.00236
Er1 -0.00078 0.00252 -0.00384
Er2 0.00091 0.00131 -0.00552
Pb1 0.02277 0.00511 0.05541
Pb2 -0.00059 0.00195 -0.00644

Br10 moved by -0.00277 -0.00149 -0.01467
Li1 0.00520 -0.00181 -0.00674
Li2 -0.00207 -0.00250 -0.00177
Al1 -0.00092 -0.00253 -0.00140
Al2 -0.00049 -0.00040 0.00366
Br1 -0.00316 -0.00524 0.00303
Br2 0.00175 -0.00118 -0.00625
Br3 -0.00061 0.00218 -0.00073
Br4 -0.00009 -0.00065 -0.00201
Br5 -0.00237 0.00094 0.00026
Br6 0.00050 0.00106 -0.00305
Br7 -0.00069 0.00078 0.00027
Br8 -0.00022 -0.00003 0.00112
Br9 -0.00060 -0.00047 -0.00149
Br10 0.02971 0.01375 0.07344
Br11 0.00096 0.00007 -0.00121
Br12 -0.00040 -0.00248 -0.00039
Br13 0.00248 -0.00022 -0.00121
Br14 0.00015 0.00181 -0.00143
Br15 -0.00165 0.00132 0.00263
Br16 -0.00018 0.00038 0.00020
Br17 0.00240 0.00220 -0.00336
Br18 -0.00345 0.00147 -0.00084
Er1 0.00101 -0.00098 -0.00067
Er2 -0.00180 -0.00207 0.00402
Pb1 -0.02502 -0.00592 -0.05914
Pb2 -0.00041 0.00050 0.00307

Br11 moved by 0.01500 0.00000 -0.00001
Li1 0.00063 0.00085 -0.00159
Li2 -0.00016 0.00039 0.00099
Al1 -0.00067 -0.00113 0.00094
Al2 0.00148 0.00033 -0.00059
Br1 0.00029 -0.00057 -0.00011
Br2 0.00142 0.00060 -0.00045
Br3 -0.00125 0.00181 0.00047
Br4 0.00641 -0.00265 0.00439
Br5 -0.00048 -0.00050 -0.00181
Br6 0.01068 -0.00034 -0.00179
Br7 -0.00082 -0.00227 0.00243
Br8 -0.00192 -0.00065 -0.00248
Br9 0.01209 0.00219 -0.00188
Br10 0.00039 0.00008 -0.00033
Br11 -0.06973 0.02762 -0.00158
Br12 -0.00079 -0.00256 0.00033
Br13 0.00184 -0.00136 -0.00021
Br14 0.00063 -0.00209 0.00262
Br15 0.00284 -0.00032 0.00553
Br16 0.00178 -0.00182 0.00059
Br17 0.00012 0.00245 -0.00042
Br18 -0.00145 0.00014 0.00123
Er1 0.00410 -0.00066 0.00743
Er2 0.03373 -0.02202 -0.00926
Pb1 -0.00027 -0.00002 -0.00093
Pb2 -0.00089 0.00248 -0.00348

Br11 moved by -0.01500 0.00000 0.00001
Li1 0.00049 0.00005 -0.00083
Li2 0.00032 0.00079 0.00055
Al1 -0.00143 -0.00113 0.00210
Al2 0.00064 0.00029 -0.00034
Br1 0.00028 -0.00042 -0.00065
Br2 0.00131 0.00065 -0.00097
Br3 -0.00101 0.00202 -0.00069
Br4 -0.00609 0.00001 -0.00321
Br5 -0.00048 -0.00048 -0.00236
Br6 -0.01002 -0.00243 0.00089
Br7 0.00092 -0.00020 0.00017
Br8 0.00083 0.00101 0.00663
Br9 -0.01379 -0.00138 0.00297
Br10 0.00006 0.00044 -0.00089
Br11 0.06997 -0.02562 0.00308
Br12 -0.00104 -0.00245 0.00018
Br13 0.00209 -0.00150 -0.00056
Br14 -0.00012 0.00389 -0.00056
Br15 -0.00374 -0.00037 -0.00324
Br16 -0.00187 0.00269 0.00326
Br17 0.00032 0.00260 -0.00073
Br18 -0.00107 0.00014 0.00030
Er1 -0.00401 0.00213 -0.01252
Er2 -0.03230 0.01963 0.00687
Pb1 -0.00017 -0.00034 0.00049
Pb2 -0.00010 0.00000 0.00009

Br11 moved by 0.00015 0.01500 -0.00003
Li1 0.00094 0.00069 -0.00074
Li2 -0.00009 0.00117 0.00101
Al1 -0.00109 -0.00112 0.00150
Al2 0.00112 0.00035 -0.00037
Br1 0.00038 -0.00068 -0.00046
Br2 0.00124 0.00064 -0.00068
Br3 -0.00094 0.00255 0.00082
Br4 -0.00078 -0.00165 -0.00113
Br5 -0.00050 -0.00048 -0.00223
Br6 0.00000 -0.00260 -0.00165
Br7 -0.00030 0.00019 -0.00375
Br8 -0.00167 0.00017 0.00708
Br9 -0.00129 0.00320 0.00405
Br10 0.00023 0.00036 -0.00056
Br11 0.02671 -0.03709 -0.02037
Br12 -0.00101 -0.00245 0.00005
Br13 0.00195 -0.00144 -0.00036
Br14 -0.00153 0.00915 -0.00107
Br15 -0.00071 0.00003 0.00091
Br16 -0.00251 0.00264 0.00350
Br17 0.00022 0.00258 -0.00052
Br18 -0.00121 0.00008 0.00069
Er1 0.00286 0.00660 0.00692
Er2 -0.02204 0.01614 0.00809
Pb1 -0.00025 -0.00021 -0.00030
Pb2 0.00026 0.00117 -0.00041

Br11 moved by -0.00015 -0.01500 0.00003
Li1 0.00019 0.00023 -0.00168
Li2 0.00022 0.00001 0.00052
Al1 -0.00101 -0.00114 0.00154
Al2 0.00103 0.00026 -0.00057
Br1 0.00020 -0.00032 -0.00030
Br2 0.00148 0.00061 -0.00073
Br3 -0.00132 0.00131 -0.00102
Br4 0.00104 -0.00090 0.00216
Br5 -0.00046 -0.00050 -0.00195
Br6 0.00067 -0.00022 0.00086
Br7 0.00037 -0.00264 0.00622
Br8 0.00062 0.00021 -0.00299
Br9 -0.00056 -0.00236 -0.00292
Br10 0.00022 0.00017 -0.00065
Br11 -0.02507 0.03725 0.02051
Br12 -0.00082 -0.00256 0.00047
Br13 0.00197 -0.00142 -0.00041
Br14 0.00223 -0.00739 0.00315
Br15 -0.00015 -0.00073 0.00141
Br16 0.00237 -0.00176 0.00038
Br17 0.00021 0.00248 -0.00063
Br18 -0.00130 0.00019 0.00085
Er1 -0.00256 -0.00490 -0.01129
Er2 0.02186 -0.01695 -0.00978
Pb1 -0.00019 -0.00016 -0.00016
Pb2 -0.00127 0.00126 -0.00300

Br11 moved by 0.00277 0.00149 0.01467
Li1 0.00067 0.00108 -0.00239
Li2 0.00010 0.00123 0.00076
Al1 -0.00073 -0.00112 -0.00115
Al2 0.00249 0.00056 -0.00199
Br1 0.00015 -0.00101 0.00069
Br2 0.00095 0.00054 0.00068
Br3 -0.00092 0.00332 0.00277
Br4 0.00355 -0.00369 0.00152
Br5 -0.00035 -0.00051 -0.00089
Br6 0.00372 -0.00167 -0.00224
Br7 -0.00032 -0.00484 0.00573
Br8 -0.00517 0.00441 0.00742
Br9 0.00473 0.00312 -0.00016
Br10 0.00062 0.00009 0.00070
Br11 -0.01046 -0.01871 -0.08134
Br12 -0.00122 -0.00300 0.00078
Br13 0.00174 -0.00145 0.00021
Br14 0.00166 0.00053 -0.00032
Br15 0.00335 -0.00042 0.00848
Br16 -0.00135 0.00172 0.00323
Br17 -0.00003 0.00260 0.00028
Br18 -0.00158 0.00011 0.00232
Er1 0.01471 0.00625 0.04493
Er2 -0.01585 0.00847 0.01731
Pb1 0.00001 0.00011 -0.00335
Pb2 -0.00044 0.00229 -0.00396

Br11 moved by -0.00277 -0.00149 -0.01467
Li1 0.00046 -0.00018 -0.00003
Li2 0.00005 -0.00006 0.00075
Al1 -0.00138 -0.00114 0.00420
Al2 -0.00034 0.00006 0.00109
Br1 0.00042 0.00002 -0.00145
Br2 0.00177 0.00071 -0.00210
Br3 -0.00131 0.00061 -0.00285
Br4 -0.00319 0.00108 -0.00048
Br5 -0.00061 -0.00047 -0.00328
Br6 -0.00313 -0.00114 0.00151
Br7 0.00041 0.00246 -0.00325
Br8 0.00420 -0.00416 -0.00343
Br9 -0.00665 -0.00224 0.00139
Br10 -0.00018 0.00044 -0.00191
Br11 0.01471 0.01917 0.08474
Br12 -0.00060 -0.00203 -0.00026
Br13 0.00219 -0.00141 -0.00099
Br14 -0.00112 0.00135 0.00231
Br15 -0.00430 -0.00028 -0.00636
Br16 0.00127 -0.00091 0.00058
Br17 0.00047 0.00245 -0.00144
Br18 -0.00093 0.00017 -0.00080
Er1 -0.01614 -0.00500 -0.05281
Er2 0.01492 -0.00918 -0.01864
Pb1 -0.00045 -0.00048 0.00290
Pb2 -0.00056 0.00017 0.00062

Br12 moved by 0.01500 0.00000 -0.00001
Li1 0.00050 0.00040 -0.00111
Li2 0.00006 0.00052 0.00107
Al1 -0.00093 -0.00177 0.00175
Al2 0.01475 0.01789 -0.00317
Br1 0.00039 -0.00044 -0.00077
Br2 0.00772 0.00807 -0.00340
Br3 -0.00123 -0.00110 0.00009
Br4 0.00183 -0.00012 0.00104
Br5 -0.00042 -0.00048 -0.00224
Br6 0.00052 -0.00115 -0.00045
Br7 0.00007 -0.00117 0.00100
Br8 -0.00055 0.00025 0.00176
Br9 -0.00072 0.00052 0.00037
Br10 -0.00003 0.00032 -0.00109
Br11 0.00138 0.00003 -0.00024
Br12 -0.04472 -0.02382 -0.00031
Br13 0.00194 -0.00142 -0.00039
Br14 0.00112 0.00099 -0.00080
Br15 -0.00054 -0.00033 0.00081
Br16 0.01204 0.00354 0.00568
Br17 0.00056 0.00192 0.00125
Br18 0.00174 0.00083 0.00071
Er1 0.00026 0.00059 -0.00153
Er2 -0.00091 -0.00138 0.00010
Pb1 -0.00007 -0.00003 0.00149
Pb2 0.00525 -0.00267 -0.00160

Br12 moved by -0.01500 0.00000 0.00001
Li1 0.00063 0.00051 -0.00131
Li2 0.00008 0.00066 0.00047
Al1 -0.00115 -0.00047 0.00131
Al2 -0.01250 -0.01761 0.00213
Br1 0.00019 -0.00055 0.00000
Br2 -0.00497 -0.00692 0.00206
Br3 -0.00108 0.00503 -0.00029
Br4 -0.00163 -0.00239 -0.00005
Br5 -0.00054 -0.00051 -0.00194
Br6 0.00015 -0.00166 -0.00032
Br7 0.00001 -0.00129 0.00154
Br8 -0.00051 0.00010 0.00236
Br9 -0.00107 0.00037 0.00080
Br10 0.00048 0.00020 -0.00013
Br11 0.00113 0.00023 0.00043
Br12 0.04176 0.01954 0.00113
Br13 0.00198 -0.00145 -0.00039
Br14 -0.00057 0.00082 0.00283
Br15 -0.00036 -0.00037 0.00144
Br16 -0.01189 -0.00287 -0.00196
Br17 -0.00013 0.00312 -0.00241
Br18 -0.00427 -0.00052 0.00090
Er1 -0.00004 0.00094 -0.00305
Er2 0.00000 0.00062 -0.00162
Pb1 -0.00038 -0.00034 -0.00192
Pb2 -0.00531 0.00479 -0.00200

Br12 moved by 0.00015 0.01500 -0.00003
Li1 0.00057 0.00048 -0.00122
Li2 0.00009 0.00060 0.00063
Al1 -0.00220 -0.00002 -0.00126
Al2 0.02679 0.10421 0.00755
Br1 0.00009 -0.00077 -0.00044
Br2 0.00756 0.00538 -0.00441
Br3 -0.00536 0.01438 0.00075
Br4 -0.00069 -0.00185 -0.00008
Br5 -0.00030 -0.00075 -0.00185
Br6 0.00036 -0.00117 -0.00016
Br7 0.00004 -0.00123 0.00128
Br8 -0.00053 0.00019 0.00208
Br9 -0.00093 0.00026 0.00064
Br10 0.00017 0.00023 -0.00063
Br11 0.00119 0.00019 -0.00041
Br12 -0.02188 -0.14222 -0.01377
Br13 0.00205 -0.00031 0.00237
Br14 0.00002 0.00035 0.00152
Br15 -0.00043 -0.00031 0.00137
Br16 0.00652 0.00489 0.00676
Br17 -0.00039 0.00212 -0.00187
Br18 0.00004 0.00008 0.00197
Er1 0.00050 0.00082 -0.00241
Er2 -0.00081 0.00000 -0.00009
Pb1 0.00023 0.00142 -0.00028
Pb2 -0.01269 0.01302 0.00200

Br12 moved by -0.00015 -0.01500 0.00003
Li1 0.00057 0.00042 -0.00119
Li2 0.00005 0.00057 0.00090
Al1 0.00010 -0.00220 0.00430
Al2 -0.02717 -0.11101 -0.00919
Br1 0.00048 -0.00022 -0.00033
Br2 -0.00493 -0.00419 0.00303
Br3 0.00322 -0.01070 -0.00099
Br4 0.00097 -0.00074 0.00111
Br5 -0.00065 -0.00023 -0.00232
Br6 0.00031 -0.00164 -0.00061
Br7 0.00005 -0.00123 0.00126
Br8 -0.00053 0.00016 0.00205
Br9 -0.00086 0.00062 0.00053
Br10 0.00027 0.00029 -0.00059
Br11 0.00131 0.00008 0.00058
Br12 0.02249 0.14477 0.01506
Br13 0.00188 -0.00255 -0.00309
Br14 0.00054 0.00146 0.00055
Br15 -0.00046 -0.00039 0.00089
Br16 -0.00671 -0.00409 -0.00299
Br17 0.00083 0.00293 0.00070
Br18 -0.00253 0.00018 -0.00043
Er1 -0.00027 0.00072 -0.00218
Er2 -0.00010 -0.00074 -0.00143
Pb1 -0.00067 -0.00177 -0.00015
Pb2 0.01186 -0.01053 -0.00547

Br12 moved by 0.00277 0.00149 0.01467
Li1 0.00047 0.00053 -0.00210
Li2 0.00008 0.00069 0.00015
Al1 -0.00179 -0.00240 0.00086
Al2 0.00868 0.02371 0.01025
Br1 0.00041 -0.00070 0.00002
Br2 -0.00151 -0.00202 -0.00167
Br3 -0.00157 0.00306 -0.00204
Br4 0.00130 -0.00163 0.00079
Br5 -0.00040 -0.00030 -0.00184
Br6 0.00019 -0.00125 0.00006
Br7 0.00000 -0.00134 0.00169
Br8 -0.00043 0.00015 0.00246
Br9 -0.00118 0.00023 0.00080
Br10 0.00026 0.00026 -0.00006
Br11 0.00134 -0.00008 0.00051
Br12 -0.01176 -0.03491 -0.02497
Br13 0.00210 0.00053 0.00213
Br14 -0.00184 0.00110 0.00309
Br15 -0.00032 -0.00040 0.00189
Br16 0.00746 0.00824 0.00650
Br17 0.00191 0.00110 0.00421
Br18 -0.00031 0.00037 0.00118
Er1 0.00037 0.00092 -0.00362
Er2 -0.00036 0.00061 -0.00139
Pb1 0.00045 -0.00013 -0.00163
Pb2 -0.00353 0.00366 0.00276

Br12 moved by -0.00277 -0.00149 -0.01467
Li1 0.00066 0.00038 -0.00033
Li2 0.00007 0.00049 0.00137
Al1 -0.00031 0.00013 0.00218
Al2 -0.00642 -0.02292 -0.01083
Br1 0.00017 -0.00029 -0.00078
Br2 0.00425 0.00329 0.00021
Br3 -0.00072 0.00086 0.00183
Br4 -0.00105 -0.00093 0.00025
Br5 -0.00055 -0.00068 -0.00233
Br6 0.00048 -0.00156 -0.00083
Br7 0.00008 -0.00112 0.00086
Br8 -0.00062 0.00020 0.00168
Br9 -0.00061 0.00065 0.00038
Br10 0.00018 0.00026 -0.00115
Br11 0.00116 0.00035 -0.00032
Br12 0.00993 0.02973 0.02502
Br13 0.00183 -0.00332 -0.00280
Br14 0.00245 0.00069 -0.00112
Br15 -0.00057 -0.00030 0.00038
Br16 -0.00767 -0.00757 -0.00276
Br17 -0.00141 0.00388 -0.00522
Br18 -0.00216 -0.00008 0.00037
Er1 -0.00015 0.00062 -0.00101
Er2 -0.00055 -0.00138 -0.00015
Pb1 -0.00088 -0.00023 0.00118
Pb2 0.00243 -0.00116 -0.00608

Br13 moved by 0.01500 0.00000 -0.00001
Li1 0.00048 0.00166 -0.00151
Li2 0.00014 0.00077 0.00152
Al1 0.09573 -0.06783 0.00262
Al2 0.00138 0.00067 -0.00083
Br1 0.00408 0.00297 -0.00420
Br2 0.00211 -0.00038 0.00064
Br3 -0.00129 0.00190 -0.00033
Br4 -0.00005 -0.00138 0.00007
Br5 0.00839 -0.00649 0.00293
Br6 0.00042 -0.00133 -0.00059
Br7 0.00000 -0.00162 0.00119
Br8 -0.00060 0.00029 0.00181
Br9 -0.00079 0.00046 0.00042
Br10 0.00017 0.00046 -0.00114
Br11 0.00112 0.00012 -0.00012
Br12 -0.00093 -0.00241 0.00040
Br13 -0.11774 0.07523 -0.00276
Br14 0.00016 0.00100 0.00056
Br15 -0.00062 -0.00010 0.00121
Br16 0.00013 0.00032 0.00200
Br17 0.00030 -0.00148 -0.00030
Br18 0.01061 -0.00455 -0.00462
Er1 0.00042 0.00079 -0.00139
Er2 -0.00044 -0.00049 -0.00008
Pb1 -0.00306 -0.00104 0.00283
Pb2 -0.00014 0.00248 -0.00034

Br13 moved by -0.01500 0.00000 0.00001
Li1 0.00066 -0.00075 -0.00091
Li2 0.00000 0.00041 0.00000
Al1 -0.09311 0.06098 0.00054
Al2 0.00072 -0.00005 -0.00009
Br1 -0.00358 -0.00398 0.00349
Br2 0.00060 0.00167 -0.00210
Br3 -0.00097 0.00194 0.00013
Br4 0.00031 -0.00119 0.00097
Br5 -0.00925 0.00542 -0.00702
Br6 0.00025 -0.00148 -0.00018
Br7 0.00008 -0.00084 0.00136
Br8 -0.00046 0.00006 0.00232
Br9 -0.00100 0.00042 0.00075
Br10 0.00029 0.00008 -0.00007
Br11 0.00137 0.00014 0.00030
Br12 -0.00089 -0.00259 0.00013
Br13 0.11692 -0.07332 0.00189
Br14 0.00040 0.00081 0.00148
Br15 -0.00029 -0.00060 0.00102
Br16 -0.00019 0.00049 0.00181
Br17 0.00011 0.00657 -0.00087
Br18 -0.01302 0.00471 0.00601
Er1 -0.00018 0.00075 -0.00320
Er2 -0.00047 -0.00028 -0.00145
Pb1 0.00255 0.00065 -0.00327
Pb2 -0.00085 -0.00001 -0.00303

Br13 moved by 0.00015 0.01500 -0.00003
Li1 0.00043 0.00008 -0.00038
Li2 0.00038 0.00030 0.00131
Al1 -0.06931 0.06125 -0.00174
Al2 0.00171 -0.00043 -0.00062
Br1 0.00120 0.00428 -0.00289
Br2 0.00045 0.00171 -0.00064
Br3 -0.00106 0.00304 -0.00083
Br4 0.00013 -0.00119 0.00027
Br5 -0.00262 -0.00114 -0.00276
Br6 0.00029 -0.00130 -0.00043
Br7 0.00027 -0.00099 0.00100
Br8 -0.00050 0.00017 0.00165
Br9 -0.00085 0.00039 0.00053
Br10 0.00045 0.00113 -0.00196
Br11 0.00132 0.00012 0.00006
Br12 -0.00090 -0.00138 0.00209
Br13 0.07359 -0.08970 0.00336
Br14 0.00027 0.00107 0.00075
Br15 0.00024 0.00037 0.00304
Br16 -0.00008 0.00044 0.00194
Br17 -0.00281 0.01471 -0.00059
Br18 -0.00274 -0.00133 0.00133
Er1 -0.00044 0.00061 -0.00233
Er2 -0.00043 -0.00041 -0.00013
Pb1 0.00153 0.00735 -0.00049
Pb2 -0.00053 0.00084 -0.00151

Br13 moved by -0.00015 -0.01500 0.00003
Li1 0.00071 0.00081 -0.00205
Li2 -0.00025 0.00086 0.00021
Al1 0.07037 -0.06477 0.00488
Al2 0.00042 0.00102 -0.00029
Br1 -0.00067 -0.00527 0.00217
Br2 0.00224 -0.00042 -0.00081
Br3 -0.00120 0.00082 0.00059
Br4 0.00014 -0.00138 0.00078
Br5 0.00162 0.00022 -0.00142
Br6 0.00037 -0.00151 -0.00034
Br7 -0.00018 -0.00146 0.00155
Br8 -0.00055 0.00018 0.00248
Br9 -0.00095 0.00049 0.00065
Br10 -0.00002 -0.00059 0.00076
Br11 0.00118 0.00014 0.00013
Br12 -0.00093 -0.00362 -0.00161
Br13 -0.07250 0.08866 -0.00436
Br14 0.00030 0.00075 0.00130
Br15 -0.00113 -0.00107 -0.00075
Br16 0.00002 0.00037 0.00188
Br17 0.00336 -0.00982 -0.00057
Br18 0.00018 0.00166 0.00023
Er1 0.00066 0.00093 -0.00228
Er2 -0.00048 -0.00035 -0.00141
Pb1 -0.00225 -0.00823 0.00019
Pb2 -0.00047 0.00158 -0.00188

Br13 moved by 0.00277 0.00149 0.01467
Li1 0.00044 0.00110 -0.00097
Li2 0.00036 0.00098 0.00075
Al1 0.01143 -0.00921 0.00937
Al2 -0.00006 -0.00102 0.00017
Br1 0.00036 -0.00060 -0.00069
Br2 0.00196 0.00025 -0.00103
Br3 -0.00142 0.00133 0.00083
Br4 0.00023 -0.00142 0.00105
Br5 0.00749 -0.00491 -0.00016
Br6 0.00018 -0.00153 0.00003
Br7 0.00004 -0.00145 0.00152
Br8 -0.00041 0.00015 0.00241
Br9 -0.00110 0.00034 0.00082
Br10 -0.00050 -0.00193 0.00037
Br11 0.00140 0.00015 0.00062
Br12 -0.00092 0.00025 0.00261
Br13 -0.01430 0.00682 -0.01997
Br14 0.00021 0.00067 0.00161
Br15 0.00061 0.00102 0.00518
Br16 0.00020 0.00074 0.00216
Br17 0.00015 0.00374 -0.00262
Br18 -0.00487 0.00165 0.00084
Er1 -0.00004 0.00103 -0.00350
Er2 -0.00039 -0.00003 -0.00206
Pb1 -0.00125 0.00084 0.00314
Pb2 0.00021 0.00104 -0.00248

Br13 moved by -0.00277 -0.00149 -0.01467
Li1 0.00069 -0.00019 -0.00144
Li2 -0.00022 0.00020 0.00078
Al1 -0.01421 0.00742 -0.00656
Al2 0.00220 0.00165 -0.00112
Br1 0.00022 -0.00037 -0.00008
Br2 0.00075 0.00102 -0.00039
Br3 -0.00082 0.00255 -0.00108
Br4 0.00004 -0.00115 -0.00001
Br5 -0.00836 0.00388 -0.00399
Br6 0.00049 -0.00128 -0.00081
Br7 0.00005 -0.00100 0.00102
Br8 -0.00065 0.00020 0.00171
Br9 -0.00070 0.00054 0.00036
Br10 0.00094 0.00241 -0.00154
Br11 0.00110 0.00011 -0.00043
Br12 -0.00091 -0.00535 -0.00219
Br13 0.01882 -0.01025 0.01934
Br14 0.00036 0.00115 0.00043
Br15 -0.00147 -0.00165 -0.00276
Br16 -0.00027 0.00007 0.00166
Br17 0.00028 0.00135 0.00146
Br18 0.00232 -0.00137 0.00071
Er1 0.00026 0.00051 -0.00109
Er2 -0.00052 -0.00073 0.00054
Pb1 0.00082 -0.00114 -0.00360
Pb2 -0.00123 0.00140 -0.00091

Br14 moved by 0.01500 0.00000 -0.00001
Li1 0.00048 0.00048 -0.00142
Li2 0.00027 0.00065 0.00069
Al1 -0.00038 -0.00094 0.00103
Al2 -0.00066 -0.00097 -0.00011
Br1 0.00023 -0.00054 -0.00021
Br2 0.00223 0.00035 -0.00042
Br3 -0.00063 0.00237 -0.00111
Br4 0.00147 0.00228 0.00281
Br5 -0.00049 -0.00056 -0.00189
Br6 0.00302 -0.00085 -0.00225
Br7 0.00063 -0.00078 0.00171
Br8 -0.00080 -0.00047 0.00240
Br9 0.00323 0.00251 -0.00192
Br10 0.00025 0.00027 -0.00047
Br11 0.00163 -0.00175 0.00163
Br12 -0.00007 -0.00277 -0.00205
Br13 0.00184 -0.00144 -0.00044
Br14 -0.04006 -0.03002 -0.00780
Br15 -0.00031 -0.00021 0.00121
Br16 0.00827 0.00054 0.00378
Br17 0.00012 0.00248 -0.00056
Br18 -0.00140 0.00085 0.00206
Er1 -0.00201 -0.00039 -0.00306
Er2 0.01285 0.02306 -0.00836
Pb1 -0.00032 -0.00014 -0.00047
Pb2 0.01060 0.00602 0.01524

Br14 moved by -0.01500 0.00000 0.00001
Li1 0.00065 0.00042 -0.00100
Li2 -0.00013 0.00052 0.00083
Al1 -0.00173 -0.00132 0.00203
Al2 0.00282 0.00158 -0.00086
Br1 0.00035 -0.00045 -0.00056
Br2 0.00048 0.00091 -0.00100
Br3 -0.00161 0.00148 0.00091
Br4 -0.00120 -0.00479 -0.00174
Br5 -0.00047 -0.00042 -0.00229
Br6 -0.00236 -0.00202 0.00149
Br7 -0.00055 -0.00168 0.00082
Br8 -0.00025 0.00082 0.00174
Br9 -0.00498 -0.00157 0.00303
Br10 0.00020 0.00026 -0.00074
Br11 0.00088 0.00201 -0.00145
Br12 -0.00176 -0.00223 0.00260
Br13 0.00209 -0.00142 -0.00033
Br14 0.04076 0.03148 0.00954
Br15 -0.00058 -0.00048 0.00104
Br16 -0.00833 0.00018 0.00021
Br17 0.00032 0.00258 -0.00060
Br18 -0.00110 -0.00058 -0.00054
Er1 0.00225 0.00193 -0.00154
Er2 -0.01395 -0.02345 0.00665
Pb1 -0.00012 -0.00022 0.00002
Pb2 -0.01166 -0.00353 -0.01825

Br14 moved by 0.00015 0.01500 -0.00003
Li1 0.00052 0.00033 -0.00069
Li2 0.00011 0.00035 0.00155
Al1 -0.00114 -0.00132 0.00286
Al2 -0.00046 0.00060 0.00215
Br1 0.00036 -0.00027 -0.00096
Br2 0.00141 0.00071 -0.00151
Br3 -0.00082 0.00319 -0.00314
Br4 0.00472 0.00137 0.00704
Br5 -0.00057 -0.00046 -0.00262
Br6 0.00269 0.00646 -0.00209
Br7 0.00050 -0.00054 0.00086
Br8 -0.00143 0.00070 -0.00012
Br9 0.00158 -0.00003 -0.00062
Br10 0.00001 0.00035 -0.00152
Br11 -0.00179 0.00844 -0.00061
Br12 -0.00081 -0.00306 0.00047
Br13 0.00206 -0.00127 -0.00067
Br14 -0.03163 -0.08011 0.01118
Br15 -0.00060 -0.00022 0.00045
Br16 -0.00015 0.00051 -0.00058
Br17 0.00035 0.00248 -0.00092
Br18 -0.00126 -0.00036 -0.00059
Er1 0.00001 0.00068 -0.00027
Er2 0.02029 0.05081 -0.01979
Pb1 -0.00027 -0.00028 0.00134
Pb2 0.00633 0.01093 0.00880

Br14 moved by -0.00015 -0.01500 0.00003
Li1 0.00062 0.00057 -0.00171
Li2 0.00003 0.00082 0.00000
Al1 -0.00098 -0.00095 0.00023
Al2 0.00263 -0.00003 -0.00311
Br1 0.00021 -0.00072 0.00018
Br2 0.00128 0.00056 0.00008
Br3 -0.00147 0.00064 0.00300
Br4 -0.00436 -0.00387 -0.00589
Br5 -0.00039 -0.00052 -0.00156
Br6 -0.00192 -0.00924 0.00125
Br7 -0.00042 -0.00192 0.00167
Br8 0.00037 -0.00036 0.00423
Br9 -0.00337 0.00088 0.00180
Br10 0.00042 0.00017 0.00028
Br11 0.00418 -0.00813 0.00075
Br12 -0.00100 -0.00195 0.00003
Br13 0.00187 -0.00159 -0.00011
Br14 0.03069 0.07914 -0.00760
Br15 -0.00029 -0.00048 0.00179
Br16 0.00007 0.00033 0.00442
Br17 0.00009 0.00257 -0.00025
Br18 -0.00124 0.00061 0.00206
Er1 0.00020 0.00089 -0.00430
Er2 -0.01974 -0.04874 0.01675
Pb1 -0.00017 -0.00009 -0.00174
Pb2 -0.00731 -0.00862 -0.01220

Br14 moved by 0.00277 0.00149 0.01467
Li1 0.00056 0.00092 -0.00291
Li2 0.00042 0.00132 -0.00096
Al1 0.00053 -0.00029 -0.00282
Al2 0.00049 0.00113 0.00209
Br1 -0.00004 -0.00114 0.00135
Br2 0.00428 -0.00112 0.00122
Br3 -0.00137 0.00070 0.00112
Br4 0.00158 0.00368 -0.00423
Br5 -0.00031 -0.00070 -0.00043
Br6 -0.00228 -0.00255 0.00159
Br7 0.00026 -0.00139 0.00319
Br8 0.00005 -0.00297 0.00539
Br9 -0.00344 -0.00121 0.00163
Br10 0.00083 0.00006 0.00169
Br11 0.00260 -0.00150 -0.00107
Br12 -0.00254 -0.00210 0.00227
Br13 0.00150 -0.00168 0.00028
Br14 -0.01935 -0.00362 -0.05779
Br15 -0.00003 -0.00051 0.00289
Br16 0.00279 -0.00120 0.00148
Br17 -0.00026 0.00241 0.00036
Br18 -0.00182 0.00248 0.00643
Er1 -0.00028 0.00259 -0.00428
Er2 0.00150 0.00045 0.00903
Pb1 -0.00028 0.00026 -0.00464
Pb2 0.01465 0.00597 0.03715

Br14 moved by -0.00277 -0.00149 -0.01467
Li1 0.00057 -0.00002 0.00048
Li2 -0.00028 -0.00015 0.00247
Al1 -0.00261 -0.00195 0.00583
Al2 0.00160 -0.00051 -0.00294
Br1 0.00062 0.00015 -0.00210
Br2 -0.00150 0.00234 -0.00262
Br3 -0.00089 0.00312 -0.00131
Br4 -0.00129 -0.00619 0.00523
Br5 -0.00065 -0.00029 -0.00373
Br6 0.00292 -0.00033 -0.00234
Br7 -0.00020 -0.00109 -0.00068
Br8 -0.00111 0.00341 -0.00133
Br9 0.00162 0.00209 -0.00043
Br10 -0.00038 0.00047 -0.00288
Br11 -0.00006 0.00172 0.00130
Br12 0.00068 -0.00289 -0.00170
Br13 0.00242 -0.00118 -0.00105
Br14 0.01869 0.00516 0.05716
Br15 -0.00086 -0.00019 -0.00061
Br16 -0.00278 0.00198 0.00228
Br17 0.00069 0.00264 -0.00152
Br18 -0.00069 -0.00217 -0.00482
Er1 0.00053 -0.00105 -0.00039
Er2 -0.00242 -0.00129 -0.01049
Pb1 -0.00016 -0.00062 0.00416
Pb2 -0.01446 -0.00314 -0.03797

Br15 moved by 0.01500 0.00000 -0.00001
Li1 0.00633 0.00689 -0.00051
Li2 0.00012 -0.00020 0.00121
Al1 0.00008 -0.00136 0.00135
Al2 0.00125 0.00028 -0.00100
Br1 0.00766 -0.00012 -0.00081
Br2 0.00131 0.00063 -0.00033
Br3 -0.00122 0.00194 0.00004
Br4 0.00049 -0.00133 0.00097
Br5 0.00132 -0.00275 -0.00368
Br6 -0.00013 -0.00188 -0.00472
Br7 0.00403 0.00333 0.00340
Br8 0.00541 -0.00030 0.00250
Br9 -0.00164 0.00014 0.00011
Br10 0.00156 -0.00319 0.00070
Br11 0.00454 -0.00018 0.00340
Br12 -0.00100 -0.00249 0.00040
Br13 0.00180 -0.00075 0.00064
Br14 0.00042 0.00075 0.00143
Br15 -0.04226 -0.00775 -0.02615
Br16 -0.00002 0.00047 0.00211
Br17 0.00028 0.00234 -0.00042
Br18 -0.00143 0.00016 0.00105
Er1 0.01562 0.00529 0.02338
Er2 -0.00248 -0.00073 -0.00069
Pb1 -0.00152 -0.00055 -0.00176
Pb2 -0.00055 0.00135 -0.00261

Br15 moved by -0.01500 0.00000 0.00001
Li1 -0.00515 -0.00572 -0.00198
Li2 -0.00034 0.00162 0.00042
Al1 -0.00220 -0.00090 0.00168
Al2 0.00089 0.00034 0.00007
Br1 -0.00710 -0.00079 -0.00007
Br2 0.00141 0.00062 -0.00109
Br3 -0.00104 0.00191 -0.00025
Br4 -0.00022 -0.00123 0.00008
Br5 -0.00224 0.00171 -0.00052
Br6 0.00082 -0.00093 0.00394
Br7 -0.00394 -0.00573 -0.00082
Br8 -0.00648 0.00062 0.00175
Br9 -0.00014 0.00076 0.00103
Br10 -0.00109 0.00370 -0.00191
Br11 -0.00204 0.00044 -0.00324
Br12 -0.00082 -0.00252 0.00012
Br13 0.00214 -0.00211 -0.00141
Br14 0.00015 0.00106 0.00061
Br15 0.04158 0.00647 0.02769
Br16 -0.00004 0.00034 0.00171
Br17 0.00015 0.00271 -0.00074
Br18 -0.00108 0.00012 0.00048
Er1 -0.01538 -0.00370 -0.02722
Er2 0.00155 -0.00004 -0.00087
Pb1 0.00108 0.00016 0.00131
Pb2 -0.00046 0.00110 -0.00077

Br15 moved by 0.00015 0.01500 -0.00003
Li1 0.00716 0.01270 -0.00230
Li2 -0.00312 0.00456 0.00197
Al1 -0.00133 -0.00152 0.00159
Al2 0.00106 0.00031 -0.00013
Br1 0.00092 -0.00035 -0.00109
Br2 0.00140 0.00059 -0.00097
Br3 -0.00113 0.00194 -0.00016
Br4 0.00008 -0.00144 0.00019
Br5 -0.00299 0.00225 -0.00059
Br6 -0.00061 -0.00213 0.00320
Br7 0.00423 0.00100 0.00479
Br8 -0.00108 -0.00003 0.00045
Br9 -0.00004 0.00164 -0.00416
Br10 -0.00326 0.01179 -0.00280
Br11 0.00128 0.00051 -0.00004
Br12 -0.00089 -0.00247 0.00019
Br13 0.00221 -0.00071 0.00085
Br14 0.00042 0.00104 0.00082
Br15 -0.00804 -0.04289 -0.01067
Br16 -0.00007 0.00036 0.00169
Br17 0.00017 0.00301 -0.00093
Br18 -0.00126 0.00020 0.00066
Er1 0.00548 0.00727 0.00682
Er2 -0.00111 0.00144 0.00061
Pb1 0.00109 -0.00024 0.00135
Pb2 -0.00057 0.00117 -0.00132

Br15 moved by -0.00015 -0.01500 0.00003
Li1 -0.00551 -0.01104 -0.00038
Li2 0.00310 -0.00334 -0.00042
Al1 -0.00077 -0.00074 0.00147
Al2 0.00108 0.00031 -0.00079
Br1 -0.00036 -0.00066 0.00035
Br2 0.00132 0.00066 -0.00045
Br3 -0.00113 0.00191 -0.00006
Br4 0.00019 -0.00112 0.00085
Br5 0.00211 -0.00331 -0.00365
Br6 0.00128 -0.00070 -0.00397
Br7 -0.00408 -0.00343 -0.00219
Br8 0.00002 0.00040 0.00370
Br9 -0.00177 -0.00076 0.00541
Br10 0.00356 -0.01110 0.00155
Br11 0.00118 -0.00024 0.00016
Br12 -0.00093 -0.00254 0.00032
Br13 0.00171 -0.00216 -0.00164
Br14 0.00015 0.00078 0.00122
Br15 0.00697 0.04149 0.01350
Br16 0.00001 0.00045 0.00212
Br17 0.00028 0.00204 -0.00023
Br18 -0.00125 0.00008 0.00087
Er1 -0.00538 -0.00592 -0.01173
Er2 0.00022 -0.00223 -0.00215
Pb1 -0.00154 -0.00009 -0.00177
Pb2 -0.00044 0.00128 -0.00205

Br15 moved by 0.00277 0.00149 0.01467
Li1 0.00329 0.00356 0.00274
Li2 -0.00462 0.00302 0.00729
Al1 0.00114 -0.00068 -0.00023
Al2 0.00134 0.00022 -0.00361
Br1 0.00107 -0.00269 0.00087
Br2 0.00115 0.00046 0.00118
Br3 -0.00143 0.00181 0.00054
Br4 0.00055 -0.00203 0.00247
Br5 -0.00202 0.00085 -0.00089
Br6 -0.00353 0.00097 0.00611
Br7 0.00447 0.00384 -0.00032
Br8 0.00246 -0.00115 0.00095
Br9 -0.00219 -0.00309 0.00470
Br10 0.00153 -0.00170 -0.00210
Br11 0.00619 -0.00017 0.00740
Br12 -0.00123 -0.00226 0.00106
Br13 0.00204 0.00058 0.00360
Br14 0.00041 0.00024 0.00287
Br15 -0.03639 -0.01773 -0.09614
Br16 0.00009 0.00061 0.00340
Br17 -0.00022 0.00144 0.00041
Br18 -0.00196 0.00012 0.00255
Er1 0.02924 0.00851 0.06537
Er2 -0.00074 0.00237 -0.00160
Pb1 -0.00046 0.00123 -0.00259
Pb2 -0.00017 0.00166 -0.00602

Br15 moved by -0.00277 -0.00149 -0.01467
Li1 -0.00216 -0.00267 -0.00520
Li2 0.00468 -0.00182 -0.00580
Al1 -0.00327 -0.00158 0.00324
Al2 0.00081 0.00040 0.00267
Br1 -0.00056 0.00171 -0.00162
Br2 0.00157 0.00079 -0.00258
Br3 -0.00083 0.00204 -0.00075
Br4 -0.00028 -0.00054 -0.00142
Br5 0.00108 -0.00184 -0.00326
Br6 0.00412 -0.00371 -0.00676
Br7 -0.00435 -0.00625 0.00283
Br8 -0.00347 0.00149 0.00313
Br9 0.00039 0.00391 -0.00346
Br10 -0.00104 0.00214 0.00096
Br11 -0.00361 0.00043 -0.00708
Br12 -0.00059 -0.00275 -0.00055
Br13 0.00186 -0.00354 -0.00454
Br14 0.00016 0.00158 -0.00083
Br15 0.03327 0.01672 0.09409
Br16 -0.00016 0.00020 0.00042
Br17 0.00066 0.00363 -0.00158
Br18 -0.00055 0.00016 -0.00101
Er1 -0.02671 -0.00657 -0.06572
Er2 -0.00021 -0.00311 0.00013
Pb1 0.00002 -0.00160 0.00209
Pb2 -0.00085 0.00079 0.00263

Br16 moved by 0.01500 0.00000 -0.00001
Li1 0.00054 0.00045 -0.00134
Li2 0.00009 0.00061 0.00064
Al1 -0.00215 -0.00137 0.00183
Al2 0.03274 0.00060 0.04357
Br1 0.00028 -0.00053 -0.00025
Br2 -0.00027 0.00109 -0.00158
Br3 0.00906 0.00027 0.00684
Br4 0.00053 -0.00067 0.00152
Br5 -0.00041 -0.00038 -0.00217
Br6 0.00092 -0.00079 0.00088
Br7 0.00003 -0.00118 0.00140
Br8 -0.00041 0.00011 0.00207
Br9 -0.00088 -0.00009 0.00095
Br10 0.00025 0.00023 -0.00046
Br11 0.00309 -0.00236 -0.00136
Br12 0.01099 0.00401 0.00510
Br13 0.00212 -0.00148 -0.00017
Br14 0.00857 0.00078 0.00226
Br15 -0.00044 -0.00039 0.00126
Br16 -0.06615 0.00333 -0.04728
Br17 0.00029 0.00268 -0.00053
Br18 -0.00111 -0.00097 -0.00092
Er1 0.00040 0.00088 -0.00225
Er2 -0.00116 -0.00020 -0.00143
Pb1 -0.00002 -0.00023 -0.00048
Pb2 0.00310 -0.00439 -0.00809

Br16 moved by -0.01500 0.00000 0.00001
Li1 0.00058 0.00045 -0.00108
Li2 0.00006 0.00057 0.00089
Al1 0.00006 -0.00088 0.00120
Al2 -0.03013 0.00020 -0.04259
Br1 0.00029 -0.00046 -0.00052
Br2 0.00300 0.00015 0.00004
Br3 -0.01120 0.00350 -0.00692
Br4 -0.00024 -0.00188 -0.00050
Br5 -0.00054 -0.00061 -0.00200
Br6 -0.00025 -0.00204 -0.00168
Br7 0.00005 -0.00127 0.00114
Br8 -0.00065 0.00025 0.00205
Br9 -0.00090 0.00097 0.00023
Br10 0.00019 0.00029 -0.00076
Br11 -0.00056 0.00257 0.00151
Br12 -0.01294 -0.00899 -0.00453
Br13 0.00180 -0.00138 -0.00060
Br14 -0.00803 0.00115 -0.00034
Br15 -0.00046 -0.00031 0.00100
Br16 0.06613 -0.00311 0.04885
Br17 0.00015 0.00237 -0.00062
Br18 -0.00140 0.00126 0.00248
Er1 -0.00019 0.00065 -0.00236
Er2 0.00025 -0.00057 -0.00010
Pb1 -0.00041 -0.00012 0.00005
Pb2 -0.00467 0.00724 0.00515

Br16 moved by 0.00015 0.01500 -0.00003
Li1 0.00055 0.00049 -0.00140
Li2 0.00014 0.00063 0.00071
Al1 -0.00114 -0.00096 0.00039
Al2 0.00837 0.01064 0.01313
Br1 0.00025 -0.00060 -0.00033
Br2 0.00136 -0.00202 -0.00408
Br3 -0.00696 0.00069 -0.00312
Br4 0.00100 0.00535 -0.00039
Br5 -0.00036 -0.00057 -0.00187
Br6 0.00082 -0.00121 0.00039
Br7 0.00000 -0.00128 0.00136
Br8 -0.00056 0.00017 0.00220
Br9 -0.00111 0.00086 -0.00100
Br10 0.00017 0.00027 -0.00057
Br11 -0.00094 0.00229 0.00159
Br12 0.00245 0.00205 0.00738
Br13 0.00188 -0.00139 -0.00003
Br14 0.00054 0.00099 -0.00063
Br15 -0.00038 -0.00040 0.00132
Br16 0.00289 -0.02945 -0.01963
Br17 0.00019 0.00233 -0.00028
Br18 -0.00095 0.00031 0.00158
Er1 -0.00008 0.00134 -0.00267
Er2 -0.00054 0.00064 -0.00031
Pb1 0.00004 0.00037 -0.00031
Pb2 -0.00762 0.00844 0.00656

Br16 moved by -0.00015 -0.01500 0.00003
Li1 0.00058 0.00041 -0.00101
Li2 0.00001 0.00054 0.00082
Al1 -0.00096 -0.00130 0.00266
Al2 -0.00658 -0.01028 -0.01466
Br1 0.00032 -0.00040 -0.00044
Br2 0.00137 0.00328 0.00259
Br3 0.00468 0.00317 0.00291
Br4 -0.00087 -0.00803 0.00147
Br5 -0.00060 -0.00041 -0.00231
Br6 -0.00016 -0.00162 -0.00118
Br7 0.00008 -0.00117 0.00118
Br8 -0.00050 0.00018 0.00192
Br9 -0.00069 0.00002 0.00214
Br10 0.00027 0.00026 -0.00065
Br11 0.00352 -0.00210 -0.00146
Br12 -0.00419 -0.00700 -0.00676
Br13 0.00205 -0.00147 -0.00074
Br14 0.00002 0.00082 0.00268
Br15 -0.00051 -0.00030 0.00093
Br16 -0.00237 0.03058 0.02400
Br17 0.00024 0.00272 -0.00088
Br18 -0.00155 -0.00003 -0.00005
Er1 0.00031 0.00021 -0.00192
Er2 -0.00040 -0.00139 -0.00123
Pb1 -0.00048 -0.00073 -0.00011
Pb2 0.00640 -0.00596 -0.00986

Br16 moved by 0.00277 0.00149 0.01467
Li1 0.00067 0.00067 -0.00220
Li2 -0.00005 0.00089 -0.00056
Al1 -0.00176 -0.00134 0.00026
Al2 0.06176 0.01162 0.11533
Br1 0.00015 -0.00063 0.00108
Br2 0.00002 0.00111 0.01409
Br3 0.00488 0.00091 0.00157
Br4 0.00110 -0.00028 -0.00165
Br5 -0.00053 -0.00035 -0.00152
Br6 0.00141 0.00000 0.00292
Br7 -0.00012 -0.00163 0.00210
Br8 -0.00039 0.00020 0.00296
Br9 -0.00098 -0.00217 0.00367
Br10 0.00078 0.00009 0.00104
Br11 0.00007 0.00143 0.00140
Br12 0.00545 0.00393 0.00531
Br13 0.00208 -0.00140 -0.00009
Br14 0.00354 -0.00156 0.00063
Br15 -0.00024 -0.00057 0.00264
Br16 -0.06116 -0.02352 -0.15593
Br17 0.00009 0.00271 -0.00013
Br18 -0.00097 -0.00013 0.00074
Er1 0.00063 0.00187 -0.00523
Er2 -0.00039 0.00085 -0.00177
Pb1 -0.00051 -0.00114 -0.00357
Pb2 -0.01551 0.00845 0.01691

Br16 moved by -0.00277 -0.00149 -0.01467
Li1 0.00046 0.00023 -0.00021
Li2 0.00020 0.00028 0.00210
Al1 -0.00035 -0.00092 0.00282
Al2 -0.05506 -0.01045 -0.10945
Br1 0.00043 -0.00036 -0.00185
Br2 0.00267 0.00011 -0.01511
Br3 -0.00709 0.00292 -0.00179
Br4 -0.00081 -0.00229 0.00276
Br5 -0.00044 -0.00063 -0.00267
Br6 -0.00081 -0.00290 -0.00383
Br7 0.00020 -0.00082 0.00044
Br8 -0.00067 0.00015 0.00117
Br9 -0.00082 0.00315 -0.00259
Br10 -0.00034 0.00044 -0.00227
Br11 0.00245 -0.00119 -0.00121
Br12 -0.00709 -0.00883 -0.00474
Br13 0.00185 -0.00145 -0.00069
Br14 -0.00305 0.00341 0.00144
Br15 -0.00065 -0.00012 -0.00040
Br16 0.05684 0.02353 0.15274
Br17 0.00035 0.00235 -0.00104
Br18 -0.00154 0.00040 0.00076
Er1 -0.00042 -0.00035 0.00064
Er2 -0.00053 -0.00161 0.00017
Pb1 0.00006 0.00076 0.00314
Pb2 0.01415 -0.00581 -0.02032

Br17 moved by 0.01500 0.00000 -0.00001
Li1 0.00115 0.00066 -0.00203
Li2 -0.00016 0.00010 0.00092
Al1 0.01146 0.01463 -0.00101
Al2 0.00110 -0.00022 -0.00013
Br1 0.00468 0.00030 0.00182
Br2 0.00417 0.00094 -0.00117
Br3 -0.00110 0.00195 -0.00003
Br4 0.00003 -0.00125 0.00004
Br5 0.01033 0.00332 0.00264
Br6 0.00043 -0.00128 -0.00064
Br7 0.00008 -0.00113 0.00109
Br8 -0.00054 0.00028 0.00201
Br9 -0.00076 0.00043 0.00039
Br10 0.00070 -0.00009 -0.00286
Br11 0.00115 0.00014 -0.00014
Br12 -0.00057 -0.00311 0.00195
Br13 0.00208 -0.00455 -0.00016
Br14 0.00018 0.00104 0.00055
Br15 -0.00038 -0.00040 0.00067
Br16 0.00004 0.00038 0.00177
Br17 -0.04215 -0.01630 -0.00143
Br18 0.00394 0.00771 -0.00266
Er1 0.00037 0.00059 -0.00155
Er2 -0.00055 -0.00056 0.00006
Pb1 0.00463 -0.00513 -0.00011
Pb2 -0.00033 0.00156 0.00001

Br17 moved by -0.01500 0.00000 0.00001
Li1 -0.00001 0.00025 -0.00035
Li2 0.00030 0.00107 0.00061
Al1 -0.01372 -0.01669 0.00413
Al2 0.00104 0.00082 -0.00081
Br1 -0.00401 -0.00140 -0.00249
Br2 -0.00143 0.00028 -0.00031
Br3 -0.00116 0.00191 -0.00018
Br4 0.00024 -0.00132 0.00101
Br5 -0.01149 -0.00418 -0.00673
Br6 0.00024 -0.00153 -0.00013
Br7 0.00001 -0.00133 0.00145
Br8 -0.00051 0.00007 0.00212
Br9 -0.00104 0.00045 0.00079
Br10 -0.00023 0.00062 0.00166
Br11 0.00135 0.00012 0.00033
Br12 -0.00125 -0.00189 -0.00144
Br13 0.00188 0.00163 -0.00062
Br14 0.00038 0.00078 0.00151
Br15 -0.00051 -0.00029 0.00159
Br16 -0.00010 0.00043 0.00205
Br17 0.04354 0.02087 -0.00007
Br18 -0.00648 -0.00735 0.00412
Er1 -0.00015 0.00095 -0.00306
Er2 -0.00036 -0.00020 -0.00160
Pb1 -0.00585 0.00506 -0.00013
Pb2 -0.00068 0.00089 -0.00342

Br17 moved by 0.00015 0.01500 -0.00003
Li1 0.00194 0.00205 0.00209
Li2 -0.00004 0.00077 0.00120
Al1 0.02311 0.10361 0.00840
Al2 0.00029 0.00130 -0.00268
Br1 -0.00311 -0.00083 -0.00181
Br2 0.00224 0.00057 0.00049
Br3 -0.00108 0.00278 0.00230
Br4 -0.00002 -0.00152 0.00046
Br5 0.00682 0.00390 0.00389
Br6 0.00037 -0.00139 -0.00041
Br7 -0.00009 -0.00147 0.00126
Br8 -0.00051 0.00033 0.00232
Br9 -0.00086 0.00046 0.00050
Br10 0.00005 -0.00056 -0.00022
Br11 0.00117 0.00018 0.00017
Br12 -0.00151 -0.00291 -0.00100
Br13 -0.00212 0.01092 0.00037
Br14 0.00023 0.00087 0.00092
Br15 -0.00063 0.00013 0.00000
Br16 0.00012 0.00021 0.00208
Br17 -0.01998 -0.13797 -0.01583
Br18 0.00496 0.00526 -0.00343
Er1 0.00063 0.00084 -0.00195
Er2 -0.00050 -0.00041 -0.00090
Pb1 -0.01142 0.00979 0.00357
Pb2 -0.00005 0.00309 -0.00177

Br17 moved by -0.00015 -0.01500 0.00003
Li1 -0.00080 -0.00118 -0.00449
Li2 0.00018 0.00039 0.00033
Al1 -0.02301 -0.09865 -0.00480
Al2 0.00186 -0.00072 0.00176
Br1 0.00369 -0.00013 0.00106
Br2 0.00047 0.00069 -0.00192
Br3 -0.00119 0.00107 -0.00256
Br4 0.00029 -0.00104 0.00058
Br5 -0.00765 -0.00485 -0.00798
Br6 0.00030 -0.00142 -0.00036
Br7 0.00018 -0.00098 0.00128
Br8 -0.00055 0.00002 0.00180
Br9 -0.00093 0.00042 0.00068
Br10 0.00041 0.00108 -0.00102
Br11 0.00133 0.00008 0.00001
Br12 -0.00031 -0.00210 0.00152
Br13 0.00593 -0.01363 -0.00111
Br14 0.00033 0.00095 0.00113
Br15 -0.00026 -0.00084 0.00228
Br16 -0.00019 0.00060 0.00174
Br17 0.01818 0.13570 0.01404
Br18 -0.00737 -0.00491 0.00492
Er1 -0.00041 0.00070 -0.00265
Er2 -0.00041 -0.00036 -0.00062
Pb1 0.01087 -0.01023 -0.00395
Pb2 -0.00095 -0.00066 -0.00163

Br17 moved by 0.00277 0.00149 0.01467
Li1 0.00014 0.00186 -0.00180
Li2 0.00022 0.00100 0.00034
Al1 0.00613 0.02162 0.01365
Al2 0.00020 -0.00100 -0.00141
Br1 0.00380 -0.00174 0.00070
Br2 0.00196 0.00070 -0.00021
Br3 -0.00097 0.00366 0.00236
Br4 0.00032 -0.00150 0.00148
Br5 0.00725 0.00810 0.00275
Br6 0.00016 -0.00155 0.00012
Br7 -0.00003 -0.00156 0.00187
Br8 -0.00040 0.00029 0.00297
Br9 -0.00120 0.00037 0.00101
Br10 -0.00334 0.00152 0.00235
Br11 0.00138 0.00019 0.00088
Br12 0.00085 -0.00389 0.00488
Br13 0.00187 -0.00083 -0.00236
Br14 0.00028 0.00060 0.00189
Br15 -0.00030 -0.00066 0.00193
Br16 0.00004 0.00068 0.00232
Br17 -0.01023 -0.02903 -0.03014
Br18 -0.00448 -0.00316 0.00011
Er1 0.00031 0.00100 -0.00410
Er2 -0.00042 -0.00006 -0.00312
Pb1 -0.00397 0.00203 0.00560
Pb2 0.00043 0.00136 -0.00404

Br17 moved by -0.00277 -0.00149 -0.01467
Li1 0.00103 -0.00095 -0.00047
Li2 -0.00008 0.00018 0.00120
Al1 -0.00833 -0.02402 -0.01091
Al2 0.00194 0.00162 0.00047
Br1 -0.00316 0.00073 -0.00145
Br2 0.00073 0.00054 -0.00123
Br3 -0.00130 0.00012 -0.00266
Br4 -0.00006 -0.00107 -0.00044
Br5 -0.00805 -0.00891 -0.00685
Br6 0.00051 -0.00126 -0.00090
Br7 0.00012 -0.00089 0.00067
Br8 -0.00066 0.00006 0.00115
Br9 -0.00060 0.00052 0.00016
Br10 0.00372 -0.00095 -0.00347
Br11 0.00112 0.00007 -0.00070
Br12 -0.00274 -0.00105 -0.00451
Br13 0.00208 -0.00211 0.00159
Br14 0.00029 0.00121 0.00015
Br15 -0.00060 -0.00005 0.00032
Br16 -0.00010 0.00013 0.00150
Br17 0.01063 0.03420 0.02921
Br18 0.00196 0.00341 0.00147
Er1 -0.00008 0.00054 -0.00048
Er2 -0.00049 -0.00070 0.00160
Pb1 0.00358 -0.00244 -0.00609
Pb2 -0.00146 0.00108 0.00065

Br18 moved by 0.01500 0.00000 -0.00001
Li1 0.00059 0.00048 -0.00031
Li2 0.00006 0.00074 0.00103
Al1 0.06097 0.01538 -0.05589
Al2 -0.00008 -0.00057 0.00020
Br1 -0.00044 -0.00142 -0.00027
Br2 0.00304 0.00092 -0.00114
Br3 -0.00060 0.00102 0.00046
Br4 -0.00054 -0.00164 -0.00140
Br5 -0.00184 -0.00039 -0.00304
Br6 0.00047 -0.00134 -0.00072
Br7 0.00007 -0.00117 0.00098
Br8 -0.00070 0.00016 0.00158
Br9 -0.00071 0.00053 0.00034
Br10 0.00150 0.00058 0.00137
Br11 0.00106 0.00017 -0.00021
Br12 0.00210 -0.00128 0.00047
Br13 0.01373 -0.00299 -0.00605
Br14 0.00014 0.00089 0.00049
Br15 -0.00062 -0.00036 0.00044
Br16 0.00011 0.00071 0.00215
Br17 0.00543 0.00860 -0.00546
Br18 -0.08338 -0.02360 0.06674
Er1 0.00016 0.00066 -0.00120
Er2 -0.00002 -0.00037 0.00053
Pb1 -0.00253 -0.00058 -0.00255
Pb2 0.00203 0.00487 0.00146

Br18 moved by -0.01500 0.00000 0.00001
Li1 0.00054 0.00042 -0.00211
Li2 0.00009 0.00044 0.00049
Al1 -0.06506 -0.01852 0.06228
Al2 0.00219 0.00121 -0.00110
Br1 0.00099 0.00041 -0.00047
Br2 -0.00031 0.00034 -0.00029
Br3 -0.00166 0.00285 -0.00070
Br4 0.00079 -0.00093 0.00246
Br5 0.00089 -0.00058 -0.00123
Br6 0.00020 -0.00147 -0.00005
Br7 0.00002 -0.00129 0.00157
Br8 -0.00036 0.00019 0.00255
Br9 -0.00109 0.00035 0.00084
Br10 -0.00103 -0.00005 -0.00254
Br11 0.00144 0.00009 0.00040
Br12 -0.00391 -0.00379 -0.00003
Br13 -0.00990 0.00019 0.00544
Br14 0.00044 0.00091 0.00159
Br15 -0.00027 -0.00034 0.00182
Br16 -0.00018 0.00011 0.00167
Br17 -0.00498 -0.00360 0.00433
Br18 0.08289 0.02479 -0.06859
Er1 0.00006 0.00088 -0.00341
Er2 -0.00089 -0.00038 -0.00207
Pb1 0.00212 0.00022 0.00207
Pb2 -0.00300 -0.00244 -0.00490

Br18 moved by 0.00015 0.01500 -0.00003
Li1 0.00105 0.00060 -0.00082
Li2 -0.00004 0.00047 0.00069
Al1 0.02057 0.01501 -0.02185
Al2 0.00178 0.00138 -0.00028
Br1 0.00046 -0.00022 -0.00027
Br2 0.00180 0.00614 -0.00079
Br3 -0.00183 0.00317 -0.00053
Br4 -0.00010 -0.00161 -0.00135
Br5 -0.00013 -0.00318 -0.00153
Br6 0.00031 -0.00139 -0.00046
Br7 0.00001 -0.00127 0.00144
Br8 -0.00055 0.00009 0.00204
Br9 -0.00089 0.00033 0.00052
Br10 -0.00019 0.00003 -0.00184
Br11 0.00125 0.00008 0.00006
Br12 -0.00020 -0.00255 0.00037
Br13 -0.00252 -0.00291 0.00211
Br14 0.00099 0.00042 0.00328
Br15 -0.00043 -0.00029 0.00108
Br16 -0.00114 0.00059 0.00183
Br17 0.00774 0.00755 -0.00587
Br18 -0.02649 -0.03338 0.02404
Er1 0.00015 0.00085 -0.00232
Er2 0.00011 0.00054 -0.00031
Pb1 -0.00248 0.00331 -0.00099
Pb2 0.00078 0.00624 0.00176

Br18 moved by -0.00015 -0.01500 0.00003
Li1 0.00008 0.00029 -0.00159
Li2 0.00019 0.00070 0.00084
Al1 -0.02252 -0.01678 0.02471
Al2 0.00037 -0.00078 -0.00066
Br1 0.00011 -0.00077 -0.00050
Br2 0.00104 -0.00485 -0.00067
Br3 -0.00046 0.00071 0.00030
Br4 0.00035 -0.00097 0.00239
Br5 -0.00082 0.00222 -0.00273
Br6 0.00037 -0.00142 -0.00032
Br7 0.00008 -0.00118 0.00110
Br8 -0.00051 0.00026 0.00208
Br9 -0.00090 0.00056 0.00065
Br10 0.00063 0.00050 0.00062
Br11 0.00125 0.00019 0.00012
Br12 -0.00161 -0.00245 0.00015
Br13 0.00648 0.00002 -0.00290
Br14 -0.00043 0.00140 -0.00127
Br15 -0.00047 -0.00041 0.00117
Br16 0.00108 0.00022 0.00199
Br17 -0.00743 -0.00259 0.00480
Br18 0.02382 0.03337 -0.02206
Er1 0.00007 0.00068 -0.00226
Er2 -0.00102 -0.00131 -0.00120
Pb1 0.00211 -0.00372 0.00060
Pb2 -0.00186 -0.00390 -0.00537

Br18 moved by 0.00277 0.00149 0.01467
Li1 0.00097 0.00186 -0.00204
Li2 0.00013 0.00106 -0.00057
Al1 -0.04539 -0.01366 0.06123
Al2 0.00028 -0.00070 0.00175
Br1 -0.00029 -0.00151 0.00007
Br2 0.00128 0.00138 -0.00275
Br3 0.00054 0.00241 -0.00074
Br4 0.00012 -0.00159 0.00678
Br5 -0.00192 -0.00474 0.01247
Br6 -0.00015 -0.00179 0.00081
Br7 -0.00014 -0.00212 0.00282
Br8 -0.00009 0.00012 0.00393
Br9 -0.00167 0.00019 0.00158
Br10 0.00078 0.00012 0.00117
Br11 0.00167 0.00005 0.00151
Br12 -0.00039 -0.00112 0.00062
Br13 -0.00148 -0.00127 -0.00023
Br14 0.00158 -0.00043 0.00661
Br15 -0.00020 -0.00045 0.00273
Br16 -0.00175 0.00129 0.00217
Br17 -0.00136 0.00013 -0.00169
Br18 0.04824 0.01461 -0.08623
Er1 0.00039 0.00152 -0.00646
Er2 -0.00015 0.00138 -0.00531
Pb1 -0.00117 0.00117 0.00340
Pb2 0.00018 0.00209 -0.00361

Br18 moved by -0.00277 -0.00149 -0.01467
Li1 0.00017 -0.00095 -0.00035
Li2 0.00001 0.00012 0.00212
Al1 0.04105 0.01066 -0.05677
Al2 0.00189 0.00132 -0.00276
Br1 0.00086 0.00052 -0.00086
Br2 0.00142 -0.00014 0.00140
Br3 -0.00284 0.00143 0.00055
Br4 0.00018 -0.00096 -0.00595
Br5 0.00090 0.00369 -0.01626
Br6 0.00082 -0.00102 -0.00159
Br7 0.00022 -0.00034 -0.00029
Br8 -0.00098 0.00024 0.00018
Br9 -0.00012 0.00069 -0.00041
Br10 -0.00034 0.00041 -0.00240
Br11 0.00083 0.00021 -0.00134
Br12 -0.00146 -0.00392 -0.00010
Br13 0.00547 -0.00158 -0.00059
Br14 -0.00105 0.00227 -0.00467
Br15 -0.00070 -0.00025 -0.00049
Br16 0.00174 -0.00049 0.00166
Br17 0.00185 0.00498 0.00046
Br18 -0.04854 -0.01327 0.08642
Er1 -0.00016 0.00001 0.00191
Er2 -0.00077 -0.00217 0.00381
Pb1 0.00078 -0.00164 -0.00371
Pb2 -0.00123 0.00019 0.00006

Er1 moved by 0.01500 0.00000 -0.00001
Li1 -0.00426 -0.00327 -0.00383
Li2 0.01077 0.00178 0.00157
Al1 -0.00267 -0.00103 0.00058
Al2 -0.00015 0.00041 -0.00129
Br1 -0.00044 -0.00086 0.00117
Br2 0.00135 0.00063 -0.00046
Br3 -0.00099 0.00141 -0.00020
Br4 -0.00180 -0.00223 0.00044
Br5 -0.00005 -0.00082 -0.00133
Br6 0.02499 -0.02443 -0.01063
Br7 0.01614 0.02464 -0.00430
Br8 0.02721 -0.02208 -0.01468
Br9 0.00393 0.01650 -0.00337
Br10 -0.00114 0.00153 -0.00139
Br11 0.00535 0.00282 0.01494
Br12 -0.00076 -0.00212 0.00046
Br13 0.00226 -0.00199 -0.00054
Br14 -0.00184 0.00084 0.00101
Br15 0.01501 0.00495 0.02593
Br16 0.00026 0.00021 0.00241
Br17 0.00048 0.00304 -0.00048
Br18 -0.00120 0.00018 0.00103
Er1 -0.13356 -0.00824 -0.00852
Er2 0.03887 0.00627 0.00322
Pb1 0.00165 0.00033 -0.00001
Pb2 0.00058 0.00151 -0.00171

Er1 moved by -0.01500 0.00000 0.00001
Li1 0.00538 0.00415 0.00144
Li2 -0.01062 -0.00055 -0.00014
Al1 0.00056 -0.00123 0.00247
Al2 0.00229 0.00020 0.00037
Br1 0.00101 -0.00014 -0.00193
Br2 0.00137 0.00063 -0.00096
Br3 -0.00127 0.00244 -0.00001
Br4 0.00206 -0.00033 0.00059
Br5 -0.00091 -0.00016 -0.00283
Br6 -0.02639 0.02286 0.01070
Br7 -0.01595 -0.02650 0.00665
Br8 -0.02614 0.02105 0.01811
Br9 -0.00581 -0.01595 0.00469
Br10 0.00158 -0.00101 0.00018
Br11 -0.00277 -0.00257 -0.01446
Br12 -0.00106 -0.00290 0.00006
Br13 0.00166 -0.00088 -0.00023
Br14 0.00242 0.00099 0.00101
Br15 -0.01600 -0.00569 -0.02425
Br16 -0.00032 0.00060 0.00140
Br17 -0.00004 0.00201 -0.00068
Br18 -0.00131 0.00010 0.00049
Er1 0.13374 0.00986 0.00386
Er2 -0.03980 -0.00724 -0.00441
Pb1 -0.00208 -0.00069 -0.00043
Pb2 -0.00160 0.00093 -0.00167

Er1 moved by 0.00015 0.01500 -0.00003
Li1 -0.00296 -0.00088 -0.00965
Li2 0.00441 -0.00587 -0.00303
Al1 -0.00116 -0.00145 0.00024
Al2 0.00115 0.00004 -0.00164
Br1 -0.00081 0.00067 0.00172
Br2 0.00126 0.00067 0.00009
Br3 -0.00116 0.00185 0.00016
Br4 0.00003 -0.00011 0.00284
Br5 -0.00042 -0.00023 -0.00043
Br6 -0.01554 0.02082 0.00516
Br7 0.02521 0.05378 -0.01138
Br8 -0.01909 0.01969 0.01133
Br9 0.00791 0.04150 -0.00667
Br10 -0.00009 0.00049 0.00122
Br11 -0.00018 0.00587 0.00538
Br12 -0.00109 -0.00245 0.00045
Br13 0.00198 -0.00159 -0.00010
Br14 -0.00090 0.00081 0.00311
Br15 0.00427 0.00633 0.00769
Br16 0.00009 0.00097 0.00298
Br17 0.00004 0.00261 -0.00031
Br18 -0.00136 0.00023 0.00156
Er1 -0.01071 -0.12460 0.00896
Er2 0.00915 -0.02042 -0.01384
Pb1 0.00026 -0.00005 -0.00226
Pb2 -0.00030 0.00132 -0.00353

Er1 moved by -0.00015 -0.01500 0.00003
Li1 0.00405 0.00175 0.00714
Li2 -0.00419 0.00700 0.00453
Al1 -0.00095 -0.00081 0.00281
Al2 0.00100 0.00057 0.00072
Br1 0.00138 -0.00164 -0.00247
Br2 0.00147 0.00058 -0.00151
Br3 -0.00110 0.00200 -0.00038
Br4 0.00024 -0.00247 -0.00180
Br5 -0.00053 -0.00076 -0.00374
Br6 0.01568 -0.02358 -0.00575
Br7 -0.02326 -0.05314 0.01277
Br8 0.01870 -0.01945 -0.00740
Br9 -0.01102 -0.04295 0.00876
Br10 0.00054 0.00005 -0.00242
Br11 0.00255 -0.00571 -0.00559
Br12 -0.00074 -0.00256 0.00007
Br13 0.00195 -0.00127 -0.00067
Br14 0.00146 0.00100 -0.00107
Br15 -0.00494 -0.00686 -0.00497
Br16 -0.00015 -0.00016 0.00084
Br17 0.00040 0.00245 -0.00085
Br18 -0.00114 0.00005 -0.00003
Er1 0.01020 0.12529 -0.01329
Er2 -0.01017 0.01982 0.01234
Pb1 -0.00070 -0.00032 0.00180
Pb2 -0.00072 0.00113 0.00015

Er1 moved by 0.00277 0.00149 0.01467
Li1 -0.00331 -0.00838 0.00224
Li2 0.00564 -0.00319 -0.00572
Al1 -0.00326 -0.00126 0.00785
Al2 -0.00050 0.00028 0.00591
Br1 0.00061 0.00189 -0.00233
Br2 0.00210 0.00087 -0.00492
Br3 -0.00038 0.00186 -0.00134
Br4 -0.00078 0.00090 -0.00132
Br5 -0.00050 -0.00043 -0.00416
Br6 -0.00918 0.00408 0.01144
Br7 -0.00033 -0.00592 0.01067
Br8 -0.00559 0.00650 0.01771
Br9 -0.00584 -0.00364 0.00768
Br10 -0.00184 0.00247 -0.00202
Br11 0.01248 0.01026 0.05116
Br12 -0.00016 -0.00255 -0.00112
Br13 0.00291 -0.00158 -0.00176
Br14 -0.00098 0.00286 -0.00076
Br15 0.02648 0.01002 0.06414
Br16 0.00010 0.00005 -0.00080
Br17 0.00099 0.00295 -0.00252
Br18 -0.00017 0.00010 -0.00350
Er1 -0.03124 -0.00259 -0.14417
Er2 0.01452 -0.01387 -0.01570
Pb1 -0.00068 -0.00180 0.00702
Pb2 -0.00108 0.00013 0.00635

Er1 moved by -0.00277 -0.00149 -0.01467
Li1 0.00448 0.00941 -0.00471
Li2 -0.00559 0.00440 0.00732
Al1 0.00116 -0.00099 -0.00480
Al2 0.00264 0.00034 -0.00684
Br1 -0.00005 -0.00290 0.00156
Br2 0.00062 0.00039 0.00351
Br3 -0.00188 0.00199 0.00113
Br4 0.00106 -0.00346 0.00240
Br5 -0.00046 -0.00054 -0.00001
Br6 0.00997 -0.00703 -0.01246
Br7 0.00018 0.00301 -0.00797
Br8 0.00432 -0.00596 -0.01336
Br9 0.00416 0.00486 -0.00670
Br10 0.00229 -0.00196 0.00079
Br11 -0.00833 -0.00968 -0.04760
Br12 -0.00166 -0.00246 0.00164
Br13 0.00102 -0.00128 0.00098
Br14 0.00153 -0.00104 0.00283
Br15 -0.02972 -0.01113 -0.06630
Br16 -0.00015 0.00076 0.00462
Br17 -0.00055 0.00209 0.00136
Br18 -0.00234 0.00017 0.00502
Er1 0.03220 0.00423 0.14083
Er2 -0.01521 0.01303 0.01396
Pb1 0.00024 0.00144 -0.00747
Pb2 0.00006 0.00233 -0.00974

Er2 moved by 0.01500 0.00000 -0.00001
Li1 0.00130 0.00065 -0.00128
Li2 -0.00250 -0.00166 -0.00079
Al1 -0.00113 -0.00117 0.00184
Al2 0.00287 0.00081 -0.00063
Br1 0.00055 0.00021 -0.00086
Br2 0.00139 0.00032 -0.00064
Br3 -0.00045 0.00305 0.00053
Br4 0.01501 0.00869 0.02003
Br5 -0.00045 -0.00033 -0.00241
Br6 0.00646 0.01214 -0.00383
Br7 -0.00219 -0.00104 0.00058
Br8 0.00589 0.00392 0.01639
Br9 0.03085 -0.02742 -0.01263
Br10 0.00090 -0.00005 0.00070
Br11 0.03302 -0.02143 -0.01920
Br12 -0.00137 -0.00286 0.00048
Br13 0.00198 -0.00140 -0.00032
Br14 0.01372 0.02063 -0.00145
Br15 -0.00245 -0.00101 0.00132
Br16 -0.00074 0.00034 0.00211
Br17 0.00013 0.00248 -0.00052
Br18 -0.00082 0.00070 0.00095
Er1 0.03944 0.01015 0.00437
Er2 -0.13251 0.00184 0.00194
Pb1 -0.00109 -0.00059 -0.00096
Pb2 -0.00780 -0.00696 -0.00567

Er2 moved by -0.01500 0.00000 0.00001
Li1 -0.00016 0.00025 -0.00114
Li2 0.00265 0.00283 0.00232
Al1 -0.00096 -0.00109 0.00119
Al2 -0.00072 -0.00019 -0.00030
Br1 0.00003 -0.00121 0.00010
Br2 0.00134 0.00093 -0.00077
Br3 -0.00182 0.00079 -0.00074
Br4 -0.01474 -0.01119 -0.01852
Br5 -0.00051 -0.00065 -0.00176
Br6 -0.00578 -0.01473 0.00294
Br7 0.00226 -0.00144 0.00200
Br8 -0.00700 -0.00359 -0.01256
Br9 -0.03035 0.02692 0.01270
Br10 -0.00045 0.00058 -0.00189
Br11 -0.03300 0.02326 0.02023
Br12 -0.00045 -0.00215 0.00004
Br13 0.00194 -0.00145 -0.00044
Br14 -0.01309 -0.01909 0.00363
Br15 0.00157 0.00029 0.00097
Br16 0.00067 0.00047 0.00170
Br17 0.00031 0.00257 -0.00063
Br18 -0.00169 -0.00042 0.00060
Er1 -0.03922 -0.00841 -0.00933
Er2 0.13178 -0.00299 -0.00302
Pb1 0.00064 0.00023 0.00049
Pb2 0.00678 0.00945 0.00222

Er2 moved by 0.00015 0.01500 -0.00003
Li1 0.00070 0.00060 -0.00225
Li2 -0.00215 -0.00024 -0.00424
Al1 -0.00066 -0.00100 -0.00007
Al2 0.00127 0.00098 -0.00275
Br1 0.00028 -0.00039 0.00016
Br2 0.00215 0.00007 0.00045
Br3 -0.00030 0.00153 0.00077
Br4 0.00808 0.01001 0.01100
Br5 -0.00049 -0.00044 -0.00139
Br6 0.00897 0.03707 -0.00742
Br7 -0.00039 -0.00107 0.00315
Br8 -0.00099 0.00680 0.00806
Br9 -0.01765 0.02362 0.00745
Br10 0.00045 -0.00011 0.00114
Br11 -0.01954 0.01671 0.01122
Br12 -0.00191 -0.00213 0.00142
Br13 0.00186 -0.00146 -0.00001
Br14 0.02297 0.04918 -0.00687
Br15 -0.00082 0.00150 0.00383
Br16 0.00015 0.00142 0.00302
Br17 0.00004 0.00250 -0.00021
Br18 -0.00125 0.00106 0.00249
Er1 0.00731 -0.01941 -0.01518
Er2 0.00074 -0.12050 0.00494
Pb1 -0.00040 -0.00037 -0.00220
Pb2 -0.00839 -0.00591 -0.01647

Er2 moved by -0.00015 -0.01500 0.00003
Li1 0.00043 0.00030 -0.00017
Li2 0.00227 0.00139 0.00573
Al1 -0.00143 -0.00126 0.00313
Al2 0.00089 -0.00037 0.00185
Br1 0.00029 -0.00059 -0.00093
Br2 0.00057 0.00118 -0.00187
Br3 -0.00198 0.00231 -0.00098
Br4 -0.00795 -0.01286 -0.01017
Br5 -0.00047 -0.00054 -0.00278
Br6 -0.00720 -0.03773 0.00574
Br7 0.00048 -0.00136 -0.00060
Br8 0.00004 -0.00634 -0.00362
Br9 0.01639 -0.02277 -0.00649
Br10 -0.00001 0.00063 -0.00235
Br11 0.02137 -0.01636 -0.01082
Br12 0.00010 -0.00289 -0.00092
Br13 0.00207 -0.00140 -0.00077
Br14 -0.02388 -0.05035 0.01028
Br15 -0.00009 -0.00217 -0.00155
Br16 -0.00021 -0.00061 0.00077
Br17 0.00040 0.00255 -0.00095
Br18 -0.00126 -0.00080 -0.00097
Er1 -0.00696 0.02077 0.01058
Er2 -0.00127 0.12080 -0.00709
Pb1 -0.00004 0.00001 0.00176
Pb2 0.00743 0.00846 0.01321

Er2 moved by 0.00277 0.00149 0.01467
Li1 0.00041 -0.00051 0.00129
Li2 -0.00190 -0.00431 0.00403
Al1 -0.00210 -0.00183 0.00981
Al2 -0.00160 -0.00008 0.00263
Br1 0.00089 0.00156 -0.00403
Br2 0.00174 0.00063 -0.00436
Br3 0.00168 0.00341 -0.00006
Br4 0.03002 0.02011 0.05629
Br5 -0.00089 -0.00024 -0.00545
Br6 -0.00285 -0.00559 0.00735
Br7 -0.00070 0.00081 0.00173
Br8 0.01073 0.01240 0.04681
Br9 -0.01412 0.00840 0.01114
Br10 -0.00063 0.00037 -0.00480
Br11 -0.00245 0.00643 0.01604
Br12 -0.00026 -0.00189 -0.00042
Br13 0.00263 -0.00081 -0.00182
Br14 -0.00222 -0.00814 0.01258
Br15 -0.00077 0.00106 0.00039
Br16 -0.00080 0.00095 0.00116
Br17 0.00100 0.00236 -0.00303
Br18 0.00009 0.00075 -0.00387
Er1 0.01165 -0.01237 -0.01647
Er2 -0.02251 -0.00655 -0.14423
Pb1 -0.00093 -0.00118 0.00886
Pb2 -0.00609 -0.01576 0.00847

Er2 moved by -0.00277 -0.00149 -0.01467
Li1 0.00072 0.00142 -0.00370
Li2 0.00207 0.00554 -0.00251
Al1 0.00000 -0.00042 -0.00676
Al2 0.00373 0.00070 -0.00357
Br1 -0.00031 -0.00257 0.00328
Br2 0.00099 0.00062 0.00296
Br3 -0.00392 0.00044 -0.00014
Br4 -0.02773 -0.02167 -0.05114
Br5 -0.00006 -0.00074 0.00129
Br6 0.00341 0.00251 -0.00796
Br7 0.00081 -0.00327 0.00079
Br8 -0.01340 -0.01249 -0.04596
Br9 0.01230 -0.00742 -0.00972
Br10 0.00107 0.00017 0.00359
Br11 0.00524 -0.00637 -0.01605
Br12 -0.00157 -0.00312 0.00095
Br13 0.00130 -0.00205 0.00105
Br14 0.00290 0.01023 -0.01069
Br15 -0.00014 -0.00176 0.00183
Br16 0.00073 -0.00014 0.00265
Br17 -0.00056 0.00268 0.00187
Br18 -0.00260 -0.00046 0.00540
Er1 -0.01164 0.01396 0.01204
Er2 0.02115 0.00541 0.14163
Pb1 0.00049 0.00082 -0.00932
Pb2 0.00502 0.01801 -0.01178

Pb1 moved by 0.01500 0.00000 -0.00001
Li1 0.00877 0.00107 -0.00122
Li2 -0.00343 -0.00259 -0.00106
Al1 0.02787 0.00792 0.01160
Al2 -0.00180 -0.00106 -0.00051
Br1 0.01154 0.01592 -0.00742
Br2 0.00321 0.00170 -0.00081
Br3 -0.00082 0.00182 0.00039
Br4 0.00016 -0.00141 0.00045
Br5 0.00418 -0.00969 -0.01696
Br6 0.00028 -0.00089 -0.00051
Br7 -0.00061 -0.00155 0.00259
Br8 -0.00046 0.00013 0.00314
Br9 -0.00094 0.00003 0.00049
Br10 0.01431 0.00504 0.02096
Br11 0.00120 0.00010 0.00035
Br12 -0.00075 -0.00206 0.00087
Br13 -0.00082 0.00050 -0.00112
Br14 0.00018 0.00086 0.00099
Br15 -0.00175 0.00098 0.00099
Br16 0.00017 0.00066 0.00156
Br17 0.00592 -0.00886 -0.00441
Br18 -0.00362 -0.00213 0.00043
Er1 0.00198 0.00123 -0.00318
Er2 -0.00132 -0.00055 -0.00133
Pb1 -0.06430 -0.00923 -0.00459
Pb2 0.00085 0.00204 -0.00169

Pb1 moved by -0.01500 0.00000 0.00001
Li1 -0.00763 -0.00021 -0.00110
Li2 0.00357 0.00377 0.00255
Al1 -0.02987 -0.00983 -0.00864
Al2 0.00387 0.00166 -0.00041
Br1 -0.01111 -0.01741 0.00692
Br2 -0.00046 -0.00046 -0.00066
Br3 -0.00144 0.00203 -0.00060
Br4 0.00011 -0.00116 0.00061
Br5 -0.00595 0.00918 0.01323
Br6 0.00038 -0.00193 -0.00026
Br7 0.00070 -0.00091 -0.00005
Br8 -0.00060 0.00022 0.00100
Br9 -0.00086 0.00086 0.00069
Br10 -0.01371 -0.00443 -0.02158
Br11 0.00130 0.00016 -0.00015
Br12 -0.00106 -0.00295 -0.00034
Br13 0.00480 -0.00334 0.00033
Br14 0.00038 0.00096 0.00107
Br15 0.00085 -0.00168 0.00126
Br16 -0.00022 0.00015 0.00226
Br17 -0.00456 0.01357 0.00302
Br18 0.00102 0.00242 0.00109
Er1 -0.00175 0.00031 -0.00143
Er2 0.00041 -0.00021 -0.00022
Pb1 0.06368 0.00880 0.00316
Pb2 -0.00184 0.00041 -0.00173

Pb1 moved by 0.00015 0.01500 -0.00003
Li1 0.00502 -0.00514 -0.00368
Li2 -0.00311 -0.00164 -0.00499
Al1 0.00187 -0.01360 -0.00425
Al2 -0.00328 -0.00185 0.00272
Br1 0.01574 0.03903 -0.01549
Br2 0.00416 0.00544 0.00030
Br3 -0.00023 0.00169 -0.00040
Br4 0.00038 -0.00106 0.00107
Br5 -0.00766 0.00913 0.00631
Br6 0.00021 -0.00109 -0.00033
Br7 -0.00090 -0.00013 0.00262
Br8 -0.00048 -0.00012 0.00313
Br9 -0.00102 0.00033 0.00086
Br10 0.00344 0.00777 0.00374
Br11 0.00141 0.00011 0.00038
Br12 -0.00076 -0.00090 0.00013
Br13 0.00113 0.00661 -0.00006
Br14 0.00032 0.00081 0.00149
Br15 -0.00081 -0.00041 0.00264
Br16 -0.00008 0.00096 0.00090
Br17 -0.00473 0.01250 0.00158
Br18 -0.00170 0.00367 0.00189
Er1 0.00064 0.00091 -0.00408
Er2 -0.00087 -0.00056 -0.00173
Pb1 -0.00926 -0.06125 0.00792
Pb2 0.00058 -0.00119 -0.00267

Pb1 moved by -0.00015 -0.01500 0.00003
Li1 -0.00395 0.00609 0.00127
Li2 0.00328 0.00286 0.00655
Al1 -0.00386 0.01109 0.00736
Al2 0.00544 0.00246 -0.00366
Br1 -0.01634 -0.04213 0.01587
Br2 -0.00148 -0.00428 -0.00184
Br3 -0.00204 0.00215 0.00019
Br4 -0.00011 -0.00151 -0.00001
Br5 0.00640 -0.00999 -0.01034
Br6 0.00046 -0.00173 -0.00044
Br7 0.00099 -0.00234 -0.00009
Br8 -0.00057 0.00048 0.00100
Br9 -0.00078 0.00056 0.00032
Br10 -0.00304 -0.00734 -0.00504
Br11 0.00109 0.00016 -0.00019
Br12 -0.00107 -0.00411 0.00039
Br13 0.00288 -0.00903 -0.00080
Br14 0.00024 0.00100 0.00057
Br15 -0.00009 -0.00030 -0.00041
Br16 0.00002 -0.00015 0.00293
Br17 0.00534 -0.00739 -0.00278
Br18 -0.00086 -0.00333 -0.00040
Er1 -0.00041 0.00063 -0.00051
Er2 -0.00003 -0.00019 0.00017
Pb1 0.01009 0.06269 -0.00936
Pb2 -0.00160 0.00364 -0.00075

Pb1 moved by 0.00277 0.00149 0.01467
Li1 0.00500 -0.00261 -0.00431
Li2 -0.00254 -0.00585 0.00491
Al1 0.00151 -0.00493 -0.01720
Al2 -0.00396 -0.00076 0.00865
Br1 -0.00443 -0.01311 0.01334
Br2 0.00448 0.00509 -0.00361
Br3 0.00032 0.00214 -0.00100
Br4 -0.00038 -0.00032 -0.00378
Br5 -0.00755 0.00650 0.01338
Br6 0.00109 -0.00021 -0.00283
Br7 0.00028 0.00060 -0.00065
Br8 -0.00103 0.00032 -0.00013
Br9 0.00055 0.00051 -0.00132
Br10 0.02469 0.01049 0.05803
Br11 0.00056 0.00005 -0.00281
Br12 0.00079 -0.00235 -0.00135
Br13 0.00434 -0.00067 0.00236
Br14 0.00003 0.00238 -0.00344
Br15 -0.00224 0.00144 -0.00095
Br16 -0.00026 0.00040 -0.00154
Br17 0.00068 0.00516 0.00443
Br18 -0.00397 -0.00065 0.00481
Er1 0.00071 -0.00111 0.00475
Er2 -0.00136 -0.00234 0.00843
Pb1 -0.01751 0.00020 -0.08446
Pb2 0.00019 -0.00037 0.00630

Pb1 moved by -0.00277 -0.00149 -0.01467
Li1 -0.00380 0.00349 0.00185
Li2 0.00266 0.00695 -0.00336
Al1 -0.00369 0.00262 0.02043
Al2 0.00618 0.00138 -0.00968
Br1 0.00498 0.01212 -0.01420
Br2 -0.00184 -0.00403 0.00206
Br3 -0.00260 0.00171 0.00079
Br4 0.00064 -0.00225 0.00484
Br5 0.00639 -0.00741 -0.01758
Br6 -0.00043 -0.00260 0.00207
Br7 -0.00019 -0.00305 0.00321
Br8 -0.00002 0.00003 0.00427
Br9 -0.00235 0.00037 0.00251
Br10 -0.02240 -0.00951 -0.05574
Br11 0.00194 0.00021 0.00302
Br12 -0.00264 -0.00267 0.00188
Br13 -0.00042 -0.00222 -0.00314
Br14 0.00054 -0.00058 0.00551
Br15 0.00132 -0.00211 0.00323
Br16 0.00020 0.00040 0.00538
Br17 -0.00028 -0.00007 -0.00558
Br18 0.00148 0.00098 -0.00341
Er1 -0.00049 0.00265 -0.00939
Er2 0.00046 0.00158 -0.01002
Pb1 0.01558 -0.00084 0.08077
Pb2 -0.00122 0.00284 -0.00972

Pb2 moved by 0.01500 0.00000 -0.00001
Li1 0.00047 0.00047 -0.00154
Li2 -0.00008 0.00056 0.00054
Al1 -0.00416 -0.00269 0.00100
Al2 0.03645 0.01013 0.00988
Br1 0.00036 -0.00077 -0.00058
Br2 -0.00162 -0.00194 -0.00069
Br3 -0.00253 0.00613 -0.00141
Br4 0.00874 0.00926 -0.00036
Br5 -0.00017 -0.00022 -0.00229
Br6 0.00065 -0.00101 0.00041
Br7 -0.00014 -0.00140 0.00123
Br8 -0.00032 0.00073 0.00226
Br9 -0.00072 0.00034 0.00108
Br10 -0.00003 0.00026 -0.00066
Br11 0.00085 0.00090 0.00016
Br12 0.00382 -0.01464 -0.00243
Br13 0.00231 -0.00146 0.00028
Br14 0.01139 0.00761 0.01292
Br15 -0.00049 -0.00041 0.00149
Br16 0.00425 -0.00691 -0.01352
Br17 0.00039 0.00297 0.00030
Br18 0.00124 0.00145 0.00092
Er1 0.00120 0.00097 -0.00311
Er2 -0.00773 -0.00823 -0.00423
Pb1 0.00112 0.00090 0.00015
Pb2 -0.05526 -0.00300 -0.00180

Pb2 moved by -0.01500 0.00000 0.00001
Li1 0.00066 0.00043 -0.00086
Li2 0.00022 0.00061 0.00099
Al1 0.00214 0.00044 0.00203
Al2 -0.03440 -0.00992 -0.01072
Br1 0.00022 -0.00022 -0.00020
Br2 0.00447 0.00315 -0.00069
Br3 0.00016 -0.00239 0.00123
Br4 -0.00849 -0.01159 0.00124
Br5 -0.00079 -0.00077 -0.00188
Br6 0.00003 -0.00179 -0.00119
Br7 0.00022 -0.00106 0.00131
Br8 -0.00074 -0.00037 0.00185
Br9 -0.00106 0.00053 0.00009
Br10 0.00047 0.00027 -0.00057
Br11 0.00164 -0.00063 0.00004
Br12 -0.00673 0.01004 0.00316
Br13 0.00160 -0.00140 -0.00106
Br14 -0.01087 -0.00584 -0.01123
Br15 -0.00041 -0.00029 0.00076
Br16 -0.00351 0.00728 0.01687
Br17 0.00004 0.00207 -0.00148
Br18 -0.00379 -0.00114 0.00068
Er1 -0.00098 0.00057 -0.00148
Er2 0.00685 0.00744 0.00281
Pb1 -0.00157 -0.00126 -0.00056
Pb2 0.05463 0.00582 -0.00112

Pb2 moved by 0.00015 0.01500 -0.00003
Li1 0.00053 0.00036 -0.00157
Li2 -0.00010 0.00059 0.00028
Al1 -0.00666 -0.00390 0.00596
Al2 0.00396 -0.01665 -0.00532
Br1 0.00037 -0.00034 0.00018
Br2 0.00122 0.00515 0.00017
Br3 -0.00185 0.01359 -0.00035
Br4 0.01412 0.03027 -0.00516
Br5 -0.00049 0.00034 -0.00322
Br6 0.00016 -0.00202 0.00123
Br7 -0.00003 -0.00130 0.00152
Br8 0.00025 0.00059 0.00308
Br9 -0.00161 0.00148 0.00170
Br10 0.00042 0.00016 0.00011
Br11 0.00249 0.00008 0.00097
Br12 -0.00465 0.00916 0.00221
Br13 0.00321 -0.00181 -0.00076
Br14 0.00516 0.01075 0.00383
Br15 -0.00032 -0.00041 0.00157
Br16 -0.00565 0.00754 0.00930
Br17 0.00055 0.00440 -0.00067
Br18 0.00245 0.00524 0.00061
Er1 0.00041 0.00086 -0.00351
Er2 -0.00877 -0.00764 -0.01586
Pb1 0.00061 -0.00260 -0.00178
Pb2 -0.00581 -0.05390 0.00550

Pb2 moved by -0.00015 -0.01500 0.00003
Li1 0.00060 0.00054 -0.00084
Li2 0.00024 0.00058 0.00125
Al1 0.00452 0.00162 -0.00289
Al2 -0.00194 0.01750 0.00431
Br1 0.00020 -0.00064 -0.00095
Br2 0.00159 -0.00398 -0.00152
Br3 -0.00067 -0.01041 0.00027
Br4 -0.01311 -0.03098 0.00530
Br5 -0.00047 -0.00132 -0.00097
Br6 0.00051 -0.00079 -0.00201
Br7 0.00011 -0.00116 0.00102
Br8 -0.00130 -0.00023 0.00105
Br9 -0.00018 -0.00058 -0.00051
Br10 0.00002 0.00037 -0.00134
Br11 0.00002 0.00018 -0.00076
Br12 0.00269 -0.01421 -0.00165
Br13 0.00072 -0.00104 -0.00001
Br14 -0.00455 -0.00880 -0.00181
Br15 -0.00057 -0.00029 0.00068
Br16 0.00587 -0.00684 -0.00562
Br17 -0.00011 0.00065 -0.00049
Br18 -0.00489 -0.00483 0.00106
Er1 -0.00019 0.00068 -0.00109
Er2 0.00779 0.00673 0.01424
Pb1 -0.00104 0.00222 0.00135
Pb2 0.00416 0.05500 -0.00806

Pb2 moved by 0.00277 0.00149 0.01467
Li1 0.00062 -0.00048 0.00228
Li2 -0.00021 -0.00029 0.00427
Al1 -0.00646 -0.00200 0.01174
Al2 0.00492 -0.00340 -0.02252
Br1 0.00084 0.00054 -0.00340
Br2 -0.00184 -0.00092 0.00558
Br3 0.00113 0.00328 0.00313
Br4 -0.00108 -0.01014 0.01307
Br5 -0.00074 -0.00009 -0.00566
Br6 0.00192 -0.00019 -0.00187
Br7 0.00025 -0.00056 -0.00169
Br8 -0.00117 0.00100 -0.00115
Br9 0.00109 0.00170 -0.00133
Br10 -0.00086 0.00060 -0.00515
Br11 -0.00044 0.00154 -0.00191
Br12 -0.00010 0.00003 0.00394
Br13 0.00348 -0.00131 -0.00135
Br14 0.01859 0.01310 0.03559
Br15 -0.00134 -0.00001 -0.00296
Br16 -0.00626 0.00790 0.01888
Br17 0.00198 0.00271 -0.00309
Br18 0.00273 0.00444 -0.00191
Er1 0.00033 -0.00096 0.00568
Er2 -0.00645 -0.01691 0.00941
Pb1 0.00014 -0.00115 0.00780
Pb2 -0.01106 0.00159 -0.06736

Pb2 moved by -0.00277 -0.00149 -0.01467
Li1 0.00051 0.00138 -0.00468
Li2 0.00035 0.00146 -0.00272
Al1 0.00429 -0.00025 -0.00860
Al2 -0.00268 0.00408 0.02144
Br1 -0.00027 -0.00153 0.00262
Br2 0.00460 0.00207 -0.00680
Br3 -0.00340 0.00061 -0.00334
Br4 0.00133 0.00756 -0.01201
Br5 -0.00022 -0.00089 0.00147
Br6 -0.00125 -0.00262 0.00108
Br7 -0.00017 -0.00189 0.00422
Br8 0.00011 -0.00065 0.00525
Br9 -0.00289 -0.00083 0.00250
Br10 0.00130 -0.00007 0.00392
Br11 0.00295 -0.00129 0.00208
Br12 -0.00170 -0.00508 -0.00343
Br13 0.00047 -0.00155 0.00058
Br14 -0.01927 -0.01166 -0.03630
Br15 0.00045 -0.00069 0.00520
Br16 0.00640 -0.00719 -0.01506
Br17 -0.00151 0.00235 0.00191
Br18 -0.00514 -0.00394 0.00363
Er1 -0.00010 0.00250 -0.01024
Er2 0.00558 0.01629 -0.01096
Pb1 -0.00057 0.00078 -0.00822
Pb2 0.01084 0.00103 0.06649
```

### The stretched cell

Its vectors, as rows in Å, are:

```
 7.0142  -0.0051  -0.0022
 0.0708   7.4658   0.0014
 2.9440   1.6240  15.6538
```

It returned this stress in GPa, positive in tension:

```
 0.1489  -0.0008  -0.0003
-0.0008   0.1457  -0.0010
-0.0003  -0.0010   0.1466
```

So its pressure is -0.1457 GPa from the relaxed cell's -0.0013, at a volume +1.20% from it. The largest force left on an atom is 2.5 meV/Å. Its displaced cells returned these forces in eV/Å, with the shifts in Å:

```
at rest
Li1 0.00057 0.00045 -0.00121
Li2 0.00007 0.00059 0.00076
Al1 -0.00103 -0.00102 0.00157
Al2 0.00103 0.00021 -0.00051
Br1 0.00028 -0.00055 -0.00034
Br2 0.00133 0.00054 -0.00070
Br3 -0.00116 0.00182 -0.00008
Br4 0.00021 -0.00122 0.00050
Br5 -0.00048 -0.00043 -0.00203
Br6 0.00037 -0.00130 -0.00038
Br7 0.00007 -0.00111 0.00128
Br8 -0.00056 0.00010 0.00198
Br9 -0.00091 0.00030 0.00058
Br10 0.00023 0.00033 -0.00058
Br11 0.00127 0.00019 0.00016
Br12 -0.00085 -0.00233 0.00029
Br13 0.00197 -0.00134 -0.00040
Br14 0.00021 0.00081 0.00102
Br15 -0.00048 -0.00042 0.00108
Br16 -0.00002 0.00037 0.00184
Br17 0.00016 0.00236 -0.00062
Br18 -0.00122 0.00023 0.00076
Er1 0.00011 0.00077 -0.00231
Er2 -0.00046 -0.00037 -0.00077
Pb1 -0.00025 -0.00019 -0.00024
Pb2 -0.00046 0.00120 -0.00164

Li1 moved by 0.01500 -0.00001 0.00000
Li1 -0.01803 -0.00346 -0.00332
Li2 0.00427 0.00141 0.00123
Al1 -0.00337 -0.00322 0.00000
Al2 0.00130 0.00024 -0.00053
Br1 0.00067 -0.00520 -0.00028
Br2 0.00116 0.00029 -0.00085
Br3 -0.00120 0.00181 -0.00014
Br4 0.00018 -0.00126 0.00062
Br5 0.00054 0.00001 -0.00032
Br6 0.00030 -0.00137 0.00007
Br7 0.00541 0.00211 0.00618
Br8 -0.00059 0.00037 0.00185
Br9 -0.00095 0.00044 0.00102
Br10 0.00035 -0.00243 -0.00501
Br11 0.00133 0.00057 0.00021
Br12 -0.00092 -0.00233 0.00021
Br13 0.00188 -0.00148 -0.00048
Br14 0.00013 0.00076 0.00104
Br15 0.00511 0.00548 0.00225
Br16 -0.00003 0.00036 0.00195
Br17 0.00073 0.00371 -0.00134
Br18 -0.00118 0.00070 0.00110
Er1 -0.00470 -0.00271 -0.00505
Er2 0.00028 -0.00026 -0.00107
Pb1 0.00788 0.00428 0.00224
Pb2 -0.00055 0.00118 -0.00158

Li1 moved by -0.01500 0.00001 0.00000
Li1 0.01924 0.00446 0.00079
Li2 -0.00412 -0.00026 0.00033
Al1 0.00131 0.00115 0.00314
Al2 0.00078 0.00019 -0.00050
Br1 0.00023 0.00389 -0.00055
Br2 0.00150 0.00080 -0.00053
Br3 -0.00112 0.00184 -0.00002
Br4 0.00024 -0.00117 0.00038
Br5 -0.00149 -0.00087 -0.00375
Br6 0.00045 -0.00122 -0.00082
Br7 -0.00523 -0.00432 -0.00346
Br8 -0.00052 -0.00018 0.00211
Br9 -0.00087 0.00017 0.00014
Br10 -0.00031 0.00335 0.00394
Br11 0.00120 -0.00019 0.00011
Br12 -0.00079 -0.00232 0.00037
Br13 0.00206 -0.00121 -0.00031
Br14 0.00029 0.00086 0.00101
Br15 -0.00614 -0.00651 -0.00003
Br16 0.00000 0.00038 0.00174
Br17 -0.00041 0.00101 0.00010
Br18 -0.00126 -0.00025 0.00042
Er1 0.00492 0.00427 0.00039
Er2 -0.00120 -0.00049 -0.00047
Pb1 -0.00839 -0.00462 -0.00279
Pb2 -0.00037 0.00123 -0.00172

Li1 moved by 0.00014 0.01500 0.00000
Li1 -0.00335 -0.01938 0.00244
Li2 0.00114 -0.00197 0.00011
Al1 -0.00431 -0.00058 -0.00457
Al2 0.00094 0.00024 -0.00107
Br1 0.00008 0.00498 -0.00084
Br2 0.00142 0.00074 -0.00022
Br3 -0.00116 0.00181 0.00006
Br4 0.00030 -0.00130 0.00102
Br5 -0.00032 0.00178 0.00167
Br6 -0.00008 -0.00097 0.00037
Br7 0.00294 0.00321 0.00381
Br8 -0.00030 0.00009 0.00250
Br9 -0.00113 -0.00012 0.00138
Br10 -0.00096 0.00440 0.00152
Br11 0.00167 0.00043 0.00071
Br12 -0.00091 -0.00230 0.00038
Br13 0.00317 -0.00170 0.00006
Br14 0.00023 0.00068 0.00152
Br15 0.00538 0.01071 0.00215
Br16 -0.00001 0.00041 0.00207
Br17 0.00039 0.00397 0.00059
Br18 -0.00119 0.00039 0.00217
Er1 -0.00367 -0.00065 -0.01052
Er2 -0.00024 -0.00022 -0.00184
Pb1 0.00039 -0.00577 -0.00285
Pb2 -0.00043 0.00112 -0.00260

Li1 moved by -0.00014 -0.01500 0.00000
Li1 0.00497 0.02090 -0.00500
Li2 -0.00101 0.00317 0.00142
Al1 0.00222 -0.00149 0.00764
Al2 0.00113 0.00019 0.00004
Br1 0.00057 -0.00614 0.00011
Br2 0.00124 0.00035 -0.00118
Br3 -0.00115 0.00184 -0.00022
Br4 0.00012 -0.00113 -0.00001
Br5 -0.00057 -0.00243 -0.00575
Br6 0.00083 -0.00163 -0.00113
Br7 -0.00285 -0.00551 -0.00133
Br8 -0.00081 0.00009 0.00146
Br9 -0.00069 0.00073 -0.00021
Br10 0.00127 -0.00368 -0.00266
Br11 0.00086 -0.00005 -0.00039
Br12 -0.00080 -0.00236 0.00020
Br13 0.00078 -0.00098 -0.00085
Br14 0.00018 0.00094 0.00053
Br15 -0.00681 -0.01231 0.00026
Br16 -0.00002 0.00033 0.00161
Br17 -0.00006 0.00077 -0.00183
Br18 -0.00125 0.00007 -0.00064
Er1 0.00391 0.00222 0.00595
Er2 -0.00068 -0.00053 0.00031
Pb1 -0.00087 0.00536 0.00237
Pb2 -0.00049 0.00129 -0.00068

Li1 moved by 0.00276 0.00152 0.01467
Li1 -0.00560 0.00125 -0.02431
Li2 0.00175 -0.00015 -0.00205
Al1 -0.00349 -0.00747 0.00206
Al2 0.00144 0.00038 0.00184
Br1 -0.00001 0.00077 0.00294
Br2 0.00123 0.00084 -0.00161
Br3 -0.00100 0.00190 -0.00067
Br4 -0.00002 -0.00086 -0.00095
Br5 0.00047 0.00087 -0.00052
Br6 0.00068 -0.00060 -0.00079
Br7 0.00639 0.00435 0.01372
Br8 -0.00113 0.00086 0.00180
Br9 -0.00022 0.00085 0.00032
Br10 0.00035 0.00102 0.00424
Br11 0.00093 0.00076 -0.00092
Br12 -0.00075 -0.00235 -0.00058
Br13 0.00177 -0.00058 -0.00018
Br14 -0.00001 0.00130 -0.00063
Br15 0.00198 0.00103 0.00536
Br16 -0.00016 0.00018 0.00094
Br17 -0.00057 0.00599 -0.00166
Br18 -0.00033 0.00071 -0.00011
Er1 -0.00377 -0.00819 0.00108
Er2 -0.00035 -0.00139 0.00167
Pb1 0.00122 -0.00233 -0.00281
Pb2 -0.00080 0.00083 0.00179

Li1 moved by -0.00276 -0.00152 -0.01467
Li1 0.00611 -0.00052 0.02084
Li2 -0.00159 0.00132 0.00354
Al1 0.00148 0.00552 0.00112
Al2 0.00062 0.00004 -0.00288
Br1 0.00059 -0.00186 -0.00362
Br2 0.00143 0.00024 0.00021
Br3 -0.00132 0.00175 0.00051
Br4 0.00044 -0.00158 0.00195
Br5 -0.00144 -0.00177 -0.00357
Br6 0.00007 -0.00199 0.00004
Br7 -0.00571 -0.00642 -0.01012
Br8 0.00001 -0.00066 0.00217
Br9 -0.00160 -0.00023 0.00085
Br10 0.00013 -0.00038 -0.00543
Br11 0.00160 -0.00038 0.00124
Br12 -0.00095 -0.00231 0.00117
Br13 0.00218 -0.00212 -0.00062
Br14 0.00042 0.00032 0.00268
Br15 -0.00286 -0.00175 -0.00317
Br16 0.00013 0.00056 0.00275
Br17 0.00089 -0.00133 0.00031
Br18 -0.00212 -0.00026 0.00162
Er1 0.00396 0.00963 -0.00568
Er2 -0.00057 0.00064 -0.00322
Pb1 -0.00178 0.00196 0.00240
Pb2 -0.00012 0.00158 -0.00508

Li2 moved by 0.01500 -0.00001 0.00000
Li1 0.00477 0.00150 -0.00041
Li2 -0.01680 -0.00169 -0.00143
Al1 -0.00038 -0.00087 0.00140
Al2 0.00092 0.00017 -0.00042
Br1 0.00508 0.00255 0.00328
Br2 0.00150 0.00073 -0.00064
Br3 -0.00112 0.00184 -0.00006
Br4 0.00039 -0.00086 0.00043
Br5 -0.00081 -0.00023 -0.00208
Br6 0.00075 0.00025 -0.00145
Br7 -0.00138 -0.00538 0.00106
Br8 -0.00054 -0.00047 0.00387
Br9 -0.00120 0.00045 0.00040
Br10 0.00480 0.00486 0.00032
Br11 0.00103 0.00003 0.00024
Br12 -0.00086 -0.00231 0.00029
Br13 0.00204 -0.00103 -0.00016
Br14 0.00040 0.00086 0.00133
Br15 -0.00053 -0.00334 -0.00330
Br16 -0.00001 0.00043 0.00172
Br17 -0.00006 0.00226 -0.00042
Br18 -0.00124 0.00012 0.00083
Er1 0.01066 0.00497 0.00103
Er2 -0.00302 -0.00250 -0.00205
Pb1 -0.00381 -0.00338 -0.00190
Pb2 -0.00061 0.00103 -0.00187

Li2 moved by -0.01500 0.00001 0.00000
Li1 -0.00363 -0.00058 -0.00204
Li2 0.01689 0.00286 0.00312
Al1 -0.00168 -0.00118 0.00173
Al2 0.00114 0.00025 -0.00060
Br1 -0.00460 -0.00369 -0.00415
Br2 0.00117 0.00036 -0.00075
Br3 -0.00120 0.00181 -0.00010
Br4 0.00003 -0.00157 0.00057
Br5 -0.00014 -0.00064 -0.00198
Br6 0.00003 -0.00286 0.00070
Br7 0.00121 0.00330 0.00162
Br8 -0.00061 0.00067 0.00009
Br9 -0.00062 0.00017 0.00076
Br10 -0.00430 -0.00406 -0.00154
Br11 0.00150 0.00035 0.00008
Br12 -0.00085 -0.00235 0.00029
Br13 0.00190 -0.00165 -0.00064
Br14 0.00001 0.00077 0.00071
Br15 -0.00007 0.00229 0.00537
Br16 -0.00003 0.00031 0.00197
Br17 0.00039 0.00246 -0.00083
Br18 -0.00120 0.00034 0.00068
Er1 -0.01045 -0.00349 -0.00558
Er2 0.00210 0.00176 0.00050
Pb1 0.00330 0.00299 0.00145
Pb2 -0.00031 0.00137 -0.00141

Li2 moved by 0.00014 0.01500 0.00000
Li1 0.00145 -0.00212 -0.00184
Li2 -0.00260 -0.01479 0.00259
Al1 -0.00086 -0.00076 0.00053
Al2 0.00116 0.00027 -0.00115
Br1 0.00279 0.00349 0.00152
Br2 0.00133 0.00077 0.00001
Br3 -0.00122 0.00179 0.00005
Br4 0.00046 -0.00114 0.00118
Br5 -0.00069 -0.00019 -0.00150
Br6 0.00068 0.00099 0.00030
Br7 0.00056 0.00410 0.00113
Br8 -0.00221 0.00116 0.00559
Br9 -0.00086 0.00024 0.00101
Br10 0.00519 0.01030 0.00065
Br11 0.00108 0.00078 0.00080
Br12 -0.00093 -0.00231 0.00041
Br13 0.00215 -0.00162 -0.00001
Br14 0.00028 0.00057 0.00179
Br15 -0.00096 0.00340 0.00319
Br16 0.00001 0.00041 0.00214
Br17 -0.00032 0.00255 -0.00012
Br18 -0.00108 0.00011 0.00123
Er1 0.00125 -0.00558 -0.00571
Er2 -0.00266 -0.00117 -0.00524
Pb1 -0.00352 -0.00247 -0.00599
Pb2 -0.00048 0.00122 -0.00255

Li2 moved by -0.00014 -0.01500 0.00000
Li1 -0.00030 0.00301 -0.00057
Li2 0.00231 0.01543 -0.00082
Al1 -0.00120 -0.00128 0.00260
Al2 0.00090 0.00015 0.00012
Br1 -0.00222 -0.00453 -0.00218
Br2 0.00134 0.00033 -0.00141
Br3 -0.00110 0.00186 -0.00022
Br4 -0.00004 -0.00129 -0.00018
Br5 -0.00027 -0.00068 -0.00256
Br6 0.00008 -0.00361 -0.00106
Br7 -0.00050 -0.00631 0.00146
Br8 0.00108 -0.00108 -0.00163
Br9 -0.00096 0.00036 0.00016
Br10 -0.00435 -0.00901 -0.00207
Br11 0.00146 -0.00041 -0.00048
Br12 -0.00078 -0.00235 0.00017
Br13 0.00179 -0.00107 -0.00080
Br14 0.00013 0.00106 0.00025
Br15 0.00014 -0.00430 -0.00105
Br16 -0.00004 0.00033 0.00154
Br17 0.00065 0.00217 -0.00112
Br18 -0.00135 0.00034 0.00029
Er1 -0.00108 0.00717 0.00108
Er2 0.00177 0.00045 0.00374
Pb1 0.00299 0.00206 0.00548
Pb2 -0.00044 0.00119 -0.00073

Li2 moved by 0.00276 0.00152 0.01467
Li1 0.00186 -0.00026 -0.00392
Li2 -0.00526 0.00042 -0.01936
Al1 -0.00190 -0.00133 0.00284
Al2 0.00065 0.00004 0.00219
Br1 0.00591 0.00516 0.00840
Br2 0.00169 0.00082 -0.00235
Br3 -0.00084 0.00207 -0.00055
Br4 0.00017 -0.00034 -0.00132
Br5 -0.00082 -0.00006 -0.00233
Br6 -0.00115 0.00300 0.00040
Br7 -0.00015 -0.00002 0.00483
Br8 0.00043 0.00122 0.00330
Br9 -0.00128 0.00109 0.00093
Br10 0.00121 0.00009 0.00260
Br11 0.00142 0.00047 0.00019
Br12 -0.00056 -0.00245 -0.00033
Br13 0.00274 -0.00079 -0.00055
Br14 0.00017 0.00156 -0.00062
Br15 -0.00005 0.00052 0.00684
Br16 -0.00015 0.00032 0.00057
Br17 0.00024 0.00279 -0.00104
Br18 -0.00093 0.00013 -0.00057
Er1 0.00303 -0.00280 -0.00833
Er2 -0.00268 -0.00572 0.00258
Pb1 -0.00302 -0.00659 0.00384
Pb2 -0.00072 0.00069 0.00175

Li2 moved by -0.00276 -0.00152 -0.01467
Li1 -0.00074 0.00117 0.00153
Li2 0.00588 0.00095 0.02148
Al1 -0.00016 -0.00071 0.00031
Al2 0.00142 0.00038 -0.00321
Br1 -0.00589 -0.00646 -0.00997
Br2 0.00097 0.00027 0.00095
Br3 -0.00148 0.00158 0.00038
Br4 0.00025 -0.00209 0.00232
Br5 -0.00013 -0.00081 -0.00173
Br6 0.00199 -0.00554 -0.00089
Br7 0.00027 -0.00223 -0.00228
Br8 -0.00153 -0.00101 0.00070
Br9 -0.00055 -0.00047 0.00024
Br10 -0.00080 0.00050 -0.00376
Br11 0.00112 -0.00008 0.00014
Br12 -0.00115 -0.00221 0.00091
Br13 0.00119 -0.00190 -0.00026
Br14 0.00024 0.00007 0.00267
Br15 -0.00093 -0.00133 -0.00463
Br16 0.00012 0.00042 0.00311
Br17 0.00009 0.00192 -0.00022
Br18 -0.00151 0.00032 0.00208
Er1 -0.00274 0.00432 0.00361
Er2 0.00172 0.00491 -0.00412
Pb1 0.00254 0.00629 -0.00434
Pb2 -0.00021 0.00172 -0.00503

Al1 moved by 0.01500 -0.00001 0.00000
Li1 -0.00177 -0.00278 -0.00298
Li2 0.00072 0.00075 -0.00026
Al1 -0.22005 0.02140 0.01552
Al2 0.00290 0.00109 0.00105
Br1 -0.00119 -0.00196 0.00220
Br2 0.00016 0.00134 -0.00135
Br3 -0.00056 0.00267 -0.00125
Br4 0.00068 -0.00063 0.00194
Br5 0.02885 0.00777 0.04439
Br6 0.00013 -0.00155 0.00019
Br7 0.00031 -0.00001 0.00106
Br8 -0.00042 -0.00020 0.00211
Br9 -0.00114 0.00024 0.00096
Br10 -0.00112 -0.00083 -0.00030
Br11 0.00165 0.00014 0.00044
Br12 -0.00071 -0.00338 -0.00037
Br13 0.09348 -0.06930 0.00169
Br14 0.00087 0.00071 0.00251
Br15 0.00061 -0.00069 0.00313
Br16 -0.00110 0.00032 0.00134
Br17 0.01321 0.02541 0.00202
Br18 0.06187 0.02067 -0.05859
Er1 -0.00147 0.00069 -0.00427
Er2 -0.00053 0.00002 -0.00189
Pb1 0.02815 0.00232 -0.00333
Pb2 -0.00350 -0.00422 -0.00592

Al1 moved by -0.01500 0.00001 0.00000
Li1 0.00291 0.00370 0.00054
Li2 -0.00058 0.00042 0.00179
Al1 0.22021 -0.02890 -0.01074
Al2 -0.00084 -0.00067 -0.00207
Br1 0.00175 0.00086 -0.00289
Br2 0.00250 -0.00024 -0.00004
Br3 -0.00175 0.00097 0.00109
Br4 -0.00026 -0.00180 -0.00094
Br5 -0.02946 -0.00850 -0.04689
Br6 0.00062 -0.00103 -0.00094
Br7 -0.00017 -0.00222 0.00149
Br8 -0.00069 0.00040 0.00186
Br9 -0.00069 0.00037 0.00020
Br10 0.00159 0.00152 -0.00089
Br11 0.00088 0.00024 -0.00011
Br12 -0.00099 -0.00127 0.00097
Br13 -0.09431 0.07113 -0.00259
Br14 -0.00046 0.00091 -0.00047
Br15 -0.00158 -0.00016 -0.00098
Br16 0.00107 0.00043 0.00235
Br17 -0.01260 -0.02063 -0.00326
Br18 -0.06237 -0.01938 0.05695
Er1 0.00170 0.00084 -0.00035
Er2 -0.00039 -0.00077 0.00036
Pb1 -0.02868 -0.00284 0.00293
Pb2 0.00259 0.00663 0.00266

Al1 moved by 0.00014 0.01500 0.00000
Li1 -0.00163 0.00090 -0.00747
Li2 0.00024 0.00085 0.00039
Al1 0.02483 -0.17676 0.01268
Al2 0.00162 -0.00002 0.00256
Br1 0.00267 -0.00031 -0.00042
Br2 0.00061 0.00159 -0.00184
Br3 -0.00074 0.00131 -0.00138
Br4 0.00043 -0.00095 0.00094
Br5 0.00017 0.01134 0.00624
Br6 0.00037 -0.00139 -0.00029
Br7 0.00015 -0.00075 0.00109
Br8 -0.00051 0.00022 0.00245
Br9 -0.00099 0.00038 0.00073
Br10 -0.00144 0.00135 0.00109
Br11 0.00128 0.00020 0.00019
Br12 -0.00144 -0.00130 -0.00096
Br13 -0.06233 0.06199 -0.00298
Br14 0.00040 0.00063 0.00186
Br15 -0.00066 -0.00085 0.00163
Br16 -0.00027 0.00055 0.00164
Br17 0.01506 0.09926 0.00895
Br18 0.01552 0.01578 -0.01641
Er1 0.00017 0.00048 -0.00250
Er2 -0.00049 -0.00023 -0.00150
Pb1 0.00895 -0.01277 -0.00455
Pb2 -0.00197 -0.00148 -0.00212

Al1 moved by -0.00014 -0.01500 0.00000
Li1 0.00278 0.00001 0.00512
Li2 -0.00009 0.00033 0.00115
Al1 -0.02095 0.18145 -0.00867
Al2 0.00044 0.00046 -0.00361
Br1 -0.00216 -0.00080 -0.00028
Br2 0.00205 -0.00051 0.00045
Br3 -0.00158 0.00233 0.00122
Br4 -0.00001 -0.00148 0.00005
Br5 -0.00149 -0.01241 -0.01099
Br6 0.00038 -0.00120 -0.00046
Br7 -0.00002 -0.00148 0.00145
Br8 -0.00060 -0.00002 0.00151
Br9 -0.00084 0.00023 0.00044
Br10 0.00190 -0.00070 -0.00226
Br11 0.00125 0.00018 0.00014
Br12 -0.00026 -0.00337 0.00156
Br13 0.06333 -0.06353 0.00213
Br14 0.00001 0.00100 0.00018
Br15 -0.00031 0.00001 0.00051
Br16 0.00025 0.00019 0.00205
Br17 -0.01696 -0.10190 -0.01073
Br18 -0.01830 -0.01578 0.01826
Er1 0.00007 0.00106 -0.00211
Er2 -0.00043 -0.00052 -0.00003
Pb1 -0.00950 0.01253 0.00409
Pb2 0.00106 0.00393 -0.00115

Al1 moved by 0.00276 0.00152 0.01467
Li1 -0.00162 -0.00608 -0.00079
Li2 0.00004 -0.00037 0.00193
Al1 -0.02991 -0.00470 -0.17408
Al2 0.00305 0.00374 0.00002
Br1 -0.00114 -0.00034 0.00205
Br2 0.00157 0.00058 0.00103
Br3 -0.00133 0.00158 0.00029
Br4 -0.00049 -0.00073 -0.00289
Br5 0.04421 0.01615 0.10139
Br6 0.00104 -0.00085 -0.00221
Br7 0.00052 0.00083 -0.00107
Br8 -0.00113 0.00001 -0.00080
Br9 0.00021 0.00073 -0.00083
Br10 0.00154 0.00231 0.00194
Br11 0.00074 0.00017 -0.00231
Br12 -0.00069 -0.00503 -0.00039
Br13 0.01372 -0.01092 0.00824
Br14 -0.00016 0.00206 -0.00295
Br15 -0.00046 -0.00047 -0.00024
Br16 0.00005 -0.00071 0.00058
Br17 0.00163 0.02292 0.01317
Br18 -0.04441 -0.01572 0.06062
Er1 -0.00108 -0.00055 0.00383
Er2 -0.00014 -0.00187 0.00725
Pb1 0.01586 -0.00688 -0.02091
Pb2 -0.00160 0.00412 0.00716

Al1 moved by -0.00276 -0.00152 -0.01467
Li1 0.00275 0.00693 -0.00162
Li2 0.00009 0.00154 -0.00041
Al1 0.02047 0.00177 0.17176
Al2 -0.00101 -0.00338 -0.00102
Br1 0.00167 -0.00079 -0.00271
Br2 0.00110 0.00052 -0.00244
Br3 -0.00099 0.00208 -0.00046
Br4 0.00091 -0.00171 0.00390
Br5 -0.04106 -0.01656 -0.09907
Br6 -0.00029 -0.00174 0.00145
Br7 -0.00038 -0.00306 0.00362
Br8 0.00002 0.00019 0.00478
Br9 -0.00203 -0.00012 0.00200
Br10 -0.00103 -0.00163 -0.00307
Br11 0.00179 0.00021 0.00263
Br12 -0.00099 0.00044 0.00099
Br13 -0.00901 0.00768 -0.00883
Br14 0.00057 -0.00044 0.00500
Br15 -0.00049 -0.00038 0.00241
Br16 -0.00008 0.00147 0.00311
Br17 -0.00118 -0.01784 -0.01414
Br18 0.04417 0.01681 -0.06044
Er1 0.00131 0.00208 -0.00846
Er2 -0.00078 0.00112 -0.00879
Pb1 -0.01626 0.00654 0.02027
Pb2 0.00073 -0.00173 -0.01045

Al2 moved by 0.01500 -0.00001 0.00000
Li1 0.00083 0.00036 -0.00083
Li2 -0.00004 0.00072 0.00038
Al1 0.00084 -0.00045 0.00322
Al2 -0.21901 0.01746 0.00275
Br1 0.00015 0.00004 0.00083
Br2 0.05828 0.01992 -0.05538
Br3 0.08594 -0.06678 0.00286
Br4 -0.00048 -0.00256 0.00335
Br5 -0.00150 -0.00042 -0.00253
Br6 -0.00002 -0.00206 -0.00005
Br7 0.00000 -0.00126 0.00170
Br8 -0.00052 0.00000 0.00269
Br9 -0.00132 0.00110 0.00078
Br10 0.00134 0.00023 0.00080
Br11 0.00169 0.00026 0.00151
Br12 0.01293 0.02453 0.00261
Br13 0.00228 -0.00071 -0.00163
Br14 -0.00149 -0.00067 0.00099
Br15 -0.00030 -0.00044 0.00134
Br16 0.03119 0.00788 0.05300
Br17 0.00020 0.00164 -0.00145
Br18 -0.00231 0.00094 0.00008
Er1 -0.00109 0.00087 -0.00372
Er2 0.00125 -0.00020 -0.00389
Pb1 -0.00301 -0.00443 -0.00442
Pb2 0.03416 0.00401 -0.00495

Al2 moved by -0.01500 0.00001 0.00000
Li1 0.00031 0.00055 -0.00158
Li2 0.00018 0.00046 0.00115
Al1 -0.00290 -0.00159 -0.00010
Al2 0.21906 -0.01199 -0.00506
Br1 0.00040 -0.00115 -0.00151
Br2 -0.05740 -0.01968 0.05698
Br3 -0.08379 0.06622 -0.00290
Br4 0.00089 0.00012 -0.00234
Br5 0.00054 -0.00045 -0.00153
Br6 0.00077 -0.00054 -0.00070
Br7 0.00014 -0.00097 0.00086
Br8 -0.00059 0.00019 0.00128
Br9 -0.00050 -0.00049 0.00039
Br10 -0.00088 0.00044 -0.00196
Br11 0.00084 0.00013 -0.00117
Br12 -0.01491 -0.02913 -0.00202
Br13 0.00165 -0.00197 0.00082
Br14 0.00188 0.00227 0.00109
Br15 -0.00067 -0.00040 0.00082
Br16 -0.03161 -0.00732 -0.05107
Br17 0.00012 0.00306 0.00019
Br18 -0.00013 -0.00049 0.00143
Er1 0.00130 0.00066 -0.00091
Er2 -0.00215 -0.00053 0.00235
Pb1 0.00250 0.00405 0.00392
Pb2 -0.03507 -0.00143 0.00159

Al2 moved by 0.00014 0.01500 0.00000
Li1 0.00060 0.00048 -0.00104
Li2 0.00003 0.00065 0.00059
Al1 -0.00013 -0.00127 0.00509
Al2 0.01047 -0.18356 0.00468
Br1 0.00031 -0.00030 -0.00007
Br2 0.01818 0.01709 -0.01979
Br3 -0.05691 0.06269 -0.00310
Br4 0.00095 0.00007 -0.00009
Br5 -0.00075 -0.00022 -0.00227
Br6 0.00037 -0.00111 -0.00010
Br7 0.00008 -0.00110 0.00140
Br8 -0.00048 0.00003 0.00201
Br9 -0.00105 0.00061 0.00040
Br10 0.00060 0.00022 0.00008
Br11 0.00131 0.00020 0.00041
Br12 0.01840 0.10833 0.00985
Br13 0.00233 -0.00203 -0.00171
Br14 -0.00106 0.00119 0.00209
Br15 -0.00050 -0.00042 0.00101
Br16 0.00090 0.01159 0.01336
Br17 -0.00031 0.00333 -0.00196
Br18 -0.00213 0.00124 -0.00025
Er1 0.00017 0.00054 -0.00239
Er2 0.00005 0.00029 -0.00142
Pb1 -0.00159 -0.00232 -0.00096
Pb2 0.01015 -0.01621 -0.00583

Al2 moved by -0.00014 -0.01500 0.00000
Li1 0.00054 0.00043 -0.00138
Li2 0.00011 0.00053 0.00093
Al1 -0.00193 -0.00079 -0.00194
Al2 -0.01448 0.17707 -0.00687
Br1 0.00025 -0.00080 -0.00061
Br2 -0.01524 -0.01556 0.01811
Br3 0.05737 -0.06017 0.00300
Br4 -0.00051 -0.00250 0.00111
Br5 -0.00021 -0.00064 -0.00179
Br6 0.00037 -0.00149 -0.00065
Br7 0.00006 -0.00113 0.00116
Br8 -0.00063 0.00016 0.00196
Br9 -0.00078 0.00001 0.00077
Br10 -0.00014 0.00045 -0.00124
Br11 0.00122 0.00019 -0.00008
Br12 -0.01757 -0.10548 -0.00859
Br13 0.00161 -0.00065 0.00090
Br14 0.00146 0.00045 -0.00004
Br15 -0.00046 -0.00042 0.00115
Br16 -0.00053 -0.01061 -0.00893
Br17 0.00063 0.00140 0.00069
Br18 -0.00030 -0.00078 0.00176
Er1 0.00005 0.00099 -0.00225
Er2 -0.00096 -0.00105 -0.00014
Pb1 0.00108 0.00192 0.00046
Pb2 -0.01101 0.01847 0.00251

Al2 moved by 0.00276 0.00152 0.01467
Li1 0.00061 -0.00011 0.00130
Li2 0.00014 0.00000 0.00342
Al1 0.00094 0.00209 0.00213
Al2 -0.03020 -0.00918 -0.17824
Br1 0.00044 0.00009 -0.00236
Br2 -0.04139 -0.01689 0.06169
Br3 0.00931 -0.00731 0.00864
Br4 -0.00092 -0.00156 0.00268
Br5 -0.00051 -0.00125 -0.00325
Br6 0.00085 -0.00147 -0.00182
Br7 0.00045 -0.00043 -0.00070
Br8 -0.00083 0.00006 0.00010
Br9 -0.00018 0.00157 -0.00071
Br10 -0.00082 0.00066 -0.00412
Br11 0.00121 0.00026 -0.00112
Br12 0.00069 0.02089 0.01182
Br13 0.00171 -0.00146 -0.00009
Br14 0.00012 0.00312 0.00321
Br15 -0.00098 -0.00009 -0.00192
Br16 0.04491 0.01644 0.11018
Br17 0.00039 0.00017 -0.00170
Br18 -0.00092 0.00056 0.00262
Er1 -0.00090 -0.00040 0.00399
Er2 -0.00023 -0.00247 0.00195
Pb1 -0.00092 0.00188 0.00758
Pb2 0.01704 -0.00517 -0.02526

Al2 moved by -0.00276 -0.00152 -0.01467
Li1 0.00054 0.00101 -0.00371
Li2 0.00001 0.00118 -0.00189
Al1 -0.00298 -0.00407 0.00097
Al2 0.03995 0.01075 0.18306
Br1 0.00011 -0.00119 0.00168
Br2 0.04189 0.01729 -0.06170
Br3 -0.01232 0.01148 -0.00900
Br4 0.00135 -0.00084 -0.00170
Br5 -0.00045 0.00037 -0.00081
Br6 -0.00011 -0.00113 0.00106
Br7 -0.00031 -0.00180 0.00325
Br8 -0.00028 0.00013 0.00386
Br9 -0.00164 -0.00097 0.00188
Br10 0.00128 0.00000 0.00296
Br11 0.00131 0.00013 0.00145
Br12 -0.00252 -0.02586 -0.01155
Br13 0.00222 -0.00123 -0.00071
Br14 0.00026 -0.00150 -0.00119
Br15 0.00002 -0.00075 0.00408
Br16 -0.04947 -0.01634 -0.11330
Br17 -0.00008 0.00449 0.00044
Br18 -0.00152 -0.00012 -0.00109
Er1 0.00111 0.00194 -0.00861
Er2 -0.00068 0.00173 -0.00347
Pb1 0.00038 -0.00224 -0.00806
Pb2 -0.01806 0.00754 0.02213

Br1 moved by 0.01500 -0.00001 0.00000
Li1 0.00062 0.00030 -0.00145
Li2 0.00494 0.00307 0.00574
Al1 -0.00249 0.00139 0.00016
Al2 0.00091 0.00025 -0.00032
Br1 -0.03209 -0.02202 0.00334
Br2 0.00131 0.00055 -0.00152
Br3 -0.00118 0.00191 -0.00009
Br4 0.00015 -0.00120 0.00023
Br5 -0.00117 -0.00079 -0.00042
Br6 0.00049 -0.00138 -0.00039
Br7 0.00076 -0.00186 -0.00209
Br8 -0.00064 0.00022 0.00152
Br9 -0.00083 0.00051 0.00047
Br10 0.00434 0.00451 0.00181
Br11 0.00126 0.00029 0.00001
Br12 -0.00076 -0.00251 0.00040
Br13 0.00557 -0.00031 -0.00106
Br14 0.00015 0.00089 0.00069
Br15 0.00644 0.00010 0.00052
Br16 -0.00002 0.00034 0.00171
Br17 0.00428 -0.00089 0.00227
Br18 -0.00190 0.00038 0.00031
Er1 -0.00063 -0.00035 -0.00172
Er2 -0.00020 -0.00039 -0.00020
Pb1 0.01111 0.01570 -0.00879
Pb2 -0.00040 0.00128 -0.00109

Br1 moved by -0.01500 0.00001 0.00000
Li1 0.00018 0.00080 -0.00079
Li2 -0.00474 -0.00184 -0.00397
Al1 0.00045 -0.00347 0.00298
Al2 0.00117 0.00018 -0.00070
Br1 0.03298 0.02018 -0.00430
Br2 0.00134 0.00053 0.00014
Br3 -0.00114 0.00174 -0.00008
Br4 0.00027 -0.00123 0.00078
Br5 0.00021 -0.00009 -0.00362
Br6 0.00026 -0.00121 -0.00036
Br7 -0.00059 -0.00037 0.00462
Br8 -0.00046 -0.00002 0.00244
Br9 -0.00099 0.00010 0.00071
Br10 -0.00386 -0.00375 -0.00294
Br11 0.00127 0.00010 0.00032
Br12 -0.00095 -0.00215 0.00018
Br13 -0.00164 -0.00240 0.00026
Br14 0.00026 0.00073 0.00135
Br15 -0.00744 -0.00099 0.00178
Br16 -0.00001 0.00040 0.00199
Br17 -0.00407 0.00569 -0.00360
Br18 -0.00053 0.00008 0.00120
Er1 0.00084 0.00187 -0.00293
Er2 -0.00072 -0.00036 -0.00133
Pb1 -0.01157 -0.01566 0.00810
Pb2 -0.00053 0.00113 -0.00219

Br1 moved by 0.00014 0.01500 0.00000
Li1 -0.00407 0.00608 0.00044
Li2 0.00326 0.00456 0.00577
Al1 -0.00246 -0.00072 0.00203
Al2 0.00163 0.00046 0.00001
Br1 -0.02171 -0.06770 0.01364
Br2 0.00098 0.00023 -0.00115
Br3 -0.00119 0.00192 -0.00023
Br4 0.00004 -0.00115 -0.00021
Br5 -0.00076 0.00786 -0.00256
Br6 0.00048 -0.00156 -0.00073
Br7 -0.00093 -0.00175 0.00366
Br8 -0.00053 0.00092 -0.00110
Br9 -0.00082 0.00054 0.00033
Br10 0.00479 0.00248 0.00329
Br11 0.00118 0.00001 -0.00034
Br12 -0.00080 -0.00261 0.00010
Br13 0.00565 0.00315 -0.00171
Br14 0.00016 0.00105 0.00033
Br15 -0.00009 -0.00029 -0.00124
Br16 -0.00005 0.00027 0.00171
Br17 0.00121 0.00186 -0.00193
Br18 -0.00205 0.00044 -0.00015
Er1 -0.00023 0.00190 0.00013
Er2 0.00023 -0.00030 0.00123
Pb1 0.01681 0.04099 -0.02078
Pb2 -0.00073 0.00135 -0.00051

Br1 moved by -0.00014 -0.01500 0.00000
Li1 0.00501 -0.00511 -0.00279
Li2 -0.00309 -0.00345 -0.00421
Al1 0.00038 -0.00128 0.00112
Al2 0.00045 -0.00003 -0.00103
Br1 0.02122 0.06468 -0.01334
Br2 0.00167 0.00085 -0.00023
Br3 -0.00113 0.00173 0.00007
Br4 0.00037 -0.00128 0.00121
Br5 -0.00030 -0.00879 -0.00151
Br6 0.00028 -0.00103 -0.00003
Br7 0.00108 -0.00049 -0.00114
Br8 -0.00058 -0.00074 0.00510
Br9 -0.00100 0.00007 0.00083
Br10 -0.00426 -0.00177 -0.00439
Br11 0.00135 0.00038 0.00066
Br12 -0.00090 -0.00205 0.00048
Br13 -0.00167 -0.00582 0.00090
Br14 0.00026 0.00058 0.00171
Br15 -0.00088 -0.00052 0.00340
Br16 0.00002 0.00047 0.00197
Br17 -0.00084 0.00281 0.00067
Br18 -0.00039 0.00000 0.00166
Er1 0.00045 -0.00041 -0.00474
Er2 -0.00116 -0.00046 -0.00275
Pb1 -0.01614 -0.03940 0.01914
Pb2 -0.00019 0.00106 -0.00276

Br1 moved by 0.00276 0.00152 0.01467
Li1 0.00027 0.00051 0.00221
Li2 0.00520 0.00332 0.01091
Al1 0.00105 -0.00065 0.00327
Al2 0.00221 0.00049 -0.00269
Br1 -0.00436 0.00188 -0.03696
Br2 -0.00010 -0.00076 0.00306
Br3 -0.00156 0.00169 0.00028
Br4 0.00043 -0.00154 0.00194
Br5 0.00025 0.00004 -0.00419
Br6 0.00016 -0.00152 0.00037
Br7 -0.00367 0.00094 0.00833
Br8 -0.00050 -0.00129 0.00518
Br9 -0.00140 0.00001 0.00108
Br10 0.00309 0.00538 -0.00396
Br11 0.00153 0.00010 0.00109
Br12 -0.00121 -0.00244 0.00076
Br13 -0.00063 -0.00320 -0.00003
Br14 0.00036 0.00029 0.00262
Br15 0.00046 -0.00097 0.00202
Br16 0.00012 0.00042 0.00319
Br17 0.00291 0.00041 0.00053
Br18 -0.00135 0.00036 0.00102
Er1 0.00147 0.00276 -0.00436
Er2 -0.00081 0.00020 -0.00404
Pb1 -0.00328 -0.00821 0.01279
Pb2 -0.00062 0.00178 -0.00441

Br1 moved by -0.00276 -0.00152 -0.01467
Li1 0.00084 0.00040 -0.00461
Li2 -0.00451 -0.00194 -0.00851
Al1 -0.00310 -0.00140 -0.00014
Al2 -0.00016 -0.00008 0.00166
Br1 0.00445 -0.00325 0.03522
Br2 0.00281 0.00188 -0.00460
Br3 -0.00075 0.00196 -0.00045
Br4 -0.00001 -0.00089 -0.00093
Br5 -0.00119 -0.00092 0.00014
Br6 0.00059 -0.00108 -0.00112
Br7 0.00373 -0.00309 -0.00562
Br8 -0.00062 0.00145 -0.00115
Br9 -0.00042 0.00060 0.00008
Br10 -0.00259 -0.00469 0.00280
Br11 0.00100 0.00028 -0.00077
Br12 -0.00049 -0.00221 -0.00018
Br13 0.00454 0.00049 -0.00076
Br14 0.00005 0.00134 -0.00057
Br15 -0.00141 0.00013 0.00014
Br16 -0.00016 0.00032 0.00049
Br17 -0.00267 0.00435 -0.00180
Br18 -0.00108 0.00008 0.00051
Er1 -0.00124 -0.00122 -0.00025
Er2 -0.00012 -0.00095 0.00249
Pb1 0.00280 0.00781 -0.01316
Pb2 -0.00029 0.00062 0.00111

Br2 moved by 0.01500 -0.00001 0.00000
Li1 0.00041 0.00054 -0.00129
Li2 0.00024 0.00058 0.00110
Al1 -0.00218 -0.00174 0.00209
Al2 0.05977 0.01681 -0.05724
Br1 0.00027 -0.00090 -0.00179
Br2 -0.07663 -0.02213 0.06609
Br3 0.01107 0.00050 -0.00612
Br4 -0.00027 -0.00259 0.00072
Br5 -0.00033 -0.00020 -0.00180
Br6 0.00037 -0.00136 -0.00050
Br7 0.00019 -0.00103 0.00102
Br8 -0.00053 0.00001 0.00179
Br9 -0.00087 0.00033 0.00042
Br10 0.00001 0.00030 -0.00101
Br11 0.00131 0.00007 -0.00027
Br12 0.00537 0.00386 -0.00452
Br13 0.00255 -0.00207 0.00007
Br14 0.00104 0.00087 0.00363
Br15 -0.00054 -0.00038 0.00084
Br16 -0.00168 0.00037 0.00097
Br17 0.00266 0.00327 -0.00046
Br18 0.00032 0.00014 0.00041
Er1 0.00011 0.00065 -0.00149
Er2 -0.00045 0.00036 -0.00039
Pb1 0.00158 0.00246 0.00228
Pb2 -0.00378 0.00125 -0.00452

Br2 moved by -0.01500 0.00001 0.00000
Li1 0.00074 0.00036 -0.00113
Li2 -0.00010 0.00059 0.00043
Al1 0.00015 -0.00032 0.00102
Al2 -0.05590 -0.01554 0.05307
Br1 0.00030 -0.00020 0.00111
Br2 0.07747 0.02233 -0.06432
Br3 -0.01328 0.00310 0.00580
Br4 0.00071 0.00019 0.00025
Br5 -0.00062 -0.00067 -0.00225
Br6 0.00038 -0.00123 -0.00026
Br7 -0.00005 -0.00120 0.00153
Br8 -0.00058 0.00018 0.00217
Br9 -0.00095 0.00028 0.00074
Br10 0.00042 0.00038 -0.00018
Br11 0.00122 0.00031 0.00059
Br12 -0.00710 -0.00846 0.00507
Br13 0.00138 -0.00063 -0.00085
Br14 -0.00064 0.00075 -0.00163
Br15 -0.00043 -0.00046 0.00132
Br16 0.00165 0.00036 0.00283
Br17 -0.00235 0.00149 -0.00072
Br18 -0.00276 0.00031 0.00112
Er1 0.00012 0.00088 -0.00312
Er2 -0.00048 -0.00112 -0.00111
Pb1 -0.00211 -0.00283 -0.00271
Pb2 0.00282 0.00115 0.00127

Br2 moved by 0.00014 0.01500 0.00000
Li1 0.00031 0.00065 -0.00087
Li2 0.00025 0.00081 0.00098
Al1 -0.00026 0.00002 0.00135
Al2 0.02130 0.01627 -0.02382
Br1 0.00028 -0.00086 -0.00167
Br2 -0.02154 -0.03074 0.02281
Br3 -0.00561 0.00007 0.00244
Br4 0.00052 -0.00097 0.00048
Br5 -0.00126 -0.00036 -0.00215
Br6 0.00041 -0.00132 -0.00044
Br7 0.00012 -0.00120 0.00113
Br8 -0.00057 0.00016 0.00186
Br9 -0.00087 0.00030 0.00062
Br10 0.00126 0.00014 0.00096
Br11 0.00124 0.00021 0.00008
Br12 0.00685 0.00243 -0.00449
Br13 0.00114 -0.00049 -0.00058
Br14 -0.00004 0.00088 -0.00058
Br15 -0.00048 -0.00045 0.00092
Br16 0.00047 -0.00236 0.00262
Br17 0.00053 0.00229 -0.00059
Br18 -0.00140 0.00479 0.00112
Er1 0.00012 0.00081 -0.00209
Er2 -0.00075 -0.00089 -0.00064
Pb1 0.00073 0.00431 0.00334
Pb2 -0.00277 0.00553 -0.00278

Br2 moved by -0.00014 -0.01500 0.00000
Li1 0.00083 0.00026 -0.00154
Li2 -0.00012 0.00037 0.00053
Al1 -0.00182 -0.00205 0.00179
Al2 -0.01936 -0.01631 0.02295
Br1 0.00027 -0.00024 0.00100
Br2 0.02437 0.03214 -0.02456
Br3 0.00326 0.00361 -0.00259
Br4 -0.00010 -0.00147 0.00054
Br5 0.00030 -0.00051 -0.00191
Br6 0.00034 -0.00127 -0.00031
Br7 0.00001 -0.00103 0.00143
Br8 -0.00054 0.00003 0.00211
Br9 -0.00096 0.00031 0.00055
Br10 -0.00079 0.00053 -0.00210
Br11 0.00129 0.00017 0.00025
Br12 -0.00843 -0.00700 0.00499
Br13 0.00283 -0.00222 -0.00021
Br14 0.00045 0.00074 0.00262
Br15 -0.00048 -0.00039 0.00125
Br16 -0.00050 0.00308 0.00116
Br17 -0.00020 0.00242 -0.00066
Br18 -0.00114 -0.00435 0.00043
Er1 0.00011 0.00073 -0.00256
Er2 -0.00017 0.00015 -0.00091
Pb1 -0.00121 -0.00463 -0.00366
Pb2 0.00177 -0.00307 -0.00056

Br2 moved by 0.00276 0.00152 0.01467
Li1 0.00036 0.00096 -0.00212
Li2 0.00018 0.00131 -0.00089
Al1 -0.00182 -0.00217 0.00365
Al2 -0.04009 -0.01280 0.06016
Br1 -0.00055 -0.00109 0.00335
Br2 0.04754 0.01531 -0.08728
Br3 -0.00429 0.00192 -0.00012
Br4 -0.00007 -0.00238 0.00169
Br5 -0.00195 0.00035 -0.00180
Br6 0.00003 -0.00149 0.00084
Br7 -0.00011 -0.00162 0.00265
Br8 -0.00026 0.00000 0.00344
Br9 -0.00150 -0.00022 0.00157
Br10 0.00277 -0.00036 0.00450
Br11 0.00154 0.00020 0.00141
Br12 -0.00180 -0.00440 -0.00103
Br13 0.00316 -0.00119 -0.00097
Br14 0.00060 0.00003 0.00321
Br15 -0.00011 -0.00068 0.00286
Br16 -0.00097 -0.00296 0.01667
Br17 0.00040 0.00369 -0.00018
Br18 -0.00127 0.00080 -0.00125
Er1 0.00034 0.00155 -0.00647
Er2 -0.00042 0.00084 -0.00446
Pb1 -0.00001 0.00146 -0.00267
Pb2 -0.00169 0.00292 0.00325

Br2 moved by -0.00276 -0.00152 -0.01467
Li1 0.00078 -0.00005 -0.00029
Li2 -0.00003 -0.00012 0.00240
Al1 -0.00027 0.00011 -0.00044
Al2 0.04444 0.01403 -0.06270
Br1 0.00107 -0.00002 -0.00391
Br2 -0.04706 -0.01533 0.08753
Br3 0.00191 0.00172 0.00001
Br4 0.00049 -0.00005 -0.00066
Br5 0.00095 -0.00121 -0.00227
Br6 0.00071 -0.00111 -0.00158
Br7 0.00025 -0.00062 -0.00008
Br8 -0.00085 0.00019 0.00054
Br9 -0.00034 0.00083 -0.00039
Br10 -0.00225 0.00101 -0.00555
Br11 0.00100 0.00019 -0.00107
Br12 0.00003 -0.00031 0.00166
Br13 0.00081 -0.00149 0.00015
Br14 -0.00019 0.00159 -0.00115
Br15 -0.00085 -0.00016 -0.00068
Br16 0.00100 0.00376 -0.01339
Br17 -0.00005 0.00105 -0.00106
Br18 -0.00114 -0.00035 0.00271
Er1 -0.00012 -0.00001 0.00180
Er2 -0.00050 -0.00159 0.00286
Pb1 -0.00048 -0.00169 0.00228
Pb2 0.00069 -0.00037 -0.00671

Br3 moved by 0.01500 -0.00001 0.00000
Li1 0.00053 0.00045 -0.00103
Li2 0.00011 0.00053 0.00109
Al1 -0.00042 -0.00061 0.00123
Al2 0.08370 -0.05567 0.00055
Br1 0.00025 -0.00059 -0.00075
Br2 0.01345 -0.00395 -0.00562
Br3 -0.10954 0.06795 -0.00148
Br4 0.00265 0.00246 -0.00545
Br5 -0.00036 -0.00054 -0.00194
Br6 0.00056 -0.00097 -0.00086
Br7 0.00010 -0.00105 0.00106
Br8 -0.00071 0.00014 0.00154
Br9 -0.00067 -0.00002 0.00034
Br10 -0.00002 0.00039 -0.00108
Br11 0.00112 0.00035 0.00024
Br12 -0.00101 -0.00693 0.00032
Br13 0.00180 -0.00130 -0.00061
Br14 0.00067 0.00110 0.00065
Br15 -0.00057 -0.00041 0.00078
Br16 0.01030 -0.00553 0.00671
Br17 0.00019 0.00238 -0.00051
Br18 -0.00085 -0.00034 0.00227
Er1 0.00025 0.00073 -0.00155
Er2 0.00023 0.00045 0.00192
Pb1 0.00005 0.00069 0.00111
Pb2 -0.00182 0.00029 0.00111

Br3 moved by -0.01500 0.00001 0.00000
Li1 0.00061 0.00046 -0.00138
Li2 0.00003 0.00065 0.00044
Al1 -0.00161 -0.00144 0.00189
Al2 -0.08605 0.06036 -0.00170
Br1 0.00030 -0.00052 0.00007
Br2 -0.01089 0.00515 0.00436
Br3 0.11162 -0.06878 0.00146
Br4 -0.00217 -0.00489 0.00637
Br5 -0.00060 -0.00033 -0.00211
Br6 0.00019 -0.00162 0.00011
Br7 0.00004 -0.00118 0.00150
Br8 -0.00041 0.00005 0.00242
Br9 -0.00116 0.00063 0.00083
Br10 0.00048 0.00028 -0.00007
Br11 0.00141 0.00004 0.00010
Br12 -0.00067 0.00222 0.00026
Br13 0.00214 -0.00137 -0.00020
Br14 -0.00028 0.00052 0.00140
Br15 -0.00039 -0.00043 0.00139
Br16 -0.01044 0.00637 -0.00311
Br17 0.00013 0.00233 -0.00074
Br18 -0.00158 0.00077 -0.00073
Er1 -0.00003 0.00081 -0.00309
Er2 -0.00112 -0.00120 -0.00342
Pb1 -0.00057 -0.00107 -0.00161
Pb2 0.00104 0.00220 -0.00441

Br3 moved by 0.00014 0.01500 0.00000
Li1 0.00055 0.00044 -0.00112
Li2 0.00008 0.00055 0.00101
Al1 -0.00017 -0.00152 0.00119
Al2 -0.06610 0.06234 -0.00410
Br1 0.00036 -0.00046 -0.00051
Br2 0.00017 -0.00128 -0.00023
Br3 0.06731 -0.09091 0.00509
Br4 -0.00024 0.00458 -0.00247
Br5 -0.00055 -0.00043 -0.00200
Br6 0.00052 -0.00121 -0.00081
Br7 0.00008 -0.00112 0.00117
Br8 -0.00077 0.00022 0.00182
Br9 -0.00070 0.00043 0.00044
Br10 0.00015 0.00043 -0.00084
Br11 0.00112 0.00076 0.00126
Br12 -0.00421 0.01004 0.00071
Br13 0.00191 -0.00033 -0.00097
Br14 0.00062 0.00198 -0.00036
Br15 -0.00047 -0.00040 0.00095
Br16 -0.00151 -0.00106 0.00128
Br17 0.00018 0.00307 0.00085
Br18 -0.00195 0.00122 0.00143
Er1 -0.00038 0.00069 -0.00225
Er2 0.00067 -0.00074 0.00064
Pb1 -0.00036 -0.00038 0.00003
Pb2 0.00369 0.01309 -0.00220

Br3 moved by -0.00014 -0.01500 0.00000
Li1 0.00059 0.00047 -0.00129
Li2 0.00006 0.00063 0.00051
Al1 -0.00188 -0.00049 0.00192
Al2 0.06515 -0.06068 0.00299
Br1 0.00019 -0.00065 -0.00017
Br2 0.00254 0.00232 -0.00120
Br3 -0.06713 0.09256 -0.00497
Br4 0.00070 -0.00702 0.00340
Br5 -0.00040 -0.00044 -0.00205
Br6 0.00023 -0.00138 0.00005
Br7 0.00006 -0.00110 0.00138
Br8 -0.00034 -0.00003 0.00214
Br9 -0.00113 0.00017 0.00073
Br10 0.00030 0.00024 -0.00032
Br11 0.00141 -0.00038 -0.00096
Br12 0.00239 -0.01448 -0.00012
Br13 0.00203 -0.00237 0.00020
Br14 -0.00020 -0.00037 0.00239
Br15 -0.00050 -0.00044 0.00121
Br16 0.00154 0.00174 0.00242
Br17 0.00016 0.00163 -0.00208
Br18 -0.00047 -0.00081 0.00012
Er1 0.00061 0.00084 -0.00237
Er2 -0.00158 0.00002 -0.00215
Pb1 -0.00015 0.00003 -0.00050
Pb2 -0.00418 -0.00998 -0.00126

Br3 moved by 0.00276 0.00152 0.01467
Li1 0.00050 0.00059 -0.00176
Li2 0.00010 0.00071 0.00036
Al1 -0.00198 -0.00227 0.00219
Al2 0.01301 -0.00738 0.00804
Br1 0.00027 -0.00070 -0.00005
Br2 -0.00237 0.00204 -0.00080
Br3 -0.01625 0.01021 -0.01808
Br4 -0.00029 -0.00067 -0.00014
Br5 -0.00026 -0.00014 -0.00180
Br6 0.00027 -0.00138 -0.00026
Br7 0.00001 -0.00124 0.00158
Br8 -0.00057 0.00007 0.00234
Br9 -0.00104 0.00013 0.00073
Br10 0.00021 0.00029 -0.00008
Br11 0.00168 0.00097 0.00238
Br12 -0.00101 -0.00103 -0.00179
Br13 0.00178 -0.00179 0.00034
Br14 -0.00062 -0.00186 0.00234
Br15 -0.00036 -0.00047 0.00162
Br16 0.00844 -0.00383 0.00335
Br17 0.00023 0.00456 0.00151
Br18 -0.00076 -0.00007 0.00035
Er1 0.00001 0.00101 -0.00340
Er2 0.00035 0.00055 -0.00039
Pb1 0.00025 -0.00034 -0.00093
Pb2 -0.00159 0.00203 0.00236

Br3 moved by -0.00276 -0.00152 -0.01467
Li1 0.00064 0.00032 -0.00066
Li2 0.00004 0.00047 0.00116
Al1 -0.00008 0.00021 0.00095
Al2 -0.01032 0.00736 -0.00886
Br1 0.00028 -0.00041 -0.00063
Br2 0.00506 -0.00096 -0.00061
Br3 0.01341 -0.00602 0.01777
Br4 0.00071 -0.00179 0.00115
Br5 -0.00069 -0.00073 -0.00225
Br6 0.00048 -0.00121 -0.00049
Br7 0.00013 -0.00099 0.00098
Br8 -0.00054 0.00012 0.00162
Br9 -0.00078 0.00048 0.00044
Br10 0.00024 0.00038 -0.00108
Br11 0.00083 -0.00063 -0.00216
Br12 -0.00069 -0.00368 0.00237
Br13 0.00215 -0.00091 -0.00111
Br14 0.00104 0.00353 -0.00035
Br15 -0.00060 -0.00037 0.00054
Br16 -0.00857 0.00462 0.00031
Br17 0.00011 0.00022 -0.00267
Br18 -0.00167 0.00051 0.00117
Er1 0.00021 0.00052 -0.00124
Er2 -0.00127 -0.00131 -0.00116
Pb1 -0.00075 -0.00003 0.00045
Pb2 0.00065 0.00029 -0.00563

Br4 moved by 0.01500 -0.00001 0.00000
Li1 0.00054 0.00055 -0.00144
Li2 0.00025 0.00084 0.00066
Al1 -0.00056 -0.00081 0.00074
Al2 0.00033 0.00096 -0.00163
Br1 0.00021 -0.00072 -0.00009
Br2 0.00084 0.00086 -0.00092
Br3 0.00126 0.00135 -0.00098
Br4 -0.03269 -0.02547 -0.02212
Br5 -0.00043 -0.00050 -0.00161
Br6 -0.00003 -0.00134 -0.00128
Br7 0.00009 -0.00123 0.00150
Br8 0.00161 -0.00017 0.00426
Br9 -0.00121 0.00010 -0.00147
Br10 0.00027 0.00031 -0.00036
Br11 0.00720 -0.00082 0.00264
Br12 0.00064 -0.00300 0.00111
Br13 0.00179 -0.00135 -0.00027
Br14 0.00153 0.00543 0.00184
Br15 -0.00012 -0.00048 0.00145
Br16 0.00020 0.00110 0.00269
Br17 0.00006 0.00221 -0.00041
Br18 -0.00184 0.00001 0.00092
Er1 -0.00182 0.00066 -0.00289
Er2 0.01407 0.00714 0.02412
Pb1 -0.00023 0.00005 -0.00078
Pb2 0.00805 0.01430 -0.00566

Br4 moved by -0.01500 0.00001 0.00000
Li1 0.00061 0.00036 -0.00097
Li2 -0.00010 0.00034 0.00086
Al1 -0.00150 -0.00123 0.00239
Al2 0.00170 -0.00051 0.00059
Br1 0.00034 -0.00039 -0.00059
Br2 0.00182 0.00023 -0.00047
Br3 -0.00356 0.00235 0.00084
Br4 0.03290 0.02325 0.02367
Br5 -0.00053 -0.00037 -0.00245
Br6 0.00077 -0.00127 0.00054
Br7 0.00005 -0.00100 0.00105
Br8 -0.00272 0.00036 -0.00026
Br9 -0.00062 0.00051 0.00263
Br10 0.00018 0.00036 -0.00079
Br11 -0.00471 0.00124 -0.00244
Br12 -0.00229 -0.00171 -0.00049
Br13 0.00214 -0.00134 -0.00053
Br14 -0.00112 -0.00386 0.00018
Br15 -0.00084 -0.00036 0.00072
Br16 -0.00023 -0.00035 0.00100
Br17 0.00027 0.00251 -0.00084
Br18 -0.00060 0.00044 0.00058
Er1 0.00205 0.00088 -0.00172
Er2 -0.01488 -0.00798 -0.02621
Pb1 -0.00028 -0.00042 0.00029
Pb2 -0.00885 -0.01204 0.00245

Br4 moved by 0.00014 0.01500 0.00000
Li1 0.00052 0.00037 -0.00083
Li2 0.00043 0.00067 0.00158
Al1 -0.00044 -0.00077 0.00191
Al2 -0.00029 0.00150 -0.00077
Br1 0.00029 -0.00049 -0.00068
Br2 -0.00006 0.00081 -0.00165
Br3 0.00249 0.00758 -0.00080
Br4 -0.02411 -0.05931 -0.00358
Br5 -0.00050 -0.00052 -0.00211
Br6 0.00079 -0.00036 -0.00529
Br7 0.00021 -0.00089 0.00095
Br8 0.00009 0.00019 0.00257
Br9 -0.00133 -0.00025 0.00185
Br10 0.00009 0.00044 -0.00122
Br11 -0.00011 -0.00021 -0.00199
Br12 0.00042 -0.00294 -0.00017
Br13 0.00188 -0.00125 -0.00053
Br14 0.00385 0.00359 0.00530
Br15 -0.00053 -0.00058 0.00034
Br16 0.00034 0.00611 0.00225
Br17 0.00019 0.00212 -0.00082
Br18 -0.00157 -0.00007 0.00054
Er1 -0.00085 0.00199 -0.00001
Er2 0.00934 0.01129 0.01754
Pb1 -0.00037 0.00002 0.00075
Pb2 0.00922 0.03095 -0.01512

Br4 moved by -0.00014 -0.01500 0.00000
Li1 0.00062 0.00054 -0.00160
Li2 -0.00028 0.00052 -0.00006
Al1 -0.00163 -0.00129 0.00120
Al2 0.00239 -0.00112 -0.00025
Br1 0.00026 -0.00062 0.00001
Br2 0.00273 0.00028 0.00027
Br3 -0.00491 -0.00395 0.00066
Br4 0.02534 0.05838 0.00367
Br5 -0.00045 -0.00035 -0.00194
Br6 -0.00004 -0.00224 0.00448
Br7 -0.00007 -0.00135 0.00161
Br8 -0.00116 -0.00001 0.00146
Br9 -0.00051 0.00087 -0.00067
Br10 0.00037 0.00023 0.00008
Br11 0.00268 0.00057 0.00232
Br12 -0.00215 -0.00169 0.00076
Br13 0.00206 -0.00144 -0.00027
Br14 -0.00354 -0.00205 -0.00336
Br15 -0.00043 -0.00026 0.00184
Br16 -0.00028 -0.00526 0.00143
Br17 0.00014 0.00260 -0.00042
Br18 -0.00086 0.00053 0.00096
Er1 0.00106 -0.00042 -0.00464
Er2 -0.01029 -0.01179 -0.01909
Pb1 -0.00013 -0.00040 -0.00126
Pb2 -0.01088 -0.03029 0.01284

Br4 moved by 0.00276 0.00152 0.01467
Li1 0.00068 0.00097 -0.00273
Li2 0.00007 0.00130 -0.00104
Al1 0.00054 -0.00053 -0.00224
Al2 0.00355 -0.00013 0.00100
Br1 0.00000 -0.00127 0.00122
Br2 0.00132 0.00060 0.00028
Br3 -0.00611 -0.00048 0.00041
Br4 -0.02972 -0.01447 -0.08020
Br5 -0.00025 -0.00059 0.00008
Br6 -0.00059 -0.00445 0.00439
Br7 -0.00016 -0.00180 0.00226
Br8 0.00435 -0.00040 0.00954
Br9 -0.00381 0.00197 0.00441
Br10 0.00083 0.00010 0.00178
Br11 0.00600 -0.00167 0.00088
Br12 -0.00011 -0.00303 0.00057
Br13 0.00148 -0.00158 0.00025
Br14 0.00304 0.00837 -0.00420
Br15 0.00002 -0.00079 0.00296
Br16 0.00112 0.00020 -0.00018
Br17 -0.00033 0.00223 0.00043
Br18 -0.00315 -0.00152 0.00721
Er1 -0.00040 0.00314 -0.00429
Er2 0.02037 0.01153 0.05238
Pb1 -0.00032 0.00042 -0.00449
Pb2 0.00157 0.00185 0.00934

Br4 moved by -0.00276 -0.00152 -0.01467
Li1 0.00046 -0.00006 0.00032
Li2 0.00007 -0.00013 0.00257
Al1 -0.00257 -0.00150 0.00540
Al2 -0.00149 0.00057 -0.00201
Br1 0.00055 0.00017 -0.00191
Br2 0.00132 0.00050 -0.00171
Br3 0.00383 0.00416 -0.00058
Br4 0.03216 0.01307 0.08513
Br5 -0.00071 -0.00028 -0.00413
Br6 0.00135 0.00193 -0.00523
Br7 0.00030 -0.00043 0.00030
Br8 -0.00554 0.00061 -0.00571
Br9 0.00203 -0.00140 -0.00331
Br10 -0.00038 0.00056 -0.00295
Br11 -0.00353 0.00208 -0.00052
Br12 -0.00154 -0.00165 0.00002
Br13 0.00245 -0.00111 -0.00105
Br14 -0.00266 -0.00679 0.00630
Br15 -0.00099 -0.00005 -0.00080
Br16 -0.00118 0.00054 0.00385
Br17 0.00066 0.00247 -0.00168
Br18 0.00067 0.00193 -0.00548
Er1 0.00064 -0.00164 -0.00038
Er2 -0.02317 -0.01320 -0.05785
Pb1 -0.00020 -0.00079 0.00404
Pb2 -0.00255 0.00044 -0.01261

Br5 moved by 0.01500 -0.00001 0.00000
Li1 0.00158 0.00053 -0.00043
Li2 -0.00026 0.00038 0.00049
Al1 0.02791 -0.00057 0.03869
Al2 0.00001 -0.00005 -0.00031
Br1 -0.00044 -0.00079 0.00056
Br2 0.00147 -0.00024 -0.00215
Br3 -0.00104 0.00175 0.00012
Br4 0.00026 -0.00124 0.00074
Br5 -0.06302 0.00260 -0.04326
Br6 0.00038 -0.00130 -0.00040
Br7 -0.00009 -0.00159 0.00176
Br8 -0.00011 0.00058 0.00337
Br9 -0.00101 0.00034 0.00071
Br10 0.00884 0.00179 -0.00043
Br11 0.00127 0.00018 0.00030
Br12 -0.00080 -0.00215 0.00034
Br13 0.01097 -0.00353 0.00628
Br14 0.00020 0.00072 0.00122
Br15 0.00090 -0.00248 -0.00028
Br16 0.00005 0.00049 0.00177
Br17 0.01113 0.00952 0.00428
Br18 -0.00262 0.00062 -0.00032
Er1 0.00054 0.00084 -0.00244
Er2 -0.00045 -0.00037 -0.00124
Pb1 0.00452 -0.00720 -0.00737
Pb2 -0.00017 0.00118 -0.00200

Br5 moved by -0.01500 0.00001 0.00000
Li1 -0.00045 0.00030 -0.00197
Li2 0.00040 0.00080 0.00103
Al1 -0.03037 -0.00164 -0.03728
Al2 0.00205 0.00047 -0.00070
Br1 0.00094 -0.00032 -0.00122
Br2 0.00119 0.00132 0.00072
Br3 -0.00128 0.00190 -0.00029
Br4 0.00016 -0.00119 0.00027
Br5 0.06210 -0.00280 0.04120
Br6 0.00038 -0.00130 -0.00035
Br7 0.00022 -0.00063 0.00077
Br8 -0.00101 -0.00038 0.00062
Br9 -0.00081 0.00027 0.00045
Br10 -0.00844 -0.00123 -0.00062
Br11 0.00126 0.00021 0.00002
Br12 -0.00091 -0.00250 0.00024
Br13 -0.00713 0.00093 -0.00721
Br14 0.00021 0.00090 0.00083
Br15 -0.00189 0.00169 0.00247
Br16 -0.00008 0.00026 0.00191
Br17 -0.01067 -0.00484 -0.00558
Br18 0.00018 -0.00015 0.00194
Er1 -0.00030 0.00069 -0.00218
Er2 -0.00048 -0.00038 -0.00030
Pb1 -0.00450 0.00641 0.00652
Pb2 -0.00076 0.00121 -0.00129

Br5 moved by 0.00014 0.01500 0.00000
Li1 0.00097 0.00244 -0.00011
Li2 0.00027 0.00083 0.00108
Al1 0.00754 0.01090 0.01617
Al2 0.00104 0.00042 -0.00136
Br1 0.00000 0.00780 -0.00065
Br2 0.00156 0.00061 0.00004
Br3 -0.00127 0.00183 0.00024
Br4 0.00014 -0.00130 0.00038
Br5 0.00135 -0.03750 -0.02480
Br6 0.00035 -0.00130 -0.00030
Br7 -0.00004 -0.00034 -0.00041
Br8 -0.00022 0.00035 0.00271
Br9 -0.00093 0.00029 0.00054
Br10 0.00180 0.00018 -0.00233
Br11 0.00126 0.00021 0.00015
Br12 -0.00085 -0.00258 0.00050
Br13 -0.00394 -0.00210 -0.00364
Br14 0.00014 0.00083 0.00084
Br15 -0.00228 0.00193 0.00231
Br16 0.00010 0.00029 0.00198
Br17 0.00394 0.00667 0.00677
Br18 -0.00115 -0.00252 -0.00310
Er1 -0.00017 0.00097 -0.00228
Er2 -0.00032 -0.00033 -0.00060
Pb1 -0.00909 0.00942 0.00729
Pb2 -0.00020 0.00200 -0.00139

Br5 moved by -0.00014 -0.01500 0.00000
Li1 0.00006 -0.00177 -0.00222
Li2 -0.00012 0.00034 0.00045
Al1 -0.00933 -0.01270 -0.01253
Al2 0.00103 0.00001 0.00033
Br1 0.00069 -0.00885 -0.00006
Br2 0.00110 0.00048 -0.00143
Br3 -0.00105 0.00182 -0.00040
Br4 0.00028 -0.00113 0.00064
Br5 -0.00276 0.03667 0.02025
Br6 0.00040 -0.00129 -0.00045
Br7 0.00018 -0.00189 0.00299
Br8 -0.00089 -0.00016 0.00128
Br9 -0.00089 0.00032 0.00063
Br10 -0.00133 0.00049 0.00116
Br11 0.00127 0.00018 0.00018
Br12 -0.00086 -0.00208 0.00008
Br13 0.00789 -0.00060 0.00284
Br14 0.00028 0.00079 0.00121
Br15 0.00125 -0.00270 -0.00009
Br16 -0.00013 0.00045 0.00171
Br17 -0.00369 -0.00202 -0.00814
Br18 -0.00129 0.00296 0.00470
Er1 0.00039 0.00056 -0.00236
Er2 -0.00060 -0.00041 -0.00096
Pb1 0.00886 -0.00987 -0.00789
Pb2 -0.00072 0.00040 -0.00192

Br5 moved by 0.00276 0.00152 0.01467
Li1 0.00247 0.00430 -0.00009
Li2 -0.00002 0.00109 0.00041
Al1 0.04782 0.00806 0.09786
Al2 0.00036 -0.00004 -0.00168
Br1 0.00167 -0.00026 -0.00263
Br2 0.00160 0.00029 -0.00066
Br3 -0.00107 0.00183 0.00020
Br4 0.00062 -0.00132 0.00257
Br5 -0.05115 -0.02503 -0.13735
Br6 0.00007 -0.00153 0.00041
Br7 -0.00014 -0.00464 0.00519
Br8 0.00086 0.00124 0.00582
Br9 -0.00140 -0.00002 0.00111
Br10 0.00125 -0.00183 -0.00271
Br11 0.00154 0.00006 0.00133
Br12 -0.00099 -0.00209 0.00057
Br13 0.00798 -0.00256 0.00155
Br14 0.00040 0.00027 0.00271
Br15 -0.00168 0.00065 0.00215
Br16 -0.00007 0.00060 0.00240
Br17 0.00705 0.00972 0.00414
Br18 -0.00224 0.00071 0.01440
Er1 0.00091 0.00233 -0.00473
Er2 -0.00075 0.00032 -0.00421
Pb1 -0.01455 0.00761 0.01632
Pb2 -0.00057 0.00021 -0.00507

Br5 moved by -0.00276 -0.00152 -0.01467
Li1 -0.00135 -0.00340 -0.00226
Li2 0.00016 0.00008 0.00113
Al1 -0.05395 -0.01051 -0.10096
Al2 0.00172 0.00047 0.00062
Br1 -0.00113 -0.00081 0.00191
Br2 0.00106 0.00080 -0.00070
Br3 -0.00126 0.00181 -0.00035
Br4 -0.00020 -0.00112 -0.00156
Br5 0.05410 0.02474 0.13960
Br6 0.00068 -0.00106 -0.00116
Br7 0.00028 0.00232 -0.00256
Br8 -0.00191 -0.00097 -0.00171
Br9 -0.00043 0.00062 0.00006
Br10 -0.00073 0.00247 0.00152
Br11 0.00099 0.00032 -0.00100
Br12 -0.00072 -0.00257 0.00002
Br13 -0.00409 -0.00011 -0.00236
Br14 0.00001 0.00135 -0.00066
Br15 0.00069 -0.00147 0.00000
Br16 0.00004 0.00014 0.00130
Br17 -0.00690 -0.00515 -0.00544
Br18 -0.00017 -0.00023 -0.01324
Er1 -0.00067 -0.00078 0.00011
Er2 -0.00017 -0.00107 0.00265
Pb1 0.01431 -0.00811 -0.01672
Pb2 -0.00035 0.00222 0.00177

Br6 moved by 0.01500 -0.00001 0.00000
Li1 0.00050 0.00000 -0.00083
Li2 0.00041 0.00088 -0.00099
Al1 -0.00127 -0.00103 0.00230
Al2 0.00064 0.00022 0.00006
Br1 0.00039 -0.00045 -0.00060
Br2 0.00133 0.00058 -0.00105
Br3 -0.00097 0.00197 -0.00024
Br4 -0.00018 -0.00078 -0.00048
Br5 -0.00048 -0.00046 -0.00234
Br6 -0.06229 0.00722 0.02092
Br7 0.00763 0.00045 0.00014
Br8 0.01102 0.00023 0.00439
Br9 -0.00232 -0.00326 0.00168
Br10 0.00014 0.00030 -0.00072
Br11 0.01164 -0.00029 0.00181
Br12 -0.00067 -0.00232 0.00010
Br13 0.00206 -0.00138 -0.00057
Br14 0.00262 0.00346 -0.00214
Br15 -0.00100 -0.00134 -0.00260
Br16 0.00046 0.00076 0.00256
Br17 0.00026 0.00239 -0.00082
Br18 -0.00108 0.00020 0.00023
Er1 0.02593 -0.01514 -0.01555
Er2 0.00574 0.00708 -0.00573
Pb1 -0.00031 -0.00032 0.00056
Pb2 -0.00018 0.00102 -0.00008

Br6 moved by -0.01500 0.00001 0.00000
Li1 0.00065 0.00090 -0.00157
Li2 -0.00031 0.00029 0.00243
Al1 -0.00078 -0.00102 0.00085
Al2 0.00143 0.00021 -0.00107
Br1 0.00016 -0.00065 -0.00009
Br2 0.00133 0.00051 -0.00035
Br3 -0.00134 0.00168 0.00008
Br4 0.00062 -0.00162 0.00145
Br5 -0.00048 -0.00041 -0.00172
Br6 0.06132 -0.00807 -0.02085
Br7 -0.00748 -0.00262 0.00231
Br8 -0.01206 -0.00013 -0.00045
Br9 0.00045 0.00389 -0.00051
Br10 0.00032 0.00036 -0.00042
Br11 -0.00912 0.00058 -0.00138
Br12 -0.00104 -0.00234 0.00048
Br13 0.00188 -0.00131 -0.00023
Br14 -0.00223 -0.00179 0.00420
Br15 -0.00002 0.00051 0.00477
Br16 -0.00050 -0.00002 0.00113
Br17 0.00007 0.00232 -0.00043
Br18 -0.00136 0.00026 0.00128
Er1 -0.02381 0.01540 0.01004
Er2 -0.00675 -0.00826 0.00434
Pb1 -0.00020 -0.00006 -0.00104
Pb2 -0.00076 0.00138 -0.00320

Br6 moved by 0.00014 0.01500 0.00000
Li1 0.00050 0.00079 -0.00051
Li2 0.00162 0.00290 0.00456
Al1 -0.00129 -0.00111 0.00208
Al2 0.00027 0.00041 -0.00057
Br1 0.00019 -0.00082 -0.00052
Br2 0.00127 0.00052 -0.00087
Br3 -0.00083 0.00191 -0.00024
Br4 0.00017 -0.00026 -0.00286
Br5 -0.00048 -0.00044 -0.00227
Br6 0.00764 -0.08166 -0.00035
Br7 0.00028 -0.00214 -0.00018
Br8 0.00158 0.00274 0.00428
Br9 -0.00447 0.01157 0.00096
Br10 -0.00007 0.00092 -0.00304
Br11 0.00241 -0.00109 -0.00018
Br12 -0.00060 -0.00211 0.00035
Br13 0.00205 -0.00124 -0.00056
Br14 0.00095 0.00826 -0.00126
Br15 -0.00094 -0.00117 0.00356
Br16 0.00048 0.00054 0.00293
Br17 0.00029 0.00237 -0.00080
Br18 -0.00115 0.00024 0.00034
Er1 -0.02237 0.02293 0.00514
Er2 0.01231 0.03525 -0.01044
Pb1 0.00026 0.00011 0.00087
Pb2 -0.00007 0.00058 -0.00039

Br6 moved by -0.00014 -0.01500 0.00000
Li1 0.00065 0.00013 -0.00190
Li2 -0.00151 -0.00167 -0.00307
Al1 -0.00076 -0.00093 0.00104
Al2 0.00179 0.00001 -0.00047
Br1 0.00036 -0.00030 -0.00015
Br2 0.00140 0.00057 -0.00051
Br3 -0.00149 0.00174 0.00008
Br4 0.00025 -0.00215 0.00387
Br5 -0.00048 -0.00043 -0.00179
Br6 -0.00633 0.08125 -0.00118
Br7 -0.00013 -0.00012 0.00272
Br8 -0.00278 -0.00256 -0.00035
Br9 0.00277 -0.01112 0.00020
Br10 0.00052 -0.00025 0.00186
Br11 0.00009 0.00150 0.00047
Br12 -0.00110 -0.00254 0.00023
Br13 0.00189 -0.00145 -0.00024
Br14 -0.00058 -0.00665 0.00338
Br15 -0.00005 0.00035 -0.00135
Br16 -0.00051 0.00021 0.00078
Br17 0.00004 0.00235 -0.00044
Br18 -0.00129 0.00022 0.00119
Er1 0.02331 -0.02146 -0.00998
Er2 -0.01443 -0.03804 0.00993
Pb1 -0.00076 -0.00048 -0.00136
Pb2 -0.00086 0.00181 -0.00293

Br6 moved by 0.00276 0.00152 0.01467
Li1 0.00099 0.00113 -0.00165
Li2 -0.00081 0.00155 0.00147
Al1 -0.00055 -0.00095 -0.00019
Al2 0.00120 0.00050 -0.00194
Br1 0.00027 -0.00091 0.00038
Br2 0.00121 0.00048 0.00046
Br3 -0.00157 0.00144 0.00012
Br4 -0.00077 -0.00587 0.00551
Br5 -0.00050 -0.00037 -0.00133
Br6 0.01020 -0.00805 -0.03143
Br7 0.00100 -0.00150 0.00132
Br8 0.00082 0.00355 0.00148
Br9 -0.00007 0.00069 -0.00205
Br10 0.00058 -0.00042 0.00168
Br11 0.00194 -0.00124 -0.00113
Br12 -0.00089 -0.00211 0.00068
Br13 0.00178 -0.00138 0.00000
Br14 -0.00084 0.00026 0.00250
Br15 -0.00476 0.00278 0.00728
Br16 0.00118 0.00106 0.00470
Br17 -0.00005 0.00234 -0.00013
Br18 -0.00151 0.00016 0.00188
Er1 -0.00774 0.00550 0.00960
Er2 -0.00119 -0.00124 0.00616
Pb1 -0.00033 -0.00010 -0.00236
Pb2 0.00041 0.00269 -0.00297

Br6 moved by -0.00276 -0.00152 -0.01467
Li1 0.00015 -0.00023 -0.00077
Li2 0.00084 -0.00038 -0.00022
Al1 -0.00151 -0.00109 0.00333
Al2 0.00087 -0.00007 0.00092
Br1 0.00028 -0.00020 -0.00106
Br2 0.00145 0.00061 -0.00185
Br3 -0.00075 0.00220 -0.00029
Br4 0.00117 0.00333 -0.00440
Br5 -0.00046 -0.00050 -0.00273
Br6 -0.00942 0.00528 0.03088
Br7 -0.00090 -0.00073 0.00124
Br8 -0.00201 -0.00339 0.00248
Br9 -0.00177 -0.00002 0.00322
Br10 -0.00013 0.00111 -0.00288
Br11 0.00062 0.00161 0.00145
Br12 -0.00081 -0.00254 -0.00009
Br13 0.00215 -0.00130 -0.00080
Br14 0.00126 0.00143 -0.00048
Br15 0.00390 -0.00372 -0.00527
Br16 -0.00116 -0.00027 -0.00090
Br17 0.00038 0.00238 -0.00112
Br18 -0.00092 0.00029 -0.00036
Er1 0.00797 -0.00389 -0.01410
Er2 0.00030 0.00063 -0.00777
Pb1 -0.00018 -0.00027 0.00188
Pb2 -0.00132 -0.00027 -0.00029

Br7 moved by 0.01500 -0.00001 0.00000
Li1 0.00588 0.00328 0.00355
Li2 -0.00108 0.00105 0.00066
Al1 -0.00079 -0.00094 0.00197
Al2 0.00097 0.00022 -0.00011
Br1 0.00093 -0.00157 -0.00414
Br2 0.00145 0.00060 -0.00091
Br3 -0.00113 0.00183 -0.00015
Br4 0.00023 -0.00108 0.00025
Br5 -0.00063 -0.00055 -0.00219
Br6 0.00794 -0.00121 -0.00079
Br7 -0.03680 -0.02979 0.00386
Br8 -0.00113 -0.00198 0.00352
Br9 0.00322 0.00241 -0.00162
Br10 0.00448 0.00064 -0.00065
Br11 0.00037 -0.00014 0.00000
Br12 -0.00082 -0.00233 0.00024
Br13 0.00194 -0.00112 -0.00043
Br14 0.00076 0.00123 0.00101
Br15 0.00352 0.00374 0.00444
Br16 -0.00003 0.00033 0.00168
Br17 0.00020 0.00223 -0.00070
Br18 -0.00119 0.00019 0.00057
Er1 0.01594 0.02377 -0.00780
Er2 -0.00265 -0.00079 -0.00108
Pb1 -0.00092 -0.00115 0.00023
Pb2 -0.00063 0.00113 -0.00137

Br7 moved by -0.01500 0.00001 0.00000
Li1 -0.00477 -0.00240 -0.00621
Li2 0.00150 -0.00002 0.00072
Al1 -0.00127 -0.00111 0.00116
Al2 0.00110 0.00020 -0.00091
Br1 -0.00041 0.00046 0.00347
Br2 0.00121 0.00049 -0.00048
Br3 -0.00119 0.00182 -0.00002
Br4 0.00019 -0.00136 0.00076
Br5 -0.00032 -0.00033 -0.00185
Br6 -0.00716 -0.00149 0.00014
Br7 0.03674 0.02852 -0.00118
Br8 -0.00001 0.00219 0.00044
Br9 -0.00505 -0.00176 0.00278
Br10 -0.00400 0.00006 -0.00059
Br11 0.00215 0.00055 0.00030
Br12 -0.00088 -0.00232 0.00034
Br13 0.00200 -0.00157 -0.00037
Br14 -0.00034 0.00040 0.00104
Br15 -0.00449 -0.00465 -0.00231
Br16 0.00000 0.00041 0.00201
Br17 0.00013 0.00249 -0.00055
Br18 -0.00124 0.00026 0.00095
Er1 -0.01577 -0.02298 0.00344
Er2 0.00175 0.00007 -0.00046
Pb1 0.00043 0.00078 -0.00070
Pb2 -0.00029 0.00127 -0.00191

Br7 moved by 0.00014 0.01500 0.00000
Li1 0.00383 0.00485 0.00328
Li2 -0.00419 0.00583 0.00214
Al1 0.00009 -0.00066 0.00331
Al2 0.00089 0.00023 0.00021
Br1 -0.00047 -0.00118 0.00191
Br2 0.00142 0.00046 -0.00121
Br3 -0.00109 0.00181 -0.00022
Br4 0.00010 -0.00098 -0.00020
Br5 -0.00097 0.00035 -0.00561
Br6 0.00198 -0.00229 -0.00097
Br7 -0.02862 -0.08444 0.01299
Br8 -0.00329 0.01041 0.00097
Br9 0.00237 0.00769 -0.00172
Br10 0.00033 0.00037 -0.00267
Br11 0.00022 0.00156 -0.00349
Br12 -0.00079 -0.00233 0.00016
Br13 0.00159 -0.00110 -0.00059
Br14 0.00061 0.00147 0.00060
Br15 0.00414 0.00182 0.00522
Br16 0.00002 0.00032 0.00143
Br17 0.00027 0.00211 -0.00097
Br18 -0.00116 0.00017 -0.00016
Er1 0.02421 0.05174 -0.01643
Er2 -0.00030 -0.00023 0.00128
Pb1 -0.00055 0.00092 0.00162
Pb2 -0.00062 0.00111 -0.00088

Br7 moved by -0.00014 -0.01500 0.00000
Li1 -0.00271 -0.00387 -0.00572
Li2 0.00451 -0.00467 -0.00067
Al1 -0.00213 -0.00138 -0.00018
Al2 0.00119 0.00019 -0.00125
Br1 0.00100 0.00008 -0.00254
Br2 0.00125 0.00063 -0.00017
Br3 -0.00123 0.00183 0.00006
Br4 0.00032 -0.00145 0.00121
Br5 0.00000 -0.00121 0.00150
Br6 -0.00124 -0.00025 0.00019
Br7 0.03053 0.08512 -0.01160
Br8 0.00228 -0.01027 0.00302
Br9 -0.00427 -0.00711 0.00293
Br10 0.00013 0.00029 0.00151
Br11 0.00231 -0.00117 0.00384
Br12 -0.00092 -0.00233 0.00042
Br13 0.00234 -0.00159 -0.00021
Br14 -0.00020 0.00016 0.00146
Br15 -0.00517 -0.00267 -0.00311
Br16 -0.00005 0.00043 0.00226
Br17 0.00006 0.00260 -0.00027
Br18 -0.00128 0.00028 0.00168
Er1 -0.02588 -0.05312 0.01305
Er2 -0.00060 -0.00057 -0.00284
Pb1 0.00006 -0.00126 -0.00212
Pb2 -0.00030 0.00129 -0.00242

Br7 moved by 0.00276 0.00152 0.01467
Li1 0.00631 0.00380 0.01041
Li2 -0.00086 0.00106 0.00452
Al1 -0.00109 -0.00114 -0.00047
Al2 0.00142 0.00033 -0.00242
Br1 -0.00291 0.00153 0.00646
Br2 0.00112 0.00040 0.00063
Br3 -0.00136 0.00172 0.00024
Br4 0.00042 -0.00149 0.00135
Br5 -0.00007 -0.00202 0.00150
Br6 0.00088 -0.00279 -0.00014
Br7 -0.00703 -0.00308 -0.03595
Br8 -0.00022 -0.00006 0.00001
Br9 -0.00181 -0.00029 0.00146
Br10 0.00103 0.00005 0.00019
Br11 0.00215 -0.00468 0.00459
Br12 -0.00111 -0.00232 0.00072
Br13 0.00183 -0.00154 -0.00013
Br14 0.00071 0.00048 0.00268
Br15 0.00280 0.00399 -0.00023
Br16 0.00012 0.00045 0.00257
Br17 0.00001 0.00228 -0.00005
Br18 -0.00150 0.00037 0.00218
Er1 0.00042 -0.00102 0.00678
Er2 -0.00161 0.00143 -0.00021
Pb1 0.00088 0.00109 -0.00226
Pb2 -0.00052 0.00144 -0.00443

Br7 moved by -0.00276 -0.00152 -0.01467
Li1 -0.00574 -0.00306 -0.01385
Li2 0.00104 0.00012 -0.00300
Al1 -0.00097 -0.00090 0.00360
Al2 0.00065 0.00010 0.00140
Br1 0.00354 -0.00272 -0.00729
Br2 0.00155 0.00069 -0.00203
Br3 -0.00096 0.00193 -0.00041
Br4 0.00000 -0.00094 -0.00036
Br5 -0.00089 0.00120 -0.00563
Br6 -0.00009 0.00018 -0.00062
Br7 0.00752 0.00081 0.03974
Br8 -0.00092 0.00030 0.00393
Br9 0.00002 0.00097 -0.00031
Br10 -0.00059 0.00062 -0.00134
Br11 0.00038 0.00495 -0.00415
Br12 -0.00060 -0.00234 -0.00014
Br13 0.00211 -0.00114 -0.00067
Br14 -0.00027 0.00116 -0.00061
Br15 -0.00380 -0.00487 0.00240
Br16 -0.00015 0.00029 0.00111
Br17 0.00032 0.00243 -0.00120
Br18 -0.00094 0.00008 -0.00067
Er1 -0.00008 0.00282 -0.01152
Er2 0.00066 -0.00217 -0.00128
Pb1 -0.00140 -0.00147 0.00176
Pb2 -0.00040 0.00097 0.00115

Br8 moved by 0.01500 -0.00001 0.00000
Li1 0.00054 0.00070 -0.00181
Li2 0.00013 -0.00103 0.00191
Al1 -0.00089 -0.00098 0.00095
Al2 0.00107 0.00028 -0.00081
Br1 0.00018 -0.00053 -0.00026
Br2 0.00136 0.00053 -0.00040
Br3 -0.00131 0.00161 -0.00005
Br4 0.00238 -0.00061 0.00508
Br5 -0.00003 -0.00010 -0.00074
Br6 0.01188 0.00080 -0.00128
Br7 -0.00046 -0.00390 0.00202
Br8 -0.06286 0.02185 -0.00434
Br9 0.01152 0.00102 -0.00021
Br10 0.00091 -0.00039 -0.00080
Br11 -0.00014 -0.00099 -0.00429
Br12 -0.00088 -0.00233 0.00039
Br13 0.00189 -0.00132 -0.00027
Br14 -0.00006 -0.00008 0.00179
Br15 0.00529 -0.00110 0.00310
Br16 0.00010 0.00033 0.00196
Br17 0.00014 0.00236 -0.00049
Br18 -0.00139 0.00021 0.00125
Er1 0.02500 -0.01733 -0.00964
Er2 0.00608 -0.00088 0.01017
Pb1 -0.00019 -0.00013 -0.00079
Pb2 -0.00026 0.00199 -0.00242

Br8 moved by -0.01500 0.00001 0.00000
Li1 0.00060 0.00019 -0.00060
Li2 0.00006 0.00226 -0.00041
Al1 -0.00117 -0.00107 0.00218
Al2 0.00099 0.00014 -0.00022
Br1 0.00037 -0.00059 -0.00041
Br2 0.00131 0.00056 -0.00099
Br3 -0.00101 0.00204 -0.00012
Br4 -0.00195 -0.00183 -0.00409
Br5 -0.00093 -0.00077 -0.00333
Br6 -0.01120 -0.00333 0.00060
Br7 0.00066 0.00168 0.00051
Br8 0.06346 -0.02324 0.00704
Br9 -0.01330 -0.00047 0.00152
Br10 -0.00044 0.00104 -0.00037
Br11 0.00271 0.00137 0.00460
Br12 -0.00082 -0.00233 0.00019
Br13 0.00205 -0.00137 -0.00053
Br14 0.00046 0.00171 0.00023
Br15 -0.00628 0.00031 -0.00101
Br16 -0.00014 0.00041 0.00173
Br17 0.00020 0.00235 -0.00076
Br18 -0.00105 0.00024 0.00027
Er1 -0.02671 0.02028 0.00572
Er2 -0.00689 0.00021 -0.01118
Pb1 -0.00031 -0.00025 0.00031
Pb2 -0.00066 0.00042 -0.00086

Br8 moved by 0.00014 0.01500 0.00000
Li1 0.00085 0.00046 -0.00048
Li2 -0.00046 0.00177 0.00186
Al1 -0.00132 -0.00090 0.00152
Al2 0.00094 0.00015 -0.00052
Br1 0.00040 0.00028 -0.00186
Br2 0.00125 0.00061 -0.00078
Br3 -0.00111 0.00195 -0.00013
Br4 -0.00005 -0.00111 0.00003
Br5 0.00000 -0.00018 -0.00102
Br6 0.00070 0.00140 0.00287
Br7 -0.00208 0.00926 0.00041
Br8 0.02179 -0.04185 -0.02035
Br9 -0.00182 -0.00118 -0.00083
Br10 -0.00031 0.00113 -0.00052
Br11 0.00039 0.00022 0.00482
Br12 -0.00077 -0.00232 0.00024
Br13 0.00208 -0.00134 -0.00045
Br14 -0.00046 0.00131 -0.00217
Br15 -0.00095 -0.00069 -0.00013
Br16 -0.00009 0.00038 0.00188
Br17 0.00026 0.00250 -0.00056
Br18 -0.00122 0.00014 0.00069
Er1 -0.02112 0.02053 0.00590
Er2 0.00334 0.00634 0.01054
Pb1 -0.00029 -0.00048 -0.00005
Pb2 0.00009 0.00163 -0.00092

Br8 moved by -0.00014 -0.01500 0.00000
Li1 0.00029 0.00046 -0.00193
Li2 0.00067 -0.00045 -0.00041
Al1 -0.00073 -0.00115 0.00163
Al2 0.00113 0.00027 -0.00049
Br1 0.00015 -0.00138 0.00116
Br2 0.00142 0.00048 -0.00062
Br3 -0.00120 0.00170 -0.00004
Br4 0.00045 -0.00133 0.00090
Br5 -0.00097 -0.00069 -0.00307
Br6 0.00011 -0.00394 -0.00359
Br7 0.00208 -0.01141 0.00214
Br8 -0.02201 0.04186 0.02435
Br9 -0.00001 0.00181 0.00201
Br10 0.00079 -0.00049 -0.00067
Br11 0.00214 0.00014 -0.00447
Br12 -0.00093 -0.00234 0.00034
Br13 0.00186 -0.00134 -0.00036
Br14 0.00089 0.00032 0.00426
Br15 -0.00001 -0.00016 0.00231
Br16 0.00006 0.00036 0.00180
Br17 0.00007 0.00221 -0.00070
Br18 -0.00121 0.00031 0.00081
Er1 0.02054 -0.01886 -0.01035
Er2 -0.00431 -0.00727 -0.01225
Pb1 -0.00022 0.00012 -0.00042
Pb2 -0.00102 0.00076 -0.00235

Br8 moved by 0.00276 0.00152 0.01467
Li1 0.00046 0.00101 -0.00147
Li2 0.00188 0.00392 0.00165
Al1 -0.00090 -0.00055 -0.00142
Al2 0.00173 0.00024 -0.00258
Br1 -0.00018 -0.00346 0.00306
Br2 0.00114 0.00042 0.00085
Br3 -0.00161 0.00164 0.00038
Br4 0.00281 -0.00056 0.00852
Br5 0.00097 0.00031 0.00169
Br6 0.00493 0.00160 -0.00142
Br7 0.00128 -0.00163 -0.00080
Br8 -0.01634 -0.02201 -0.07717
Br9 0.00369 -0.00017 -0.00117
Br10 -0.00013 0.00060 0.00028
Br11 -0.00361 0.00516 0.00573
Br12 -0.00116 -0.00231 0.00074
Br13 0.00170 -0.00172 0.00006
Br14 0.00044 -0.00144 0.00435
Br15 0.00102 -0.00216 0.00031
Br16 0.00003 0.00049 0.00272
Br17 0.00008 0.00258 0.00026
Br18 -0.00172 0.00021 0.00278
Er1 -0.01297 0.00853 0.01460
Er2 0.01582 0.00608 0.04585
Pb1 0.00078 0.00080 -0.00281
Pb2 -0.00015 0.00240 -0.00497

Br8 moved by -0.00276 -0.00152 -0.01467
Li1 0.00067 -0.00010 -0.00096
Li2 -0.00171 -0.00272 -0.00019
Al1 -0.00114 -0.00151 0.00455
Al2 0.00035 0.00018 0.00156
Br1 0.00073 0.00241 -0.00380
Br2 0.00153 0.00067 -0.00224
Br3 -0.00071 0.00200 -0.00054
Br4 -0.00236 -0.00185 -0.00738
Br5 -0.00199 -0.00124 -0.00588
Br6 -0.00408 -0.00418 0.00062
Br7 -0.00111 -0.00067 0.00338
Br8 0.01356 0.02183 0.07821
Br9 -0.00543 0.00078 0.00230
Br10 0.00060 0.00006 -0.00142
Br11 0.00605 -0.00467 -0.00527
Br12 -0.00055 -0.00235 -0.00016
Br13 0.00223 -0.00097 -0.00086
Br14 -0.00003 0.00303 -0.00227
Br15 -0.00204 0.00135 0.00187
Br16 -0.00006 0.00025 0.00096
Br17 0.00024 0.00212 -0.00151
Br18 -0.00072 0.00024 -0.00126
Er1 0.01317 -0.00707 -0.01939
Er2 -0.01513 -0.00646 -0.04429
Pb1 -0.00130 -0.00118 0.00230
Pb2 -0.00076 0.00003 0.00169

Br9 moved by 0.01500 -0.00001 0.00000
Li1 0.00053 0.00024 -0.00047
Li2 -0.00022 0.00064 0.00044
Al1 -0.00125 -0.00109 0.00276
Al2 0.00063 0.00009 0.00032
Br1 0.00035 -0.00046 -0.00087
Br2 0.00137 0.00059 -0.00130
Br3 -0.00092 0.00204 -0.00028
Br4 -0.00007 -0.00162 -0.00238
Br5 -0.00058 -0.00045 -0.00250
Br6 -0.00099 -0.00492 0.00113
Br7 0.00422 0.00214 -0.00078
Br8 0.01185 -0.00087 0.00436
Br9 -0.06584 0.00703 0.02476
Br10 0.00012 0.00060 -0.00096
Br11 0.01408 -0.00039 0.00355
Br12 -0.00067 -0.00236 -0.00003
Br13 0.00208 -0.00129 -0.00063
Br14 0.00425 0.00324 -0.00262
Br15 -0.00125 0.00044 -0.00019
Br16 0.00000 0.00020 0.00175
Br17 0.00031 0.00239 -0.00096
Br18 -0.00102 0.00022 -0.00007
Er1 0.00503 0.00995 -0.00921
Er2 0.02857 -0.01651 -0.01745
Pb1 -0.00030 -0.00031 0.00122
Pb2 -0.00028 0.00049 0.00042

Br9 moved by -0.01500 0.00001 0.00000
Li1 0.00061 0.00067 -0.00194
Li2 0.00035 0.00053 0.00109
Al1 -0.00080 -0.00095 0.00037
Al2 0.00145 0.00034 -0.00135
Br1 0.00020 -0.00064 0.00018
Br2 0.00129 0.00050 -0.00009
Br3 -0.00141 0.00161 0.00012
Br4 0.00053 -0.00081 0.00340
Br5 -0.00038 -0.00042 -0.00156
Br6 0.00178 0.00230 -0.00188
Br7 -0.00405 -0.00442 0.00333
Br8 -0.01298 0.00118 -0.00051
Br9 0.06606 -0.00844 -0.02457
Br10 0.00034 0.00007 -0.00018
Br11 -0.01163 0.00087 -0.00321
Br12 -0.00104 -0.00230 0.00061
Br13 0.00186 -0.00139 -0.00017
Br14 -0.00391 -0.00166 0.00477
Br15 0.00027 -0.00132 0.00239
Br16 -0.00004 0.00054 0.00192
Br17 0.00002 0.00232 -0.00029
Br18 -0.00142 0.00023 0.00159
Er1 -0.00464 -0.00788 0.00442
Er2 -0.03161 0.01719 0.01704
Pb1 -0.00022 -0.00006 -0.00173
Pb2 -0.00065 0.00192 -0.00373

Br9 moved by 0.00014 0.01500 0.00000
Li1 0.00071 0.00002 -0.00062
Li2 0.00020 0.00054 0.00154
Al1 -0.00109 -0.00095 0.00202
Al2 0.00181 0.00050 0.00061
Br1 0.00048 -0.00032 -0.00071
Br2 0.00136 0.00054 -0.00125
Br3 -0.00148 0.00196 -0.00022
Br4 0.00001 -0.00178 0.00227
Br5 -0.00044 -0.00045 -0.00237
Br6 -0.00327 0.01013 -0.00050
Br7 0.00222 0.00631 -0.00056
Br8 0.00033 -0.00144 0.00155
Br9 0.00577 -0.08698 0.00560
Br10 0.00062 0.00079 0.00003
Br11 0.00317 0.00284 0.00225
Br12 -0.00077 -0.00250 0.00007
Br13 0.00200 -0.00138 -0.00050
Br14 0.00234 0.00033 -0.00110
Br15 -0.00080 0.00071 -0.00253
Br16 -0.00049 0.00068 -0.00045
Br17 0.00016 0.00238 -0.00071
Br18 -0.00113 0.00012 0.00047
Er1 0.01678 0.04315 -0.01430
Er2 -0.02732 0.02291 0.00981
Pb1 -0.00064 -0.00031 -0.00003
Pb2 -0.00052 0.00221 -0.00036

Br9 moved by -0.00014 -0.01500 0.00000
Li1 0.00044 0.00089 -0.00178
Li2 -0.00007 0.00066 -0.00001
Al1 -0.00097 -0.00109 0.00112
Al2 0.00024 -0.00008 -0.00164
Br1 0.00007 -0.00079 0.00003
Br2 0.00130 0.00055 -0.00015
Br3 -0.00083 0.00169 0.00005
Br4 0.00042 -0.00065 -0.00131
Br5 -0.00051 -0.00042 -0.00170
Br6 0.00389 -0.01256 -0.00024
Br7 -0.00203 -0.00851 0.00308
Br8 -0.00139 0.00159 0.00244
Br9 -0.00829 0.08520 -0.00376
Br10 -0.00017 -0.00013 -0.00121
Br11 -0.00055 -0.00246 -0.00190
Br12 -0.00093 -0.00215 0.00051
Br13 0.00194 -0.00130 -0.00030
Br14 -0.00194 0.00132 0.00316
Br15 -0.00017 -0.00157 0.00468
Br16 0.00047 0.00006 0.00418
Br17 0.00017 0.00234 -0.00054
Br18 -0.00131 0.00033 0.00104
Er1 -0.01513 -0.03940 0.00865
Er2 0.02562 -0.02361 -0.01103
Pb1 0.00014 -0.00007 -0.00044
Pb2 -0.00040 0.00017 -0.00293

Br9 moved by 0.00276 0.00152 0.01467
Li1 0.00100 0.00114 -0.00144
Li2 -0.00014 0.00101 0.00111
Al1 -0.00070 -0.00089 0.00033
Al2 0.00123 0.00003 -0.00155
Br1 0.00019 -0.00076 0.00007
Br2 0.00119 0.00059 0.00014
Br3 -0.00138 0.00174 0.00007
Br4 -0.00190 -0.00007 0.00431
Br5 -0.00037 -0.00048 -0.00164
Br6 0.00084 -0.00047 -0.00299
Br7 -0.00112 -0.00204 0.00225
Br8 0.00093 -0.00162 0.00096
Br9 0.01189 -0.00254 -0.02370
Br10 0.00095 0.00040 0.00100
Br11 0.00142 0.00373 0.00025
Br12 -0.00103 -0.00231 0.00045
Br13 0.00183 -0.00139 -0.00019
Br14 -0.00131 0.00005 0.00174
Br15 -0.00111 -0.00472 0.00502
Br16 0.00024 -0.00092 0.00435
Br17 0.00000 0.00228 -0.00024
Br18 -0.00143 0.00016 0.00162
Er1 -0.00126 -0.00076 0.00409
Er2 -0.00963 0.00551 0.00908
Pb1 -0.00038 0.00005 -0.00183
Pb2 0.00004 0.00228 -0.00323

Br9 moved by -0.00276 -0.00152 -0.01467
Li1 0.00013 -0.00024 -0.00098
Li2 0.00029 0.00016 0.00040
Al1 -0.00135 -0.00116 0.00281
Al2 0.00084 0.00039 0.00053
Br1 0.00036 -0.00035 -0.00076
Br2 0.00147 0.00050 -0.00154
Br3 -0.00093 0.00191 -0.00024
Br4 0.00226 -0.00231 -0.00321
Br5 -0.00059 -0.00039 -0.00241
Br6 -0.00007 -0.00218 0.00224
Br7 0.00124 -0.00024 0.00032
Br8 -0.00209 0.00183 0.00301
Br9 -0.01361 0.00343 0.02493
Br10 -0.00052 0.00024 -0.00222
Br11 0.00119 -0.00332 0.00009
Br12 -0.00068 -0.00235 0.00013
Br13 0.00211 -0.00129 -0.00061
Br14 0.00172 0.00158 0.00030
Br15 0.00017 0.00399 -0.00296
Br16 -0.00027 0.00160 -0.00059
Br17 0.00033 0.00244 -0.00101
Br18 -0.00101 0.00029 -0.00010
Er1 0.00140 0.00207 -0.00861
Er2 0.00872 -0.00634 -0.01080
Pb1 -0.00013 -0.00043 0.00134
Pb2 -0.00096 0.00014 -0.00005

Br10 moved by 0.01500 -0.00001 0.00000
Li1 0.00109 -0.00081 -0.00107
Li2 0.00460 0.00521 0.00048
Al1 -0.00238 -0.00268 0.00333
Al2 0.00215 0.00058 -0.00183
Br1 0.00436 0.00390 0.00129
Br2 0.00113 0.00157 0.00181
Br3 -0.00141 0.00175 -0.00004
Br4 0.00025 -0.00135 0.00112
Br5 0.00820 0.00109 -0.00288
Br6 0.00028 -0.00158 0.00003
Br7 0.00431 -0.00108 0.00134
Br8 0.00011 -0.00046 0.00154
Br9 -0.00103 0.00070 0.00132
Br10 -0.03767 -0.00720 -0.02140
Br11 0.00143 0.00019 0.00054
Br12 -0.00111 -0.00238 0.00039
Br13 0.00189 -0.00112 -0.00114
Br14 0.00023 0.00060 0.00166
Br15 0.00075 -0.00389 0.00247
Br16 0.00002 0.00032 0.00242
Br17 0.00058 0.00217 -0.00433
Br18 0.00001 -0.00017 0.00112
Er1 -0.00120 0.00050 -0.00412
Er2 0.00018 -0.00013 -0.00180
Pb1 0.01390 0.00284 0.02048
Pb2 -0.00069 0.00141 -0.00272

Br10 moved by -0.01500 0.00001 0.00000
Li1 0.00044 0.00144 -0.00140
Li2 -0.00449 -0.00422 0.00112
Al1 0.00033 0.00064 -0.00015
Al2 -0.00007 -0.00015 0.00080
Br1 -0.00384 -0.00507 -0.00204
Br2 0.00153 -0.00048 -0.00319
Br3 -0.00091 0.00190 -0.00012
Br4 0.00017 -0.00108 -0.00012
Br5 -0.00908 -0.00188 -0.00135
Br6 0.00046 -0.00100 -0.00079
Br7 -0.00417 -0.00120 0.00128
Br8 -0.00123 0.00066 0.00243
Br9 -0.00081 -0.00008 -0.00015
Br10 0.03785 0.00840 0.02096
Br11 0.00110 0.00019 -0.00022
Br12 -0.00060 -0.00228 0.00019
Br13 0.00204 -0.00156 0.00034
Br14 0.00018 0.00102 0.00039
Br15 -0.00174 0.00306 -0.00031
Br16 -0.00006 0.00042 0.00127
Br17 -0.00025 0.00253 0.00305
Br18 -0.00244 0.00062 0.00040
Er1 0.00142 0.00105 -0.00051
Er2 -0.00110 -0.00062 0.00026
Pb1 -0.01451 -0.00330 -0.02157
Pb2 -0.00023 0.00099 -0.00057

Br10 moved by 0.00014 0.01500 0.00000
Li1 -0.00223 0.00448 -0.00037
Li2 0.00438 0.00994 -0.00115
Al1 -0.00222 0.00001 0.00373
Al2 0.00095 0.00011 -0.00017
Br1 0.00440 0.00155 0.00380
Br2 0.00129 0.00037 -0.00132
Br3 -0.00111 0.00192 -0.00014
Br4 0.00019 -0.00111 0.00027
Br5 0.00112 -0.00060 -0.00451
Br6 0.00034 -0.00072 -0.00120
Br7 0.00040 -0.00107 0.00092
Br8 -0.00127 0.00092 0.00232
Br9 -0.00065 0.00077 0.00058
Br10 -0.00793 -0.03560 -0.00899
Br11 0.00108 0.00029 0.00000
Br12 -0.00079 -0.00236 0.00028
Br13 0.00216 -0.00053 -0.00272
Br14 0.00021 0.00091 0.00080
Br15 -0.00392 0.01004 -0.00139
Br16 -0.00005 0.00038 0.00167
Br17 -0.00018 0.00150 0.00075
Br18 -0.00090 -0.00002 0.00055
Er1 0.00135 0.00093 -0.00030
Er2 -0.00074 -0.00076 -0.00055
Pb1 0.00461 0.00755 0.00844
Pb2 -0.00047 0.00110 -0.00129

Br10 moved by -0.00014 -0.01500 0.00000
Li1 0.00354 -0.00362 -0.00205
Li2 -0.00464 -0.00937 0.00296
Al1 0.00015 -0.00203 -0.00057
Al2 0.00113 0.00032 -0.00088
Br1 -0.00394 -0.00270 -0.00454
Br2 0.00137 0.00074 -0.00003
Br3 -0.00121 0.00173 -0.00002
Br4 0.00024 -0.00132 0.00074
Br5 -0.00207 -0.00029 0.00043
Br6 0.00041 -0.00187 0.00046
Br7 -0.00025 -0.00115 0.00162
Br8 0.00014 -0.00071 0.00167
Br9 -0.00118 -0.00015 0.00060
Br10 0.00847 0.03694 0.00736
Br11 0.00145 0.00010 0.00033
Br12 -0.00091 -0.00230 0.00031
Br13 0.00179 -0.00213 0.00187
Br14 0.00020 0.00072 0.00126
Br15 0.00311 -0.01106 0.00362
Br16 0.00002 0.00037 0.00202
Br17 0.00051 0.00322 -0.00199
Br18 -0.00152 0.00046 0.00097
Er1 -0.00113 0.00058 -0.00435
Er2 -0.00017 0.00001 -0.00102
Pb1 -0.00503 -0.00778 -0.00871
Pb2 -0.00045 0.00131 -0.00202

Br10 moved by 0.00276 0.00152 0.01467
Li1 -0.00401 0.00274 0.00437
Li2 0.00226 0.00375 0.00339
Al1 -0.00108 0.00041 0.00434
Al2 0.00257 0.00090 -0.00457
Br1 0.00375 0.00420 -0.00379
Br2 0.00089 0.00220 0.00461
Br3 -0.00169 0.00158 0.00054
Br4 0.00042 -0.00187 0.00298
Br5 0.00132 -0.00188 -0.00434
Br6 0.00021 -0.00371 0.00219
Br7 0.00087 -0.00315 0.00223
Br8 -0.00072 0.00016 0.00280
Br9 -0.00128 0.00105 0.00236
Br10 -0.02737 -0.01236 -0.07034
Br11 0.00156 0.00023 0.00142
Br12 -0.00137 -0.00236 0.00094
Br13 0.00144 -0.00250 0.00034
Br14 0.00035 -0.00009 0.00344
Br15 0.00063 -0.00213 -0.00042
Br16 0.00015 0.00041 0.00353
Br17 -0.00201 0.00264 0.00210
Br18 0.00083 -0.00102 0.00229
Er1 -0.00078 0.00256 -0.00387
Er2 0.00088 0.00133 -0.00546
Pb1 0.02269 0.00498 0.05523
Pb2 -0.00052 0.00194 -0.00629

Br10 moved by -0.00276 -0.00152 -0.01467
Li1 0.00521 -0.00184 -0.00675
Li2 -0.00213 -0.00258 -0.00182
Al1 -0.00093 -0.00246 -0.00130
Al2 -0.00051 -0.00048 0.00356
Br1 -0.00323 -0.00535 0.00316
Br2 0.00178 -0.00113 -0.00606
Br3 -0.00062 0.00207 -0.00070
Br4 -0.00001 -0.00056 -0.00198
Br5 -0.00235 0.00102 0.00036
Br6 0.00054 0.00107 -0.00290
Br7 -0.00069 0.00091 0.00032
Br8 -0.00040 0.00004 0.00115
Br9 -0.00052 -0.00040 -0.00114
Br10 0.02960 0.01345 0.07238
Br11 0.00097 0.00016 -0.00111
Br12 -0.00033 -0.00230 -0.00036
Br13 0.00250 -0.00016 -0.00116
Br14 0.00006 0.00172 -0.00140
Br15 -0.00164 0.00136 0.00252
Br16 -0.00019 0.00033 0.00015
Br17 0.00239 0.00205 -0.00342
Br18 -0.00331 0.00150 -0.00078
Er1 0.00101 -0.00103 -0.00067
Er2 -0.00178 -0.00208 0.00395
Pb1 -0.02501 -0.00579 -0.05900
Pb2 -0.00039 0.00047 0.00302

Br11 moved by 0.01500 -0.00001 0.00000
Li1 0.00063 0.00085 -0.00161
Li2 -0.00016 0.00040 0.00099
Al1 -0.00065 -0.00101 0.00096
Al2 0.00145 0.00026 -0.00065
Br1 0.00027 -0.00063 -0.00006
Br2 0.00138 0.00052 -0.00043
Br3 -0.00131 0.00168 0.00039
Br4 0.00620 -0.00270 0.00447
Br5 -0.00047 -0.00044 -0.00174
Br6 0.01075 -0.00021 -0.00183
Br7 -0.00081 -0.00216 0.00248
Br8 -0.00200 -0.00076 -0.00259
Br9 0.01199 0.00200 -0.00194
Br10 0.00039 0.00015 -0.00029
Br11 -0.06802 0.02712 -0.00186
Br12 -0.00076 -0.00239 0.00038
Br13 0.00184 -0.00128 -0.00023
Br14 0.00048 -0.00223 0.00259
Br15 0.00279 -0.00039 0.00552
Br16 0.00149 -0.00145 0.00077
Br17 0.00006 0.00228 -0.00046
Br18 -0.00141 0.00023 0.00124
Er1 0.00415 -0.00065 0.00709
Er2 0.03282 -0.02165 -0.00877
Pb1 -0.00030 -0.00001 -0.00097
Pb2 -0.00077 0.00247 -0.00342

Br11 moved by -0.01500 0.00001 0.00000
Li1 0.00050 0.00005 -0.00081
Li2 0.00031 0.00078 0.00055
Al1 -0.00141 -0.00104 0.00217
Al2 0.00061 0.00017 -0.00038
Br1 0.00028 -0.00047 -0.00063
Br2 0.00129 0.00057 -0.00097
Br3 -0.00101 0.00196 -0.00056
Br4 -0.00571 0.00020 -0.00334
Br5 -0.00048 -0.00043 -0.00231
Br6 -0.01001 -0.00233 0.00094
Br7 0.00097 -0.00009 0.00012
Br8 0.00085 0.00096 0.00658
Br9 -0.01373 -0.00147 0.00302
Br10 0.00006 0.00052 -0.00087
Br11 0.06833 -0.02501 0.00348
Br12 -0.00094 -0.00227 0.00021
Br13 0.00210 -0.00141 -0.00057
Br14 -0.00011 0.00384 -0.00054
Br15 -0.00376 -0.00045 -0.00333
Br16 -0.00155 0.00224 0.00294
Br17 0.00027 0.00244 -0.00079
Br18 -0.00103 0.00023 0.00028
Er1 -0.00406 0.00211 -0.01222
Er2 -0.03143 0.01929 0.00640
Pb1 -0.00021 -0.00036 0.00049
Pb2 -0.00012 -0.00005 0.00013

Br11 moved by 0.00014 0.01500 0.00000
Li1 0.00096 0.00070 -0.00073
Li2 -0.00009 0.00118 0.00102
Al1 -0.00107 -0.00101 0.00154
Al2 0.00110 0.00021 -0.00046
Br1 0.00037 -0.00074 -0.00043
Br2 0.00121 0.00056 -0.00066
Br3 -0.00101 0.00240 0.00066
Br4 -0.00076 -0.00161 -0.00115
Br5 -0.00049 -0.00042 -0.00216
Br6 0.00004 -0.00258 -0.00164
Br7 -0.00029 0.00025 -0.00375
Br8 -0.00174 0.00015 0.00716
Br9 -0.00144 0.00296 0.00399
Br10 0.00023 0.00042 -0.00054
Br11 0.02620 -0.03590 -0.02004
Br12 -0.00093 -0.00228 0.00012
Br13 0.00196 -0.00135 -0.00038
Br14 -0.00166 0.00819 -0.00107
Br15 -0.00073 -0.00007 0.00089
Br16 -0.00206 0.00219 0.00314
Br17 0.00017 0.00241 -0.00057
Br18 -0.00118 0.00017 0.00068
Er1 0.00297 0.00689 0.00711
Er2 -0.02174 0.01636 0.00793
Pb1 -0.00028 -0.00021 -0.00031
Pb2 0.00026 0.00113 -0.00033

Br11 moved by -0.00014 -0.01500 0.00000
Li1 0.00019 0.00022 -0.00169
Li2 0.00023 0.00000 0.00051
Al1 -0.00098 -0.00103 0.00158
Al2 0.00097 0.00020 -0.00057
Br1 0.00018 -0.00037 -0.00025
Br2 0.00145 0.00053 -0.00072
Br3 -0.00131 0.00126 -0.00081
Br4 0.00118 -0.00081 0.00214
Br5 -0.00046 -0.00045 -0.00190
Br6 0.00072 -0.00002 0.00087
Br7 0.00042 -0.00247 0.00623
Br8 0.00064 0.00007 -0.00324
Br9 -0.00043 -0.00239 -0.00286
Br10 0.00023 0.00024 -0.00061
Br11 -0.02454 0.03620 0.02034
Br12 -0.00078 -0.00237 0.00047
Br13 0.00198 -0.00134 -0.00042
Br14 0.00219 -0.00664 0.00314
Br15 -0.00020 -0.00078 0.00134
Br16 0.00196 -0.00139 0.00059
Br17 0.00016 0.00231 -0.00067
Br18 -0.00126 0.00028 0.00085
Er1 -0.00268 -0.00519 -0.01151
Er2 0.02156 -0.01717 -0.00963
Pb1 -0.00022 -0.00016 -0.00019
Pb2 -0.00117 0.00126 -0.00297

Br11 moved by 0.00276 0.00152 0.01467
Li1 0.00067 0.00108 -0.00238
Li2 0.00010 0.00124 0.00076
Al1 -0.00070 -0.00100 -0.00107
Al2 0.00243 0.00045 -0.00208
Br1 0.00013 -0.00108 0.00071
Br2 0.00090 0.00046 0.00068
Br3 -0.00109 0.00297 0.00228
Br4 0.00373 -0.00367 0.00150
Br5 -0.00034 -0.00045 -0.00085
Br6 0.00376 -0.00156 -0.00229
Br7 -0.00028 -0.00471 0.00572
Br8 -0.00524 0.00447 0.00744
Br9 0.00464 0.00288 -0.00025
Br10 0.00063 0.00014 0.00070
Br11 -0.01043 -0.01830 -0.07951
Br12 -0.00116 -0.00278 0.00075
Br13 0.00174 -0.00138 0.00018
Br14 0.00149 0.00035 -0.00028
Br15 0.00325 -0.00051 0.00836
Br16 -0.00111 0.00146 0.00306
Br17 -0.00008 0.00241 0.00021
Br18 -0.00156 0.00019 0.00230
Er1 0.01457 0.00637 0.04394
Er2 -0.01563 0.00850 0.01723
Pb1 -0.00002 0.00013 -0.00329
Pb2 -0.00038 0.00230 -0.00383

Br11 moved by -0.00276 -0.00152 -0.01467
Li1 0.00047 -0.00018 -0.00004
Li2 0.00005 -0.00006 0.00074
Al1 -0.00137 -0.00105 0.00420
Al2 -0.00035 -0.00002 0.00107
Br1 0.00042 -0.00003 -0.00139
Br2 0.00176 0.00063 -0.00208
Br3 -0.00121 0.00074 -0.00233
Br4 -0.00322 0.00120 -0.00050
Br5 -0.00061 -0.00042 -0.00320
Br6 -0.00309 -0.00103 0.00158
Br7 0.00042 0.00255 -0.00324
Br8 0.00422 -0.00439 -0.00362
Br9 -0.00658 -0.00228 0.00147
Br10 -0.00017 0.00053 -0.00185
Br11 0.01470 0.01890 0.08300
Br12 -0.00055 -0.00189 -0.00016
Br13 0.00220 -0.00131 -0.00098
Br14 -0.00110 0.00133 0.00227
Br15 -0.00427 -0.00034 -0.00633
Br16 0.00106 -0.00070 0.00062
Br17 0.00042 0.00231 -0.00145
Br18 -0.00088 0.00026 -0.00079
Er1 -0.01599 -0.00513 -0.05178
Er2 0.01470 -0.00921 -0.01857
Pb1 -0.00049 -0.00050 0.00280
Pb2 -0.00054 0.00011 0.00059

Br12 moved by 0.01500 -0.00001 0.00000
Li1 0.00051 0.00040 -0.00108
Li2 0.00006 0.00051 0.00108
Al1 -0.00088 -0.00160 0.00176
Al2 0.01499 0.01777 -0.00341
Br1 0.00037 -0.00050 -0.00073
Br2 0.00758 0.00807 -0.00355
Br3 -0.00135 -0.00144 0.00013
Br4 0.00165 0.00009 0.00080
Br5 -0.00043 -0.00043 -0.00218
Br6 0.00056 -0.00105 -0.00048
Br7 0.00010 -0.00105 0.00100
Br8 -0.00059 0.00017 0.00167
Br9 -0.00073 0.00038 0.00036
Br10 -0.00003 0.00040 -0.00107
Br11 0.00136 0.00011 -0.00016
Br12 -0.04384 -0.02392 0.00023
Br13 0.00195 -0.00134 -0.00043
Br14 0.00097 0.00091 -0.00082
Br15 -0.00058 -0.00039 0.00075
Br16 0.01210 0.00341 0.00566
Br17 0.00045 0.00184 0.00099
Br18 0.00149 0.00092 0.00084
Er1 0.00026 0.00058 -0.00153
Er2 -0.00089 -0.00137 0.00016
Pb1 -0.00010 -0.00001 0.00144
Pb2 0.00500 -0.00247 -0.00142

Br12 moved by -0.01500 0.00001 0.00000
Li1 0.00064 0.00051 -0.00132
Li2 0.00008 0.00066 0.00045
Al1 -0.00116 -0.00042 0.00138
Al2 -0.01283 -0.01771 0.00227
Br1 0.00018 -0.00060 0.00005
Br2 -0.00489 -0.00708 0.00223
Br3 -0.00101 0.00517 -0.00028
Br4 -0.00128 -0.00246 0.00015
Br5 -0.00053 -0.00044 -0.00189
Br6 0.00019 -0.00154 -0.00028
Br7 0.00004 -0.00118 0.00155
Br8 -0.00053 0.00002 0.00229
Br9 -0.00110 0.00023 0.00081
Br10 0.00048 0.00027 -0.00009
Br11 0.00117 0.00027 0.00048
Br12 0.04099 0.02002 0.00066
Br13 0.00198 -0.00135 -0.00038
Br14 -0.00058 0.00071 0.00284
Br15 -0.00039 -0.00045 0.00141
Br16 -0.01193 -0.00280 -0.00207
Br17 -0.00013 0.00286 -0.00224
Br18 -0.00393 -0.00043 0.00075
Er1 -0.00003 0.00095 -0.00308
Er2 -0.00003 0.00062 -0.00168
Pb1 -0.00041 -0.00037 -0.00191
Pb2 -0.00498 0.00455 -0.00208

Br12 moved by 0.00014 0.01500 0.00000
Li1 0.00057 0.00049 -0.00123
Li2 0.00009 0.00061 0.00064
Al1 -0.00208 0.00004 -0.00114
Al2 0.02684 0.10335 0.00693
Br1 0.00009 -0.00083 -0.00040
Br2 0.00750 0.00525 -0.00444
Br3 -0.00567 0.01400 0.00084
Br4 -0.00042 -0.00183 -0.00002
Br5 -0.00030 -0.00069 -0.00179
Br6 0.00039 -0.00108 -0.00018
Br7 0.00006 -0.00111 0.00128
Br8 -0.00056 0.00010 0.00200
Br9 -0.00095 0.00013 0.00063
Br10 0.00018 0.00030 -0.00060
Br11 0.00121 0.00023 -0.00029
Br12 -0.02213 -0.14052 -0.01312
Br13 0.00204 -0.00038 0.00203
Br14 -0.00004 0.00023 0.00148
Br15 -0.00047 -0.00039 0.00130
Br16 0.00659 0.00477 0.00660
Br17 -0.00036 0.00190 -0.00170
Br18 0.00008 0.00016 0.00195
Er1 0.00049 0.00081 -0.00241
Er2 -0.00080 -0.00001 -0.00009
Pb1 0.00018 0.00138 -0.00029
Pb2 -0.01252 0.01310 0.00203

Br12 moved by -0.00014 -0.01500 0.00000
Li1 0.00058 0.00042 -0.00118
Li2 0.00005 0.00057 0.00088
Al1 0.00002 -0.00204 0.00426
Al2 -0.02731 -0.11028 -0.00861
Br1 0.00045 -0.00027 -0.00029
Br2 -0.00494 -0.00421 0.00308
Br3 0.00347 -0.01055 -0.00103
Br4 0.00085 -0.00062 0.00101
Br5 -0.00065 -0.00018 -0.00227
Br6 0.00036 -0.00152 -0.00057
Br7 0.00007 -0.00111 0.00127
Br8 -0.00055 0.00009 0.00197
Br9 -0.00088 0.00048 0.00054
Br10 0.00028 0.00036 -0.00056
Br11 0.00132 0.00015 0.00060
Br12 0.02289 0.14339 0.01443
Br13 0.00190 -0.00230 -0.00278
Br14 0.00044 0.00138 0.00058
Br15 -0.00049 -0.00045 0.00087
Br16 -0.00675 -0.00403 -0.00296
Br17 0.00069 0.00281 0.00044
Br18 -0.00251 0.00028 -0.00042
Er1 -0.00026 0.00073 -0.00222
Er2 -0.00012 -0.00072 -0.00144
Pb1 -0.00069 -0.00173 -0.00019
Pb2 0.01179 -0.01065 -0.00541

Br12 moved by 0.00276 0.00152 0.01467
Li1 0.00048 0.00054 -0.00206
Li2 0.00008 0.00069 0.00017
Al1 -0.00176 -0.00225 0.00089
Al2 0.00865 0.02337 0.01026
Br1 0.00038 -0.00076 0.00005
Br2 -0.00158 -0.00217 -0.00162
Br3 -0.00164 0.00290 -0.00207
Br4 0.00118 -0.00150 0.00068
Br5 -0.00040 -0.00025 -0.00178
Br6 0.00023 -0.00117 0.00004
Br7 0.00002 -0.00123 0.00169
Br8 -0.00046 0.00007 0.00236
Br9 -0.00120 0.00009 0.00079
Br10 0.00027 0.00033 -0.00003
Br11 0.00136 0.00002 0.00051
Br12 -0.01113 -0.03430 -0.02379
Br13 0.00209 0.00034 0.00174
Br14 -0.00188 0.00097 0.00302
Br15 -0.00036 -0.00048 0.00181
Br16 0.00736 0.00806 0.00625
Br17 0.00167 0.00113 0.00375
Br18 -0.00023 0.00046 0.00115
Er1 0.00036 0.00094 -0.00359
Er2 -0.00036 0.00063 -0.00138
Pb1 0.00039 -0.00012 -0.00163
Pb2 -0.00352 0.00369 0.00281

Br12 moved by -0.00276 -0.00152 -0.01467
Li1 0.00066 0.00037 -0.00036
Li2 0.00007 0.00049 0.00135
Al1 -0.00029 0.00020 0.00224
Al2 -0.00647 -0.02277 -0.01093
Br1 0.00017 -0.00035 -0.00073
Br2 0.00425 0.00328 0.00018
Br3 -0.00071 0.00081 0.00191
Br4 -0.00078 -0.00092 0.00032
Br5 -0.00055 -0.00062 -0.00227
Br6 0.00052 -0.00142 -0.00079
Br7 0.00011 -0.00100 0.00087
Br8 -0.00065 0.00013 0.00161
Br9 -0.00063 0.00052 0.00038
Br10 0.00018 0.00034 -0.00112
Br11 0.00117 0.00038 -0.00019
Br12 0.00941 0.02946 0.02392
Br13 0.00186 -0.00297 -0.00245
Br14 0.00234 0.00063 -0.00105
Br15 -0.00060 -0.00036 0.00037
Br16 -0.00755 -0.00746 -0.00264
Br17 -0.00128 0.00352 -0.00486
Br18 -0.00217 0.00001 0.00039
Er1 -0.00014 0.00060 -0.00106
Er2 -0.00055 -0.00139 -0.00017
Pb1 -0.00089 -0.00025 0.00114
Pb2 0.00252 -0.00123 -0.00603

Br13 moved by 0.01500 -0.00001 0.00000
Li1 0.00049 0.00165 -0.00152
Li2 0.00014 0.00077 0.00152
Al1 0.09523 -0.06710 0.00221
Al2 0.00133 0.00057 -0.00086
Br1 0.00385 0.00306 -0.00402
Br2 0.00191 -0.00030 0.00047
Br3 -0.00133 0.00176 -0.00023
Br4 0.00004 -0.00130 0.00005
Br5 0.00862 -0.00649 0.00311
Br6 0.00046 -0.00122 -0.00059
Br7 0.00004 -0.00149 0.00118
Br8 -0.00063 0.00021 0.00172
Br9 -0.00081 0.00033 0.00042
Br10 0.00016 0.00052 -0.00112
Br11 0.00114 0.00019 -0.00005
Br12 -0.00087 -0.00226 0.00041
Br13 -0.11649 0.07511 -0.00228
Br14 0.00008 0.00091 0.00054
Br15 -0.00066 -0.00022 0.00101
Br16 0.00015 0.00028 0.00194
Br17 0.00015 -0.00188 -0.00033
Br18 0.01035 -0.00450 -0.00473
Er1 0.00042 0.00078 -0.00138
Er2 -0.00044 -0.00050 -0.00006
Pb1 -0.00324 -0.00131 0.00291
Pb2 -0.00009 0.00242 -0.00026

Br13 moved by -0.01500 0.00001 0.00000
Li1 0.00067 -0.00074 -0.00089
Li2 -0.00001 0.00041 0.00000
Al1 -0.09257 0.06048 0.00102
Al2 0.00070 -0.00015 -0.00015
Br1 -0.00337 -0.00419 0.00338
Br2 0.00074 0.00141 -0.00189
Br3 -0.00099 0.00188 0.00007
Br4 0.00038 -0.00113 0.00095
Br5 -0.00947 0.00552 -0.00708
Br6 0.00029 -0.00137 -0.00016
Br7 0.00010 -0.00074 0.00138
Br8 -0.00048 -0.00002 0.00225
Br9 -0.00102 0.00028 0.00075
Br10 0.00031 0.00016 -0.00003
Br11 0.00139 0.00020 0.00038
Br12 -0.00084 -0.00239 0.00018
Br13 0.11567 -0.07305 0.00141
Br14 0.00033 0.00071 0.00150
Br15 -0.00032 -0.00063 0.00113
Br16 -0.00018 0.00046 0.00175
Br17 0.00015 0.00663 -0.00093
Br18 -0.01268 0.00483 0.00612
Er1 -0.00018 0.00076 -0.00323
Er2 -0.00048 -0.00025 -0.00148
Pb1 0.00266 0.00092 -0.00340
Pb2 -0.00081 0.00000 -0.00301

Br13 moved by 0.00014 0.01500 0.00000
Li1 0.00044 0.00010 -0.00037
Li2 0.00038 0.00031 0.00130
Al1 -0.06870 0.06117 -0.00129
Al2 0.00167 -0.00049 -0.00067
Br1 0.00134 0.00395 -0.00291
Br2 0.00061 0.00143 -0.00051
Br3 -0.00112 0.00285 -0.00066
Br4 0.00021 -0.00112 0.00025
Br5 -0.00264 -0.00119 -0.00274
Br6 0.00034 -0.00119 -0.00042
Br7 0.00029 -0.00088 0.00100
Br8 -0.00053 0.00009 0.00159
Br9 -0.00086 0.00026 0.00053
Br10 0.00044 0.00113 -0.00190
Br11 0.00133 0.00018 0.00012
Br12 -0.00085 -0.00136 0.00187
Br13 0.07343 -0.08789 0.00318
Br14 0.00019 0.00096 0.00076
Br15 0.00012 0.00026 0.00269
Br16 -0.00008 0.00041 0.00187
Br17 -0.00306 0.01422 -0.00069
Br18 -0.00281 -0.00127 0.00136
Er1 -0.00042 0.00060 -0.00234
Er2 -0.00043 -0.00041 -0.00015
Pb1 0.00124 0.00703 -0.00038
Pb2 -0.00050 0.00083 -0.00148

Br13 moved by -0.00014 -0.01500 0.00000
Li1 0.00071 0.00079 -0.00206
Li2 -0.00024 0.00086 0.00022
Al1 0.06979 -0.06447 0.00450
Al2 0.00040 0.00089 -0.00034
Br1 -0.00082 -0.00506 0.00226
Br2 0.00203 -0.00030 -0.00092
Br3 -0.00119 0.00081 0.00047
Br4 0.00022 -0.00131 0.00076
Br5 0.00164 0.00038 -0.00133
Br6 0.00041 -0.00140 -0.00033
Br7 -0.00015 -0.00135 0.00155
Br8 -0.00058 0.00010 0.00237
Br9 -0.00096 0.00035 0.00064
Br10 0.00001 -0.00046 0.00075
Br11 0.00121 0.00020 0.00021
Br12 -0.00086 -0.00328 -0.00131
Br13 -0.07233 0.08702 -0.00420
Br14 0.00022 0.00066 0.00128
Br15 -0.00108 -0.00110 -0.00049
Br16 0.00004 0.00034 0.00182
Br17 0.00350 -0.00969 -0.00056
Br18 0.00033 0.00178 0.00019
Er1 0.00064 0.00093 -0.00230
Er2 -0.00049 -0.00034 -0.00139
Pb1 -0.00202 -0.00790 0.00003
Pb2 -0.00042 0.00155 -0.00181

Br13 moved by 0.00276 0.00152 0.01467
Li1 0.00046 0.00108 -0.00098
Li2 0.00035 0.00098 0.00073
Al1 0.01086 -0.00858 0.00967
Al2 -0.00004 -0.00105 0.00007
Br1 0.00040 -0.00070 -0.00067
Br2 0.00181 0.00030 -0.00108
Br3 -0.00138 0.00136 0.00064
Br4 0.00030 -0.00135 0.00103
Br5 0.00760 -0.00487 -0.00011
Br6 0.00022 -0.00142 0.00003
Br7 0.00006 -0.00134 0.00152
Br8 -0.00044 0.00007 0.00233
Br9 -0.00111 0.00021 0.00081
Br10 -0.00049 -0.00181 0.00033
Br11 0.00141 0.00021 0.00066
Br12 -0.00087 0.00010 0.00229
Br13 -0.01337 0.00666 -0.01862
Br14 0.00014 0.00058 0.00160
Br15 0.00039 0.00069 0.00439
Br16 0.00020 0.00069 0.00208
Br17 0.00007 0.00359 -0.00273
Br18 -0.00504 0.00173 0.00082
Er1 -0.00002 0.00103 -0.00349
Er2 -0.00040 -0.00004 -0.00205
Pb1 -0.00129 0.00086 0.00318
Pb2 0.00022 0.00101 -0.00245

Br13 moved by -0.00276 -0.00152 -0.01467
Li1 0.00069 -0.00018 -0.00142
Li2 -0.00021 0.00020 0.00080
Al1 -0.01360 0.00701 -0.00676
Al2 0.00212 0.00149 -0.00110
Br1 0.00015 -0.00039 -0.00002
Br2 0.00085 0.00081 -0.00031
Br3 -0.00092 0.00231 -0.00084
Br4 0.00012 -0.00108 -0.00003
Br5 -0.00846 0.00395 -0.00393
Br6 0.00053 -0.00117 -0.00078
Br7 0.00008 -0.00089 0.00103
Br8 -0.00067 0.00012 0.00163
Br9 -0.00071 0.00040 0.00035
Br10 0.00094 0.00243 -0.00144
Br11 0.00112 0.00018 -0.00034
Br12 -0.00083 -0.00483 -0.00179
Br13 0.01790 -0.00990 0.01795
Br14 0.00027 0.00105 0.00044
Br15 -0.00132 -0.00147 -0.00210
Br16 -0.00024 0.00005 0.00161
Br17 0.00025 0.00118 0.00149
Br18 0.00257 -0.00128 0.00072
Er1 0.00024 0.00051 -0.00113
Er2 -0.00052 -0.00071 0.00052
Pb1 0.00079 -0.00118 -0.00368
Pb2 -0.00115 0.00139 -0.00084

Br14 moved by 0.01500 -0.00001 0.00000
Li1 0.00049 0.00048 -0.00141
Li2 0.00026 0.00066 0.00068
Al1 -0.00037 -0.00084 0.00105
Al2 -0.00064 -0.00104 -0.00016
Br1 0.00022 -0.00060 -0.00017
Br2 0.00217 0.00030 -0.00043
Br3 -0.00068 0.00223 -0.00106
Br4 0.00153 0.00249 0.00280
Br5 -0.00049 -0.00050 -0.00182
Br6 0.00279 -0.00059 -0.00198
Br7 0.00062 -0.00072 0.00163
Br8 -0.00081 -0.00058 0.00235
Br9 0.00319 0.00244 -0.00199
Br10 0.00025 0.00034 -0.00044
Br11 0.00156 -0.00174 0.00163
Br12 -0.00008 -0.00257 -0.00197
Br13 0.00185 -0.00136 -0.00044
Br14 -0.03850 -0.02939 -0.00835
Br15 -0.00035 -0.00029 0.00117
Br16 0.00745 0.00043 0.00376
Br17 0.00006 0.00231 -0.00060
Br18 -0.00137 0.00089 0.00202
Er1 -0.00197 -0.00038 -0.00304
Er2 0.01246 0.02228 -0.00797
Pb1 -0.00035 -0.00014 -0.00050
Pb2 0.01070 0.00588 0.01526

Br14 moved by -0.01500 0.00001 0.00000
Li1 0.00065 0.00042 -0.00100
Li2 -0.00012 0.00052 0.00084
Al1 -0.00169 -0.00121 0.00208
Al2 0.00273 0.00146 -0.00091
Br1 0.00033 -0.00050 -0.00052
Br2 0.00048 0.00080 -0.00097
Br3 -0.00163 0.00142 0.00090
Br4 -0.00111 -0.00487 -0.00176
Br5 -0.00047 -0.00036 -0.00224
Br6 -0.00206 -0.00206 0.00123
Br7 -0.00048 -0.00152 0.00091
Br8 -0.00029 0.00077 0.00162
Br9 -0.00496 -0.00177 0.00309
Br10 0.00020 0.00033 -0.00072
Br11 0.00098 0.00212 -0.00131
Br12 -0.00163 -0.00208 0.00258
Br13 0.00210 -0.00133 -0.00036
Br14 0.03905 0.03067 0.01009
Br15 -0.00061 -0.00055 0.00100
Br16 -0.00747 0.00023 0.00008
Br17 0.00027 0.00241 -0.00065
Br18 -0.00106 -0.00045 -0.00052
Er1 0.00221 0.00191 -0.00158
Er2 -0.01357 -0.02268 0.00627
Pb1 -0.00016 -0.00023 0.00001
Pb2 -0.01167 -0.00344 -0.01817

Br14 moved by 0.00014 0.01500 0.00000
Li1 0.00052 0.00032 -0.00067
Li2 0.00012 0.00034 0.00155
Al1 -0.00113 -0.00121 0.00290
Al2 -0.00044 0.00057 0.00207
Br1 0.00035 -0.00032 -0.00092
Br2 0.00138 0.00062 -0.00152
Br3 -0.00088 0.00299 -0.00299
Br4 0.00492 0.00163 0.00716
Br5 -0.00057 -0.00041 -0.00257
Br6 0.00307 0.00616 -0.00229
Br7 0.00049 -0.00046 0.00078
Br8 -0.00146 0.00059 -0.00019
Br9 0.00157 -0.00021 -0.00062
Br10 0.00001 0.00043 -0.00148
Br11 -0.00181 0.00765 -0.00055
Br12 -0.00074 -0.00290 0.00048
Br13 0.00207 -0.00119 -0.00068
Br14 -0.03099 -0.07815 0.01071
Br15 -0.00064 -0.00029 0.00038
Br16 -0.00024 0.00046 -0.00059
Br17 0.00030 0.00232 -0.00096
Br18 -0.00120 -0.00025 -0.00059
Er1 -0.00003 0.00068 -0.00028
Er2 0.01932 0.04990 -0.01933
Pb1 -0.00031 -0.00029 0.00131
Pb2 0.00630 0.01104 0.00890

Br14 moved by -0.00014 -0.01500 0.00000
Li1 0.00062 0.00058 -0.00172
Li2 0.00003 0.00083 -0.00001
Al1 -0.00094 -0.00084 0.00027
Al2 0.00253 -0.00018 -0.00313
Br1 0.00020 -0.00078 0.00022
Br2 0.00125 0.00049 0.00010
Br3 -0.00146 0.00064 0.00289
Br4 -0.00440 -0.00399 -0.00606
Br5 -0.00039 -0.00046 -0.00150
Br6 -0.00223 -0.00871 0.00147
Br7 -0.00036 -0.00177 0.00175
Br8 0.00034 -0.00040 0.00413
Br9 -0.00340 0.00078 0.00180
Br10 0.00044 0.00024 0.00031
Br11 0.00424 -0.00720 0.00083
Br12 -0.00095 -0.00175 0.00009
Br13 0.00187 -0.00149 -0.00013
Br14 0.02994 0.07700 -0.00717
Br15 -0.00033 -0.00055 0.00176
Br16 0.00018 0.00031 0.00429
Br17 0.00004 0.00240 -0.00030
Br18 -0.00123 0.00068 0.00206
Er1 0.00023 0.00089 -0.00431
Er2 -0.01883 -0.04785 0.01630
Pb1 -0.00020 -0.00009 -0.00176
Pb2 -0.00719 -0.00877 -0.01219

Br14 moved by 0.00276 0.00152 0.01467
Li1 0.00057 0.00093 -0.00290
Li2 0.00041 0.00132 -0.00096
Al1 0.00055 -0.00019 -0.00275
Al2 0.00051 0.00107 0.00196
Br1 -0.00005 -0.00121 0.00136
Br2 0.00409 -0.00110 0.00114
Br3 -0.00141 0.00066 0.00100
Br4 0.00175 0.00400 -0.00428
Br5 -0.00029 -0.00063 -0.00037
Br6 -0.00203 -0.00268 0.00145
Br7 0.00019 -0.00141 0.00297
Br8 0.00006 -0.00309 0.00529
Br9 -0.00354 -0.00141 0.00162
Br10 0.00084 0.00012 0.00170
Br11 0.00256 -0.00150 -0.00097
Br12 -0.00251 -0.00197 0.00224
Br13 0.00149 -0.00158 0.00026
Br14 -0.01964 -0.00388 -0.05751
Br15 -0.00006 -0.00061 0.00282
Br16 0.00272 -0.00124 0.00138
Br17 -0.00031 0.00224 0.00032
Br18 -0.00183 0.00243 0.00631
Er1 -0.00032 0.00266 -0.00427
Er2 0.00175 0.00086 0.00911
Pb1 -0.00030 0.00028 -0.00458
Pb2 0.01483 0.00590 0.03768

Br14 moved by -0.00276 -0.00152 -0.01467
Li1 0.00057 -0.00002 0.00048
Li2 -0.00027 -0.00015 0.00247
Al1 -0.00259 -0.00185 0.00585
Al2 0.00151 -0.00064 -0.00291
Br1 0.00060 0.00010 -0.00204
Br2 -0.00138 0.00216 -0.00252
Br3 -0.00091 0.00296 -0.00115
Br4 -0.00131 -0.00637 0.00523
Br5 -0.00066 -0.00024 -0.00367
Br6 0.00275 0.00002 -0.00219
Br7 -0.00007 -0.00084 -0.00044
Br8 -0.00118 0.00336 -0.00139
Br9 0.00169 0.00202 -0.00043
Br10 -0.00037 0.00055 -0.00283
Br11 0.00001 0.00184 0.00133
Br12 0.00077 -0.00267 -0.00161
Br13 0.00245 -0.00111 -0.00106
Br14 0.01881 0.00522 0.05685
Br15 -0.00090 -0.00024 -0.00063
Br16 -0.00268 0.00195 0.00226
Br17 0.00064 0.00248 -0.00156
Br18 -0.00061 -0.00194 -0.00472
Er1 0.00057 -0.00114 -0.00042
Er2 -0.00268 -0.00168 -0.01058
Pb1 -0.00021 -0.00065 0.00406
Pb2 -0.01455 -0.00312 -0.03836

Br15 moved by 0.01500 -0.00001 0.00000
Li1 0.00622 0.00661 -0.00046
Li2 -0.00033 0.00015 0.00136
Al1 0.00006 -0.00121 0.00139
Al2 0.00122 0.00019 -0.00106
Br1 0.00721 -0.00018 -0.00077
Br2 0.00128 0.00055 -0.00031
Br3 -0.00125 0.00184 0.00006
Br4 0.00057 -0.00127 0.00096
Br5 0.00093 -0.00224 -0.00333
Br6 -0.00010 -0.00174 -0.00468
Br7 0.00407 0.00353 0.00344
Br8 0.00522 -0.00044 0.00258
Br9 -0.00167 0.00001 0.00009
Br10 0.00149 -0.00321 0.00072
Br11 0.00454 -0.00010 0.00340
Br12 -0.00095 -0.00232 0.00043
Br13 0.00181 -0.00074 0.00044
Br14 0.00033 0.00065 0.00144
Br15 -0.04042 -0.00818 -0.02600
Br16 0.00000 0.00043 0.00205
Br17 0.00020 0.00217 -0.00046
Br18 -0.00140 0.00024 0.00105
Er1 0.01544 0.00520 0.02271
Er2 -0.00250 -0.00074 -0.00072
Pb1 -0.00149 -0.00055 -0.00176
Pb2 -0.00050 0.00133 -0.00256

Br15 moved by -0.01500 0.00001 0.00000
Li1 -0.00503 -0.00545 -0.00203
Li2 0.00013 0.00126 0.00026
Al1 -0.00213 -0.00084 0.00173
Al2 0.00085 0.00023 0.00003
Br1 -0.00667 -0.00084 -0.00001
Br2 0.00139 0.00054 -0.00109
Br3 -0.00107 0.00181 -0.00022
Br4 -0.00015 -0.00116 0.00005
Br5 -0.00186 0.00132 -0.00075
Br6 0.00088 -0.00085 0.00392
Br7 -0.00393 -0.00570 -0.00084
Br8 -0.00634 0.00060 0.00150
Br9 -0.00014 0.00062 0.00105
Br10 -0.00100 0.00386 -0.00187
Br11 -0.00201 0.00049 -0.00311
Br12 -0.00076 -0.00234 0.00015
Br13 0.00214 -0.00195 -0.00124
Br14 0.00008 0.00097 0.00060
Br15 0.03965 0.00677 0.02746
Br16 -0.00003 0.00031 0.00164
Br17 0.00012 0.00254 -0.00078
Br18 -0.00104 0.00021 0.00047
Er1 -0.01519 -0.00361 -0.02658
Er2 0.00156 -0.00002 -0.00084
Pb1 0.00098 0.00015 0.00127
Pb2 -0.00042 0.00107 -0.00072

Br15 moved by 0.00014 0.01500 0.00000
Li1 0.00688 0.01233 -0.00222
Li2 -0.00282 0.00448 0.00185
Al1 -0.00129 -0.00145 0.00162
Al2 0.00102 0.00021 -0.00017
Br1 0.00088 -0.00045 -0.00101
Br2 0.00137 0.00051 -0.00097
Br3 -0.00115 0.00184 -0.00014
Br4 0.00015 -0.00137 0.00015
Br5 -0.00251 0.00185 -0.00083
Br6 -0.00055 -0.00206 0.00316
Br7 0.00434 0.00115 0.00483
Br8 -0.00121 -0.00016 0.00036
Br9 -0.00004 0.00143 -0.00412
Br10 -0.00330 0.01097 -0.00282
Br11 0.00131 0.00055 0.00003
Br12 -0.00083 -0.00230 0.00022
Br13 0.00217 -0.00066 0.00060
Br14 0.00034 0.00094 0.00080
Br15 -0.00847 -0.04116 -0.01033
Br16 -0.00006 0.00032 0.00163
Br17 0.00014 0.00282 -0.00095
Br18 -0.00122 0.00029 0.00064
Er1 0.00549 0.00751 0.00693
Er2 -0.00113 0.00149 0.00065
Pb1 0.00101 -0.00024 0.00136
Pb2 -0.00052 0.00114 -0.00125

Br15 moved by -0.00014 -0.01500 0.00000
Li1 -0.00524 -0.01069 -0.00045
Li2 0.00280 -0.00326 -0.00031
Al1 -0.00078 -0.00060 0.00153
Al2 0.00105 0.00021 -0.00084
Br1 -0.00035 -0.00067 0.00035
Br2 0.00129 0.00058 -0.00043
Br3 -0.00117 0.00181 -0.00003
Br4 0.00026 -0.00105 0.00084
Br5 0.00163 -0.00278 -0.00328
Br6 0.00130 -0.00055 -0.00392
Br7 -0.00413 -0.00335 -0.00223
Br8 0.00009 0.00037 0.00362
Br9 -0.00179 -0.00082 0.00536
Br10 0.00362 -0.01013 0.00162
Br11 0.00118 -0.00016 0.00023
Br12 -0.00088 -0.00236 0.00035
Br13 0.00177 -0.00203 -0.00141
Br14 0.00007 0.00069 0.00124
Br15 0.00733 0.03961 0.01304
Br16 0.00003 0.00042 0.00205
Br17 0.00020 0.00189 -0.00030
Br18 -0.00121 0.00017 0.00086
Er1 -0.00538 -0.00618 -0.01185
Er2 0.00023 -0.00227 -0.00219
Pb1 -0.00153 -0.00011 -0.00183
Pb2 -0.00040 0.00127 -0.00202

Br15 moved by 0.00276 0.00152 0.01467
Li1 0.00333 0.00364 0.00278
Li2 -0.00453 0.00300 0.00727
Al1 0.00114 -0.00057 -0.00023
Al2 0.00132 0.00014 -0.00362
Br1 0.00096 -0.00274 0.00082
Br2 0.00109 0.00039 0.00118
Br3 -0.00148 0.00170 0.00055
Br4 0.00063 -0.00198 0.00244
Br5 -0.00177 0.00066 -0.00093
Br6 -0.00345 0.00102 0.00595
Br7 0.00455 0.00402 -0.00035
Br8 0.00247 -0.00125 0.00086
Br9 -0.00223 -0.00318 0.00464
Br10 0.00148 -0.00174 -0.00200
Br11 0.00624 -0.00009 0.00737
Br12 -0.00119 -0.00211 0.00107
Br13 0.00189 0.00035 0.00288
Br14 0.00033 0.00012 0.00286
Br15 -0.03590 -0.01722 -0.09405
Br16 0.00012 0.00058 0.00330
Br17 -0.00025 0.00131 0.00030
Br18 -0.00194 0.00020 0.00255
Er1 0.02853 0.00843 0.06445
Er2 -0.00074 0.00240 -0.00161
Pb1 -0.00051 0.00125 -0.00257
Pb2 -0.00012 0.00167 -0.00589

Br15 moved by -0.00276 -0.00152 -0.01467
Li1 -0.00219 -0.00274 -0.00524
Li2 0.00459 -0.00180 -0.00577
Al1 -0.00322 -0.00148 0.00333
Al2 0.00075 0.00029 0.00259
Br1 -0.00047 0.00165 -0.00149
Br2 0.00156 0.00070 -0.00256
Br3 -0.00084 0.00195 -0.00071
Br4 -0.00020 -0.00045 -0.00144
Br5 0.00083 -0.00154 -0.00312
Br6 0.00412 -0.00354 -0.00659
Br7 -0.00438 -0.00620 0.00286
Br8 -0.00353 0.00143 0.00306
Br9 0.00040 0.00373 -0.00341
Br10 -0.00098 0.00233 0.00092
Br11 -0.00363 0.00047 -0.00692
Br12 -0.00052 -0.00255 -0.00049
Br13 0.00202 -0.00312 -0.00382
Br14 0.00008 0.00150 -0.00082
Br15 0.03274 0.01605 0.09193
Br16 -0.00016 0.00017 0.00039
Br17 0.00059 0.00342 -0.00156
Br18 -0.00050 0.00025 -0.00103
Er1 -0.02603 -0.00650 -0.06487
Er2 -0.00022 -0.00313 0.00014
Pb1 0.00000 -0.00163 0.00203
Pb2 -0.00081 0.00074 0.00260

Br16 moved by 0.01500 -0.00001 0.00000
Li1 0.00055 0.00046 -0.00135
Li2 0.00008 0.00061 0.00062
Al1 -0.00210 -0.00127 0.00185
Al2 0.03267 0.00071 0.04267
Br1 0.00027 -0.00059 -0.00020
Br2 -0.00033 0.00104 -0.00150
Br3 0.00928 0.00016 0.00691
Br4 0.00044 -0.00091 0.00160
Br5 -0.00041 -0.00032 -0.00210
Br6 0.00086 -0.00081 0.00066
Br7 0.00005 -0.00108 0.00141
Br8 -0.00044 0.00002 0.00201
Br9 -0.00089 -0.00018 0.00090
Br10 0.00027 0.00030 -0.00041
Br11 0.00279 -0.00186 -0.00104
Br12 0.01110 0.00424 0.00500
Br13 0.00213 -0.00140 -0.00020
Br14 0.00765 0.00059 0.00235
Br15 -0.00047 -0.00046 0.00123
Br16 -0.06449 0.00274 -0.04705
Br17 0.00023 0.00251 -0.00057
Br18 -0.00106 -0.00080 -0.00086
Er1 0.00040 0.00090 -0.00231
Er2 -0.00115 -0.00016 -0.00147
Pb1 -0.00006 -0.00024 -0.00053
Pb2 0.00263 -0.00422 -0.00759

Br16 moved by -0.01500 0.00001 0.00000
Li1 0.00059 0.00045 -0.00106
Li2 0.00006 0.00056 0.00091
Al1 0.00006 -0.00077 0.00127
Al2 -0.03011 -0.00009 -0.04178
Br1 0.00028 -0.00052 -0.00049
Br2 0.00300 0.00004 -0.00001
Br3 -0.01147 0.00341 -0.00693
Br4 0.00000 -0.00151 -0.00062
Br5 -0.00054 -0.00055 -0.00195
Br6 -0.00010 -0.00179 -0.00144
Br7 0.00008 -0.00115 0.00114
Br8 -0.00068 0.00017 0.00195
Br9 -0.00093 0.00078 0.00028
Br10 0.00019 0.00037 -0.00075
Br11 -0.00024 0.00220 0.00134
Br12 -0.01294 -0.00886 -0.00436
Br13 0.00181 -0.00128 -0.00060
Br14 -0.00727 0.00115 -0.00043
Br15 -0.00049 -0.00038 0.00094
Br16 0.06447 -0.00261 0.04848
Br17 0.00010 0.00220 -0.00068
Br18 -0.00138 0.00126 0.00241
Er1 -0.00019 0.00063 -0.00233
Er2 0.00023 -0.00060 -0.00006
Pb1 -0.00044 -0.00012 0.00006
Pb2 -0.00409 0.00702 0.00473

Br16 moved by 0.00014 0.01500 0.00000
Li1 0.00056 0.00049 -0.00140
Li2 0.00013 0.00063 0.00069
Al1 -0.00109 -0.00085 0.00045
Al2 0.00879 0.01111 0.01381
Br1 0.00024 -0.00065 -0.00028
Br2 0.00132 -0.00217 -0.00389
Br3 -0.00702 0.00047 -0.00308
Br4 0.00088 0.00442 -0.00038
Br5 -0.00036 -0.00051 -0.00181
Br6 0.00077 -0.00114 0.00022
Br7 0.00003 -0.00117 0.00137
Br8 -0.00059 0.00010 0.00211
Br9 -0.00108 0.00061 -0.00072
Br10 0.00018 0.00034 -0.00053
Br11 -0.00053 0.00194 0.00139
Br12 0.00241 0.00214 0.00729
Br13 0.00188 -0.00131 -0.00006
Br14 0.00037 0.00088 -0.00062
Br15 -0.00042 -0.00047 0.00128
Br16 0.00229 -0.02816 -0.02024
Br17 0.00013 0.00217 -0.00033
Br18 -0.00093 0.00038 0.00158
Er1 -0.00004 0.00127 -0.00272
Er2 -0.00051 0.00050 -0.00025
Pb1 -0.00001 0.00035 -0.00034
Pb2 -0.00739 0.00861 0.00647

Br16 moved by -0.00014 -0.01500 0.00000
Li1 0.00058 0.00041 -0.00101
Li2 0.00001 0.00055 0.00084
Al1 -0.00096 -0.00120 0.00269
Al2 -0.00705 -0.01095 -0.01540
Br1 0.00031 -0.00045 -0.00041
Br2 0.00134 0.00326 0.00242
Br3 0.00469 0.00319 0.00291
Br4 -0.00058 -0.00695 0.00141
Br5 -0.00059 -0.00035 -0.00226
Br6 -0.00002 -0.00147 -0.00098
Br7 0.00011 -0.00106 0.00117
Br8 -0.00052 0.00009 0.00185
Br9 -0.00074 0.00000 0.00186
Br10 0.00028 0.00033 -0.00063
Br11 0.00313 -0.00163 -0.00112
Br12 -0.00404 -0.00673 -0.00660
Br13 0.00206 -0.00138 -0.00074
Br14 0.00003 0.00074 0.00267
Br15 -0.00055 -0.00037 0.00088
Br16 -0.00176 0.02920 0.02443
Br17 0.00020 0.00255 -0.00092
Br18 -0.00151 0.00007 -0.00007
Er1 0.00026 0.00027 -0.00190
Er2 -0.00043 -0.00123 -0.00129
Pb1 -0.00050 -0.00072 -0.00013
Pb2 0.00626 -0.00617 -0.00966

Br16 moved by 0.00276 0.00152 0.01467
Li1 0.00067 0.00068 -0.00220
Li2 -0.00004 0.00089 -0.00054
Al1 -0.00173 -0.00125 0.00037
Al2 0.06079 0.01211 0.11313
Br1 0.00013 -0.00070 0.00108
Br2 0.00011 0.00107 0.01417
Br3 0.00497 0.00078 0.00156
Br4 0.00116 -0.00019 -0.00156
Br5 -0.00052 -0.00029 -0.00147
Br6 0.00118 -0.00018 0.00238
Br7 -0.00010 -0.00152 0.00211
Br8 -0.00042 0.00012 0.00286
Br9 -0.00101 -0.00198 0.00319
Br10 0.00079 0.00015 0.00105
Br11 0.00031 0.00125 0.00136
Br12 0.00554 0.00401 0.00513
Br13 0.00208 -0.00133 -0.00012
Br14 0.00334 -0.00162 0.00059
Br15 -0.00027 -0.00064 0.00257
Br16 -0.06054 -0.02384 -0.15210
Br17 0.00005 0.00254 -0.00019
Br18 -0.00094 -0.00002 0.00071
Er1 0.00063 0.00181 -0.00524
Er2 -0.00042 0.00084 -0.00174
Pb1 -0.00053 -0.00113 -0.00354
Pb2 -0.01521 0.00842 0.01647

Br16 moved by -0.00276 -0.00152 -0.01467
Li1 0.00048 0.00022 -0.00021
Li2 0.00019 0.00028 0.00208
Al1 -0.00034 -0.00081 0.00280
Al2 -0.05421 -0.01109 -0.10747
Br1 0.00042 -0.00041 -0.00176
Br2 0.00253 -0.00001 -0.01517
Br3 -0.00724 0.00285 -0.00172
Br4 -0.00071 -0.00225 0.00263
Br5 -0.00044 -0.00058 -0.00259
Br6 -0.00048 -0.00249 -0.00325
Br7 0.00024 -0.00071 0.00044
Br8 -0.00069 0.00007 0.00111
Br9 -0.00082 0.00267 -0.00210
Br10 -0.00033 0.00052 -0.00222
Br11 0.00225 -0.00088 -0.00104
Br12 -0.00707 -0.00856 -0.00450
Br13 0.00186 -0.00136 -0.00069
Br14 -0.00301 0.00327 0.00148
Br15 -0.00069 -0.00020 -0.00041
Br16 0.05625 0.02375 0.14887
Br17 0.00028 0.00217 -0.00107
Br18 -0.00149 0.00047 0.00078
Er1 -0.00042 -0.00029 0.00062
Er2 -0.00051 -0.00159 0.00014
Pb1 0.00002 0.00073 0.00307
Pb2 0.01396 -0.00583 -0.01979

Br17 moved by 0.01500 -0.00001 0.00000
Li1 0.00115 0.00067 -0.00207
Li2 -0.00015 0.00010 0.00092
Al1 0.01180 0.01487 -0.00104
Al2 0.00107 -0.00027 -0.00023
Br1 0.00449 0.00038 0.00168
Br2 0.00384 0.00087 -0.00101
Br3 -0.00112 0.00184 -0.00003
Br4 0.00011 -0.00119 0.00001
Br5 0.01032 0.00333 0.00270
Br6 0.00047 -0.00117 -0.00063
Br7 0.00010 -0.00101 0.00110
Br8 -0.00059 0.00019 0.00190
Br9 -0.00077 0.00030 0.00039
Br10 0.00066 -0.00001 -0.00286
Br11 0.00116 0.00020 -0.00007
Br12 -0.00056 -0.00285 0.00180
Br13 0.00199 -0.00466 -0.00016
Br14 0.00010 0.00094 0.00054
Br15 -0.00044 -0.00045 0.00065
Br16 0.00005 0.00034 0.00172
Br17 -0.04118 -0.01688 -0.00107
Br18 0.00391 0.00782 -0.00277
Er1 0.00036 0.00058 -0.00156
Er2 -0.00055 -0.00056 0.00007
Pb1 0.00405 -0.00496 0.00004
Pb2 -0.00028 0.00155 0.00001

Br17 moved by -0.01500 0.00001 0.00000
Li1 0.00000 0.00023 -0.00030
Li2 0.00029 0.00107 0.00059
Al1 -0.01400 -0.01670 0.00426
Al2 0.00099 0.00067 -0.00080
Br1 -0.00386 -0.00159 -0.00226
Br2 -0.00117 0.00019 -0.00045
Br3 -0.00119 0.00182 -0.00013
Br4 0.00032 -0.00125 0.00100
Br5 -0.01147 -0.00408 -0.00668
Br6 0.00028 -0.00142 -0.00012
Br7 0.00003 -0.00122 0.00146
Br8 -0.00053 0.00000 0.00207
Br9 -0.00106 0.00031 0.00078
Br10 -0.00017 0.00068 0.00173
Br11 0.00137 0.00018 0.00040
Br12 -0.00114 -0.00180 -0.00122
Br13 0.00198 0.00191 -0.00065
Br14 0.00031 0.00068 0.00151
Br15 -0.00052 -0.00039 0.00152
Br16 -0.00008 0.00040 0.00197
Br17 0.04245 0.02110 -0.00053
Br18 -0.00637 -0.00729 0.00422
Er1 -0.00014 0.00095 -0.00307
Er2 -0.00037 -0.00019 -0.00162
Pb1 -0.00532 0.00486 -0.00032
Pb2 -0.00063 0.00085 -0.00332

Br17 moved by 0.00014 0.01500 0.00000
Li1 0.00193 0.00202 0.00212
Li2 -0.00003 0.00077 0.00120
Al1 0.02333 0.10308 0.00790
Al2 0.00033 0.00116 -0.00268
Br1 -0.00297 -0.00097 -0.00166
Br2 0.00224 0.00048 0.00048
Br3 -0.00113 0.00254 0.00204
Br4 0.00006 -0.00145 0.00043
Br5 0.00688 0.00389 0.00386
Br6 0.00041 -0.00128 -0.00041
Br7 -0.00006 -0.00136 0.00125
Br8 -0.00055 0.00024 0.00220
Br9 -0.00087 0.00033 0.00049
Br10 0.00006 -0.00053 -0.00019
Br11 0.00119 0.00024 0.00022
Br12 -0.00136 -0.00279 -0.00077
Br13 -0.00233 0.01070 0.00040
Br14 0.00015 0.00078 0.00091
Br15 -0.00066 0.00004 -0.00001
Br16 0.00014 0.00018 0.00202
Br17 -0.02049 -0.13673 -0.01528
Br18 0.00497 0.00530 -0.00348
Er1 0.00061 0.00083 -0.00195
Er2 -0.00051 -0.00040 -0.00086
Pb1 -0.01129 0.00989 0.00346
Pb2 -0.00004 0.00301 -0.00167

Br17 moved by -0.00014 -0.01500 0.00000
Li1 -0.00078 -0.00116 -0.00452
Li2 0.00017 0.00040 0.00032
Al1 -0.02316 -0.09795 -0.00427
Al2 0.00175 -0.00077 0.00167
Br1 0.00353 -0.00010 0.00099
Br2 0.00041 0.00062 -0.00189
Br3 -0.00119 0.00111 -0.00224
Br4 0.00036 -0.00098 0.00057
Br5 -0.00770 -0.00474 -0.00784
Br6 0.00034 -0.00131 -0.00035
Br7 0.00020 -0.00087 0.00130
Br8 -0.00056 -0.00005 0.00176
Br9 -0.00095 0.00028 0.00068
Br10 0.00041 0.00119 -0.00099
Br11 0.00134 0.00014 0.00010
Br12 -0.00034 -0.00187 0.00135
Br13 0.00617 -0.01322 -0.00118
Br14 0.00026 0.00085 0.00114
Br15 -0.00030 -0.00089 0.00219
Br16 -0.00018 0.00056 0.00166
Br17 0.01856 0.13415 0.01344
Br18 -0.00731 -0.00478 0.00495
Er1 -0.00040 0.00070 -0.00268
Er2 -0.00041 -0.00035 -0.00066
Pb1 0.01066 -0.01035 -0.00388
Pb2 -0.00087 -0.00062 -0.00162

Br17 moved by 0.00276 0.00152 0.01467
Li1 0.00013 0.00184 -0.00195
Li2 0.00022 0.00101 0.00034
Al1 0.00624 0.02158 0.01371
Al2 0.00017 -0.00106 -0.00147
Br1 0.00360 -0.00173 0.00065
Br2 0.00199 0.00063 -0.00022
Br3 -0.00104 0.00330 0.00202
Br4 0.00039 -0.00143 0.00144
Br5 0.00716 0.00800 0.00259
Br6 0.00020 -0.00145 0.00012
Br7 -0.00001 -0.00146 0.00186
Br8 -0.00043 0.00019 0.00284
Br9 -0.00121 0.00023 0.00099
Br10 -0.00335 0.00158 0.00239
Br11 0.00140 0.00025 0.00092
Br12 0.00070 -0.00350 0.00451
Br13 0.00185 -0.00084 -0.00243
Br14 0.00021 0.00051 0.00189
Br15 -0.00034 -0.00070 0.00183
Br16 0.00006 0.00064 0.00224
Br17 -0.00976 -0.02883 -0.02895
Br18 -0.00449 -0.00313 0.00015
Er1 0.00030 0.00102 -0.00406
Er2 -0.00043 -0.00004 -0.00306
Pb1 -0.00400 0.00203 0.00557
Pb2 0.00044 0.00135 -0.00394

Br17 moved by -0.00276 -0.00152 -0.01467
Li1 0.00104 -0.00094 -0.00033
Li2 -0.00008 0.00017 0.00119
Al1 -0.00839 -0.02377 -0.01089
Al2 0.00190 0.00149 0.00044
Br1 -0.00299 0.00060 -0.00132
Br2 0.00064 0.00045 -0.00119
Br3 -0.00129 0.00029 -0.00227
Br4 0.00003 -0.00099 -0.00044
Br5 -0.00796 -0.00871 -0.00658
Br6 0.00055 -0.00114 -0.00088
Br7 0.00015 -0.00077 0.00069
Br8 -0.00068 0.00000 0.00112
Br9 -0.00062 0.00038 0.00017
Br10 0.00374 -0.00087 -0.00345
Br11 0.00113 0.00014 -0.00060
Br12 -0.00247 -0.00109 -0.00407
Br13 0.00212 -0.00193 0.00163
Br14 0.00020 0.00112 0.00016
Br15 -0.00063 -0.00014 0.00034
Br16 -0.00010 0.00010 0.00145
Br17 0.01006 0.03367 0.02792
Br18 0.00203 0.00356 0.00142
Er1 -0.00007 0.00051 -0.00055
Er2 -0.00049 -0.00071 0.00153
Pb1 0.00354 -0.00245 -0.00610
Pb2 -0.00137 0.00104 0.00065

Br18 moved by 0.01500 -0.00001 0.00000
Li1 0.00061 0.00048 -0.00030
Li2 0.00005 0.00073 0.00104
Al1 0.06013 0.01489 -0.05547
Al2 -0.00007 -0.00069 0.00010
Br1 -0.00042 -0.00139 -0.00026
Br2 0.00287 0.00040 -0.00104
Br3 -0.00079 0.00109 0.00038
Br4 -0.00042 -0.00157 -0.00129
Br5 -0.00187 -0.00034 -0.00288
Br6 0.00051 -0.00122 -0.00071
Br7 0.00009 -0.00105 0.00098
Br8 -0.00073 0.00009 0.00150
Br9 -0.00072 0.00039 0.00033
Br10 0.00147 0.00063 0.00130
Br11 0.00107 0.00023 -0.00015
Br12 0.00186 -0.00108 0.00061
Br13 0.01344 -0.00299 -0.00621
Br14 0.00005 0.00082 0.00044
Br15 -0.00066 -0.00043 0.00038
Br16 0.00014 0.00066 0.00206
Br17 0.00531 0.00842 -0.00554
Br18 -0.08135 -0.02248 0.06669
Er1 0.00017 0.00065 -0.00119
Er2 -0.00005 -0.00039 0.00055
Pb1 -0.00272 -0.00047 -0.00266
Pb2 0.00202 0.00463 0.00135

Br18 moved by -0.01500 0.00001 0.00000
Li1 0.00053 0.00042 -0.00211
Li2 0.00009 0.00045 0.00047
Al1 -0.06410 -0.01779 0.06191
Al2 0.00211 0.00113 -0.00110
Br1 0.00095 0.00026 -0.00041
Br2 -0.00021 0.00069 -0.00036
Br3 -0.00152 0.00258 -0.00056
Br4 0.00082 -0.00087 0.00231
Br5 0.00093 -0.00051 -0.00127
Br6 0.00024 -0.00137 -0.00004
Br7 0.00004 -0.00117 0.00158
Br8 -0.00039 0.00010 0.00247
Br9 -0.00111 0.00022 0.00084
Br10 -0.00099 0.00004 -0.00241
Br11 0.00146 0.00015 0.00048
Br12 -0.00356 -0.00362 -0.00009
Br13 -0.00960 0.00036 0.00557
Br14 0.00037 0.00079 0.00164
Br15 -0.00030 -0.00042 0.00179
Br16 -0.00019 0.00008 0.00162
Br17 -0.00497 -0.00376 0.00432
Br18 0.08088 0.02382 -0.06851
Er1 0.00005 0.00088 -0.00345
Er2 -0.00087 -0.00034 -0.00209
Pb1 0.00224 0.00010 0.00213
Pb2 -0.00290 -0.00224 -0.00469

Br18 moved by 0.00014 0.01500 0.00000
Li1 0.00105 0.00061 -0.00081
Li2 -0.00004 0.00048 0.00070
Al1 0.01965 0.01496 -0.02109
Al2 0.00175 0.00120 -0.00040
Br1 0.00042 -0.00033 -0.00025
Br2 0.00131 0.00512 -0.00059
Br3 -0.00172 0.00285 -0.00038
Br4 -0.00002 -0.00152 -0.00120
Br5 -0.00011 -0.00317 -0.00138
Br6 0.00035 -0.00128 -0.00044
Br7 0.00003 -0.00116 0.00143
Br8 -0.00058 0.00001 0.00196
Br9 -0.00091 0.00020 0.00052
Br10 -0.00015 0.00010 -0.00175
Br11 0.00126 0.00014 0.00013
Br12 -0.00015 -0.00238 0.00041
Br13 -0.00257 -0.00285 0.00210
Br14 0.00087 0.00034 0.00317
Br15 -0.00047 -0.00036 0.00103
Br16 -0.00104 0.00054 0.00177
Br17 0.00770 0.00734 -0.00599
Br18 -0.02522 -0.03108 0.02318
Er1 0.00015 0.00085 -0.00233
Er2 0.00007 0.00050 -0.00034
Pb1 -0.00232 0.00315 -0.00076
Pb2 0.00068 0.00574 0.00133

Br18 moved by -0.00014 -0.01500 0.00000
Li1 0.00009 0.00029 -0.00160
Li2 0.00018 0.00070 0.00083
Al1 -0.02154 -0.01653 0.02402
Al2 0.00034 -0.00079 -0.00064
Br1 0.00013 -0.00076 -0.00044
Br2 0.00145 -0.00402 -0.00084
Br3 -0.00062 0.00082 0.00021
Br4 0.00043 -0.00092 0.00220
Br5 -0.00084 0.00232 -0.00276
Br6 0.00041 -0.00130 -0.00032
Br7 0.00010 -0.00106 0.00112
Br8 -0.00054 0.00018 0.00199
Br9 -0.00091 0.00041 0.00064
Br10 0.00061 0.00057 0.00060
Br11 0.00127 0.00024 0.00019
Br12 -0.00155 -0.00227 0.00018
Br13 0.00654 0.00013 -0.00292
Br14 -0.00047 0.00129 -0.00115
Br15 -0.00050 -0.00048 0.00112
Br16 0.00101 0.00020 0.00192
Br17 -0.00750 -0.00271 0.00483
Br18 0.02261 0.03126 -0.02122
Er1 0.00007 0.00068 -0.00227
Er2 -0.00099 -0.00126 -0.00116
Pb1 0.00188 -0.00356 0.00031
Pb2 -0.00165 -0.00344 -0.00481

Br18 moved by 0.00276 0.00152 0.01467
Li1 0.00096 0.00185 -0.00206
Li2 0.00013 0.00106 -0.00057
Al1 -0.04518 -0.01325 0.06214
Al2 0.00026 -0.00082 0.00165
Br1 -0.00027 -0.00156 0.00010
Br2 0.00125 0.00132 -0.00267
Br3 0.00030 0.00241 -0.00076
Br4 0.00026 -0.00151 0.00624
Br5 -0.00183 -0.00454 0.01250
Br6 -0.00011 -0.00169 0.00081
Br7 -0.00012 -0.00200 0.00279
Br8 -0.00011 0.00003 0.00382
Br9 -0.00169 0.00004 0.00157
Br10 0.00076 0.00016 0.00113
Br11 0.00170 0.00011 0.00156
Br12 -0.00026 -0.00096 0.00062
Br13 -0.00166 -0.00118 -0.00027
Br14 0.00147 -0.00053 0.00650
Br15 -0.00023 -0.00052 0.00268
Br16 -0.00167 0.00125 0.00206
Br17 -0.00152 -0.00008 -0.00167
Br18 0.04871 0.01445 -0.08547
Er1 0.00038 0.00154 -0.00644
Er2 -0.00018 0.00140 -0.00530
Pb1 -0.00141 0.00141 0.00311
Pb2 0.00006 0.00160 -0.00405

Br18 moved by -0.00276 -0.00152 -0.01467
Li1 0.00019 -0.00094 -0.00033
Li2 0.00001 0.00011 0.00211
Al1 0.04085 0.01045 -0.05753
Al2 0.00183 0.00126 -0.00275
Br1 0.00082 0.00045 -0.00080
Br2 0.00139 -0.00024 0.00133
Br3 -0.00266 0.00123 0.00062
Br4 0.00019 -0.00091 -0.00543
Br5 0.00081 0.00360 -0.01618
Br6 0.00087 -0.00090 -0.00158
Br7 0.00026 -0.00022 -0.00025
Br8 -0.00101 0.00017 0.00013
Br9 -0.00013 0.00057 -0.00041
Br10 -0.00031 0.00051 -0.00229
Br11 0.00083 0.00028 -0.00125
Br12 -0.00148 -0.00373 -0.00004
Br13 0.00566 -0.00151 -0.00059
Br14 -0.00109 0.00217 -0.00456
Br15 -0.00074 -0.00031 -0.00054
Br16 0.00168 -0.00052 0.00164
Br17 0.00190 0.00485 0.00036
Br18 -0.04890 -0.01296 0.08555
Er1 -0.00015 -0.00002 0.00186
Er2 -0.00074 -0.00218 0.00380
Pb1 0.00095 -0.00188 -0.00347
Pb2 -0.00102 0.00066 0.00062

Er1 moved by 0.01500 -0.00001 0.00000
Li1 -0.00424 -0.00329 -0.00384
Li2 0.01062 0.00169 0.00158
Al1 -0.00261 -0.00096 0.00064
Al2 -0.00016 0.00028 -0.00132
Br1 -0.00046 -0.00089 0.00122
Br2 0.00133 0.00055 -0.00046
Br3 -0.00102 0.00133 -0.00016
Br4 -0.00173 -0.00215 0.00042
Br5 -0.00006 -0.00072 -0.00127
Br6 0.02422 -0.02379 -0.01029
Br7 0.01598 0.02403 -0.00413
Br8 0.02634 -0.02169 -0.01441
Br9 0.00388 0.01601 -0.00326
Br10 -0.00108 0.00159 -0.00138
Br11 0.00542 0.00297 0.01484
Br12 -0.00071 -0.00195 0.00048
Br13 0.00227 -0.00188 -0.00054
Br14 -0.00188 0.00071 0.00096
Br15 0.01479 0.00484 0.02523
Br16 0.00028 0.00022 0.00233
Br17 0.00041 0.00286 -0.00053
Br18 -0.00115 0.00027 0.00101
Er1 -0.13118 -0.00807 -0.00864
Er2 0.03853 0.00623 0.00325
Pb1 0.00160 0.00031 -0.00004
Pb2 0.00061 0.00151 -0.00166

Er1 moved by -0.01500 0.00001 0.00000
Li1 0.00538 0.00418 0.00146
Li2 -0.01048 -0.00046 -0.00014
Al1 0.00055 -0.00109 0.00250
Al2 0.00223 0.00014 0.00030
Br1 0.00101 -0.00023 -0.00190
Br2 0.00133 0.00054 -0.00094
Br3 -0.00130 0.00232 0.00000
Br4 0.00214 -0.00027 0.00056
Br5 -0.00090 -0.00015 -0.00279
Br6 -0.02551 0.02241 0.01037
Br7 -0.01573 -0.02567 0.00648
Br8 -0.02536 0.02051 0.01770
Br9 -0.00580 -0.01574 0.00457
Br10 0.00153 -0.00092 0.00022
Br11 -0.00280 -0.00259 -0.01422
Br12 -0.00100 -0.00271 0.00010
Br13 0.00167 -0.00081 -0.00026
Br14 0.00230 0.00093 0.00106
Br15 -0.01584 -0.00572 -0.02363
Br16 -0.00031 0.00052 0.00134
Br17 -0.00008 0.00186 -0.00072
Br18 -0.00128 0.00018 0.00050
Er1 0.13136 0.00971 0.00394
Er2 -0.03946 -0.00718 -0.00445
Pb1 -0.00211 -0.00068 -0.00043
Pb2 -0.00153 0.00090 -0.00162

Er1 moved by 0.00014 0.01500 0.00000
Li1 -0.00298 -0.00100 -0.00959
Li2 0.00443 -0.00584 -0.00302
Al1 -0.00113 -0.00131 0.00025
Al2 0.00113 -0.00001 -0.00171
Br1 -0.00085 0.00062 0.00181
Br2 0.00122 0.00058 0.00012
Br3 -0.00120 0.00174 0.00019
Br4 0.00009 -0.00002 0.00284
Br5 -0.00040 -0.00024 -0.00046
Br6 -0.01489 0.02085 0.00497
Br7 0.02455 0.05285 -0.01114
Br8 -0.01875 0.01971 0.01118
Br9 0.00744 0.04051 -0.00641
Br10 -0.00005 0.00053 0.00129
Br11 -0.00013 0.00622 0.00562
Br12 -0.00104 -0.00228 0.00050
Br13 0.00198 -0.00152 -0.00012
Br14 -0.00096 0.00071 0.00319
Br15 0.00419 0.00652 0.00765
Br16 0.00012 0.00087 0.00284
Br17 -0.00002 0.00243 -0.00034
Br18 -0.00133 0.00031 0.00157
Er1 -0.01052 -0.12277 0.00855
Er2 0.00915 -0.02075 -0.01387
Pb1 0.00021 -0.00003 -0.00233
Pb2 -0.00028 0.00131 -0.00357

Er1 moved by -0.00014 -0.01500 0.00000
Li1 0.00409 0.00187 0.00708
Li2 -0.00422 0.00697 0.00451
Al1 -0.00094 -0.00073 0.00287
Al2 0.00095 0.00044 0.00069
Br1 0.00139 -0.00171 -0.00247
Br2 0.00144 0.00051 -0.00151
Br3 -0.00112 0.00191 -0.00035
Br4 0.00034 -0.00242 -0.00184
Br5 -0.00056 -0.00064 -0.00359
Br6 0.01513 -0.02339 -0.00554
Br7 -0.02259 -0.05204 0.01254
Br8 0.01832 -0.01964 -0.00742
Br9 -0.01056 -0.04217 0.00848
Br10 0.00051 0.00015 -0.00243
Br11 0.00254 -0.00594 -0.00569
Br12 -0.00067 -0.00238 0.00008
Br13 0.00196 -0.00117 -0.00068
Br14 0.00137 0.00090 -0.00115
Br15 -0.00494 -0.00720 -0.00503
Br16 -0.00016 -0.00013 0.00084
Br17 0.00034 0.00229 -0.00091
Br18 -0.00110 0.00014 -0.00006
Er1 0.01002 0.12348 -0.01290
Er2 -0.01018 0.02016 0.01237
Pb1 -0.00072 -0.00035 0.00183
Pb2 -0.00064 0.00110 0.00029

Er1 moved by 0.00276 0.00152 0.01467
Li1 -0.00331 -0.00834 0.00215
Li2 0.00562 -0.00320 -0.00566
Al1 -0.00324 -0.00121 0.00779
Al2 -0.00055 0.00015 0.00578
Br1 0.00061 0.00187 -0.00226
Br2 0.00212 0.00077 -0.00487
Br3 -0.00039 0.00178 -0.00130
Br4 -0.00072 0.00101 -0.00133
Br5 -0.00053 -0.00043 -0.00414
Br6 -0.00904 0.00416 0.01157
Br7 -0.00026 -0.00581 0.01086
Br8 -0.00531 0.00634 0.01768
Br9 -0.00572 -0.00358 0.00778
Br10 -0.00180 0.00257 -0.00202
Br11 0.01218 0.01049 0.05020
Br12 -0.00009 -0.00235 -0.00105
Br13 0.00293 -0.00149 -0.00174
Br14 -0.00102 0.00276 -0.00075
Br15 0.02578 0.00998 0.06321
Br16 0.00006 -0.00001 -0.00086
Br17 0.00093 0.00281 -0.00251
Br18 -0.00011 0.00020 -0.00347
Er1 -0.03082 -0.00277 -0.14240
Er2 0.01441 -0.01393 -0.01566
Pb1 -0.00070 -0.00184 0.00683
Pb2 -0.00105 0.00006 0.00620

Er1 moved by -0.00276 -0.00152 -0.01467
Li1 0.00449 0.00937 -0.00461
Li2 -0.00557 0.00441 0.00725
Al1 0.00119 -0.00083 -0.00466
Al2 0.00262 0.00027 -0.00680
Br1 -0.00008 -0.00300 0.00157
Br2 0.00055 0.00032 0.00349
Br3 -0.00193 0.00187 0.00114
Br4 0.00115 -0.00343 0.00238
Br5 -0.00044 -0.00044 0.00007
Br6 0.00990 -0.00689 -0.01256
Br7 0.00016 0.00314 -0.00815
Br8 0.00398 -0.00596 -0.01350
Br9 0.00401 0.00452 -0.00680
Br10 0.00227 -0.00193 0.00085
Br11 -0.00800 -0.00978 -0.04657
Br12 -0.00162 -0.00230 0.00164
Br13 0.00101 -0.00120 0.00094
Br14 0.00141 -0.00113 0.00282
Br15 -0.02905 -0.01124 -0.06541
Br16 -0.00009 0.00075 0.00454
Br17 -0.00060 0.00190 0.00126
Br18 -0.00232 0.00025 0.00498
Er1 0.03176 0.00440 0.13904
Er2 -0.01512 0.01311 0.01392
Pb1 0.00020 0.00147 -0.00732
Pb2 0.00012 0.00235 -0.00949

Er2 moved by 0.01500 -0.00001 0.00000
Li1 0.00131 0.00067 -0.00126
Li2 -0.00249 -0.00160 -0.00078
Al1 -0.00109 -0.00105 0.00190
Al2 0.00274 0.00070 -0.00065
Br1 0.00054 0.00014 -0.00081
Br2 0.00135 0.00025 -0.00063
Br3 -0.00049 0.00293 0.00050
Br4 0.01468 0.00848 0.01921
Br5 -0.00046 -0.00030 -0.00234
Br6 0.00664 0.01210 -0.00375
Br7 -0.00214 -0.00095 0.00053
Br8 0.00591 0.00384 0.01601
Br9 0.03032 -0.02716 -0.01225
Br10 0.00087 0.00004 0.00070
Br11 0.03217 -0.02101 -0.01873
Br12 -0.00129 -0.00266 0.00051
Br13 0.00199 -0.00132 -0.00035
Br14 0.01325 0.01960 -0.00106
Br15 -0.00250 -0.00109 0.00128
Br16 -0.00071 0.00033 0.00202
Br17 0.00008 0.00231 -0.00057
Br18 -0.00081 0.00075 0.00092
Er1 0.03910 0.01018 0.00433
Er2 -0.13025 0.00239 0.00178
Pb1 -0.00112 -0.00059 -0.00096
Pb2 -0.00759 -0.00698 -0.00554

Er2 moved by -0.01500 0.00001 0.00000
Li1 -0.00016 0.00024 -0.00116
Li2 0.00263 0.00278 0.00230
Al1 -0.00095 -0.00099 0.00122
Al2 -0.00067 -0.00027 -0.00037
Br1 0.00001 -0.00125 0.00014
Br2 0.00132 0.00084 -0.00076
Br3 -0.00184 0.00070 -0.00067
Br4 -0.01427 -0.01085 -0.01778
Br5 -0.00049 -0.00057 -0.00171
Br6 -0.00587 -0.01446 0.00288
Br7 0.00226 -0.00130 0.00206
Br8 -0.00707 -0.00367 -0.01235
Br9 -0.02986 0.02640 0.01232
Br10 -0.00041 0.00063 -0.00184
Br11 -0.03208 0.02295 0.01986
Br12 -0.00042 -0.00199 0.00008
Br13 0.00195 -0.00137 -0.00045
Br14 -0.01278 -0.01822 0.00323
Br15 0.00155 0.00024 0.00091
Br16 0.00067 0.00041 0.00166
Br17 0.00025 0.00240 -0.00068
Br18 -0.00163 -0.00030 0.00061
Er1 -0.03889 -0.00845 -0.00930
Er2 0.12948 -0.00354 -0.00282
Pb1 0.00061 0.00022 0.00045
Pb2 0.00666 0.00943 0.00219

Er2 moved by 0.00014 0.01500 0.00000
Li1 0.00069 0.00061 -0.00229
Li2 -0.00210 -0.00023 -0.00422
Al1 -0.00063 -0.00088 -0.00004
Al2 0.00122 0.00088 -0.00274
Br1 0.00026 -0.00047 0.00023
Br2 0.00207 0.00002 0.00046
Br3 -0.00034 0.00144 0.00076
Br4 0.00786 0.01021 0.01060
Br5 -0.00048 -0.00039 -0.00133
Br6 0.00869 0.03646 -0.00706
Br7 -0.00037 -0.00093 0.00318
Br8 -0.00098 0.00700 0.00808
Br9 -0.01719 0.02345 0.00716
Br10 0.00048 -0.00006 0.00117
Br11 -0.01922 0.01699 0.01123
Br12 -0.00185 -0.00197 0.00146
Br13 0.00185 -0.00138 -0.00002
Br14 0.02214 0.04818 -0.00632
Br15 -0.00086 0.00146 0.00380
Br16 0.00020 0.00123 0.00294
Br17 -0.00002 0.00233 -0.00024
Br18 -0.00124 0.00111 0.00250
Er1 0.00723 -0.01975 -0.01521
Er2 0.00133 -0.11895 0.00456
Pb1 -0.00044 -0.00035 -0.00224
Pb2 -0.00831 -0.00601 -0.01638

Er2 moved by -0.00014 -0.01500 0.00000
Li1 0.00045 0.00030 -0.00013
Li2 0.00222 0.00139 0.00571
Al1 -0.00142 -0.00116 0.00319
Al2 0.00087 -0.00046 0.00175
Br1 0.00029 -0.00063 -0.00092
Br2 0.00059 0.00108 -0.00186
Br3 -0.00200 0.00220 -0.00092
Br4 -0.00757 -0.01291 -0.00982
Br5 -0.00048 -0.00047 -0.00273
Br6 -0.00684 -0.03694 0.00541
Br7 0.00052 -0.00128 -0.00062
Br8 -0.00003 -0.00670 -0.00381
Br9 0.01589 -0.02288 -0.00620
Br10 -0.00003 0.00072 -0.00232
Br11 0.02107 -0.01651 -0.01069
Br12 0.00015 -0.00269 -0.00090
Br13 0.00209 -0.00131 -0.00078
Br14 -0.02316 -0.04950 0.00970
Br15 -0.00012 -0.00228 -0.00161
Br16 -0.00023 -0.00049 0.00072
Br17 0.00035 0.00238 -0.00101
Br18 -0.00120 -0.00066 -0.00099
Er1 -0.00689 0.02111 0.01058
Er2 -0.00188 0.11924 -0.00671
Pb1 -0.00008 -0.00003 0.00176
Pb2 0.00745 0.00851 0.01322

Er2 moved by 0.00276 0.00152 0.01467
Li1 0.00043 -0.00055 0.00129
Li2 -0.00185 -0.00425 0.00401
Al1 -0.00210 -0.00172 0.00977
Al2 -0.00169 -0.00023 0.00258
Br1 0.00087 0.00152 -0.00393
Br2 0.00176 0.00056 -0.00430
Br3 0.00167 0.00333 -0.00012
Br4 0.02929 0.01989 0.05561
Br5 -0.00094 -0.00022 -0.00537
Br6 -0.00267 -0.00518 0.00738
Br7 -0.00067 0.00095 0.00170
Br8 0.01026 0.01230 0.04554
Br9 -0.01394 0.00815 0.01117
Br10 -0.00064 0.00048 -0.00471
Br11 -0.00216 0.00642 0.01605
Br12 -0.00014 -0.00170 -0.00038
Br13 0.00265 -0.00074 -0.00183
Br14 -0.00203 -0.00798 0.01270
Br15 -0.00084 0.00104 0.00034
Br16 -0.00081 0.00097 0.00112
Br17 0.00095 0.00224 -0.00301
Br18 0.00014 0.00080 -0.00387
Er1 0.01161 -0.01244 -0.01645
Er2 -0.02210 -0.00662 -0.14198
Pb1 -0.00099 -0.00123 0.00864
Pb2 -0.00607 -0.01581 0.00811

Er2 moved by -0.00276 -0.00152 -0.01467
Li1 0.00072 0.00145 -0.00370
Li2 0.00202 0.00548 -0.00249
Al1 0.00004 -0.00033 -0.00663
Al2 0.00375 0.00065 -0.00361
Br1 -0.00032 -0.00264 0.00326
Br2 0.00090 0.00052 0.00292
Br3 -0.00397 0.00032 -0.00003
Br4 -0.02689 -0.02134 -0.05053
Br5 -0.00002 -0.00064 0.00132
Br6 0.00332 0.00232 -0.00798
Br7 0.00083 -0.00318 0.00084
Br8 -0.01296 -0.01255 -0.04479
Br9 0.01209 -0.00745 -0.00976
Br10 0.00109 0.00019 0.00355
Br11 0.00498 -0.00624 -0.01592
Br12 -0.00157 -0.00295 0.00097
Br13 0.00128 -0.00195 0.00103
Br14 0.00256 0.00987 -0.01080
Br15 -0.00014 -0.00188 0.00178
Br16 0.00077 -0.00022 0.00256
Br17 -0.00063 0.00247 0.00176
Br18 -0.00258 -0.00034 0.00539
Er1 -0.01160 0.01402 0.01200
Er2 0.02076 0.00553 0.13933
Pb1 0.00048 0.00086 -0.00914
Pb2 0.00509 0.01801 -0.01132

Pb1 moved by 0.01500 -0.00001 0.00000
Li1 0.00871 0.00099 -0.00121
Li2 -0.00349 -0.00262 -0.00110
Al1 0.02744 0.00811 0.01169
Al2 -0.00175 -0.00110 -0.00053
Br1 0.01155 0.01554 -0.00714
Br2 0.00318 0.00149 -0.00093
Br3 -0.00084 0.00172 0.00039
Br4 0.00024 -0.00134 0.00045
Br5 0.00363 -0.00923 -0.01650
Br6 0.00032 -0.00079 -0.00049
Br7 -0.00061 -0.00142 0.00260
Br8 -0.00049 0.00006 0.00304
Br9 -0.00095 -0.00008 0.00051
Br10 0.01452 0.00505 0.02092
Br11 0.00122 0.00016 0.00041
Br12 -0.00069 -0.00190 0.00088
Br13 -0.00095 0.00031 -0.00109
Br14 0.00011 0.00076 0.00100
Br15 -0.00171 0.00086 0.00092
Br16 0.00017 0.00062 0.00150
Br17 0.00530 -0.00884 -0.00434
Br18 -0.00374 -0.00185 0.00023
Er1 0.00197 0.00122 -0.00318
Er2 -0.00132 -0.00055 -0.00135
Pb1 -0.06263 -0.00916 -0.00502
Pb2 0.00082 0.00198 -0.00166

Pb1 moved by -0.01500 0.00001 0.00000
Li1 -0.00755 -0.00012 -0.00110
Li2 0.00362 0.00381 0.00258
Al1 -0.02940 -0.00982 -0.00864
Al2 0.00375 0.00151 -0.00049
Br1 -0.01114 -0.01714 0.00673
Br2 -0.00050 -0.00041 -0.00052
Br3 -0.00147 0.00193 -0.00054
Br4 0.00018 -0.00110 0.00057
Br5 -0.00538 0.00883 0.01287
Br6 0.00043 -0.00181 -0.00025
Br7 0.00074 -0.00081 -0.00005
Br8 -0.00062 0.00013 0.00093
Br9 -0.00088 0.00070 0.00066
Br10 -0.01390 -0.00430 -0.02148
Br11 0.00131 0.00022 -0.00009
Br12 -0.00100 -0.00276 -0.00029
Br13 0.00494 -0.00299 0.00028
Br14 0.00030 0.00086 0.00105
Br15 0.00075 -0.00170 0.00124
Br16 -0.00020 0.00013 0.00218
Br17 -0.00406 0.01322 0.00287
Br18 0.00122 0.00231 0.00128
Er1 -0.00174 0.00032 -0.00146
Er2 0.00041 -0.00020 -0.00021
Pb1 0.06193 0.00874 0.00355
Pb2 -0.00172 0.00042 -0.00166

Pb1 moved by 0.00014 0.01500 0.00000
Li1 0.00506 -0.00512 -0.00365
Li2 -0.00314 -0.00166 -0.00499
Al1 0.00186 -0.01374 -0.00434
Al2 -0.00323 -0.00188 0.00260
Br1 0.01551 0.03861 -0.01515
Br2 0.00398 0.00496 -0.00011
Br3 -0.00028 0.00161 -0.00038
Br4 0.00045 -0.00101 0.00106
Br5 -0.00738 0.00926 0.00621
Br6 0.00024 -0.00100 -0.00030
Br7 -0.00090 -0.00003 0.00266
Br8 -0.00049 -0.00020 0.00302
Br9 -0.00104 0.00019 0.00086
Br10 0.00342 0.00797 0.00372
Br11 0.00144 0.00016 0.00046
Br12 -0.00067 -0.00077 0.00017
Br13 0.00088 0.00636 0.00003
Br14 0.00025 0.00071 0.00151
Br15 -0.00085 -0.00047 0.00262
Br16 -0.00007 0.00091 0.00085
Br17 -0.00461 0.01245 0.00148
Br18 -0.00155 0.00359 0.00213
Er1 0.00062 0.00093 -0.00412
Er2 -0.00087 -0.00053 -0.00176
Pb1 -0.00922 -0.06020 0.00809
Pb2 0.00058 -0.00110 -0.00267

Pb1 moved by -0.00014 -0.01500 0.00000
Li1 -0.00398 0.00608 0.00125
Li2 0.00331 0.00288 0.00655
Al1 -0.00381 0.01144 0.00753
Al2 0.00531 0.00231 -0.00364
Br1 -0.01613 -0.04180 0.01559
Br2 -0.00136 -0.00396 -0.00140
Br3 -0.00204 0.00203 0.00022
Br4 -0.00003 -0.00143 -0.00004
Br5 0.00612 -0.00999 -0.01013
Br6 0.00051 -0.00160 -0.00045
Br7 0.00104 -0.00222 -0.00012
Br8 -0.00062 0.00040 0.00094
Br9 -0.00079 0.00043 0.00031
Br10 -0.00301 -0.00739 -0.00497
Br11 0.00109 0.00022 -0.00013
Br12 -0.00103 -0.00388 0.00041
Br13 0.00315 -0.00863 -0.00091
Br14 0.00016 0.00091 0.00055
Br15 -0.00012 -0.00037 -0.00047
Br16 0.00004 -0.00017 0.00285
Br17 0.00511 -0.00768 -0.00277
Br18 -0.00093 -0.00308 -0.00064
Er1 -0.00040 0.00061 -0.00050
Er2 -0.00004 -0.00021 0.00020
Pb1 0.00998 0.06159 -0.00957
Pb2 -0.00150 0.00351 -0.00063

Pb1 moved by 0.00276 0.00152 0.01467
Li1 0.00501 -0.00260 -0.00429
Li2 -0.00256 -0.00586 0.00483
Al1 0.00135 -0.00488 -0.01666
Al2 -0.00394 -0.00089 0.00841
Br1 -0.00432 -0.01291 0.01333
Br2 0.00434 0.00449 -0.00402
Br3 0.00031 0.00203 -0.00099
Br4 -0.00028 -0.00023 -0.00371
Br5 -0.00722 0.00641 0.01312
Br6 0.00114 -0.00009 -0.00277
Br7 0.00030 0.00077 -0.00062
Br8 -0.00107 0.00024 -0.00018
Br9 0.00051 0.00041 -0.00127
Br10 0.02468 0.01037 0.05789
Br11 0.00056 0.00014 -0.00266
Br12 0.00081 -0.00216 -0.00129
Br13 0.00440 -0.00052 0.00239
Br14 -0.00006 0.00229 -0.00335
Br15 -0.00223 0.00139 -0.00096
Br16 -0.00028 0.00037 -0.00155
Br17 0.00069 0.00496 0.00437
Br18 -0.00403 -0.00030 0.00452
Er1 0.00069 -0.00117 0.00457
Er2 -0.00135 -0.00237 0.00823
Pb1 -0.01761 0.00053 -0.08342
Pb2 0.00016 -0.00041 0.00611

Pb1 moved by -0.00276 -0.00152 -0.01467
Li1 -0.00380 0.00348 0.00183
Li2 0.00268 0.00697 -0.00328
Al1 -0.00348 0.00279 0.01998
Al2 0.00609 0.00133 -0.00953
Br1 0.00485 0.01181 -0.01410
Br2 -0.00176 -0.00356 0.00250
Br3 -0.00264 0.00162 0.00083
Br4 0.00071 -0.00221 0.00474
Br5 0.00606 -0.00720 -0.01721
Br6 -0.00039 -0.00250 0.00203
Br7 -0.00016 -0.00299 0.00319
Br8 -0.00003 -0.00006 0.00417
Br9 -0.00234 0.00020 0.00245
Br10 -0.02237 -0.00927 -0.05555
Br11 0.00197 0.00025 0.00300
Br12 -0.00255 -0.00251 0.00189
Br13 -0.00047 -0.00220 -0.00320
Br14 0.00047 -0.00067 0.00542
Br15 0.00125 -0.00221 0.00315
Br16 0.00025 0.00037 0.00526
Br17 -0.00040 -0.00022 -0.00561
Br18 0.00161 0.00079 -0.00313
Er1 -0.00047 0.00270 -0.00925
Er2 0.00043 0.00163 -0.00981
Pb1 0.01559 -0.00118 0.07968
Pb2 -0.00109 0.00284 -0.00943

Pb2 moved by 0.01500 -0.00001 0.00000
Li1 0.00049 0.00048 -0.00154
Li2 -0.00008 0.00057 0.00053
Al1 -0.00403 -0.00249 0.00109
Al2 0.03562 0.01028 0.00992
Br1 0.00034 -0.00082 -0.00050
Br2 -0.00191 -0.00171 -0.00105
Br3 -0.00264 0.00571 -0.00135
Br4 0.00865 0.00884 -0.00010
Br5 -0.00018 -0.00018 -0.00222
Br6 0.00067 -0.00089 0.00041
Br7 -0.00010 -0.00128 0.00126
Br8 -0.00036 0.00065 0.00219
Br9 -0.00073 0.00024 0.00106
Br10 -0.00001 0.00032 -0.00060
Br11 0.00093 0.00092 0.00023
Br12 0.00359 -0.01434 -0.00237
Br13 0.00233 -0.00139 0.00023
Br14 0.01137 0.00742 0.01305
Br15 -0.00052 -0.00048 0.00145
Br16 0.00373 -0.00671 -0.01323
Br17 0.00033 0.00277 0.00022
Br18 0.00122 0.00138 0.00076
Er1 0.00118 0.00094 -0.00313
Er2 -0.00757 -0.00819 -0.00426
Pb1 0.00101 0.00085 0.00007
Pb2 -0.05334 -0.00288 -0.00211

Pb2 moved by -0.01500 0.00001 0.00000
Li1 0.00066 0.00043 -0.00086
Li2 0.00022 0.00061 0.00100
Al1 0.00205 0.00046 0.00203
Al2 -0.03363 -0.01025 -0.01085
Br1 0.00021 -0.00028 -0.00020
Br2 0.00469 0.00277 -0.00032
Br3 0.00021 -0.00216 0.00122
Br4 -0.00825 -0.01106 0.00094
Br5 -0.00078 -0.00070 -0.00183
Br6 0.00009 -0.00168 -0.00118
Br7 0.00024 -0.00095 0.00129
Br8 -0.00076 -0.00046 0.00176
Br9 -0.00109 0.00036 0.00010
Br10 0.00046 0.00035 -0.00057
Br11 0.00158 -0.00053 0.00010
Br12 -0.00638 0.01009 0.00317
Br13 0.00160 -0.00130 -0.00104
Br14 -0.01100 -0.00584 -0.01136
Br15 -0.00044 -0.00036 0.00071
Br16 -0.00298 0.00702 0.01647
Br17 -0.00001 0.00194 -0.00149
Br18 -0.00369 -0.00090 0.00082
Er1 -0.00096 0.00059 -0.00149
Er2 0.00668 0.00741 0.00284
Pb1 -0.00153 -0.00122 -0.00052
Pb2 0.05283 0.00564 -0.00072

Pb2 moved by 0.00014 0.01500 0.00000
Li1 0.00055 0.00037 -0.00157
Li2 -0.00010 0.00060 0.00027
Al1 -0.00650 -0.00370 0.00586
Al2 0.00402 -0.01694 -0.00566
Br1 0.00036 -0.00041 0.00022
Br2 0.00139 0.00478 0.00056
Br3 -0.00224 0.01309 -0.00017
Br4 0.01385 0.03031 -0.00488
Br5 -0.00049 0.00037 -0.00315
Br6 0.00020 -0.00190 0.00124
Br7 -0.00001 -0.00121 0.00154
Br8 0.00023 0.00053 0.00300
Br9 -0.00163 0.00133 0.00172
Br10 0.00043 0.00023 0.00014
Br11 0.00253 0.00013 0.00106
Br12 -0.00437 0.00945 0.00223
Br13 0.00318 -0.00171 -0.00078
Br14 0.00501 0.01081 0.00384
Br15 -0.00035 -0.00049 0.00154
Br16 -0.00545 0.00769 0.00920
Br17 0.00052 0.00418 -0.00071
Br18 0.00227 0.00486 0.00018
Er1 0.00043 0.00087 -0.00356
Er2 -0.00878 -0.00770 -0.01585
Pb1 0.00054 -0.00249 -0.00180
Pb2 -0.00559 -0.05305 0.00556

Pb2 moved by -0.00014 -0.01500 0.00000
Li1 0.00059 0.00053 -0.00083
Li2 0.00024 0.00057 0.00127
Al1 0.00441 0.00164 -0.00271
Al2 -0.00206 0.01759 0.00457
Br1 0.00020 -0.00070 -0.00091
Br2 0.00135 -0.00377 -0.00189
Br3 -0.00033 -0.01008 0.00013
Br4 -0.01270 -0.03087 0.00498
Br5 -0.00047 -0.00123 -0.00093
Br6 0.00055 -0.00069 -0.00200
Br7 0.00014 -0.00103 0.00101
Br8 -0.00134 -0.00033 0.00096
Br9 -0.00020 -0.00071 -0.00054
Br10 0.00002 0.00044 -0.00131
Br11 0.00001 0.00026 -0.00072
Br12 0.00253 -0.01414 -0.00161
Br13 0.00076 -0.00097 -0.00003
Br14 -0.00455 -0.00905 -0.00181
Br15 -0.00061 -0.00036 0.00062
Br16 0.00570 -0.00707 -0.00566
Br17 -0.00019 0.00054 -0.00054
Br18 -0.00465 -0.00428 0.00146
Er1 -0.00020 0.00066 -0.00107
Er2 0.00779 0.00681 0.01423
Pb1 -0.00104 0.00211 0.00133
Pb2 0.00404 0.05410 -0.00800

Pb2 moved by 0.00276 0.00152 0.01467
Li1 0.00062 -0.00049 0.00222
Li2 -0.00020 -0.00030 0.00421
Al1 -0.00637 -0.00200 0.01160
Al2 0.00452 -0.00368 -0.02188
Br1 0.00083 0.00051 -0.00329
Br2 -0.00209 -0.00053 0.00507
Br3 0.00118 0.00326 0.00320
Br4 -0.00087 -0.00992 0.01305
Br5 -0.00077 -0.00004 -0.00556
Br6 0.00193 -0.00006 -0.00183
Br7 0.00029 -0.00040 -0.00162
Br8 -0.00121 0.00095 -0.00114
Br9 0.00108 0.00163 -0.00132
Br10 -0.00085 0.00069 -0.00501
Br11 -0.00040 0.00162 -0.00176
Br12 0.00005 0.00025 0.00396
Br13 0.00351 -0.00124 -0.00140
Br14 0.01849 0.01300 0.03604
Br15 -0.00138 -0.00005 -0.00293
Br16 -0.00588 0.00775 0.01833
Br17 0.00187 0.00258 -0.00308
Br18 0.00258 0.00397 -0.00243
Er1 0.00032 -0.00108 0.00547
Er2 -0.00638 -0.01691 0.00897
Pb1 0.00007 -0.00123 0.00753
Pb2 -0.01095 0.00171 -0.06639

Pb2 moved by -0.00276 -0.00152 -0.01467
Li1 0.00052 0.00139 -0.00462
Li2 0.00034 0.00148 -0.00267
Al1 0.00424 -0.00004 -0.00838
Al2 -0.00235 0.00417 0.02071
Br1 -0.00028 -0.00161 0.00260
Br2 0.00477 0.00153 -0.00629
Br3 -0.00350 0.00043 -0.00336
Br4 0.00128 0.00748 -0.01203
Br5 -0.00018 -0.00082 0.00149
Br6 -0.00119 -0.00253 0.00105
Br7 -0.00016 -0.00182 0.00416
Br8 0.00009 -0.00076 0.00508
Br9 -0.00291 -0.00103 0.00248
Br10 0.00130 -0.00002 0.00384
Br11 0.00294 -0.00125 0.00207
Br12 -0.00173 -0.00495 -0.00339
Br13 0.00045 -0.00145 0.00059
Br14 -0.01932 -0.01175 -0.03679
Br15 0.00041 -0.00079 0.00507
Br16 0.00604 -0.00711 -0.01463
Br17 -0.00152 0.00214 0.00181
Br18 -0.00493 -0.00332 0.00411
Er1 -0.00009 0.00261 -0.01006
Er2 0.00549 0.01629 -0.01053
Pb1 -0.00057 0.00085 -0.00800
Pb2 0.01086 0.00088 0.06568
```

### The modes' shifts

Each relaxed mode's eigenvector was applied to the two cells' dynamical matrices, which gives its frequency in each to first order and keeps the modes paired. The bulk modulus from the two cells is 0.3022/0.02400 = 12.6 GPa. For the highest mode the slope is (432.75 − 431.27)/0.3022 = 4.91 cm⁻¹ per GPa, and its Grüneisen parameter, the modulus times the slope over the frequency, is 12.6 × 4.91/432.0 = 0.14. An error bar is half the difference between the slopes from squeezing and from stretching, so it holds both the noise and the curvature.

| cm⁻¹ | Symmetry | Squeezed | Stretched | Slope (cm⁻¹ per GPa) | Grüneisen parameter | Kinetic energy and motion |
| --- | --- | --- | --- | --- | --- | --- |
| 21.87 | A | 22.62 | 21.19 | 4.73 ± 0.02 | 2.72 | Br 61%, Pb 24% |
| 23.67 | A | 24.19 | 23.19 | 3.29 ± 0.02 | 1.75 | Br 60%, Pb 27% |
| 24.41 | A | 25.08 | 23.77 | 4.33 ± 0.02 | 2.23 | Br 59%, Pb 31% |
| 27.14 | A | 27.87 | 26.46 | 4.65 ± 0.01 | 2.16 | Br 64%, Er 19% |
| 34.83 | A | 35.68 | 34.04 | 5.44 ± 0.02 | 1.96 | Pb 46%, Br 46% |
| 38.04 | A | 38.73 | 37.42 | 4.34 ± 0.05 | 1.44 | Br 66%, Pb 21% |
| 38.72 | A | 39.77 | 37.74 | 6.73 ± 0.02 | 2.19 | Br 73%, Er 16% |
| 41.45 | A | 42.17 | 40.80 | 4.52 ± 0.06 | 1.37 | Br 73%, Pb 22% |
| 44.23 | A | 45.42 | 43.11 | 7.64 ± 0.04 | 2.17 | Br 80% |
| 46.92 | A | 47.96 | 45.95 | 6.66 ± 0.01 | 1.79 | Br 72% |
| 47.77 | A | 48.76 | 46.84 | 6.38 ± 0.03 | 1.68 | Br 71%, Er 16% |
| 48.74 | A | 49.68 | 47.87 | 6.00 ± 0.03 | 1.55 | Br 73%, Pb 17% |
| 50.33 | A | 51.74 | 48.99 | 9.10 ± 0.08 | 2.28 | Br 80% |
| 51.36 | A | 52.63 | 50.17 | 8.12 ± 0.04 | 1.99 | Br 86% |
| 53.12 | A | 54.49 | 51.83 | 8.81 ± 0.06 | 2.09 | Br 90% |
| 55.44 | A | 56.51 | 54.43 | 6.90 ± 0.06 | 1.57 | Br 82% |
| 58.23 | A | 59.51 | 57.03 | 8.22 ± 0.07 | 1.78 | Br 86% |
| 59.78 | A | 61.11 | 58.52 | 8.59 ± 0.12 | 1.81 | Br 86% |
| 60.21 | A | 61.30 | 59.19 | 6.99 ± 0.04 | 1.46 | Br 74%, Pb 17% |
| 62.63 | A | 63.86 | 61.45 | 7.98 ± 0.11 | 1.60 | Br 77%, Pb 20% |
| 64.79 | A | 65.91 | 63.73 | 7.24 ± 0.06 | 1.41 | Br 92% |
| 65.70 | A | 66.66 | 64.79 | 6.21 ± 0.03 | 1.19 | Br 88% |
| 66.92 | A | 67.74 | 66.14 | 5.29 ± 0.04 | 1.00 | Br 82% |
| 67.92 | A | 69.05 | 66.85 | 7.28 ± 0.05 | 1.35 | Br 92% |
| 71.79 | A | 72.98 | 70.68 | 7.63 ± 0.02 | 1.34 | Br 85% |
| 73.69 | A | 74.84 | 72.61 | 7.36 ± 0.06 | 1.26 | Br 88% |
| 74.86 | A | 75.59 | 74.18 | 4.69 ± 0.01 | 0.79 | Br 70%, Er 17% |
| 76.49 | A | 77.16 | 75.86 | 4.31 ± 0.02 | 0.71 | Br 59%, Er 25% |
| 76.75 | A | 77.65 | 75.88 | 5.85 ± 0.12 | 0.96 | Br 65%, Pb 24% |
| 78.55 | A | 79.67 | 77.47 | 7.26 ± 0.11 | 1.16 | Br 71%, Pb 22%; stretches Pb–Br |
| 85.28 | A | 86.42 | 84.21 | 7.32 ± 0.09 | 1.08 | Br 89%; bends AlBr₄ groups |
| 86.24 | A | 86.93 | 85.60 | 4.42 ± 0.01 | 0.65 | Br 86% |
| 89.05 | A | 89.77 | 88.37 | 4.64 ± 0.01 | 0.66 | Br 75%, Er 23% |
| 89.76 | A | 90.55 | 89.01 | 5.07 ± 0.05 | 0.71 | Br 76%, Er 18% |
| 94.67 | A | 95.54 | 93.83 | 5.65 ± 0.07 | 0.75 | Br 89% |
| 95.40 | A | 96.27 | 94.56 | 5.67 ± 0.08 | 0.75 | Br 89% |
| 104.60 | A | 105.43 | 103.81 | 5.35 ± 0.05 | 0.64 | Br 96% |
| 106.93 | A | 107.53 | 106.38 | 3.81 ± 0.01 | 0.45 | Br 97%; bends AlBr₄ groups |
| 108.55 | A | 109.12 | 108.01 | 3.66 ± 0.01 | 0.43 | Br 93%; bends AlBr₄ groups |
| 109.66 | A | 110.21 | 109.13 | 3.58 ± 0.03 | 0.41 | Br 92%; bends AlBr₄ groups |
| 113.79 | A | 114.41 | 113.22 | 3.95 ± 0.01 | 0.44 | Br 91%; bends AlBr₄ groups |
| 115.27 | A | 115.78 | 114.79 | 3.27 ± 0.01 | 0.36 | Br 91%; bends AlBr₄ groups |
| 117.03 | A | 117.55 | 116.55 | 3.32 ± 0.01 | 0.36 | Br 91%; bends AlBr₄ groups |
| 119.57 | A | 120.28 | 118.90 | 4.55 ± 0.05 | 0.48 | Br 89%; stretches Pb–Br |
| 121.84 | A | 122.68 | 121.04 | 5.41 ± 0.06 | 0.56 | Br 91%; bends AlBr₄ groups |
| 124.05 | A | 124.63 | 123.51 | 3.71 ± 0.05 | 0.38 | Br 90%; bends AlBr₄ groups |
| 128.74 | A | 129.50 | 127.98 | 5.05 ± 0.16 | 0.49 | Br 88%; stretches Er–Br |
| 130.79 | A | 131.60 | 130.00 | 5.28 ± 0.15 | 0.51 | Br 97%; stretches Er–Br |
| 133.14 | A | 134.32 | 131.99 | 7.72 ± 0.18 | 0.73 | Br 78%; stretches Pb–Br |
| 135.96 | A | 136.99 | 134.97 | 6.67 ± 0.15 | 0.62 | Br 92%; stretches Er–Br |
| 138.81 | A | 139.84 | 137.83 | 6.65 ± 0.12 | 0.60 | Br 97%; stretches Er–Br |
| 139.60 | A | 140.15 | 139.08 | 3.53 ± 0.05 | 0.32 | Br 87%; stretches Pb–Br |
| 150.01 | A | 152.39 | 147.65 | 15.70 ± 0.49 | 1.32 | Br 54%, Li 25%, Er 20%; stretches Er–Br |
| 156.25 | A | 157.33 | 155.19 | 7.06 ± 0.20 | 0.57 | Br 71%, Er 25%; stretches Er–Br |
| 157.96 | A | 158.61 | 157.33 | 4.23 ± 0.08 | 0.34 | Br 79%, Pb 16%; stretches Pb–Br |
| 160.65 | A | 161.69 | 159.66 | 6.72 ± 0.08 | 0.53 | Br 93%; stretches Er–Br |
| 164.55 | A | 165.15 | 163.96 | 3.95 ± 0.14 | 0.30 | Br 92%; stretches Er–Br |
| 169.73 | A | 171.03 | 168.44 | 8.59 ± 0.23 | 0.64 | Br 49%, Er 27%, Li 23%; stretches Er–Br |
| 174.58 | A | 175.54 | 173.62 | 6.37 ± 0.20 | 0.46 | Br 54%, Er 28%, Li 16%; stretches Er–Br |
| 176.98 | A | 178.72 | 175.27 | 11.43 ± 0.29 | 0.81 | Br 50%, Er 31%, Li 19%; stretches Er–Br |
| 179.40 | A | 180.38 | 178.44 | 6.44 ± 0.18 | 0.45 | Br 64%, Er 29%; stretches Er–Br |
| 186.35 | A | 187.77 | 184.96 | 9.29 ± 0.25 | 0.63 | Li 36%, Br 34%, Er 28%; stretches Er–Br |
| 195.15 | A | 198.01 | 192.31 | 18.89 ± 0.61 | 1.22 | Li 73%, Br 16% |
| 206.68 | A | 207.25 | 206.11 | 3.75 ± 0.10 | 0.23 | Br 100%; stretches Al–Br symmetrically |
| 208.44 | A | 209.01 | 207.88 | 3.73 ± 0.11 | 0.22 | Br 100%; stretches Al–Br symmetrically |
| 230.22 | A | 231.68 | 228.79 | 9.57 ± 0.19 | 0.52 | Li 88% |
| 250.01 | A | 251.96 | 248.12 | 12.71 ± 0.27 | 0.64 | Li 88% |
| 264.63 | A | 265.91 | 263.37 | 8.41 ± 0.23 | 0.40 | Li 86% |
| 270.13 | A | 272.92 | 267.46 | 18.05 ± 0.26 | 0.84 | Li 93% |
| 362.36 | A | 362.80 | 361.90 | 2.97 ± 0.17 | 0.10 | Al 78%, Br 19%; stretches Al–Br out of phase |
| 377.99 | A | 378.55 | 377.40 | 3.81 ± 0.20 | 0.13 | Al 81%, Br 19%; stretches Al–Br out of phase |
| 392.60 | A | 393.24 | 391.96 | 4.23 ± 0.20 | 0.14 | Al 80%, Br 19%; stretches Al–Br out of phase |
| 398.15 | A | 398.70 | 397.58 | 3.70 ± 0.20 | 0.12 | Al 81%, Br 18%; stretches Al–Br out of phase |
| 422.11 | A | 422.93 | 421.27 | 5.51 ± 0.28 | 0.16 | Al 84%, Br 16%; stretches Al–Br out of phase |
| 432.02 | A | 432.75 | 431.27 | 4.91 ± 0.22 | 0.14 | Al 83%, Br 16%; stretches Al–Br out of phase |

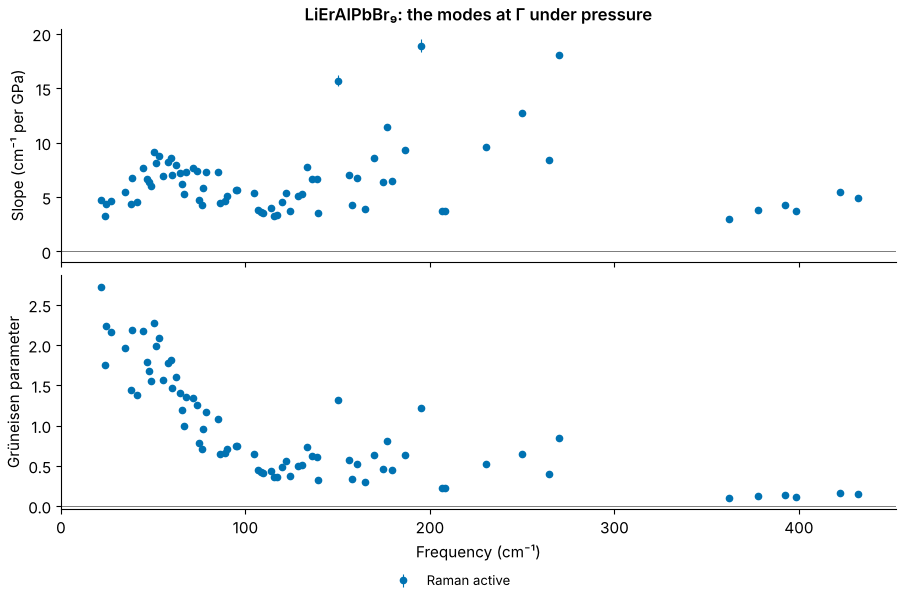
The slope with pressure (top) and the Grüneisen parameter (bottom) of each mode at Γ of polymorph F1 of LiErAlPbBr9. An error bar is half the difference between the slopes from squeezing and from stretching.

The error bars are numerical, and rounded up. They leave out the functional's own error, which is usually the larger, and all effects of temperature.


```
Our DFT code, r²SCAN+rVV10, the forces in the squeezed cell: 26 atoms (P1 at rest), 4×3×2 k-points, 500 eV, 6 s (median of 157 runs) on one NVIDIA H100 GPU
Our DFT code, r²SCAN+rVV10, the forces in the stretched cell: 26 atoms (P1 at rest), 4×3×2 k-points, 500 eV, 6 s (median of 157 runs) on one NVIDIA H100 GPU
```

## Thermal expansion and heat capacity of polymorph F1

The phonons here are calculated in the learned interatomic potential that was used for the structure search.

A harmonic crystal doesn't expand. A real one does because its frequencies change with strain, so that straining it can lower the phonons' free energy at the cost of some elastic energy. Two routes are taken. The first expands to first order about the static structure, which gives every direction. The second finds the least of the free energy over several volumes, which also gives the bulk modulus against temperature, but it keeps the static shape of the cell at each volume. Neither includes the change of frequency that the phonons' own amplitudes bring.

Polymorph F1's values are those of ordering F1-1 (P1, 26 atoms) alone. It stands for 100% of the weight at 300 K, which is its own and that of any other orderings that weren't calculated and are assigned to it. It is periodic, so disorder among the sites isn't included.

### Polymorph F1

The ordering (P1, 26 atoms) was taken from DFT and relaxed again in the learned potential, since phonons need a structure at rest in the forces that are used. Its volume went from 31.270 to 31.022 Å³ per atom, a change of −0.8%, and the furthest that an atom moved within the cell was 0.038 Å. The conventional cell is then a = 7.005, b = 7.378 and c = 15.962 Å, with α = 84.1°, β = 79.5° and γ = 89.4°.

The force constants come from moving each of the 26 atoms of the primitive cell by ±0.02 Å along three axes, in a supercell of 208 atoms whose shortest repeat is 19.2 Å. On a mesh of 12×10×6 wave vectors, which avoids Γ, the frequencies reach 13.63 THz and average 3.82 THz. As interpolated, the lowest is imaginary, at 0.09i THz, and the 0.04% of the modes that are imaginary or under 0.1 THz are left out of every sum.



The mesh's modes are spread as follows, per atom of the crystal. Each mode is divided among the elements by their shares of its kinetic energy.

| Frequency (THz) | All | Li | Al | Br | Er | Pb |
| --- | --- | --- | --- | --- | --- | --- |
| 0.00 to 0.45 | 0.0270 | 0.0002 | 0.0006 | 0.0166 | 0.0037 | 0.0059 |
| 0.45 to 0.91 | 0.1823 | 0.0007 | 0.0035 | 0.1073 | 0.0232 | 0.0476 |
| 0.91 to 1.36 | 0.2767 | 0.0016 | 0.0053 | 0.1920 | 0.0315 | 0.0463 |
| 1.36 to 1.82 | 0.3925 | 0.0033 | 0.0069 | 0.3234 | 0.0209 | 0.0380 |
| 1.82 to 2.27 | 0.3052 | 0.0021 | 0.0045 | 0.2543 | 0.0151 | 0.0293 |
| 2.27 to 2.73 | 0.2391 | 0.0011 | 0.0036 | 0.1891 | 0.0244 | 0.0208 |
| 2.73 to 3.18 | 0.1504 | 0.0015 | 0.0017 | 0.1292 | 0.0124 | 0.0057 |
| 3.18 to 3.64 | 0.2059 | 0.0006 | 0.0108 | 0.1858 | 0.0007 | 0.0081 |
| 3.64 to 4.09 | 0.2076 | 0.0030 | 0.0044 | 0.1878 | 0.0048 | 0.0076 |
| 4.09 to 4.54 | 0.1369 | 0.0050 | 0.0004 | 0.1178 | 0.0049 | 0.0087 |
| 4.54 to 5.00 | 0.1779 | 0.0125 | 0.0000 | 0.1353 | 0.0223 | 0.0077 |
| 5.00 to 5.45 | 0.1214 | 0.0198 | 0.0000 | 0.0669 | 0.0327 | 0.0019 |
| 5.45 to 5.91 | 0.0811 | 0.0235 | 0.0000 | 0.0330 | 0.0237 | 0.0009 |
| 5.91 to 6.36 | 0.0778 | 0.0204 | 0.0001 | 0.0513 | 0.0056 | 0.0003 |
| 6.36 to 6.82 | 0.0334 | 0.0001 | 0.0000 | 0.0333 | 0.0000 | 0.0000 |
| 6.82 to 7.27 | 0.0365 | 0.0311 | 0.0001 | 0.0036 | 0.0012 | 0.0006 |
| 7.27 to 7.73 | 0.0495 | 0.0416 | 0.0004 | 0.0050 | 0.0020 | 0.0005 |
| 7.73 to 8.18 | 0.0375 | 0.0333 | 0.0004 | 0.0025 | 0.0009 | 0.0003 |
| 8.18 to 8.63 | 0.0303 | 0.0276 | 0.0003 | 0.0015 | 0.0008 | 0.0001 |
| 10.91 to 11.36 | 0.0385 | 0.0011 | 0.0300 | 0.0073 | 0.0000 | 0.0001 |
| 11.36 to 11.81 | 0.0385 | 0.0001 | 0.0311 | 0.0072 | 0.0000 | 0.0001 |
| 11.81 to 12.27 | 0.0705 | 0.0005 | 0.0570 | 0.0130 | 0.0000 | 0.0001 |
| 12.27 to 12.72 | 0.0064 | 0.0000 | 0.0052 | 0.0011 | 0.0000 | 0.0000 |
| 12.72 to 13.18 | 0.0327 | 0.0000 | 0.0274 | 0.0052 | 0.0000 | 0.0001 |
| 13.18 to 13.63 | 0.0442 | 0.0001 | 0.0369 | 0.0072 | 0.0000 | 0.0001 |

#### Heat capacity and entropy

With x = hν/kT, a mode adds k·x²eˣ/(eˣ − 1)² to the heat capacity, k[x/(eˣ − 1) − ln(1 − e⁻ˣ)] to the entropy, and hν/2 + kT ln(1 − e⁻ˣ) to the free energy. These are averaged over the mesh, and given per atom. The mean square frequency is 23.87 THz², which corresponds to a Debye temperature of (h/k)·√(5⟨ν²⟩/3) = 303 K.

| T (K) | Free energy (meV) | Energy (meV) | Entropy (k) | Cv (k) | Cv (J/(g K)) |
| --- | --- | --- | --- | --- | --- |
| 0 | 23.72 | 23.72 | 0.0000 | 0.0000 | 0.0000 |
| 30 | 23.20 | 24.69 | 0.5757 | 0.9330 | 0.0894 |
| 40 | 22.57 | 25.64 | 0.8899 | 1.2567 | 0.1205 |
| 50 | 21.67 | 26.84 | 1.1998 | 1.5210 | 0.1458 |
| 75 | 18.30 | 30.66 | 1.9118 | 1.9819 | 0.1900 |
| 100 | 13.51 | 35.25 | 2.5234 | 2.2620 | 0.2168 |
| 125 | 7.49 | 40.33 | 3.0490 | 2.4440 | 0.2343 |
| 150 | 0.42 | 45.74 | 3.5064 | 2.5689 | 0.2463 |
| 200 | −16.39 | 57.18 | 4.2688 | 2.7230 | 0.2610 |
| 250 | −36.16 | 69.11 | 4.8865 | 2.8093 | 0.2693 |
| 300 | −58.36 | 81.34 | 5.4037 | 2.8616 | 0.2743 |
| 350 | −82.62 | 93.74 | 5.8476 | 2.8953 | 0.2776 |
| 400 | −108.67 | 106.27 | 6.2358 | 2.9182 | 0.2797 |
| 450 | −136.30 | 118.88 | 6.5805 | 2.9343 | 0.2813 |
| 500 | −165.33 | 131.55 | 6.8903 | 2.9461 | 0.2824 |
| 600 | −227.09 | 157.01 | 7.4289 | 2.9618 | 0.2839 |
| 700 | −293.13 | 182.58 | 7.8863 | 2.9715 | 0.2849 |
| 800 | −362.84 | 208.22 | 8.2835 | 2.9778 | 0.2855 |
| 900 | −435.76 | 233.90 | 8.6345 | 2.9822 | 0.2859 |
| 1000 | −511.54 | 259.61 | 8.9489 | 2.9853 | 0.2862 |

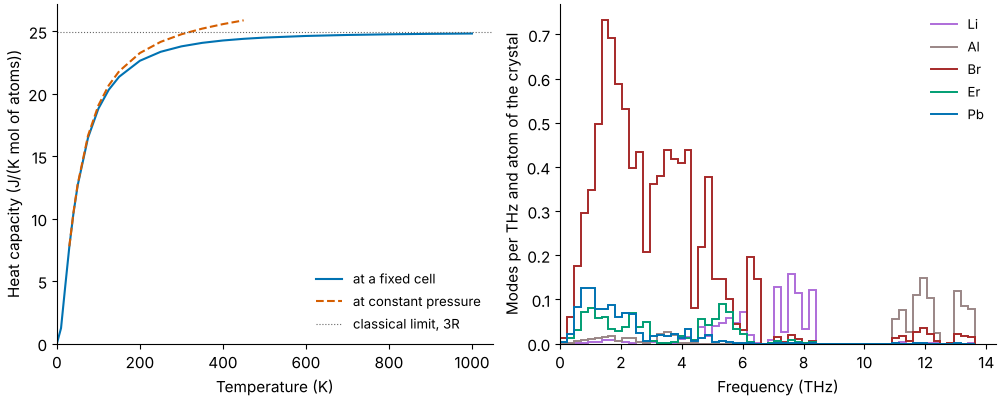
The lattice's heat capacity in F1 (left), and the density of the phonons from which it comes, divided among the elements by their shares of each mode's kinetic energy (right). The curve at constant pressure ends before the strain from warming passes 1.7% in the mean or 3% in one direction.

#### Stiffness

The cell was strained by ±0.6% in each of the six Voigt directions, with shears as engineering strains, and its atoms were relaxed each time. x, y and z are the Cartesian axes in which the conventional cell's unit vectors are a = (1.000, 0.000, 0.000), b = (0.010, 1.000, 0.000), c = (0.183, 0.102, 0.978). Stresses are in GPa, and positive in tension.

| Strain | xx | yy | zz | yz | xz | xy | Energy (meV/atom) | Largest shift (Å) |
| --- | --- | --- | --- | --- | --- | --- | --- | --- |
| +xx | 0.173 | 0.048 | 0.050 | −0.014 | −0.005 | −0.003 | 0.105 | 0.015 |
| −xx | −0.182 | −0.051 | −0.053 | 0.013 | 0.006 | 0.003 | 0.109 | 0.015 |
| +yy | 0.048 | 0.097 | 0.043 | −0.004 | −0.001 | 0.008 | 0.061 | 0.014 |
| −yy | −0.051 | −0.108 | −0.045 | 0.004 | 0.001 | −0.011 | 0.066 | 0.013 |
| +zz | 0.050 | 0.042 | 0.122 | −0.010 | 0.004 | −0.004 | 0.076 | 0.021 |
| −zz | −0.052 | −0.046 | −0.133 | 0.010 | −0.005 | 0.003 | 0.080 | 0.021 |
| +yz | −0.014 | −0.004 | −0.011 | 0.033 | −0.002 | −0.004 | 0.023 | 0.012 |
| −yz | 0.013 | 0.003 | 0.009 | −0.033 | 0.002 | 0.004 | 0.023 | 0.012 |
| +xz | −0.007 | −0.002 | 0.004 | −0.002 | 0.039 | −0.007 | 0.026 | 0.015 |
| −xz | 0.005 | 0.001 | −0.004 | 0.002 | −0.039 | 0.007 | 0.026 | 0.015 |
| +xy | −0.004 | 0.008 | −0.004 | −0.004 | −0.007 | 0.034 | 0.023 | 0.017 |
| −xy | 0.003 | −0.010 | 0.003 | 0.004 | 0.007 | −0.033 | 0.023 | 0.017 |

Each column of the stiffness is the difference between two such stresses over 0.012. So C₁₁ = (0.173 − (−0.182))/0.012 = 29.6 GPa. Making the matrix symmetric and giving it the relaxed structure's symmetry changes no entry by more than 0.1 GPa.

| C (GPa) | xx | yy | zz | yz | xz | xy |
| --- | --- | --- | --- | --- | --- | --- |
| xx | 29.6 | 8.2 | 8.6 | −2.2 | −1.0 | −0.5 |
| yy | 8.2 | 17.2 | 7.4 | −0.6 | −0.2 | 1.5 |
| zz | 8.6 | 7.4 | 21.3 | −1.6 | 0.7 | −0.6 |
| yz | −2.2 | −0.6 | −1.6 | 5.5 | −0.4 | −0.7 |
| xz | −1.0 | −0.2 | 0.7 | −0.4 | 6.5 | −1.2 |
| xy | −0.5 | 1.5 | −0.6 | −0.7 | −1.2 | 5.6 |

Its least eigenvalue is 3.9 GPa, so it resists every strain. Its inverse is the compliance S, and one over the sum of S's upper left nine entries is the static bulk modulus under even pressure, 12.0 GPa.

#### Grüneisen parameters

The force constants were calculated again in each of the twelve strained cells. A mode with eigenvector e and angular frequency ω then has γᵢ = −⟨e|∂D/∂εᵢ|e⟩/(2ω²) = −∂ln ω/∂εᵢ, where D is the dynamical matrix, and its volume parameter is the mean of γ along x, y and z. The optical modes at Γ are these. Modes within 0.005 THz share their mean. No separate long-range electric term is added to the phonons, so the splitting of longitudinal from transverse optical modes is missing at Γ and rough near it.

| Mode | THz | Mostly | γ xx | γ yy | γ zz | γ volume |
| --- | --- | --- | --- | --- | --- | --- |
| 4 | 0.62 | Br 62% | 1.09 | 2.22 | 5.35 | 2.89 |
| 5 | 0.67 | Br 61% | 1.31 | 1.43 | 3.80 | 2.18 |
| 6 | 0.70 | Br 60% | 4.48 | 2.18 | 1.98 | 2.88 |
| 7 | 0.78 | Br 66% | 2.64 | 1.82 | 2.60 | 2.36 |
| 8 | 1.02 | Br 49% | 0.84 | 1.70 | 4.38 | 2.31 |
| 9 | 1.10 | Br 63% | 1.13 | 1.31 | 2.59 | 1.68 |
| 10 | 1.11 | Br 74% | 1.27 | 1.67 | 3.92 | 2.29 |
| 11 | 1.21 | Br 76% | 1.57 | 2.00 | 2.39 | 1.99 |
| 12 | 1.27 | Br 83% | 1.86 | 2.04 | 2.97 | 2.29 |
| 13 | 1.37 | Br 86% | 1.11 | 1.95 | 2.87 | 1.98 |
| 14 | 1.39 | Br 70% | 0.99 | 1.15 | 2.30 | 1.48 |
| 15 | 1.44 | Br 61% | 1.19 | 1.32 | 2.40 | 1.64 |
| 16 | 1.46 | Br 84% | 1.52 | 2.63 | 2.65 | 2.27 |
| 17 | 1.49 | Br 87% | 3.64 | 1.99 | 1.93 | 2.52 |
| 18 | 1.52 | Br 84% | 1.38 | 2.05 | 2.12 | 1.85 |
| 19 | 1.61 | Br 84% | 1.70 | 1.50 | 2.14 | 1.78 |
| 20 | 1.70 | Br 88% | 2.11 | 1.52 | 2.76 | 2.13 |
| 21 | 1.74 | Br 87% | 2.51 | 1.72 | 2.41 | 2.21 |
| 22 | 1.77 | Br 73% | 1.89 | 1.78 | 1.50 | 1.72 |
| 23 | 1.83 | Br 73% | 2.25 | 1.25 | 1.92 | 1.81 |
| 24 | 1.90 | Br 91% | 1.86 | 1.02 | 1.53 | 1.47 |
| 25 | 1.92 | Br 89% | 1.23 | 1.39 | 1.06 | 1.23 |
| 26 | 1.96 | Br 81% | 1.70 | 0.68 | 1.11 | 1.16 |
| 27 | 2.00 | Br 92% | 1.98 | 0.89 | 1.57 | 1.48 |
| 28 | 2.11 | Br 82% | 1.90 | 1.37 | 0.96 | 1.41 |
| 29 | 2.17 | Br 89% | 1.72 | 1.42 | 1.33 | 1.49 |
| 30 | 2.20 | Br 74% | 0.87 | 1.00 | 0.80 | 0.89 |
| 31 | 2.22 | Br 73% | 2.31 | 1.12 | 1.21 | 1.55 |
| 32 | 2.28 | Br 70% | 2.66 | 0.93 | 0.99 | 1.53 |
| 33 | 2.35 | Br 50% | 0.65 | 0.38 | 0.40 | 0.48 |
| 34 | 2.52 | Br 90% | 1.20 | 1.21 | 0.87 | 1.09 |
| 35 | 2.57 | Br 87% | 0.68 | 0.85 | 0.66 | 0.73 |
| 36 | 2.66 | Br 90% | 1.01 | 0.99 | 0.78 | 0.93 |
| 37 | 2.70 | Br 64% | 0.44 | 0.34 | 0.46 | 0.42 |
| 38 | 2.83 | Br 89% | 1.10 | 0.43 | 0.94 | 0.82 |
| 39 | 2.86 | Br 83% | 0.65 | 0.68 | 0.53 | 0.62 |
| 40 | 3.13 | Br 96% | 1.06 | 0.71 | 0.41 | 0.73 |
| 41 | 3.22 | Br 97% | 1.03 | 0.40 | 0.33 | 0.59 |
| 42 | 3.26 | Br 94% | 0.83 | 0.39 | 0.45 | 0.56 |
| 43 | 3.31 | Br 92% | 0.36 | 0.38 | 0.30 | 0.35 |
| 44 | 3.43 | Br 91% | 0.54 | 0.39 | 0.45 | 0.46 |
| 45 | 3.47 | Br 91% | 0.67 | 0.45 | 0.07 | 0.40 |
| 46 | 3.54 | Br 91% | 0.25 | 0.38 | 0.34 | 0.32 |
| 47 | 3.59 | Br 90% | 0.54 | 0.47 | 0.53 | 0.51 |
| 48 | 3.65 | Br 91% | 0.70 | 0.51 | 0.43 | 0.55 |
| 49 | 3.75 | Br 90% | 0.26 | 0.40 | 0.44 | 0.37 |
| 50 | 3.90 | Br 88% | 0.45 | 0.49 | 0.49 | 0.48 |
| 51 | 3.92 | Br 96% | 0.77 | 0.39 | 0.52 | 0.56 |
| 52 | 4.00 | Br 75% | 2.07 | 0.50 | 0.36 | 0.98 |
| 53 | 4.10 | Br 92% | 0.58 | 0.56 | 0.64 | 0.59 |
| 54 | 4.18 | Br 97% | 1.22 | 0.30 | 0.54 | 0.69 |
| 55 | 4.25 | Br 84% | 0.29 | 0.32 | 0.03 | 0.21 |
| 56 | 4.53 | Br 48% | 4.42 | 0.69 | 0.14 | 1.75 |
| 57 | 4.78 | Br 69% | 1.33 | 0.32 | 0.42 | 0.69 |
| 58 | 4.81 | Br 92% | 0.45 | 0.47 | 0.45 | 0.46 |
| 59 | 4.87 | Br 80% | 0.27 | 0.39 | 0.28 | 0.31 |
| 60 | 4.94 | Br 93% | 0.40 | 0.22 | 0.38 | 0.34 |
| 61 | 5.14 | Br 42% | 2.25 | 0.29 | 0.38 | 0.97 |
| 62 | 5.33 | Br 50% | 1.34 | 0.28 | 0.26 | 0.63 |
| 63 | 5.37 | Br 49% | 1.94 | 0.47 | 0.27 | 0.89 |
| 64 | 5.49 | Br 62% | 0.42 | 0.44 | 0.46 | 0.44 |
| 65 | 5.65 | Br 42% | 1.60 | 0.16 | 0.38 | 0.71 |
| 66 | 5.85 | Li 68% | 4.24 | 0.37 | −0.13 | 1.49 |
| 67 | 6.32 | Br 100% | 0.15 | 0.20 | 0.26 | 0.20 |
| 68 | 6.37 | Br 100% | 0.19 | 0.22 | 0.17 | 0.19 |
| 69 | 7.00 | Li 86% | 0.27 | 0.41 | 0.93 | 0.54 |
| 70 | 7.54 | Li 86% | 0.17 | 0.32 | 1.83 | 0.77 |
| 71 | 7.89 | Li 85% | 1.10 | 0.27 | 0.17 | 0.51 |
| 72 | 8.11 | Li 93% | −0.16 | 0.90 | 1.52 | 0.75 |
| 73 | 11.03 | Al 78% | −0.08 | 0.18 | 0.17 | 0.09 |
| 74 | 11.54 | Al 80% | −0.14 | 0.24 | 0.21 | 0.10 |
| 75 | 12.03 | Al 81% | 0.18 | 0.14 | 0.09 | 0.13 |
| 76 | 12.20 | Al 81% | 0.17 | 0.12 | 0.08 | 0.12 |
| 77 | 12.95 | Al 84% | 0.33 | 0.01 | 0.04 | 0.13 |
| 78 | 13.27 | Al 84% | 0.26 | 0.00 | 0.21 | 0.16 |

Over the whole mesh, with the branches numbered by frequency at each wave vector:

| Branch | Range (THz) | Mean γ | Its standard deviation | Heat capacity at 300 K (k) | Mostly |
| --- | --- | --- | --- | --- | --- |
| 1 | 0.09i to 0.66 | 3.84 | 2.51 | 0.977 | Br 59% |
| 2 | 0.09 to 0.75 | 2.83 | 0.88 | 0.994 | Br 59% |
| 3 | 0.15 to 0.83 | 2.87 | 0.68 | 0.999 | Br 59% |
| 4 | 0.50 to 0.88 | 2.53 | 0.39 | 0.999 | Br 61% |
| 5 | 0.61 to 0.96 | 2.35 | 0.37 | 0.998 | Br 60% |
| 6 | 0.71 to 1.02 | 2.16 | 0.41 | 0.998 | Br 58% |
| 7 | 0.79 to 1.05 | 2.17 | 0.40 | 0.998 | Br 59% |
| 8 | 0.91 to 1.12 | 2.02 | 0.38 | 0.998 | Br 60% |
| 9 | 1.02 to 1.17 | 1.91 | 0.28 | 0.997 | Br 66% |
| 10 | 1.12 to 1.23 | 2.05 | 0.26 | 0.997 | Br 71% |
| 11 | 1.19 to 1.28 | 2.29 | 0.29 | 0.997 | Br 80% |
| 12 | 1.25 to 1.34 | 2.24 | 0.28 | 0.996 | Br 81% |
| 13 | 1.29 to 1.41 | 2.15 | 0.36 | 0.996 | Br 79% |
| 14 | 1.36 to 1.45 | 2.00 | 0.36 | 0.996 | Br 79% |
| 15 | 1.40 to 1.48 | 2.06 | 0.32 | 0.996 | Br 77% |
| 16 | 1.44 to 1.55 | 2.06 | 0.28 | 0.995 | Br 83% |
| 17 | 1.48 to 1.60 | 2.13 | 0.23 | 0.995 | Br 85% |
| 18 | 1.51 to 1.63 | 2.14 | 0.18 | 0.995 | Br 86% |
| 19 | 1.57 to 1.67 | 1.81 | 0.22 | 0.994 | Br 84% |
| 20 | 1.61 to 1.70 | 1.89 | 0.24 | 0.994 | Br 86% |
| 21 | 1.65 to 1.74 | 1.79 | 0.23 | 0.994 | Br 84% |
| 22 | 1.73 to 1.79 | 1.68 | 0.24 | 0.993 | Br 79% |
| 23 | 1.77 to 1.84 | 1.65 | 0.23 | 0.993 | Br 80% |
| 24 | 1.80 to 1.90 | 1.59 | 0.14 | 0.993 | Br 85% |
| 25 | 1.85 to 1.94 | 1.44 | 0.11 | 0.992 | Br 87% |
| 26 | 1.92 to 1.99 | 1.36 | 0.10 | 0.992 | Br 87% |
| 27 | 1.99 to 2.06 | 1.25 | 0.27 | 0.991 | Br 84% |
| 28 | 2.05 to 2.11 | 1.17 | 0.11 | 0.991 | Br 85% |
| 29 | 2.11 to 2.18 | 1.29 | 0.19 | 0.990 | Br 86% |
| 30 | 2.17 to 2.26 | 1.00 | 0.15 | 0.990 | Br 77% |
| 31 | 2.22 to 2.30 | 1.23 | 0.16 | 0.989 | Br 74% |
| 32 | 2.27 to 2.36 | 1.11 | 0.13 | 0.989 | Br 69% |
| 33 | 2.31 to 2.41 | 0.83 | 0.17 | 0.988 | Br 70% |
| 34 | 2.38 to 2.54 | 0.74 | 0.12 | 0.987 | Br 81% |
| 35 | 2.46 to 2.59 | 0.86 | 0.20 | 0.986 | Br 81% |
| 36 | 2.58 to 2.66 | 0.99 | 0.13 | 0.985 | Br 89% |
| 37 | 2.63 to 2.71 | 0.80 | 0.16 | 0.985 | Br 85% |
| 38 | 2.77 to 2.85 | 0.57 | 0.08 | 0.983 | Br 71% |
| 39 | 2.87 to 3.02 | 0.80 | 0.04 | 0.982 | Br 90% |
| 40 | 3.01 to 3.14 | 0.72 | 0.05 | 0.980 | Br 91% |
| 41 | 3.08 to 3.23 | 0.68 | 0.11 | 0.979 | Br 93% |
| 42 | 3.16 to 3.26 | 0.75 | 0.10 | 0.978 | Br 89% |
| 43 | 3.29 to 3.32 | 0.32 | 0.02 | 0.977 | Br 89% |
| 44 | 3.38 to 3.43 | 0.43 | 0.03 | 0.976 | Br 90% |
| 45 | 3.41 to 3.50 | 0.34 | 0.04 | 0.975 | Br 90% |
| 46 | 3.50 to 3.57 | 0.38 | 0.04 | 0.974 | Br 91% |
| 47 | 3.59 to 3.68 | 0.43 | 0.07 | 0.972 | Br 90% |
| 48 | 3.65 to 3.74 | 0.44 | 0.09 | 0.971 | Br 91% |
| 49 | 3.73 to 3.81 | 0.51 | 0.13 | 0.970 | Br 91% |
| 50 | 3.89 to 3.94 | 0.60 | 0.04 | 0.968 | Br 92% |
| 51 | 3.92 to 4.04 | 0.55 | 0.03 | 0.966 | Br 93% |
| 52 | 4.01 to 4.25 | 0.62 | 0.18 | 0.965 | Br 87% |
| 53 | 4.07 to 4.29 | 0.60 | 0.10 | 0.964 | Br 84% |
| 54 | 4.18 to 4.35 | 0.69 | 0.09 | 0.962 | Br 91% |
| 55 | 4.25 to 4.37 | 0.38 | 0.10 | 0.961 | Br 86% |
| 56 | 4.46 to 4.67 | 1.20 | 0.30 | 0.956 | Br 59% |
| 57 | 4.69 to 4.78 | 0.52 | 0.05 | 0.953 | Br 77% |
| 58 | 4.75 to 4.81 | 0.53 | 0.09 | 0.953 | Br 75% |
| 59 | 4.82 to 4.90 | 0.46 | 0.10 | 0.951 | Br 84% |
| 60 | 4.88 to 5.02 | 0.59 | 0.19 | 0.949 | Br 82% |
| 61 | 5.01 to 5.19 | 0.79 | 0.22 | 0.946 | Br 59% |
| 62 | 5.19 to 5.33 | 0.65 | 0.08 | 0.943 | Br 54% |
| 63 | 5.32 to 5.45 | 0.68 | 0.12 | 0.941 | Br 49% |
| 64 | 5.50 to 5.65 | 0.79 | 0.16 | 0.937 | Br 43% |
| 65 | 5.58 to 5.97 | 0.66 | 0.14 | 0.932 | Br 43% |
| 66 | 5.85 to 6.26 | 1.29 | 0.18 | 0.926 | Li 62% |
| 67 | 6.30 to 6.32 | 0.20 | 0.02 | 0.919 | Br 99% |
| 68 | 6.36 to 6.37 | 0.19 | 0.01 | 0.918 | Br 100% |
| 69 | 7.00 to 7.29 | 0.61 | 0.05 | 0.897 | Li 85% |
| 70 | 7.43 to 7.66 | 0.55 | 0.10 | 0.887 | Li 83% |
| 71 | 7.65 to 7.88 | 0.58 | 0.05 | 0.881 | Li 88% |
| 72 | 8.12 to 8.28 | 0.81 | 0.04 | 0.868 | Li 91% |
| 73 | 11.04 to 11.18 | 0.10 | 0.02 | 0.773 | Al 78% |
| 74 | 11.54 to 11.70 | 0.11 | 0.01 | 0.755 | Al 81% |
| 75 | 11.89 to 12.03 | 0.12 | 0.01 | 0.745 | Al 81% |
| 76 | 12.02 to 12.34 | 0.10 | 0.02 | 0.736 | Al 81% |
| 77 | 12.95 to 13.23 | 0.15 | 0.01 | 0.703 | Al 84% |
| 78 | 13.27 to 13.63 | 0.16 | 0.01 | 0.690 | Al 83% |

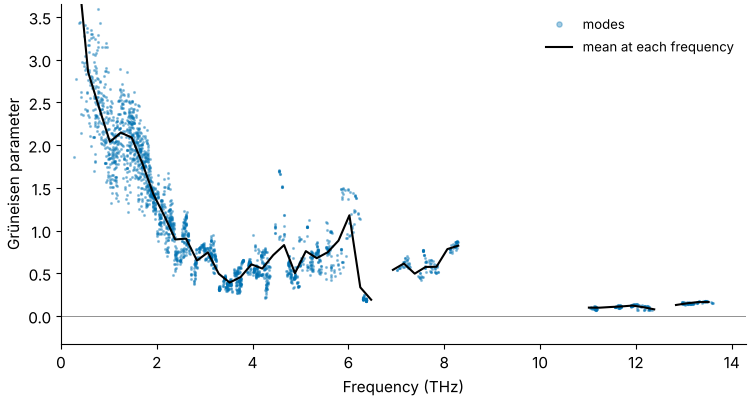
The volume Grüneisen parameters of 2,500 modes of F1 picked at random from the mesh, of which 18 lie outside the plot. A positive one softens as the crystal swells. Modes with a negative one hold 0.0% of the heat capacity at 300 K.

#### Expansion to first order

Warming at a fixed cell builds up a thermal pressure, positive in compression, whose slope with temperature is Σ c·γᵢ/V over the modes, where c is a mode's heat capacity. Letting the cell yield turns that into α = S·Σ c·γ/V. At 300 K, Cv = 2.8616 k per atom and V = 31.022 Å³ per atom, so Cv/V = 1.2736 MPa/K.

| Direction | γ, weighted by heat capacity | Thermal pressure's slope (MPa/K) | α (10⁻⁶/K) |
| --- | --- | --- | --- |
| xx | 1.256 | 1.600 | 29.63 |
| yy | 1.036 | 1.319 | 44.74 |
| zz | 1.190 | 1.516 | 44.23 |
| yz | −0.082 | −0.104 | 10.53 |
| xz | 0.024 | 0.030 | 5.14 |
| xy | −0.020 | −0.025 | −7.08 |

The first three add up to a volume coefficient of 118.6×10⁻⁶/K, and the shears are engineering strains. The tensor's principal values are 28.0, 40.8, 49.8×10⁻⁶/K. Zero-point motion alone swells the static cell by 0.63% in volume. The heat capacity at constant pressure adds T·V·α·C·α, which is 0.1164 k per atom at 300 K.

| T (K) | γ = αBV/Cv | α along a (10⁻⁶/K) | along b | along c | α volume | Volume over the static one (%) | Cp (J/(K mol of atoms)) |
| --- | --- | --- | --- | --- | --- | --- | --- |
| 30 | 1.874 | 8.43 | 28.73 | 29.28 | 65.10 | 0.719 | 7.787 |
| 40 | 1.673 | 12.12 | 33.60 | 34.03 | 78.32 | 0.791 | 10.505 |
| 50 | 1.541 | 15.28 | 36.62 | 36.91 | 87.31 | 0.874 | 12.733 |
| 75 | 1.361 | 20.94 | 40.42 | 40.66 | 100.48 | 1.110 | 16.650 |
| 100 | 1.273 | 24.21 | 42.10 | 42.47 | 107.27 | 1.371 | 19.069 |
| 125 | 1.222 | 26.13 | 43.01 | 43.53 | 111.20 | 1.645 | 20.673 |
| 150 | 1.188 | 27.31 | 43.56 | 44.19 | 113.64 | 1.926 | 21.802 |
| 200 | 1.148 | 28.61 | 44.17 | 44.95 | 116.39 | 2.502 | 23.261 |
| 250 | 1.126 | 29.26 | 44.48 | 45.35 | 117.79 | 3.087 | 24.153 |
| 300 | 1.113 | 29.63 | 44.66 | 45.58 | 118.60 | 3.679 | 24.761 |
| 350 | 1.105 | 29.86 | 44.77 | 45.72 | 119.10 | 4.273 | 25.212 |
| 400 | 1.099 | 30.02 | 44.85 | 45.82 | 119.44 | 4.869 | 25.573 |
| 450 | 1.095 | 30.12 | 44.90 | 45.88 | 119.67 | 5.467 | 25.877 |

Under 30 K the mesh is too coarse for the few modes that count. By 500 K the strain from warming has passed 1.7% in the mean or 3% in one direction, and a theory of first order gives no value.

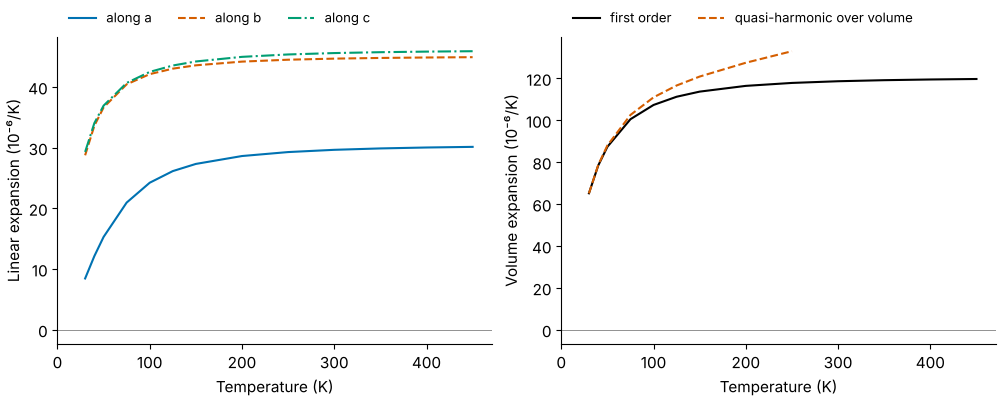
The coefficients of thermal expansion of F1, along the conventional cell's axes to first order (left) and of its volume (right). The first-order curves end before the strain from warming passes 1.7% in the mean or 3% in one direction. The quasi-harmonic curve ends where its least free energy leaves the volumes in the fit, or at 1,000 K.

#### The quasi-harmonic approximation over volume

At each of these volumes the cell's shape and the atoms were relaxed in the static potential, and the phonons were calculated again. Energies are in meV per atom, the static one being measured from the static minimum.

| Change (%) | Volume (Å³/atom) | Static energy | Static pressure (GPa) | Lowest mode (THz) | Mean (THz) | Phonons' free energy at 0 K | 300 K | 600 K | 900 K | In the fit |
| --- | --- | --- | --- | --- | --- | --- | --- | --- | --- | --- |
| −3.5 | 29.936 | 1.60 | 0.499 | 0.03 | 3.913 | 24.27 | −55.37 | −221.23 | −427.01 | yes |
| −2.0 | 30.402 | 0.50 | 0.265 | 0.06i | 3.873 | 24.03 | −56.68 | −223.78 | −430.82 | yes |
| −1.0 | 30.712 | 0.12 | 0.126 | 0.07i | 3.848 | 23.87 | −57.53 | −225.45 | −433.32 | yes |
| 0.0 | 31.022 | 0.00 | 0.000 | 0.09i | 3.823 | 23.72 | −58.36 | −227.09 | −435.76 | yes |
| 1.0 | 31.332 | 0.11 | −0.113 | 0.10i | 3.801 | 23.58 | −59.17 | −228.68 | −438.12 | yes |
| 2.0 | 31.643 | 0.43 | −0.215 | 0.11i | 3.780 | 23.45 | −59.96 | −230.24 | −440.46 | yes |
| 3.5 | 32.108 | 1.26 | −0.348 | 0.13i | 3.750 | 23.26 | −61.12 | −232.51 | −443.84 | yes |
| 5.0 | 32.573 | 2.43 | −0.457 | 0.16i | 3.724 | 23.10 | −62.18 | −234.57 | −446.89 | no |
| 7.0 | 33.194 | 4.43 | −0.570 | 0.19i | 3.694 | 22.92 | −63.40 | −236.91 | −450.33 | no |
| 9.5 | 33.969 | 7.43 | −0.662 | 0.27i | 3.667 | 22.75 | −64.46 | −238.85 | −453.08 | no |

Modes that are imaginary or under 0.1 THz are left out of the sums, and take their entropy with them. So the fit uses the longest run of volumes round the static one in which a real lowest mode keeps a third of its frequency, the share that is left out changes by under 0.05%, the cell relaxed, and the results lie on smooth curves.

The static energy is fitted by a third-order Birch–Murnaghan curve, which gives the calculated pressures within 0.01 GPa, and the phonons' free energy by a parabola, which misses it at 300 K by at most 0.004 meV per atom. Their sum F is least at the equilibrium volume. There B = V·∂²F/∂V², α = (∂s/∂V)/B with s the entropy, and Cp = Cv + T·V·B·α².

| T (K) | Volume (Å³/atom) | B (GPa) | α volume (10⁻⁶/K) | The same to first order | Cp (J/(K mol of atoms)) |
| --- | --- | --- | --- | --- | --- |
| 0 | 31.2160 | 11.7 | 0.0 | 0.0 | 0.000 |
| 50 | 31.2931 | 11.4 | 88.0 | 87.3 | 12.799 |
| 75 | 31.3685 | 11.1 | 102.5 | 100.5 | 16.707 |
| 100 | 31.4527 | 10.9 | 110.9 | 107.3 | 19.117 |
| 125 | 31.5423 | 10.6 | 116.6 | 111.2 | 20.714 |
| 150 | 31.6362 | 10.4 | 120.8 | 113.6 | 21.837 |
| 200 | 31.8333 | 9.9 | 127.4 | 116.4 | 23.292 |
| 250 | 32.0412 | 9.5 | 132.9 | 117.8 | 24.189 |

By 300 K the least free energy has left the volumes in the fit, and no value is given.

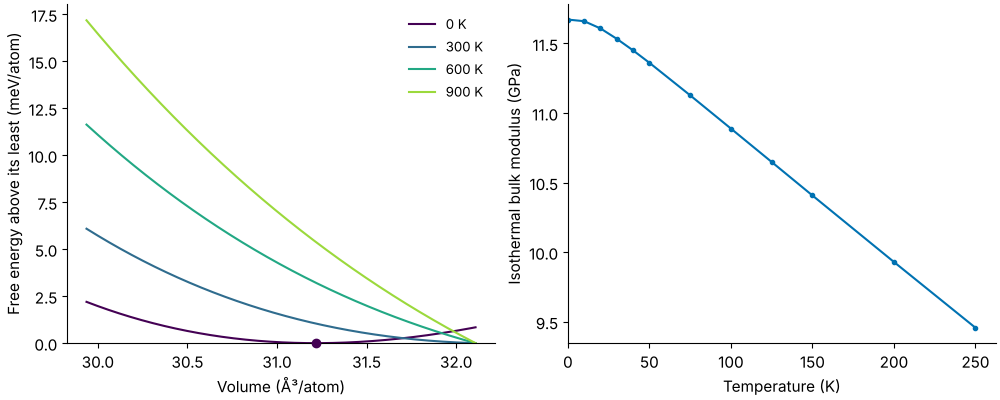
The fitted quasi-harmonic free energy of F1 against volume, each curve measured from its own lowest value, with a dot on each minimum that lies inside the range (left). The bulk modulus is the curvature at the minimum (right).

#### Error bars

The first-order calculation was repeated with a supercell of 104 atoms, a mesh of 8×8×4 and strains of ±1.0%. Its lowest mode is 0.34i THz. At 300 K the two runs give the following.

| Run | α along a (10⁻⁶/K) | along b | along c | α volume | γ = αBV/Cv | Static B (GPa) | Cp (J/(K mol of atoms)) | Entropy (J/(K mol of atoms)) |
| --- | --- | --- | --- | --- | --- | --- | --- | --- |
| Main | 29.63 | 44.66 | 45.58 | 118.60 | 1.11 | 11.95 | 24.76 | 44.93 |
| Repeated | 30.64 | 45.78 | 47.49 | 121.41 | 1.14 | 11.98 | 24.75 | 44.81 |

The route over volume ends at 250 K, so the two theories' difference there is carried to 300 K in proportion to the temperature.

The potential was tested against r²SCAN+rVV10 in a cell of 26 atoms of F1, at rest and with every atom moved at random by about 0.06 Å along each axis, one way and then the opposite way. The part of the forces that changes sign is harmonic, and the part that keeps its sign is anharmonic.

| Part | DFT's rms force (eV/Å) | The potential's over DFT's, by least squares | Rms miss |
| --- | --- | --- | --- |
| Harmonic | 0.4568 | 1.03 | 5% |
| Anharmonic | 0.1028 | 1.00 | 3% |

Scaling each set of constants to match DFT gives a further row. The expansion goes as the cubic constants over the square of the harmonic ones, γ as their plain ratio, B as the harmonic ones, and the entropy as −1.5R times their logarithm.

| Value | Source | Arithmetic | Change |
| --- | --- | --- | --- |
| Volume expansion, first order (10⁻⁶/K) | supercell, mesh and strain | 121.41 − 118.60 | 2.81 |
| Volume expansion, first order (10⁻⁶/K) | the two theories | (132.94 − 117.79) × 300/250 | 18.18 |
| Volume expansion, first order (10⁻⁶/K) | the potential against DFT | 118.60 × (1.03²/1.00 − 1) | 7.22 |
| Grüneisen parameter, αBV/Cv | supercell, mesh and strain | 1.14 − 1.11 | 0.03 |
| Grüneisen parameter, αBV/Cv | the two theories | 18.18 × 0.0094, which is BV/Cv in 10⁶ K | 0.17 |
| Grüneisen parameter, αBV/Cv | the potential against DFT | 1.11 × (1.03/1.00 − 1) | 0.03 |
| Cp (J/(K mol of atoms)) | supercell, mesh and strain | 24.75 − 24.76 | −0.01 |
| Cp (J/(K mol of atoms)) | the expansion's bar | 2 × 19.76/118.60 × 0.97, which is Cp − Cv | 0.32 |
| Vibrational entropy (J/(K mol of atoms)) | supercell, mesh and strain | 44.81 − 44.93 | −0.12 |
| Vibrational entropy (J/(K mol of atoms)) | the potential against DFT | 1.5R × ln 1.03 | 0.37 |
| Static bulk modulus (GPa) | supercell, mesh and strain | 11.98 − 11.95 | 0.03 |
| Static bulk modulus (GPa) | the potential against DFT | 11.95 × (1/1.03 − 1) | −0.35 |

A value's bar is the root of the sum of the squares of its changes, and at least one in the last place that is printed.

### The polymorph's values

| At 300 K | Value | Error bar | The bar covers |
| --- | --- | --- | --- |
| Volume expansion, first order (10⁻⁶/K) | 118.6 | ±19.8 | supercell, mesh and strain; the two theories; the potential against DFT |
| Grüneisen parameter, αBV/Cv | 1.11 | ±0.18 | supercell, mesh and strain; the two theories; the potential against DFT |
| Cp (J/(K mol of atoms)) | 24.76 | ±0.32 | supercell, mesh and strain; the expansion's bar |
| Vibrational entropy (J/(K mol of atoms)) | 44.93 | ±0.39 | supercell, mesh and strain; the potential against DFT |
| Static bulk modulus (GPa) | 12.0 | ±0.4 | supercell, mesh and strain; the potential against DFT |
| Cp (J/(g K)) | 0.285 | ±0.004 | supercell, mesh and strain; the expansion's bar |
| Debye temperature of the hot limit, from the mean square frequency (K) | 303 | not calculated | nothing |

The linear expansion of F1 at 300 K, to first order and in 10⁻⁶/K, is:

| Run | Along a | Along b | Along c | Least principal value | Middle | Greatest |
| --- | --- | --- | --- | --- | --- | --- |
| Main | 29.6 | 44.7 | 45.6 | 28.0 | 40.8 | 49.8 |
| Repeated with other settings | 30.6 | 45.8 | 47.5 | 28.4 | 40.3 | 52.8 |

As a test, six supercells were drawn from the harmonic phonons' own distribution of displacements, with zero-point motion. This is the rms force that the harmonic constants miss in them, as a share of the whole, at the first of 100, 300 and 600 K where it passes 40%. A large share need not shift an element's mean frequency much.

| T (K) | All atoms of F1 | Li | Al | Br | Er | Pb |
| --- | --- | --- | --- | --- | --- | --- |
| 300 | 32% | 59% | 25% | 33% | 25% | 33% |
| 600 | 65% | 93% | 36% | 64% | 35% | 48% |

No bar covers anharmonicity beyond the quasi-harmonic level or the functional's error. The test against DFT enters only as overall ratios of the forces in a fixed cell, and strains nothing, so the potential's error can be far over these bars, most of all in the bulk modulus. With the force constants interpolated between the supercell's own wave vectors, F1 has imaginary modes down to 0.11i THz, which are left out of any sum that meets them. At q = (−1/8, 1/16, 1/16) in the conventional cell's reciprocal axes, interpolation gives 0.11i THz, and a supercell that holds that wave vector gives 0.23 THz. So that mode is an artefact of the interpolation. In F1 65% of the rms force at 600 K isn't harmonic, so its values at that temperature and above are rough. For Li in F1 59% of the rms force isn't harmonic at 300 K, so that element's motion is rough from there. No separate long-range electric term is added to the phonons, so the splitting of longitudinal from transverse optical modes is missing at Γ and rough near it. Values above room temperature assume that the phase survives.

## Optical properties of LiErAlPbBr9 in polymorph F1

Values are for ordering F1-1 (P1) alone. It stands for 100% of this polymorph's weight at 300 K, which includes any orderings that have no DFT of their own.

#### Set-up

The cell has 26 atoms, and these vectors in Å, which fix the axes x, y and z and all fractional coordinates: a₁ = (7.0097, -0.0007, 0.0052); a₂ = (0.0769, 7.4263, -0.0048); a₃ = (2.9367, 1.6245, 15.6191). The 4f electrons of Er are kept in the core, so their levels, moments and transitions are left out. The ground state is that of r²SCAN+rVV10 in VASP, at 600 eV on a 4×3×2 mesh, with 188 valence electrons.

```
       N       E                     dE             d eps       ncg     rms          rms(c)
DAV:   1    -0.475487270320E+03   -0.47549E+03   -0.46731E+00  4830   0.114E+01    0.293E+00
DAV:   2    -0.475462203089E+03    0.25067E-01   -0.28033E-01  5490   0.232E+00    0.196E+00
DAV:   3    -0.475456581012E+03    0.56221E-02   -0.12842E-01  5355   0.153E+00    0.673E-01
DAV:   4    -0.475454904121E+03    0.16769E-02   -0.23031E-02  5055   0.527E-01    0.303E-01
DAV:   5    -0.475454836831E+03    0.67290E-04   -0.36645E-03  5700   0.224E-01    0.788E-02
DAV:   6    -0.475454806812E+03    0.30018E-04   -0.57166E-04  5520   0.904E-02    0.548E-02
DAV:   7    -0.475454824343E+03   -0.17531E-04   -0.16879E-04  4425   0.440E-02    0.129E-02
DAV:   8    -0.475454822837E+03    0.15059E-05   -0.14074E-05  2775   0.251E-02
   1 F= -.47545482E+03 E0= -.47545482E+03  d E =-.473911E-44
```

Its density was then held while many empty bands were found on other meshes. ε₂ is the sum of the squared dipoles of all the vertical transitions at each energy, integrated by tetrahedra, and ε₁ follows from it by the Kramers–Kronig relation. This treats electrons and holes as independent, so it has no excitons, no local fields and no transitions that need a phonon. These are the optical run's main settings.

```
ENCUT = 600
NBANDS = 325
ISMEAR = -5
SIGMA = 0.03
METAGGA = R2SCAN
LUSE_VDW = True
BPARAM = 11.95
CPARAM = 0.0093
ICHARG = 11
LOPTICS = True
OMEGAMAX = 120
NEDOS = 12001
CSHIFT = 1e-06
```

#### Convergence

On the 3×3×1 mesh VASP's real part begins with the static tensor:

```
  frequency dependent      REAL DIELECTRIC FUNCTION (independent particle, no local field effects) density-density
     E(ev)        X           Y           Z          XY          YZ          ZX
    0.000000    3.948338    3.828073    3.913159    0.026943   -0.052507   -0.014565
```

On the 4×4×2 mesh VASP's real part begins with the static tensor:

```
  frequency dependent      REAL DIELECTRIC FUNCTION (independent particle, no local field effects) density-density
     E(ev)        X           Y           Z          XY          YZ          ZX
    0.000000    3.887033    3.778885    3.850658    0.032507   -0.051537   -0.014358
```

| Mesh | Distinct points | Bands | Complete to (eV) | Least direct gap (eV) | ε₁(0) along x | Along y | Along z | Mean |
| --- | --- | --- | --- | --- | --- | --- | --- | --- |
| 3×3×1 | 5 | 340 | 25.77 | 4.223 | 3.948 | 3.828 | 3.913 | 3.897 |
| 4×4×2 | 20 | 360 | 26.93 | 4.155 | 3.887 | 3.779 | 3.851 | 3.839 |

A run is complete up to its top band's lowest level, measured from the valence top. VASP rounds the number of bands up to suit its processors, so two meshes can have unlike numbers. The finer mesh is the one used from here on. As a check, the static limit was also summed directly from the dipoles at the mesh's points, as ε = 1 + (8π e²/V) Σ w r²/ΔE, where r² is the squared dipole as a mean over x, y and z, with e² = 14.400 eV Å, V = 813.01 Å³ and w each point's weight with its spins. That gives 3.839, against 3.839 from VASP. Up to 23 eV, where both runs are complete, this sum is 3.785 on the coarser mesh and 3.785 on the finer. The table shows how this sum and the oscillator strengths build up with the transitions' energy.

| Up to (eV) | ε₁(0) so far | Electrons' worth of strength |
| --- | --- | --- |
| 5 | 1.142 | 1.90 |
| 6 | 1.795 | 13.45 |
| 7 | 2.054 | 19.76 |
| 8 | 2.375 | 30.54 |
| 9 | 2.709 | 44.81 |
| 10 | 2.986 | 59.51 |
| 11 | 3.206 | 73.77 |
| 12 | 3.382 | 87.46 |
| 14 | 3.565 | 105.36 |
| 16 | 3.656 | 117.25 |
| 18 | 3.713 | 126.85 |
| 20 | 3.750 | 134.71 |
| 22 | 3.778 | 141.85 |
| 24 | 3.791 | 145.88 |
| 26 | 3.799 | 148.91 |
| 28 | 3.804 | 151.22 |
| 30 | 3.817 | 157.74 |
| all | 3.839 | 174.97 |

A complete set of bands would give about the cell's 188 electrons, so 13 are missing, all in transitions above 26.93 eV. One electron's strength at the energy ΔE adds (4π e² ħ²/mV)/ΔE² = 1.70 eV²/ΔE² to the static permittivity. So the permittivity here is too low, by at most 13 × 1.70/26.93² = 0.03, and by less as far as those transitions lie higher.

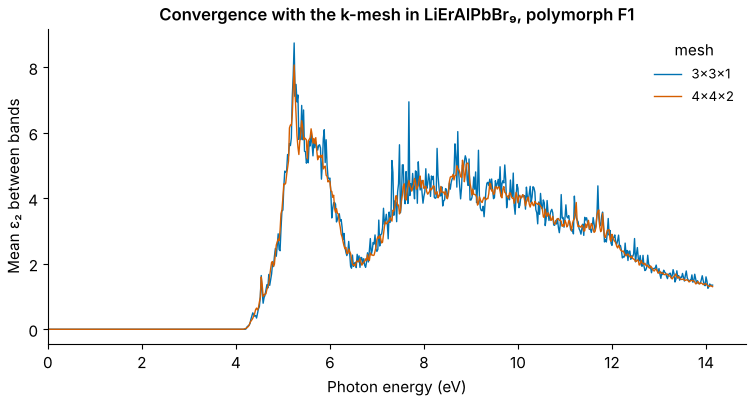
The mean ε₂ of transitions between bands on each k-mesh, as calculated, with no shift and no further smoothing.

#### The gap

The band edges were sought on the finer mesh and in a further run at the held density, at Γ and at the band edges' own points. These are VASP's levels in eV round the gap, where the edges and the least direct gap lie.

```
 k-point     2 :       0.0000    0.0000    0.0000
  band No.  band energies     occupation
     93      -0.6763      2.00000
     94      -0.5681      2.00000
     95       3.7795      0.00000
     96       3.8496      0.00000
 k-point     1 :       0.5000    0.0000    0.5000
  band No.  band energies     occupation
     93      -0.7781      2.00000
     94      -0.6613      2.00000
     95       3.4938      0.00000
     96       3.7530      0.00000
```

So r²SCAN+rVV10 has the valence top at Γ and the conduction bottom at (0.5, 0, 0.5), and its gap is 3.4938 − (-0.5681) = 4.062 eV. The least direct gap is 4.155 eV, at (0.5, 0, 0.5).

A semilocal functional tends to make gaps too narrow, so the levels were calculated again in the hybrid HSE06. A gap needs fewer k-points than a spectrum does. It was run at 500 eV on a 2×2×1 mesh, with the band edges' own points added at no weight where the mesh lacks them. r²SCAN was run first with the same settings and no rVV10, to give the starting orbitals and a gap to compare with.

```
 k-point     1 :       0.0000    0.0000    0.0000
  band No.  band energies     occupation
     93      -0.6703      2.00000
     94      -0.5610      2.00000
     95       3.8157      0.00000
     96       3.8834      0.00000
 k-point     5 :       0.5000    0.0000    0.5000
  band No.  band energies     occupation
     93      -0.7711      2.00000
     94      -0.6529      2.00000
     95       3.5293      0.00000
     96       3.7880      0.00000
```

Its gap is 3.5293 − (-0.5610) = 4.090 eV, and its least direct gap among these few points 4.182 eV. The hybrid then took these settings and cycles.

```
ENCUT = 500
NBANDS = 120
GGA = PE
LHFCALC = True
HFSCREEN = 0.20787
PRECFOCK = Fast
```

```
       N       E                     dE             d eps       ncg     rms          rms(c)
DAV:   1    -0.114888936920E+03   -0.11489E+03   -0.72836E+00  1980   0.223E+01    0.705E+00
DAV:   2    -0.114854715670E+03    0.34221E-01   -0.30560E-01  2112   0.353E+00    0.742E+00
DAV:   3    -0.114802414517E+03    0.52301E-01   -0.70224E-02  2004   0.213E+00    0.583E+00
DAV:   4    -0.114784777145E+03    0.17637E-01   -0.29534E-02  2040   0.139E+00    0.468E+00
DAV:   5    -0.114778801222E+03    0.59759E-02   -0.95119E-03  1392   0.798E-01    0.354E+00
DAV:   6    -0.114776809328E+03    0.19919E-02   -0.59962E-03  1644   0.511E-01    0.266E+00
DAV:   7    -0.114776087149E+03    0.72218E-03   -0.16964E-03  1188   0.305E-01    0.198E+00
DAV:   8    -0.114775791683E+03    0.29547E-03   -0.61867E-04   948   0.196E-01    0.148E+00
DAV:   9    -0.114775659951E+03    0.13173E-03   -0.24498E-04   804   0.164E-01
   1 F= -.11477566E+03 E0= -.11477566E+03  d E =-.257146-123
```

These are its levels at every point that was run.

```
 k-point     1 :       0.0000    0.0000    0.0000
  band No.  band energies     occupation
     93      -1.0483      2.00000
     94      -1.0069      2.00000
     95       3.9785      0.00000
     96       4.0587      0.00000
 k-point     2 :       0.5000    0.0000    0.0000
  band No.  band energies     occupation
     93      -1.1670      2.00000
     94      -1.0927      2.00000
     95       3.6883      0.00000
     96       3.9457      0.00000
 k-point     3 :       0.0000    0.5000    0.0000
  band No.  band energies     occupation
     93      -1.2936      2.00000
     94      -1.0542      2.00000
     95       3.9451      0.00000
     96       4.1310      0.00000
 k-point     4 :       0.5000    0.5000    0.0000
  band No.  band energies     occupation
     93      -1.2797      2.00000
     94      -1.1263      2.00000
     95       3.7113      0.00000
     96       3.9530      0.00000
 k-point     5 :       0.5000    0.0000    0.5000
  band No.  band energies     occupation
     93      -1.1656      2.00000
     94      -1.0856      2.00000
     95       3.6823      0.00000
     96       3.9429      0.00000
```

The valence top lies at Γ and the conduction bottom at (0.5, 0, 0.5), so the gap is 3.6823 − (-1.0069) = 4.689 eV. Among these points the least direct gap is 4.768 eV, at (0.5, 0, 0.5). At the same settings the hybrid thus changes the gap by +0.599 eV. Those settings, with no rVV10, a lower cutoff and fewer points, take the gap from r²SCAN+rVV10's 4.062 to 4.090 eV, which no error bar here covers. Against the gap of the spectrum's own bands, HSE06's lies 4.6892 − 4.0619 = 0.6273 eV higher. Moving all their empty levels up by that puts their least direct gap at 4.155 + 0.627 = 4.78 eV.

For an error bar both were run again on a 1×1×1 mesh. First r²SCAN, then HSE06:

```
 k-point     1 :       0.0000    0.0000    0.0000
  band No.  band energies     occupation
     93      -0.6544      2.00000
     94      -0.5377      2.00000
     95       3.7996      0.00000
     96       3.8696      0.00000
 k-point     2 :       0.5000    0.0000    0.5000
  band No.  band energies     occupation
     93      -0.7509      2.00000
     94      -0.6325      2.00000
     95       3.5049      0.00000
     96       3.7677      0.00000
```

```
 k-point     1 :       0.0000    0.0000    0.0000
  band No.  band energies     occupation
     93      -1.0703      2.00000
     94      -1.0207      2.00000
     95       3.9729      0.00000
     96       4.0629      0.00000
 k-point     2 :       0.5000    0.0000    0.5000
  band No.  band energies     occupation
     93      -1.1482      2.00000
     94      -1.0620      2.00000
     95       3.6180      0.00000
     96       3.8871      0.00000
```

Here the gaps are 3.5049 − (-0.5377) = 4.043 eV and 3.6180 − (-1.0207) = 4.639 eV, so the hybrid's change is +0.596 eV. HSE06's gaps on the two meshes differ by |4.6892 − 4.6387| = 0.0505 eV.

Heavy atoms' orbitals make up part of the band edges, so r²SCAN was also run with spinors and spin–orbit coupling, self-consistently on a 2×2×1 mesh with the band edges' own points added. Without the coupling it gave edges that are already printed above. These are the edges with it, where each level holds one electron.

```
 k-point     1 :       0.0000    0.0000    0.0000
  band No.  band energies     occupation
    185      -0.6256      1.00000
    186      -0.6256      1.00000
    187      -0.4862      1.00000
    188      -0.4862      1.00000
    189       3.0648      0.00000
    190       3.0648      0.00000
    191       3.3281      0.00000
    192       3.3281      0.00000
 k-point     5 :       0.5000    0.0000    0.5000
  band No.  band energies     occupation
    185      -0.7102      1.00000
    186      -0.7102      1.00000
    187      -0.6072      1.00000
    188      -0.6071      1.00000
    189       2.9500      0.00000
    190       2.9500      0.00000
    191       3.2310      0.00000
    192       3.2310      0.00000
```

The gap goes from 3.5293 − (-0.5610) = 4.090 eV to 2.9500 − (-0.4862) = 3.436 eV, a change of -0.654 eV. Added to HSE06's gap, that gives 4.04 eV. The spectrum below leaves the coupling out.

#### Which transitions are allowed

A transition's oscillator strength along an axis is f = ΔE |r|² / (ħ²/2m), with r the dipole between its two states, read from VASP's file WAVEDER. It is added up over degenerate levels, for one spin. ħ²/2m is 3.810 eV Å². Here and below, physical constants are CODATA's. V1 is the highest filled band and C1 the lowest empty one. Here a transition counts as allowed if f reaches 0.05 along some axis, as forbidden if it stays under 0.001, and as weak in between. These are the lowest at the points of the further run, among those from at most the 11 highest filled bands to at most the 7 lowest empty ones, with r²SCAN+rVV10's own energies.

At (0.5, 0, 0.5):

| ΔE (eV) | From | To | r² along x, y, z (Å²) | f along x | f along y | f along z | Kind |
| --- | --- | --- | --- | --- | --- | --- | --- |
| 4.155 | V1 (Br p 96%) | C1 (Pb p 58% and Br p 24%) | 0.0097, 0.0137, 0.0001 | 0.0106 | 0.0150 | 0.0001 | weak |
| 4.272 | V2 (Br p 81% and Pb s 14%) | C1 (Pb p 58% and Br p 24%) | 0.0226, 0.0003, 0.0414 | 0.0254 | 0.0004 | 0.0464 | weak |
| 4.292 | V3 (Br p 96%) | C1 (Pb p 58% and Br p 24%) | 0.0047, 0.0016, 0.0033 | 0.0053 | 0.0018 | 0.0038 | weak |
| 4.411 | V4 (Br p 95%) | C1 (Pb p 58% and Br p 24%) | 0.0602, 0.0001, 0.0009 | 0.0698 | 0.0001 | 0.0010 | allowed |
| 4.414 | V1 (Br p 96%) | C2 (Pb p 56% and Br p 27%) | 0.0415, 0.0237, 0.0301 | 0.0481 | 0.0274 | 0.0349 | weak |
| 4.471 | V5 (Br p 96%) | C1 (Pb p 58% and Br p 24%) | 0.0036, 0.0003, 0.0276 | 0.0042 | 0.0003 | 0.0324 | weak |
| 4.505 | V6 (Br p 90%) | C1 (Pb p 58% and Br p 24%) | 0.0793, 0.0114, 0.0371 | 0.0937 | 0.0135 | 0.0439 | allowed |
| 4.531 | V2 (Br p 81% and Pb s 14%) | C2 (Pb p 56% and Br p 27%) | 0.1595, 0.0000, 0.0057 | 0.1896 | 0.0000 | 0.0068 | allowed |
| 4.551 | V3 (Br p 96%) | C2 (Pb p 56% and Br p 27%) | 0.0287, 0.0326, 0.0035 | 0.0343 | 0.0390 | 0.0042 | weak |
| 4.559 | V1 (Br p 96%) | C3 (Er d 74%) | 0.0082, 0.0164, 0.0091 | 0.0098 | 0.0196 | 0.0109 | weak |
| 4.585 | V7 (Br p 97%) | C1 (Pb p 58% and Br p 24%) | 0.0255, 0.0022, 0.0191 | 0.0307 | 0.0026 | 0.0230 | weak |
| 4.596 | V1 (Br p 96%) | C4 (Er d 76% and Br p 10%) | 0.0002, 0.0010, 0.0059 | 0.0002 | 0.0012 | 0.0071 | weak |

At Γ:

| ΔE (eV) | From | To | r² along x, y, z (Å²) | f along x | f along y | f along z | Kind |
| --- | --- | --- | --- | --- | --- | --- | --- |
| 4.348 | V1 (Br p 98%) | C1 (Pb p 56% and Br p 22%) | 0.0043, 0.0006, 0.0002 | 0.0049 | 0.0007 | 0.0002 | weak |
| 4.418 | V1 (Br p 98%) | C2 (Pb p 48%, Er d 23% and Br p 17%) | 0.0136, 0.0171, 0.0043 | 0.0158 | 0.0198 | 0.0050 | weak |
| 4.456 | V2 (Br p 83% and Pb s 12%) | C1 (Pb p 56% and Br p 22%) | 0.0001, 0.0037, 0.0024 | 0.0001 | 0.0044 | 0.0029 | weak |
| 4.526 | V2 (Br p 83% and Pb s 12%) | C2 (Pb p 48%, Er d 23% and Br p 17%) | 0.0218, 0.0305, 0.0627 | 0.0259 | 0.0362 | 0.0745 | allowed |
| 4.609 | V3 (Br p 96%) | C1 (Pb p 56% and Br p 22%) | 0.0218, 0.0398, 0.0201 | 0.0264 | 0.0481 | 0.0243 | weak |
| 4.635 | V4 (Br p 96%) | C1 (Pb p 56% and Br p 22%) | 0.0001, 0.0008, 0.0002 | 0.0001 | 0.0010 | 0.0002 | forbidden |
| 4.647 | V5 (Br p 98%) | C1 (Pb p 56% and Br p 22%) | 0.0005, 0.0018, 0.0007 | 0.0006 | 0.0022 | 0.0008 | weak |
| 4.650 | V1 (Br p 98%) | C3 (Pb p 56%, Br p 24% and Er d 10%) | 0.0146, 0.0226, 0.0003 | 0.0178 | 0.0276 | 0.0004 | weak |
| 4.667 | V6 (Br p 94%) | C1 (Pb p 56% and Br p 22%) | 0.0099, 0.0090, 0.0472 | 0.0121 | 0.0111 | 0.0578 | allowed |
| 4.679 | V3 (Br p 96%) | C2 (Pb p 48%, Er d 23% and Br p 17%) | 0.0236, 0.0057, 0.0098 | 0.0290 | 0.0070 | 0.0120 | weak |
| 4.705 | V4 (Br p 96%) | C2 (Pb p 48%, Er d 23% and Br p 17%) | 0.0044, 0.0024, 0.0003 | 0.0055 | 0.0030 | 0.0004 | weak |
| 4.713 | V1 (Br p 98%) | C4 (Er d 38%, Pb p 34% and Br p 19%) | 0.0137, 0.0034, 0.0137 | 0.0169 | 0.0043 | 0.0170 | weak |

The lowest transition, at (0.5, 0, 0.5), goes from Br p 96% to Pb p 58% and Br p 24%. It is weak, with f = 0.015 along y. The lowest allowed one at the points listed lies 0.256 eV higher, at (0.5, 0, 0.5).

#### The spectrum

These are rows of VASP's imaginary part, every 0.1 eV and then every 0.5, on the 4×4×2 mesh, from just under the gap, before any shift.

```
  frequency dependent IMAGINARY DIELECTRIC FUNCTION (independent particle, no local field effects) density-density
     E(ev)      X         Y         Z        XY        YZ        ZX
    3.900000    0.000000    0.000000    0.000000    0.000000    0.000000    0.000000
    4.000000    0.000000    0.000000    0.000000    0.000000    0.000000    0.000000
    4.100000    0.000000    0.000000    0.000000    0.000000    0.000000    0.000000
    4.200000    0.019576    0.028170    0.014335   -0.019573    0.001952    0.001871
    4.300000    0.212695    0.172495    0.200934   -0.127476   -0.044782    0.121812
    4.400000    0.459700    0.625940    0.366974   -0.347897    0.070817    0.121779
    4.500000    1.040389    1.051858    0.421192   -0.732436    0.001102    0.103811
    4.600000    1.461643    0.890514    0.768220   -0.387575    0.024075    0.060413
    4.700000    1.942896    1.098809    1.205425   -0.247861    0.125971   -0.111230
    4.800000    2.050134    1.660363    2.071478   -0.309360   -0.102493   -0.107321
    4.900000    3.042041    2.366075    2.888877   -0.187400    0.067954    0.202915
    5.000000    3.931833    3.440868    4.581743    0.440013    0.295109    0.400032
    5.100000    5.197766    4.483351    5.100526    0.949193   -0.399060   -0.339914
    5.200000    6.068292    6.319360    7.142933    2.343199   -1.609658   -1.565705
    5.300000    5.326654    6.085130    5.904457    1.182519   -0.866287   -0.579126
    5.400000    6.590148    5.560408    6.975368    1.030882   -0.884724   -0.577654
    5.500000    6.221722    5.218944    6.063278    0.640830   -0.807414   -0.291694
    5.600000    6.218002    4.967705    7.587257    0.230895   -0.783440   -0.349695
    5.700000    6.199176    4.250011    6.668238    0.212913   -0.057914    0.047264
    5.800000    5.695458    5.215177    5.082415    0.192459   -0.134555   -0.270298
    5.900000    4.826515    5.417461    4.851545    0.322761    0.031145    0.242729
    6.000000    4.472751    5.072775    4.395034    0.878443    0.593031    0.265048
    6.100000    3.181345    4.201694    3.422752    0.611748    0.418610    0.228728
    6.200000    3.079942    3.165287    3.449176    0.272557   -0.050957    0.235154
    6.300000    2.311452    2.589678    2.840984    0.109996   -0.137670    0.273119
    6.400000    2.484570    2.507152    2.430695    0.031544   -0.027716    0.190269
    6.500000    2.065839    1.844956    1.848256   -0.218091    0.137034    0.103838
    6.600000    2.260694    1.998424    1.981874   -0.117099    0.177544    0.226462
    6.700000    2.145186    2.028156    1.890185   -0.184460   -0.099812    0.205641
    6.800000    2.416535    2.266524    2.283985   -0.271961    0.060394   -0.116862
    6.900000    2.370626    2.269141    2.174300   -0.267587   -0.116646   -0.169380
    7.000000    3.364454    2.455977    2.396268   -0.372688   -0.011455   -0.408254
    7.100000    3.203835    2.343341    2.375243   -0.248254   -0.128849   -0.145046
    7.200000    3.698540    3.131093    2.753011   -0.220876    0.093924   -0.291913
    7.300000    4.155061    3.172814    2.807609    0.094293   -0.165522   -0.218884
    7.400000    5.128021    3.738626    3.556116   -0.541716   -0.434052   -0.003757
    7.500000    3.559590    3.437197    3.742492   -0.185037   -0.079181   -0.124186
    7.600000    4.450551    3.608261    3.875551   -0.360974   -0.025700    0.080300
    7.700000    4.943122    3.804081    4.308775    0.116171   -0.187640    0.187817
    7.800000    4.774350    4.388435    4.705069   -0.454071   -0.127171    0.426014
    7.900000    4.841269    4.212136    4.571180   -0.240894   -0.120636    0.542116
    8.000000    4.140150    4.687475    4.054375   -0.025103   -0.109751    0.312205
    8.100000    4.378924    4.591089    3.581830   -0.017431    0.146485    0.107543
    8.200000    4.355556    4.704310    4.079054   -0.148962   -0.195736   -0.185427
    8.300000    3.950121    4.299761    3.732312    0.105485   -0.073449   -0.008344
    8.400000    4.395076    4.257509    3.810834   -0.223831   -0.042769    0.004117
    8.500000    3.991073    4.116758    3.850342   -0.434109    0.191133   -0.092446
    8.600000    4.723762    4.410442    4.730048   -0.264898    0.213007   -0.240917
    8.700000    4.910279    5.777850    4.570961    0.024440    0.425987   -0.023216
    8.800000    4.323616    4.874298    4.406269    0.262701    0.204913   -0.186640
    8.900000    5.714628    4.747086    4.821585    0.779378   -0.307919   -0.200327
    9.000000    4.594420    4.250594    4.210237   -0.081661   -0.184265   -0.020871
    9.100000    4.310970    4.169267    3.751975   -0.060220    0.103066   -0.221748
    9.200000    3.600734    4.175188    4.077961   -0.056036    0.058272    0.023912
    9.300000    3.688192    4.138505    4.165542   -0.059443    0.086266   -0.094946
    9.400000    4.216533    4.583373    4.585093    0.011154    0.249267    0.160572
    9.500000    4.054481    4.045025    4.316431   -0.295149    0.148734   -0.011632
    9.600000    4.251178    4.250644    4.571926   -0.202745    0.044752   -0.199124
    9.700000    4.180516    4.459523    4.575190   -0.210927   -0.015895    0.093133
    9.800000    3.718911    3.887260    4.217513   -0.117096   -0.060629    0.089307
    9.900000    3.705295    4.475209    3.939884    0.073363   -0.130610   -0.093960
   10.000000    3.823716    3.851661    3.856680    0.061603   -0.352472   -0.032686
   10.100000    4.137938    4.338681    3.910871   -0.086962   -0.157383    0.018297
   10.200000    3.759223    4.227564    3.951160    0.048481    0.119954   -0.050805
   10.300000    3.927891    3.976401    3.749732    0.056409    0.014557    0.140681
   10.400000    3.728818    3.938176    3.775624    0.186880    0.147662    0.026717
   10.500000    3.666828    3.731652    3.847890    0.038778    0.049073   -0.162998
   10.600000    3.338530    3.510093    3.683774   -0.090430   -0.054900   -0.103102
   10.700000    3.419536    3.222297    3.267496    0.128279   -0.016947    0.000148
   10.800000    3.195812    3.240755    3.219625   -0.118224    0.071200   -0.005046
   10.900000    3.429513    3.107883    3.464173   -0.081402    0.237577   -0.008591
   11.000000    3.296793    3.303470    3.469187   -0.149283    0.245189   -0.068739
   11.100000    3.250455    3.450291    3.246315   -0.138838    0.127775    0.060344
   11.200000    3.894381    3.353951    2.982736   -0.271418    0.056890    0.149372
   11.300000    3.245093    3.087334    3.129840   -0.009777    0.111716    0.141636
   11.400000    2.806268    3.085427    3.056900   -0.146669   -0.035005    0.088576
   11.500000    3.202243    3.170713    3.548969    0.143560    0.161408    0.261361
   11.600000    2.917962    2.988456    3.213092   -0.011805    0.085297    0.268538
   11.700000    3.093317    3.764274    3.477542    0.021353    0.547468    0.204476
   11.800000    2.928283    4.515679    3.689082    0.267176   -0.145712   -0.245186
   11.900000    2.697403    2.914376    3.466719    0.332251   -0.476927   -0.235472
   12.000000    2.617269    3.033257    3.167240    0.078921   -0.136100    0.040741
   12.100000    2.355472    2.658339    2.620096   -0.036541    0.102931    0.060681
   12.200000    2.271979    2.434143    2.484166   -0.000963    0.070657    0.041075
   12.300000    2.092508    2.358995    2.229937   -0.006424    0.015769   -0.023840
   12.400000    2.075702    2.215437    2.219626    0.082508   -0.022864   -0.000766
   12.500000    1.957871    2.069585    2.154929   -0.003076    0.013498   -0.001832
   12.600000    1.902309    1.980155    2.114100   -0.024192   -0.005817   -0.018308
   12.700000    1.920265    2.033139    2.136388    0.008371   -0.087102    0.080439
   12.800000    1.835430    1.895236    1.851744    0.000705    0.042394    0.029090
   12.900000    1.760702    1.786383    1.796926    0.048455    0.069924    0.025372
   13.000000    1.685498    1.696102    1.751240   -0.069112    0.019071   -0.071029
   13.100000    1.606219    1.668495    1.711382   -0.011894   -0.013591    0.018612
   13.200000    1.542944    1.689804    1.615523   -0.082364   -0.001790    0.042283
   13.300000    1.520761    1.743396    1.535413   -0.029439   -0.002150    0.037161
   13.400000    1.510259    1.618998    1.533316   -0.050783   -0.014406    0.053743
   13.500000    1.454973    1.542545    1.570833   -0.046378   -0.028734   -0.000969
   13.600000    1.544748    1.524149    1.480312   -0.025655   -0.021801    0.007681
   13.700000    1.419681    1.519709    1.487537   -0.026632   -0.031347   -0.011651
   13.800000    1.375116    1.457350    1.340667    0.012030    0.018325   -0.000612
   13.900000    1.394295    1.505227    1.354647   -0.024081   -0.011956   -0.008416
   14.000000    1.397721    1.405169    1.407017   -0.008251    0.077997    0.010717
   14.100000    1.315500    1.364853    1.324078   -0.014272    0.022846    0.040445
   14.500000    1.107168    1.207591    1.169834   -0.021562    0.056505    0.034478
   15.000000    1.021179    1.018987    0.962275    0.014227    0.028845   -0.046919
   15.500000    0.931252    1.031591    1.012783    0.039206    0.024449    0.011392
   16.000000    0.828041    0.797000    0.846610   -0.010811    0.006901    0.001672
   16.500000    0.831897    0.808055    0.803570    0.008164   -0.019720   -0.036063
   17.000000    0.810862    0.770214    0.731530    0.002711   -0.027823   -0.019406
   17.500000    0.716159    0.719789    0.658518   -0.010533    0.005955    0.003280
   18.000000    0.679102    0.652582    0.661830   -0.013762    0.008067   -0.015510
   18.500000    0.624679    0.613467    0.569407    0.014353   -0.020162    0.012125
   19.000000    0.562553    0.511999    0.507602    0.000086   -0.008581    0.003426
   19.500000    0.523231    0.486081    0.509533    0.023733    0.043720    0.024494
   20.000000    0.413097    0.408245    0.420969   -0.013849   -0.017066   -0.002789
   20.500000    0.621608    0.534152    0.478799   -0.044686    0.021039   -0.026060
   21.000000    0.642007    0.580018    0.762658   -0.110881    0.020131   -0.033999
   21.500000    0.303706    0.320123    0.330965   -0.004326   -0.002005    0.016501
   22.000000    0.268940    0.288662    0.282305   -0.008021    0.014452   -0.002076
   22.500000    0.258296    0.253079    0.255691   -0.000523    0.006985   -0.002887
   23.000000    0.229843    0.242672    0.231597   -0.001090    0.006958   -0.005078
   23.500000    0.204596    0.229299    0.220706   -0.001672   -0.000928    0.000838
   24.000000    0.179912    0.194179    0.182054    0.002443    0.004041    0.001494
```

Every transition under 30 eV was moved up by the 0.627 eV that brings the gap to HSE06's, with its dipole kept, and ε₁ was found again. That takes the mean static permittivity from 3.84 to 3.63, with principal values from 3.55 to 3.69.

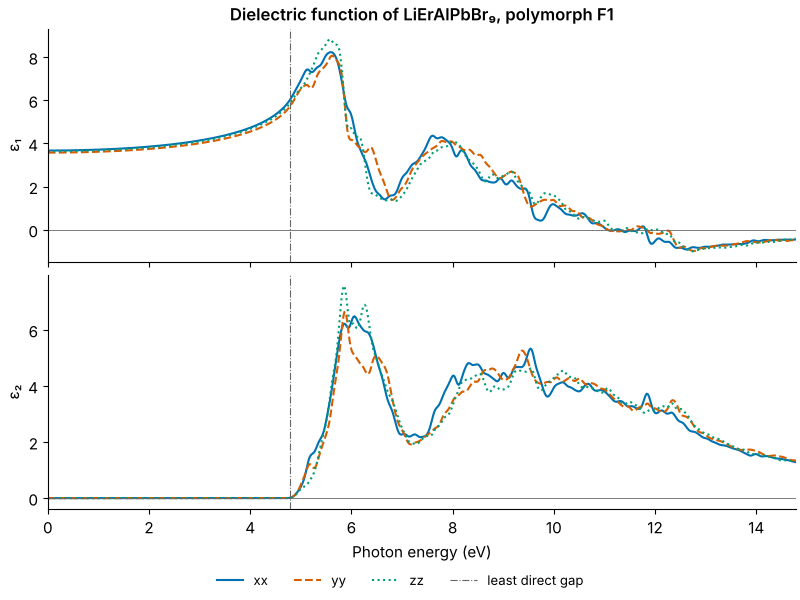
The real (top) and imaginary (bottom) diagonal parts of the dielectric tensor from independent transitions in r²SCAN+rVV10, moved up by 0.63 eV to HSE06's gap, smoothed by 0.05 eV.

The table gives the tensor that results, in the axes above, each value as a mean over 0.02 eV. The complex index is n + ik = √ε, the absorption coefficient is α = 4πk/λ, and the reflectance face on is |(√ε − 1)/(√ε + 1)|². In the table n, k and α are those of the mean of the tensor's diagonal, and R is the mean over its three principal polarisations.

| Energy (eV) | ε₁ xx | ε₁ yy | ε₁ zz | ε₁ xy | ε₁ xz | ε₁ yz | ε₂ xx | ε₂ yy | ε₂ zz | ε₂ xy | ε₂ xz | ε₂ yz | n | k | α (1/µm) | R (%) |
| --- | --- | --- | --- | --- | --- | --- | --- | --- | --- | --- | --- | --- | --- | --- | --- | --- |
| 0.0 | 3.67 | 3.58 | 3.64 | 0.03 | -0.01 | -0.05 | 0.00 | 0.00 | 0.00 | 0.00 | 0.00 | 0.00 | 1.905 | 0.000 | 0.00 | 9.7 |
| 0.5 | 3.68 | 3.58 | 3.65 | 0.03 | -0.01 | -0.05 | 0.00 | 0.00 | 0.00 | 0.00 | 0.00 | 0.00 | 1.907 | 0.000 | 0.00 | 9.7 |
| 1.0 | 3.71 | 3.61 | 3.68 | 0.03 | -0.01 | -0.05 | 0.00 | 0.00 | 0.00 | 0.00 | 0.00 | 0.00 | 1.916 | 0.000 | 0.00 | 9.9 |
| 1.5 | 3.77 | 3.67 | 3.73 | 0.03 | -0.01 | -0.05 | 0.00 | 0.00 | 0.00 | 0.00 | 0.00 | 0.00 | 1.930 | 0.000 | 0.00 | 10.1 |
| 2.0 | 3.85 | 3.74 | 3.82 | 0.03 | -0.01 | -0.05 | 0.00 | 0.00 | 0.00 | 0.00 | 0.00 | 0.00 | 1.950 | 0.000 | 0.00 | 10.4 |
| 2.5 | 3.97 | 3.85 | 3.93 | 0.04 | -0.02 | -0.06 | 0.00 | 0.00 | 0.00 | 0.00 | 0.00 | 0.00 | 1.980 | 0.000 | 0.00 | 10.8 |
| 3.0 | 4.14 | 4.01 | 4.09 | 0.04 | -0.02 | -0.06 | 0.00 | 0.00 | 0.00 | 0.00 | 0.00 | 0.00 | 2.020 | 0.000 | 0.00 | 11.4 |
| 3.5 | 4.37 | 4.22 | 4.33 | 0.04 | -0.02 | -0.07 | 0.00 | 0.00 | 0.00 | 0.00 | 0.00 | 0.00 | 2.075 | 0.000 | 0.00 | 12.2 |
| 3.8 | 4.57 | 4.40 | 4.51 | 0.05 | -0.02 | -0.08 | 0.00 | 0.00 | 0.00 | 0.00 | 0.00 | 0.00 | 2.120 | 0.000 | 0.00 | 12.9 |
| 3.9 | 4.64 | 4.47 | 4.59 | 0.05 | -0.02 | -0.08 | 0.00 | 0.00 | 0.00 | 0.00 | 0.00 | 0.00 | 2.137 | 0.000 | 0.00 | 13.1 |
| 4.0 | 4.73 | 4.55 | 4.67 | 0.05 | -0.02 | -0.09 | 0.00 | 0.00 | 0.00 | 0.00 | 0.00 | 0.00 | 2.156 | 0.000 | 0.00 | 13.4 |
| 4.1 | 4.82 | 4.63 | 4.76 | 0.05 | -0.03 | -0.09 | 0.00 | 0.00 | 0.00 | 0.00 | 0.00 | 0.00 | 2.177 | 0.000 | 0.00 | 13.7 |
| 4.2 | 4.93 | 4.73 | 4.86 | 0.05 | -0.03 | -0.10 | 0.00 | 0.00 | 0.00 | 0.00 | 0.00 | 0.00 | 2.200 | 0.000 | 0.00 | 14.1 |
| 4.3 | 5.05 | 4.83 | 4.97 | 0.04 | -0.03 | -0.10 | 0.00 | 0.00 | 0.00 | 0.00 | 0.00 | 0.00 | 2.225 | 0.000 | 0.00 | 14.4 |
| 4.4 | 5.18 | 4.95 | 5.10 | 0.04 | -0.03 | -0.11 | 0.00 | 0.00 | 0.00 | 0.00 | 0.00 | 0.00 | 2.254 | 0.000 | 0.00 | 14.8 |
| 4.5 | 5.34 | 5.10 | 5.25 | 0.04 | -0.03 | -0.11 | 0.00 | 0.00 | 0.00 | 0.00 | 0.00 | 0.00 | 2.286 | 0.000 | 0.00 | 15.3 |
| 4.6 | 5.52 | 5.26 | 5.42 | 0.03 | -0.03 | -0.12 | 0.00 | 0.00 | 0.00 | 0.00 | 0.00 | 0.00 | 2.324 | 0.000 | 0.00 | 15.9 |
| 4.7 | 5.75 | 5.47 | 5.63 | 0.01 | -0.02 | -0.13 | 0.00 | 0.00 | 0.00 | 0.00 | 0.00 | 0.00 | 2.369 | 0.000 | 0.00 | 16.5 |
| 4.8 | 6.06 | 5.76 | 5.90 | -0.05 | -0.01 | -0.14 | 0.01 | 0.01 | 0.01 | -0.01 | 0.00 | 0.00 | 2.430 | 0.001 | 0.07 | 17.4 |
| 4.9 | 6.51 | 6.14 | 6.29 | -0.13 | 0.05 | -0.15 | 0.11 | 0.11 | 0.09 | -0.08 | 0.05 | -0.04 | 2.512 | 0.020 | 1.01 | 18.5 |
| 5.0 | 6.91 | 6.59 | 6.55 | -0.20 | -0.08 | -0.07 | 0.37 | 0.45 | 0.32 | -0.25 | 0.13 | 0.03 | 2.586 | 0.074 | 3.74 | 19.6 |
| 5.1 | 7.45 | 6.77 | 6.81 | -0.13 | -0.07 | -0.24 | 0.78 | 0.70 | 0.42 | -0.50 | 0.05 | 0.06 | 2.651 | 0.120 | 6.18 | 20.5 |
| 5.2 | 6.96 | 6.12 | 7.33 | 0.87 | -0.18 | -0.23 | 1.50 | 1.21 | 0.69 | -0.67 | 0.10 | 0.07 | 2.617 | 0.217 | 11.43 | 20.4 |
| 5.3 | 7.55 | 6.99 | 7.98 | 0.65 | -0.28 | -0.34 | 1.70 | 1.06 | 1.04 | -0.30 | 0.02 | 0.18 | 2.750 | 0.230 | 12.37 | 22.1 |
| 5.4 | 7.48 | 7.28 | 8.27 | 0.71 | -0.13 | -0.41 | 2.17 | 1.93 | 2.08 | -0.43 | -0.13 | -0.04 | 2.796 | 0.369 | 20.17 | 23.1 |
| 5.5 | 8.18 | 7.53 | 8.55 | 0.90 | -0.05 | -0.32 | 2.84 | 2.35 | 2.70 | -0.06 | 0.22 | 0.09 | 2.880 | 0.457 | 25.45 | 24.5 |
| 5.6 | 8.23 | 8.21 | 9.03 | 1.54 | -0.32 | -0.29 | 3.69 | 3.06 | 4.07 | 0.04 | 0.23 | -0.14 | 2.976 | 0.606 | 34.38 | 26.3 |
| 5.7 | 7.98 | 7.75 | 8.59 | 1.17 | -0.98 | -1.51 | 4.89 | 4.35 | 4.64 | 1.01 | 0.06 | 0.17 | 2.953 | 0.784 | 45.27 | 27.1 |
| 5.8 | 6.90 | 7.60 | 7.71 | 1.29 | -1.17 | -1.32 | 6.03 | 5.42 | 7.24 | 1.48 | -1.14 | -1.10 | 2.922 | 1.066 | 62.67 | 28.7 |
| 5.9 | 5.24 | 4.28 | 4.04 | -0.90 | 0.61 | 0.74 | 6.38 | 6.61 | 7.45 | 1.90 | -1.32 | -1.70 | 2.520 | 1.352 | 80.87 | 29.4 |
| 6.0 | 5.52 | 4.51 | 5.33 | -0.38 | 0.43 | 0.17 | 6.51 | 4.96 | 6.29 | 0.83 | -0.75 | -0.93 | 2.544 | 1.163 | 70.75 | 26.9 |
| 6.1 | 4.03 | 4.04 | 4.25 | -0.77 | 0.60 | 0.35 | 6.54 | 5.07 | 5.88 | 0.74 | -0.39 | -0.67 | 2.370 | 1.230 | 76.04 | 26.6 |
| 6.2 | 3.56 | 3.82 | 4.51 | -0.62 | 0.47 | 0.44 | 6.26 | 4.78 | 6.47 | 0.21 | -0.28 | -0.71 | 2.347 | 1.243 | 78.10 | 26.5 |
| 6.3 | 3.27 | 3.52 | 2.52 | -0.20 | 0.62 | 1.14 | 5.95 | 4.35 | 6.89 | 0.04 | 0.23 | -0.28 | 2.194 | 1.306 | 83.39 | 26.7 |
| 6.4 | 2.34 | 4.16 | 1.54 | -0.30 | 0.13 | 0.71 | 5.64 | 4.81 | 5.36 | 0.34 | 0.02 | -0.16 | 2.073 | 1.271 | 82.46 | 25.9 |
| 6.5 | 1.70 | 3.17 | 1.57 | 0.02 | 0.37 | 0.56 | 4.83 | 4.96 | 5.01 | 0.17 | 0.14 | 0.03 | 1.940 | 1.271 | 83.75 | 24.8 |
| 6.6 | 1.56 | 2.47 | 1.51 | 0.01 | 0.42 | 0.50 | 4.54 | 4.78 | 4.25 | 0.61 | 0.06 | 0.43 | 1.835 | 1.233 | 82.46 | 23.4 |
| 6.7 | 1.40 | 1.82 | 1.24 | -0.33 | 0.25 | 0.09 | 3.54 | 4.82 | 3.86 | 0.72 | 0.32 | 0.47 | 1.707 | 1.193 | 81.01 | 21.8 |
| 6.8 | 1.63 | 1.28 | 1.42 | -0.73 | -0.01 | -0.19 | 3.24 | 3.64 | 3.70 | 0.60 | 0.40 | 0.06 | 1.620 | 1.088 | 75.01 | 19.8 |
| 6.9 | 1.74 | 1.53 | 1.34 | -0.75 | 0.06 | 0.09 | 2.46 | 2.72 | 2.99 | 0.16 | 0.21 | -0.19 | 1.528 | 0.892 | 62.41 | 15.6 |
| 7.0 | 2.59 | 1.99 | 1.55 | -0.56 | -0.06 | 0.26 | 2.21 | 2.42 | 2.31 | 0.00 | 0.19 | 0.00 | 1.602 | 0.722 | 51.25 | 12.7 |
| 7.1 | 2.61 | 2.18 | 1.78 | -0.61 | 0.00 | 0.17 | 2.18 | 1.95 | 2.02 | -0.12 | 0.11 | 0.08 | 1.610 | 0.636 | 45.79 | 11.0 |
| 7.2 | 3.06 | 2.88 | 2.42 | -0.37 | -0.05 | 0.01 | 2.25 | 1.96 | 2.02 | -0.09 | 0.24 | 0.27 | 1.769 | 0.587 | 42.82 | 11.7 |
| 7.3 | 3.04 | 3.11 | 2.76 | -0.39 | -0.18 | -0.19 | 2.21 | 1.93 | 1.83 | -0.17 | 0.25 | 0.00 | 1.809 | 0.550 | 40.72 | 11.7 |
| 7.4 | 3.57 | 3.42 | 3.12 | -0.35 | -0.36 | 0.02 | 2.22 | 2.06 | 2.08 | -0.27 | 0.03 | -0.01 | 1.917 | 0.553 | 41.44 | 13.0 |
| 7.5 | 4.03 | 3.58 | 3.15 | -0.27 | -0.24 | -0.08 | 2.26 | 2.30 | 2.32 | -0.24 | -0.20 | -0.07 | 1.980 | 0.579 | 44.05 | 14.0 |
| 7.6 | 4.63 | 3.80 | 3.64 | -0.43 | -0.23 | 0.03 | 2.82 | 2.44 | 2.14 | -0.08 | -0.24 | -0.13 | 2.091 | 0.591 | 45.51 | 15.5 |
| 7.7 | 4.14 | 3.79 | 3.49 | -0.15 | 0.01 | 0.11 | 3.24 | 2.60 | 2.58 | -0.22 | -0.19 | -0.24 | 2.066 | 0.679 | 52.99 | 16.2 |
| 7.8 | 4.34 | 4.24 | 3.84 | -0.10 | 0.05 | 0.14 | 3.75 | 3.03 | 2.91 | -0.19 | -0.38 | -0.08 | 2.167 | 0.745 | 58.91 | 18.1 |
| 7.9 | 4.12 | 4.11 | 3.75 | -0.10 | 0.22 | -0.10 | 4.03 | 3.09 | 2.99 | 0.06 | -0.37 | -0.16 | 2.147 | 0.785 | 62.86 | 18.4 |
| 8.0 | 4.01 | 4.16 | 4.14 | -0.58 | 0.30 | -0.06 | 4.40 | 3.35 | 3.29 | -0.13 | -0.14 | -0.38 | 2.193 | 0.839 | 68.05 | 19.6 |
| 8.1 | 3.21 | 3.72 | 3.96 | -0.17 | 0.18 | 0.37 | 3.65 | 3.49 | 3.73 | -0.21 | -0.10 | -0.18 | 2.092 | 0.866 | 71.06 | 18.9 |
| 8.2 | 3.69 | 3.59 | 3.48 | -0.16 | 0.40 | 0.16 | 4.68 | 4.04 | 4.52 | -0.37 | 0.22 | -0.17 | 2.153 | 1.025 | 85.19 | 21.6 |
| 8.3 | 3.34 | 3.74 | 3.34 | 0.20 | 0.27 | 0.01 | 5.14 | 3.93 | 4.39 | -0.18 | 0.25 | -0.02 | 2.139 | 1.048 | 88.20 | 21.9 |
| 8.4 | 2.94 | 3.63 | 3.29 | -0.17 | 0.24 | 0.00 | 4.69 | 4.24 | 4.23 | -0.34 | 0.39 | -0.11 | 2.094 | 1.047 | 89.17 | 21.5 |
| 8.5 | 2.61 | 3.53 | 2.97 | 0.12 | 0.09 | 0.30 | 4.76 | 3.96 | 4.40 | -0.29 | 0.35 | -0.31 | 2.046 | 1.069 | 92.11 | 21.6 |
| 8.6 | 2.20 | 3.48 | 2.20 | 0.18 | -0.31 | 0.19 | 4.44 | 4.77 | 4.39 | -0.01 | 0.50 | 0.00 | 1.983 | 1.143 | 99.60 | 22.5 |
| 8.7 | 2.18 | 3.02 | 2.26 | 0.09 | -0.25 | 0.34 | 4.41 | 4.40 | 3.65 | -0.12 | 0.07 | 0.02 | 1.913 | 1.085 | 95.69 | 20.9 |
| 8.8 | 2.23 | 2.66 | 2.70 | 0.00 | -0.26 | 0.06 | 4.25 | 4.58 | 4.05 | -0.11 | -0.13 | -0.10 | 1.939 | 1.108 | 98.81 | 21.4 |
| 8.9 | 2.31 | 2.40 | 2.31 | -0.07 | -0.08 | 0.33 | 4.02 | 4.60 | 3.94 | 0.09 | 0.05 | -0.08 | 1.889 | 1.108 | 99.97 | 21.1 |
| 9.0 | 2.15 | 2.48 | 2.47 | -0.25 | -0.24 | 0.30 | 4.69 | 4.16 | 3.92 | -0.13 | -0.02 | -0.01 | 1.902 | 1.118 | 102.02 | 21.4 |
| 9.1 | 2.01 | 2.53 | 2.55 | 0.00 | -0.03 | 0.34 | 4.12 | 4.20 | 3.96 | -0.45 | -0.29 | 0.17 | 1.883 | 1.087 | 100.26 | 20.6 |
| 9.2 | 2.29 | 2.52 | 2.74 | 0.40 | -0.10 | 0.12 | 4.77 | 4.68 | 4.53 | -0.43 | -0.18 | 0.42 | 1.976 | 1.179 | 109.92 | 22.9 |
| 9.3 | 2.04 | 2.70 | 2.19 | 0.47 | -0.10 | 0.10 | 4.63 | 4.93 | 4.55 | 0.00 | 0.12 | 0.46 | 1.943 | 1.211 | 114.11 | 23.3 |
| 9.4 | 1.86 | 1.59 | 1.93 | 0.24 | -0.13 | -0.15 | 4.52 | 5.14 | 4.49 | 0.36 | -0.17 | 0.10 | 1.849 | 1.276 | 121.57 | 24.1 |
| 9.5 | 1.87 | 1.03 | 2.04 | 0.13 | 0.04 | -0.27 | 5.06 | 4.62 | 4.24 | 0.42 | -0.22 | -0.16 | 1.813 | 1.281 | 123.33 | 24.2 |
| 9.6 | 0.25 | 1.09 | 0.98 | -0.48 | 0.20 | 0.22 | 5.07 | 4.23 | 4.47 | -0.08 | -0.17 | -0.27 | 1.647 | 1.394 | 135.61 | 26.5 |
| 9.7 | 0.43 | 1.31 | 1.36 | -0.15 | -0.11 | 0.19 | 4.45 | 4.07 | 3.83 | -0.05 | -0.05 | 0.14 | 1.625 | 1.267 | 124.59 | 23.6 |
| 9.8 | 0.48 | 1.49 | 1.85 | -0.14 | 0.13 | 0.12 | 3.88 | 4.09 | 3.96 | -0.06 | -0.02 | 0.09 | 1.650 | 1.204 | 119.63 | 22.5 |
| 9.9 | 1.11 | 1.32 | 1.64 | -0.08 | 0.07 | 0.10 | 3.65 | 4.19 | 4.20 | -0.12 | -0.15 | -0.04 | 1.672 | 1.200 | 120.41 | 22.1 |
| 10.0 | 1.29 | 1.59 | 1.78 | 0.03 | 0.25 | 0.30 | 3.95 | 4.08 | 4.23 | -0.08 | 0.00 | 0.05 | 1.721 | 1.188 | 120.39 | 22.0 |
| 10.1 | 1.02 | 1.01 | 1.34 | -0.06 | 0.06 | -0.09 | 4.02 | 4.24 | 4.26 | -0.24 | -0.02 | 0.29 | 1.650 | 1.265 | 129.47 | 23.4 |
| 10.2 | 0.82 | 1.20 | 1.00 | 0.06 | -0.05 | -0.15 | 4.17 | 4.11 | 4.68 | -0.12 | -0.06 | 0.12 | 1.650 | 1.309 | 135.36 | 24.5 |
| 10.3 | 0.86 | 1.11 | 1.05 | 0.06 | 0.18 | -0.19 | 3.93 | 4.42 | 4.22 | -0.12 | 0.09 | 0.17 | 1.630 | 1.284 | 134.10 | 23.9 |
| 10.4 | 0.64 | 0.75 | 0.75 | 0.18 | 0.05 | -0.18 | 3.84 | 4.08 | 4.27 | -0.13 | 0.13 | -0.08 | 1.556 | 1.306 | 137.72 | 24.5 |
| 10.5 | 0.65 | 0.79 | 0.39 | 0.22 | -0.11 | -0.08 | 3.76 | 4.38 | 3.92 | 0.07 | 0.00 | -0.21 | 1.529 | 1.314 | 139.88 | 24.8 |
| 10.6 | 0.68 | 0.46 | 0.57 | 0.02 | 0.11 | -0.03 | 4.12 | 4.07 | 4.13 | 0.17 | -0.11 | -0.27 | 1.536 | 1.337 | 143.65 | 25.2 |
| 10.7 | 0.43 | 0.64 | 0.52 | -0.02 | 0.12 | 0.20 | 4.11 | 3.98 | 3.97 | 0.00 | -0.10 | -0.12 | 1.514 | 1.328 | 144.00 | 25.1 |
| 10.8 | 0.34 | 0.45 | 0.47 | -0.03 | 0.00 | 0.28 | 3.73 | 3.98 | 3.84 | 0.12 | 0.04 | 0.01 | 1.465 | 1.314 | 143.81 | 24.9 |
| 10.9 | 0.34 | 0.26 | 0.39 | 0.02 | 0.07 | 0.16 | 3.85 | 3.83 | 3.73 | 0.01 | 0.00 | 0.01 | 1.440 | 1.320 | 145.86 | 25.2 |
| 11.0 | 0.07 | 0.14 | 0.46 | 0.11 | -0.07 | 0.16 | 3.89 | 3.89 | 3.84 | 0.06 | 0.05 | 0.12 | 1.432 | 1.352 | 150.75 | 26.1 |
| 11.1 | -0.03 | -0.01 | 0.02 | -0.21 | -0.11 | -0.01 | 3.62 | 3.68 | 4.04 | 0.14 | -0.08 | 0.13 | 1.374 | 1.375 | 154.74 | 27.0 |
| 11.2 | 0.01 | 0.02 | 0.18 | -0.02 | 0.11 | 0.01 | 3.44 | 3.59 | 3.71 | -0.10 | -0.16 | -0.06 | 1.350 | 1.325 | 150.40 | 25.8 |
| 11.3 | 0.02 | -0.10 | -0.19 | 0.00 | 0.15 | 0.16 | 3.52 | 3.41 | 3.52 | 0.06 | 0.02 | -0.01 | 1.303 | 1.337 | 153.13 | 26.6 |
| 11.4 | -0.19 | 0.04 | 0.01 | -0.19 | 0.06 | 0.20 | 3.37 | 3.11 | 3.21 | 0.00 | 0.04 | -0.07 | 1.261 | 1.281 | 148.01 | 25.3 |
| 11.5 | 0.08 | -0.15 | -0.03 | -0.10 | 0.09 | 0.16 | 3.24 | 3.30 | 3.50 | -0.11 | -0.01 | 0.25 | 1.287 | 1.300 | 151.56 | 25.7 |
| 11.6 | -0.08 | 0.20 | -0.02 | -0.05 | 0.13 | 0.08 | 3.19 | 3.06 | 3.25 | -0.12 | -0.08 | 0.10 | 1.264 | 1.252 | 147.15 | 24.4 |
| 11.7 | 0.09 | 0.26 | -0.16 | 0.00 | 0.14 | 0.05 | 3.18 | 3.36 | 3.25 | -0.02 | 0.08 | 0.07 | 1.290 | 1.265 | 149.98 | 24.7 |
| 11.8 | 0.31 | 0.24 | -0.05 | -0.25 | 0.16 | 0.10 | 3.76 | 3.25 | 2.89 | -0.18 | 0.11 | 0.01 | 1.317 | 1.252 | 149.73 | 24.3 |
| 11.9 | -0.85 | -0.36 | -0.07 | 0.33 | 0.11 | -0.02 | 3.37 | 3.02 | 3.15 | -0.13 | 0.17 | 0.09 | 1.180 | 1.348 | 162.59 | 28.2 |
| 12.0 | -0.57 | -0.20 | -0.04 | 0.09 | 0.02 | 0.01 | 2.97 | 3.36 | 3.13 | -0.03 | 0.21 | 0.11 | 1.203 | 1.310 | 159.37 | 26.9 |
| 12.1 | -0.34 | -0.17 | 0.07 | 0.29 | 0.10 | 0.04 | 3.22 | 3.04 | 3.28 | 0.07 | 0.25 | 0.19 | 1.232 | 1.290 | 158.24 | 26.1 |
| 12.2 | -0.65 | -0.14 | -0.22 | 0.01 | -0.07 | -0.07 | 3.09 | 3.11 | 3.40 | 0.05 | 0.19 | 0.13 | 1.200 | 1.333 | 164.85 | 27.5 |
| 12.3 | -0.46 | 0.17 | 0.12 | 0.13 | -0.09 | 0.17 | 3.16 | 3.49 | 3.43 | -0.03 | 0.18 | 0.40 | 1.284 | 1.307 | 162.96 | 26.1 |
| 12.4 | -0.88 | -0.29 | -0.41 | 0.22 | -0.26 | -0.40 | 2.91 | 3.15 | 2.97 | 0.01 | 0.02 | -0.03 | 1.125 | 1.339 | 168.28 | 29.1 |
| 12.5 | -0.76 | -0.78 | -0.42 | 0.16 | -0.15 | -0.33 | 2.71 | 2.77 | 3.14 | 0.22 | -0.09 | -0.21 | 1.071 | 1.342 | 170.07 | 30.3 |
| 12.6 | -0.93 | -0.78 | -0.84 | -0.16 | 0.13 | 0.04 | 2.53 | 2.84 | 2.74 | 0.10 | 0.06 | 0.06 | 0.996 | 1.358 | 173.40 | 31.7 |
| 12.7 | -0.81 | -0.98 | -1.11 | -0.10 | 0.04 | 0.15 | 2.34 | 2.80 | 2.83 | -0.01 | 0.08 | 0.06 | 0.965 | 1.377 | 177.23 | 33.0 |
| 12.8 | -0.85 | -1.01 | -0.95 | -0.04 | -0.05 | -0.03 | 2.35 | 2.45 | 2.56 | 0.01 | 0.09 | 0.12 | 0.919 | 1.335 | 173.19 | 32.7 |
| 12.9 | -0.90 | -0.80 | -0.98 | 0.00 | -0.05 | -0.05 | 2.19 | 2.29 | 2.40 | -0.02 | -0.01 | 0.00 | 0.886 | 1.295 | 169.30 | 32.3 |
| 13.0 | -0.78 | -0.87 | -0.87 | 0.04 | -0.06 | -0.03 | 2.14 | 2.25 | 2.31 | 0.05 | 0.08 | -0.07 | 0.879 | 1.270 | 167.34 | 31.7 |
| 13.1 | -0.82 | -0.77 | -0.88 | -0.11 | 0.01 | 0.00 | 2.01 | 2.12 | 2.28 | 0.07 | -0.01 | 0.01 | 0.855 | 1.248 | 165.69 | 31.5 |
| 13.2 | -0.79 | -0.80 | -0.81 | -0.06 | -0.02 | -0.02 | 1.97 | 2.01 | 2.05 | -0.02 | 0.01 | 0.00 | 0.825 | 1.218 | 162.94 | 31.4 |
| 13.3 | -0.69 | -0.76 | -0.82 | 0.02 | 0.04 | -0.02 | 1.86 | 2.04 | 2.08 | -0.02 | 0.05 | -0.04 | 0.830 | 1.201 | 161.85 | 30.7 |
| 13.4 | -0.70 | -0.73 | -0.85 | -0.01 | -0.06 | 0.10 | 1.88 | 1.98 | 1.89 | 0.01 | 0.03 | 0.00 | 0.807 | 1.188 | 161.38 | 31.0 |
| 13.5 | -0.69 | -0.71 | -0.86 | -0.07 | -0.05 | 0.04 | 1.77 | 1.80 | 1.87 | 0.08 | 0.03 | 0.04 | 0.779 | 1.165 | 159.45 | 31.1 |
| 13.6 | -0.68 | -0.71 | -0.78 | -0.08 | -0.02 | -0.07 | 1.72 | 1.72 | 1.78 | -0.07 | -0.08 | 0.08 | 0.763 | 1.142 | 157.40 | 30.9 |
| 13.7 | -0.69 | -0.60 | -0.67 | -0.05 | 0.04 | 0.00 | 1.70 | 1.74 | 1.72 | 0.02 | 0.02 | -0.03 | 0.770 | 1.117 | 155.16 | 29.7 |
| 13.8 | -0.62 | -0.51 | -0.77 | -0.07 | 0.02 | -0.01 | 1.63 | 1.71 | 1.72 | -0.07 | 0.04 | 0.01 | 0.763 | 1.104 | 154.40 | 29.5 |
| 13.9 | -0.51 | -0.56 | -0.66 | 0.01 | -0.01 | 0.00 | 1.44 | 1.71 | 1.49 | -0.04 | 0.02 | 0.00 | 0.733 | 1.056 | 148.82 | 28.9 |
| 14.0 | -0.57 | -0.59 | -0.63 | -0.04 | 0.00 | -0.04 | 1.63 | 1.66 | 1.63 | -0.04 | 0.05 | 0.04 | 0.759 | 1.082 | 153.46 | 28.8 |
| 14.1 | -0.50 | -0.62 | -0.57 | 0.02 | -0.06 | 0.01 | 1.46 | 1.57 | 1.54 | -0.07 | 0.02 | -0.04 | 0.729 | 1.045 | 149.37 | 28.6 |
| 14.2 | -0.45 | -0.53 | -0.57 | 0.02 | -0.02 | 0.00 | 1.53 | 1.50 | 1.47 | -0.03 | 0.00 | 0.01 | 0.732 | 1.026 | 147.60 | 27.8 |
| 14.3 | -0.48 | -0.44 | -0.53 | 0.00 | -0.04 | 0.04 | 1.45 | 1.51 | 1.49 | -0.03 | 0.02 | -0.05 | 0.734 | 1.011 | 146.46 | 27.1 |
| 14.4 | -0.48 | -0.52 | -0.57 | 0.05 | -0.02 | 0.04 | 1.37 | 1.48 | 1.37 | -0.03 | -0.02 | 0.01 | 0.700 | 1.006 | 146.82 | 28.3 |
| 14.5 | -0.46 | -0.48 | -0.48 | -0.01 | -0.01 | 0.04 | 1.40 | 1.46 | 1.32 | 0.00 | -0.01 | -0.01 | 0.706 | 0.987 | 145.07 | 27.3 |
| 14.6 | -0.43 | -0.53 | -0.43 | 0.02 | 0.01 | 0.09 | 1.36 | 1.41 | 1.38 | -0.01 | -0.02 | 0.04 | 0.705 | 0.980 | 145.00 | 27.1 |
| 14.7 | -0.47 | -0.46 | -0.43 | 0.01 | 0.01 | 0.01 | 1.31 | 1.34 | 1.28 | -0.02 | 0.04 | 0.03 | 0.683 | 0.959 | 142.87 | 27.2 |
| 15.0 | -0.39 | -0.40 | -0.45 | 0.00 | -0.04 | 0.02 | 1.23 | 1.25 | 1.21 | -0.01 | 0.00 | -0.01 | 0.665 | 0.924 | 140.54 | 26.7 |
| 15.5 | -0.29 | -0.32 | -0.38 | 0.04 | -0.01 | 0.00 | 1.05 | 1.09 | 1.04 | -0.02 | -0.03 | 0.04 | 0.624 | 0.847 | 133.02 | 25.6 |
| 16.0 | -0.23 | -0.22 | -0.23 | 0.03 | -0.03 | -0.02 | 0.94 | 1.03 | 0.98 | 0.00 | -0.03 | 0.08 | 0.628 | 0.786 | 127.44 | 23.2 |
| 16.5 | -0.09 | -0.20 | -0.11 | 0.01 | 0.03 | -0.07 | 0.87 | 0.90 | 0.85 | 0.00 | 0.02 | 0.01 | 0.613 | 0.714 | 119.41 | 21.2 |
| 17.0 | -0.04 | -0.09 | -0.10 | -0.02 | 0.02 | -0.02 | 0.77 | 0.77 | 0.80 | 0.01 | -0.03 | -0.01 | 0.595 | 0.655 | 112.90 | 19.9 |
| 17.5 | 0.01 | -0.05 | -0.05 | -0.01 | 0.01 | -0.01 | 0.74 | 0.75 | 0.74 | 0.00 | -0.02 | 0.01 | 0.599 | 0.622 | 110.31 | 18.6 |
| 18.0 | 0.03 | 0.01 | 0.01 | -0.01 | 0.03 | -0.01 | 0.76 | 0.74 | 0.71 | 0.02 | 0.00 | 0.00 | 0.614 | 0.599 | 109.30 | 17.2 |
| 18.5 | 0.10 | 0.05 | 0.08 | 0.02 | 0.02 | 0.00 | 0.71 | 0.67 | 0.63 | 0.02 | -0.02 | 0.01 | 0.612 | 0.547 | 102.55 | 15.5 |
| 19.0 | 0.10 | 0.06 | 0.10 | 0.01 | 0.01 | -0.03 | 0.63 | 0.61 | 0.60 | -0.02 | -0.01 | -0.04 | 0.593 | 0.517 | 99.63 | 15.5 |
| 19.5 | 0.10 | 0.10 | 0.12 | -0.01 | 0.00 | 0.00 | 0.63 | 0.58 | 0.56 | 0.00 | 0.00 | 0.00 | 0.592 | 0.497 | 98.24 | 14.9 |
| 20.0 | 0.10 | 0.09 | 0.16 | -0.01 | 0.01 | 0.03 | 0.53 | 0.51 | 0.50 | 0.02 | 0.01 | 0.01 | 0.567 | 0.453 | 91.73 | 14.8 |
| 20.5 | 0.19 | 0.21 | 0.23 | -0.01 | 0.01 | -0.02 | 0.43 | 0.45 | 0.44 | 0.02 | 0.00 | -0.01 | 0.591 | 0.372 | 77.24 | 11.5 |
| 21.0 | 0.43 | 0.38 | 0.38 | -0.04 | 0.00 | 0.02 | 0.56 | 0.56 | 0.55 | 0.04 | 0.08 | -0.05 | 0.736 | 0.378 | 80.50 | 6.8 |
| 21.5 | 0.29 | 0.24 | 0.39 | -0.09 | 0.00 | 0.05 | 0.72 | 0.77 | 0.86 | -0.14 | -0.11 | 0.05 | 0.758 | 0.515 | 112.25 | 10.1 |
| 22.0 | 0.07 | 0.08 | 0.09 | 0.00 | 0.01 | 0.00 | 0.32 | 0.33 | 0.32 | 0.00 | 0.01 | 0.01 | 0.454 | 0.359 | 80.00 | 19.1 |
| 22.5 | 0.21 | 0.22 | 0.20 | 0.00 | -0.01 | 0.02 | 0.28 | 0.28 | 0.29 | 0.00 | 0.01 | 0.00 | 0.533 | 0.269 | 61.35 | 12.0 |
| 23.0 | 0.28 | 0.29 | 0.29 | 0.01 | 0.00 | -0.01 | 0.25 | 0.25 | 0.26 | 0.00 | 0.00 | 0.01 | 0.576 | 0.220 | 51.22 | 9.0 |
| 23.5 | 0.31 | 0.33 | 0.32 | 0.00 | -0.01 | 0.01 | 0.24 | 0.25 | 0.23 | 0.00 | -0.01 | 0.00 | 0.599 | 0.199 | 47.46 | 7.7 |
| 24.0 | 0.34 | 0.35 | 0.36 | 0.00 | 0.00 | 0.00 | 0.23 | 0.23 | 0.22 | 0.00 | 0.00 | 0.01 | 0.619 | 0.183 | 44.47 | 6.7 |
| 24.5 | 0.38 | 0.37 | 0.38 | 0.00 | 0.00 | -0.01 | 0.19 | 0.21 | 0.19 | 0.00 | 0.00 | 0.00 | 0.633 | 0.154 | 38.36 | 5.9 |
| 25.0 | 0.42 | 0.41 | 0.42 | 0.00 | 0.00 | 0.00 | 0.17 | 0.18 | 0.18 | 0.00 | 0.00 | 0.00 | 0.658 | 0.134 | 33.95 | 4.9 |

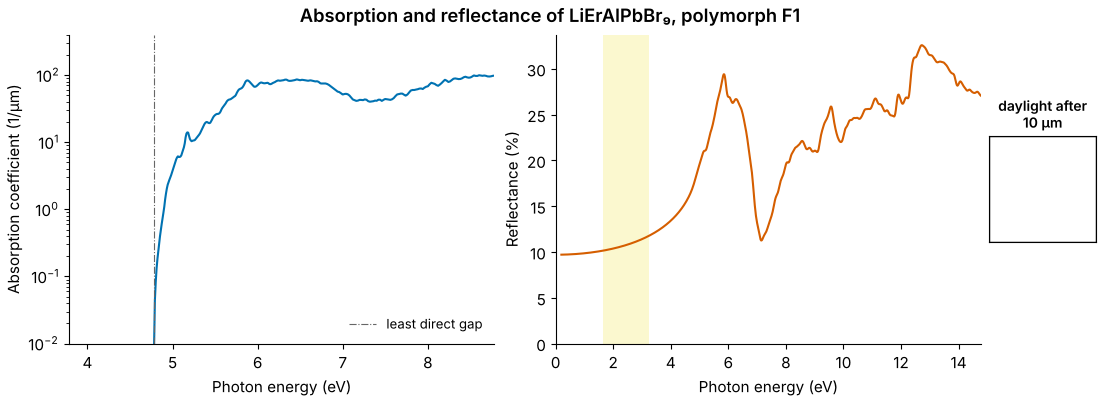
The absorption coefficient of the mean permittivity (left), and the reflectance face on as a mean over polarisations, smoothed by 0.05 eV (middle), moved up by 0.63 eV to HSE06's gap. Yellow marks the visible range. The square is the colour of daylight after 10 µm of the crystal, with no loss to reflection.

Daylight that has passed 10 µm of the crystal has the CIELAB coordinates L* 100, a* 0, b* 0, which is colourless. With no shift it has L* 100, a* 0, b* 0, which is colourless. Daylight and the eye are the CIE's standards, D65 and the observer of 1931.

These are the most prominent peaks of the mean ε₂ between bands below 15 eV, after smoothing by 0.1 eV. The shares are those of the transitions within 0.25 eV of each, by the shells on which they start and end.

| Energy (eV) | ε₂ | Largest shares |
| --- | --- | --- |
| 5.90 | 6.27 | Br p → Pb p 36%, Br p → Er d 26% and Br p → Br p 19% |
| 9.42 | 4.81 | Br p → Br p 22%, Br p → Er d 21% and Br p → Br d 15% |

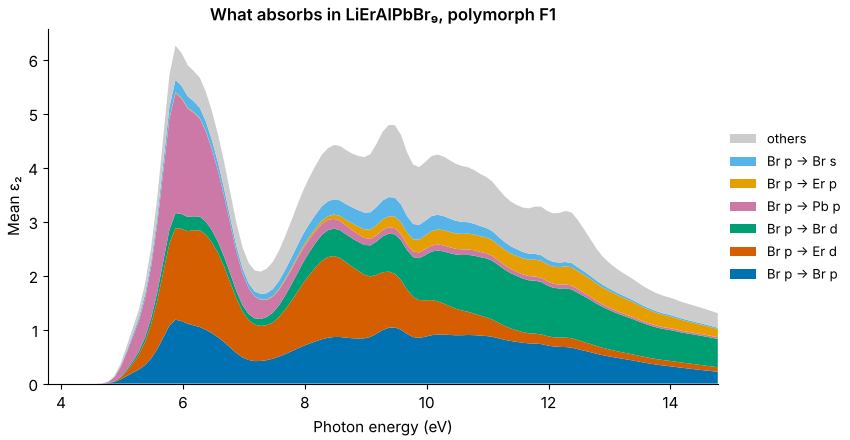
The mean ε₂, moved up by 0.63 eV to HSE06's gap, smoothed by 0.1 eV and split by the shells on which its transitions start and end. The shares are those at the coarser mesh's points, by the states' weights in the atoms' spheres.

#### Energy loss and films

A fast electron loses energy in proportion to −Im(1/ε), which peaks at a plasmon, where ε₁ passes through zero. A peak at which ε₁ stays far from zero comes from transitions between bands, and the main plasmon can lie above the range shown. Local fields, which are left out, move such peaks, and transitions above 30 eV count here only by their static part.

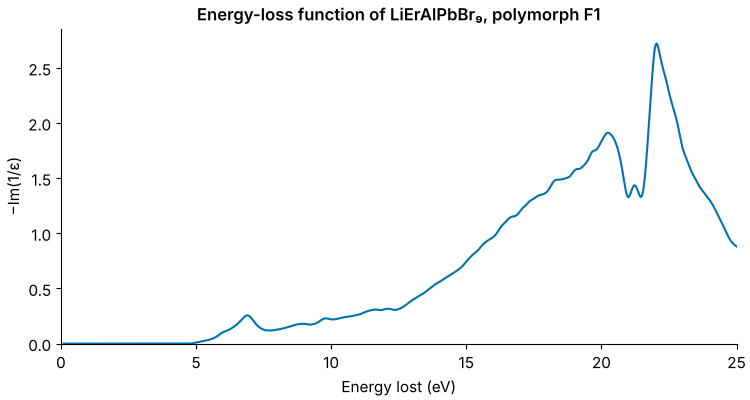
The loss function of the mean permittivity, as fast electrons would see it at small angles, moved up by 0.63 eV to HSE06's gap, smoothed by 0.1 eV.

| Peak (eV) | −Im(1/ε) | ε₁ there | ε₂ there |
| --- | --- | --- | --- |
| 20.24 | 1.91 | 0.16 | 0.46 |
| 22.04 | 2.72 | 0.10 | 0.32 |

A free-standing film of thickness d passes the share |(1 − r²) e^(iδ) / (1 − r² e^(2iδ))|² of the light, with r = (√ε − 1)/(√ε + 1) and δ = 2π √ε d/λ. The table gives it in %, for the mean permittivity.

| Wavelength (nm) | 50 nm | 200 nm | 1000 nm |
| --- | --- | --- | --- |
| 193 | 1.2 | 0.0 | 0.0 |
| 248 | 74.8 | 33.1 | 1.6 |
| 355 | 62.9 | 67.5 | 69.5 |
| 405 | 63.0 | 100.0 | 100.0 |
| 486 | 66.6 | 68.6 | 88.6 |
| 589 | 72.0 | 72.3 | 70.1 |
| 656 | 75.2 | 86.5 | 97.7 |
| 1064 | 87.6 | 77.6 | 69.7 |
| 1550 | 93.6 | 67.5 | 67.7 |
| 2500 | 97.4 | 75.7 | 67.8 |

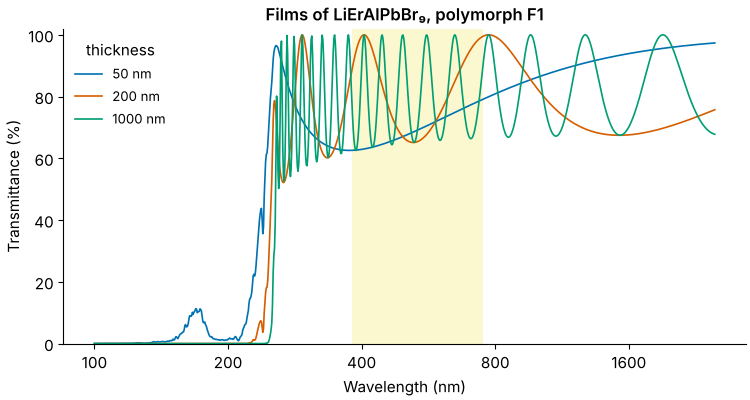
The transmittance of free-standing films of fine grains, with their interference fringes, moved up by 0.63 eV to HSE06's gap. Yellow marks the visible range.

#### Refractive index

Under the gap the principal indices are the roots of the tensor's eigenvalues, and the birefringence is the greatest less the least. The lattice's part, which lowers the index in the infrared, is left out.

| Wavelength (nm) | Least | Middle | Greatest | Mean | Birefringence |
| --- | --- | --- | --- | --- | --- |
| 355 | 2.044 | 2.080 | 2.099 | 2.074 | 0.055 |
| 405 | 1.998 | 2.031 | 2.048 | 2.026 | 0.050 |
| 486 | 1.958 | 1.988 | 2.004 | 1.983 | 0.046 |
| 589 | 1.932 | 1.960 | 1.975 | 1.956 | 0.043 |
| 656 | 1.922 | 1.950 | 1.964 | 1.945 | 0.042 |
| 1064 | 1.898 | 1.924 | 1.937 | 1.919 | 0.040 |
| 1550 | 1.890 | 1.916 | 1.929 | 1.912 | 0.039 |
| 2500 | 1.886 | 1.911 | 1.925 | 1.907 | 0.038 |
| 5000 | 1.884 | 1.909 | 1.922 | 1.905 | 0.038 |

The Abbe number is (n₅₈₉ − 1)/(n₄₈₆ − n₆₅₆) = 0.9557/0.03796 = 25. Infrared phonons and excitons, which are missing, would both lower it.

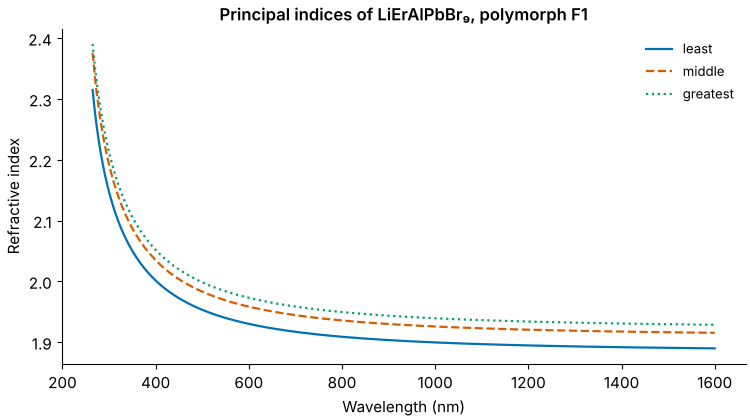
The three principal refractive indices where the crystal doesn't absorb by direct transitions, moved up by 0.63 eV to HSE06's gap. The lattice's part is left out.

Up to 3.59 eV the mean permittivity fits Sellmeier's form n² = 1.9037 + 1.7250 λ²/(λ² − 0.03542), with λ in µm, and misses by 3.7e-04 as a root mean square. From it come the group index, n − λ dn/dλ, and the dispersion of the group velocity, λ³/(2πc²) d²n/dλ². The lattice's part, which turns the dispersion negative in the infrared, is left out.

| Wavelength (nm) | Index | Group index | Dispersion (fs²/mm) |
| --- | --- | --- | --- |
| 355 | 2.074 | 2.526 | 1235 |
| 405 | 2.026 | 2.325 | 848 |
| 486 | 1.983 | 2.164 | 561 |
| 589 | 1.956 | 2.067 | 396 |
| 656 | 1.945 | 2.032 | 334 |
| 1064 | 1.919 | 1.949 | 176 |
| 1550 | 1.912 | 1.925 | 115 |
| 2500 | 1.908 | 1.913 | 69 |

#### Excitons

The gap is indirect, so this is the exciton between the two band edges, and not the one that light makes directly. The band structure's run gave the edges' curvatures along x, y and z, as inverse masses in units of the free electron's: 0.241, 0.703, 0.063 for holes and 1.039, 0.052, 0.094 for electrons. Their means are 0.336 and 0.395, so the reduced mass is μ = 1/(0.336 + 0.395) = 1.369. With the electronic permittivity ε = 3.63, the hydrogen model binds an exciton by 13.606 eV × μ/ε² = 1414 meV, at a radius of 0.529 Å × ε/μ = 1.4 Å. That radius is under 8 Å, the least at which the model is trusted here, so the number only says that the exciton is tightly bound.

#### Error bars

Each value was found again from the coarser mesh's spectrum, and with the gap raised by its own error bar. Its error bar is the root of the sum of the two changes' squares. That covers the sampling of the Brillouin zone alone. The last column has each value with r²SCAN+rVV10's own gap, and so shows how much it hangs on the functional. Neither covers excitons, local fields or the lattice's motion.

|  | Finer mesh | Coarser mesh | Gap raised by its error bar | ± | With no shift |
| --- | --- | --- | --- | --- | --- |
| Mean electronic permittivity after the shift | 3.628 | 3.682 | 3.613 | 0.056 | 3.839 |
| Least principal permittivity | 3.548 | 3.597 | 3.533 | 0.051 | 3.748 |
| Greatest principal permittivity | 3.693 | 3.748 | 3.677 | 0.057 | 3.912 |
| Mean index at 589 nm | 1.9557 | 1.9703 | 1.9506 | 0.0155 | 2.0266 |
| Birefringence at 589 nm without local fields | 0.0431 | 0.0442 | 0.0427 | 0.0012 | 0.0486 |
| Abbe number | 25.2 | 25.4 | 25.6 | 0.5 | 19.7 |
| Energy at which absorption first reaches 1 per µm (eV) | 4.900 | 4.887 | 4.949 | 0.051 | 4.280 |
| Absorption 0.5 eV above the least direct gap (1/µm) | 11.58 | 12.66 | 11.70 | 1.08 | 10.20 |
| Absorption 1 eV above the least direct gap (1/µm) | 61.39 | 55.49 | 61.95 | 5.93 | 54.68 |
| Reflectance at 589 nm (%) | 10.46 | 10.67 | 10.38 | 0.23 | 11.51 |

The error bar of HSE06's gaps is the 0.0505 eV between its two meshes, and covers the mesh alone.

#### Limits

The least gap is 0.09 eV under the least direct one, and absorption between the two, which needs a phonon, is left out.

The shift rests on HSE06. Another hybrid can give another gap, which the error bars don't cover.

The exciton's radius is too small for the hydrogen model, so its binding is only a rough size.

Local fields differ between the axes, so they can change the birefringence by far more than its error bar here. A self-consistent response to a field includes them, and this spectrum doesn't.



Further known sources of error: the limited number of empty bands.

## Carrier masses, polarons and mobility of LiErAlPbBr9 (F1)

The bands are VASP's, in r²SCAN, with a Hubbard U where the polymorph has one.

The values are those of state F1-1, which stands for the polymorph.

### The bands

The cell, in Å, is the one relaxed in r²SCAN+rVV10, with 26 atoms. Tensors below are in its Cartesian frame, directions in square brackets are the nearest short multiples of its vectors, within 8°, and k-points are fractions of its reciprocal vectors.

```
    7.0097    -0.0007     0.0052
    0.0769     7.4263    -0.0048
    2.9367     1.6245    15.6191
```

The density was found in r²SCAN without spin–orbit coupling, in VASP, with plane waves to 500 eV on a 4×4×2 mesh. rVV10, which serves the forces, is left out.

VASP printed these iterations, with the energy, its change and the residuals:

```
       N       E                     dE             d eps       ncg     rms          rms(c)
DAV:   1    -0.481250227075E+03   -0.48125E+03   -0.43783E+00  6600   0.114E+01    0.292E+00
DAV:   2    -0.481233595778E+03    0.16631E-01   -0.29208E-01  8115   0.285E+00    0.202E+00
DAV:   3    -0.481229945086E+03    0.36507E-02   -0.10259E-01  7830   0.134E+00    0.688E-01
DAV:   4    -0.481229670764E+03    0.27432E-03   -0.20087E-02  7455   0.477E-01    0.268E-01
DAV:   5    -0.481229543754E+03    0.12701E-03   -0.29091E-03  7980   0.198E-01    0.897E-02
DAV:   6    -0.481229532615E+03    0.11139E-04   -0.50504E-04  6810   0.768E-02    0.546E-02
DAV:   7    -0.481229559648E+03   -0.27033E-04   -0.12832E-04  4230   0.445E-02    0.141E-02
DAV:   8    -0.481229552637E+03    0.70106E-05   -0.16124E-05  3195   0.431E-02    0.956E-03
DAV:   9    -0.481229555688E+03   -0.30515E-05   -0.73876E-06  3015   0.278E-02
   1 F= -.48122956E+03 E0= -.48122956E+03  d E =-.464809E-58
```

Transport needs the bands' slopes within a few kT of each edge, which a uniform mesh smooths over where a valley is narrow. So the levels were found on a 6×6×4 mesh. No band bends sharply enough near an edge to need a finer spacing there. The mesh has 76 distinct k-points. 22 valence and 10 conduction bands come within 1.2 eV of the edges, and BoltzTraP2 fitted each by a Fourier series that reaches 115 Å in real space.

These are the levels in eV that VASP returned at those k-points, beginning with the nearest to either edge. V1 is the highest valence level and C1 the lowest conduction level.

| k | V3 | V2 | V1 | C1 | C2 | C3 |
| --- | --- | --- | --- | --- | --- | --- |
| (0.5, 0, 0.5) | −0.7905 | −0.7709 | −0.6531 | 3.5292 | 3.7881 | 3.9246 |
| (0, 0, 0) | −0.8230 | −0.6703 | −0.5613 | 3.8156 | 3.8836 | 4.1102 |
| (0, 0, 0.25) | −0.8271 | −0.6525 | −0.5633 | 3.8171 | 3.8880 | 4.0992 |
| (0.5, 0.167, 0.5) | −0.8422 | −0.7736 | −0.6875 | 3.5319 | 3.7925 | 3.9169 |
| (0.5, 0, 0.25) | −0.7956 | −0.7704 | −0.6544 | 3.5323 | 3.7883 | 3.9307 |
| (0, 0, 0.5) | −0.8263 | −0.6372 | −0.5652 | 3.8197 | 3.8907 | 4.0900 |
| (0.5, 0.333, 0.5) | −0.8640 | −0.8012 | −0.7260 | 3.5348 | 3.8058 | 3.9019 |
| (0.5, 0, 0) | −0.8018 | −0.7697 | −0.6558 | 3.5354 | 3.7884 | 3.9361 |
| (0.5, 0.5, 0.5) | −0.8466 | −0.8141 | −0.7338 | 3.5359 | 3.8179 | 3.8907 |
| (0.5, 0.167, 0.25) | −0.8440 | −0.7764 | −0.6891 | 3.5360 | 3.7961 | 3.9219 |
| (0.5, 0.167, −0.25) | −0.8357 | −0.7823 | −0.6890 | 3.5388 | 3.7837 | 3.9221 |
| (0.5, 0.333, 0.25) | −0.8554 | −0.8063 | −0.7325 | 3.5431 | 3.8025 | 3.9047 |
| (0.5, 0.167, 0) | −0.8431 | −0.7836 | −0.6905 | 3.5432 | 3.7868 | 3.9266 |
| (0.5, 0.333, −0.25) | −0.8783 | −0.8080 | −0.7309 | 3.5444 | 3.7908 | 3.9042 |
| (0.5, 0.5, 0.25) | −0.8578 | −0.8160 | −0.7426 | 3.5464 | 3.8038 | 3.8929 |
| (0.167, 0, 0) | −0.8175 | −0.6644 | −0.5822 | 3.7778 | 3.8971 | 4.0361 |
| (0.167, 0, 0.25) | −0.8009 | −0.6579 | −0.5829 | 3.7798 | 3.8986 | 4.0291 |
| (0.167, 0, −0.25) | −0.8196 | −0.6526 | −0.5842 | 3.7708 | 3.9023 | 4.0397 |
| (0.167, 0, 0.5) | −0.8044 | −0.6461 | −0.5848 | 3.7725 | 3.9036 | 4.0328 |
| (0.5, 0.333, 0) | −0.8681 | −0.8123 | −0.7383 | 3.5534 | 3.7864 | 3.9069 |
| (0.5, 0.5, 0) | −0.8672 | −0.8145 | −0.7558 | 3.5579 | 3.7888 | 3.8951 |
| (0, 0.167, −0.25) | −0.8369 | −0.6596 | −0.6092 | 3.8251 | 3.8787 | 4.1060 |
| (0, 0.167, 0) | −0.8401 | −0.6800 | −0.6096 | 3.8067 | 3.8837 | 4.1193 |
| (0, 0.167, 0.5) | −0.8367 | −0.6575 | −0.6129 | 3.8203 | 3.8807 | 4.1017 |
| (0, 0.167, 0.25) | −0.8420 | −0.6772 | −0.6130 | 3.8018 | 3.8866 | 4.1140 |
| (0.167, 0.167, 0) | −0.8243 | −0.7045 | −0.6208 | 3.7947 | 3.8981 | 4.0414 |
| (0.167, 0.167, 0.25) | −0.8209 | −0.7088 | −0.6220 | 3.7929 | 3.8891 | 4.0434 |
| (0.167, 0.167, −0.25) | −0.8182 | −0.6910 | −0.6232 | 3.7866 | 3.9083 | 4.0399 |
| (0.167, 0.167, 0.5) | −0.8151 | −0.6945 | −0.6244 | 3.7850 | 3.8980 | 4.0420 |
| (0.167, −0.167, 0.5) | −0.8304 | −0.6522 | −0.6247 | 3.7881 | 3.8758 | 4.0400 |
| (0.167, −0.167, 0.25) | −0.8201 | −0.6552 | −0.6265 | 3.7980 | 3.8705 | 4.0326 |
| (0.333, 0, 0.5) | −0.8126 | −0.7086 | −0.6276 | 3.6113 | 3.8490 | 3.9647 |
| (0.333, 0, 0.25) | −0.8135 | −0.7124 | −0.6280 | 3.6172 | 3.8524 | 3.9565 |
| (0.333, 0, −0.25) | −0.8164 | −0.7117 | −0.6287 | 3.6155 | 3.8431 | 3.9732 |
| (0.333, 0, 0) | −0.8177 | −0.7153 | −0.6291 | 3.6215 | 3.8458 | 3.9657 |
| (0.167, −0.167, −0.25) | −0.8495 | −0.6605 | −0.6311 | 3.7830 | 3.8740 | 4.0381 |
| (0.167, −0.167, 0) | −0.8388 | −0.6644 | −0.6325 | 3.7924 | 3.8690 | 4.0321 |
| (0.333, −0.167, 0.5) | −0.8417 | −0.7159 | −0.6533 | 3.6180 | 3.8468 | 3.9703 |
| (0.333, −0.167, −0.25) | −0.8345 | −0.7232 | −0.6567 | 3.6204 | 3.8462 | 3.9794 |
| (0.333, 0.167, 0.5) | −0.8382 | −0.7496 | −0.6667 | 3.6232 | 3.8535 | 3.9634 |
| (0.333, −0.167, 0.25) | −0.8372 | −0.7220 | −0.6565 | 3.6237 | 3.8473 | 3.9619 |
| (0.333, −0.167, 0) | −0.8330 | −0.7294 | −0.6597 | 3.6261 | 3.8467 | 3.9707 |
| (0.167, −0.333, 0.25) | −0.8546 | −0.7572 | −0.6586 | 3.8087 | 3.8636 | 4.0440 |
| (0.333, −0.333, 0.5) | −0.8713 | −0.7768 | −0.6788 | 3.6277 | 3.8500 | 3.9618 |
| (0.167, −0.333, 0.5) | −0.8625 | −0.7525 | −0.6615 | 3.8030 | 3.8637 | 4.0453 |
| (0.333, 0.167, −0.25) | −0.8449 | −0.7513 | −0.6671 | 3.6311 | 3.8404 | 3.9717 |
| (0.333, −0.333, −0.25) | −0.8596 | −0.7852 | −0.6883 | 3.6311 | 3.8502 | 3.9616 |
| (0.333, 0.167, 0.25) | −0.8433 | −0.7519 | −0.6647 | 3.6327 | 3.8546 | 3.9595 |
| (0.333, 0.167, 0) | −0.8550 | −0.7538 | −0.6650 | 3.6411 | 3.8401 | 3.9695 |
| (0.333, −0.333, 0.25) | −0.8759 | −0.7883 | −0.6805 | 3.6334 | 3.8458 | 3.9575 |
| (0.167, −0.333, 0) | −0.8584 | −0.7638 | −0.6685 | 3.8090 | 3.8598 | 4.0320 |
| (0.333, −0.333, 0) | −0.8690 | −0.7971 | −0.6905 | 3.6370 | 3.8455 | 3.9579 |
| (0.167, −0.333, −0.25) | −0.8640 | −0.7588 | −0.6717 | 3.8033 | 3.8601 | 4.0335 |
| (0.333, 0.5, 0.5) | −0.8577 | −0.8227 | −0.7124 | 3.6403 | 3.8646 | 3.9513 |
| (0.333, 0.333, 0.5) | −0.8578 | −0.7956 | −0.7243 | 3.6419 | 3.8660 | 3.9593 |
| (0, 0.333, −0.25) | −0.8689 | −0.7476 | −0.6744 | 3.8043 | 3.9160 | 4.1301 |
| (0, 0.333, 0) | −0.8773 | −0.7558 | −0.6775 | 3.7928 | 3.9198 | 4.1362 |
| (0.333, 0.5, −0.25) | −0.8607 | −0.8259 | −0.7244 | 3.6459 | 3.8553 | 3.9513 |
| (0, 0.333, 0.5) | −0.8675 | −0.7544 | −0.6792 | 3.7985 | 3.9198 | 4.1331 |
| (0.333, 0.5, 0.25) | −0.8735 | −0.8302 | −0.7122 | 3.6477 | 3.8579 | 3.9534 |
| (0.333, 0.333, −0.25) | −0.8735 | −0.7956 | −0.7292 | 3.6499 | 3.8478 | 3.9659 |
| (0, 0.333, 0.25) | −0.8772 | −0.7634 | −0.6824 | 3.7877 | 3.9227 | 4.1400 |
| (0.333, 0.333, 0.25) | −0.8653 | −0.7976 | −0.7241 | 3.6521 | 3.8607 | 3.9644 |
| (0.333, 0.5, 0) | −0.8771 | −0.8334 | −0.7251 | 3.6539 | 3.8475 | 3.9539 |
| (0.167, 0.333, 0.25) | −0.8513 | −0.7919 | −0.6903 | 3.8301 | 3.8719 | 4.0550 |
| (0.167, 0.333, 0.5) | −0.8442 | −0.7844 | −0.6923 | 3.8242 | 3.8753 | 4.0487 |
| (0.167, 0.333, 0) | −0.8510 | −0.7798 | −0.6924 | 3.8255 | 3.8927 | 4.0395 |
| (0.167, 0.5, 0.25) | −0.8675 | −0.8301 | −0.6928 | 3.8234 | 3.8812 | 4.0537 |
| (0.333, 0.333, 0) | −0.8837 | −0.7985 | −0.7288 | 3.6611 | 3.8415 | 3.9708 |
| (0.167, 0.333, −0.25) | −0.8433 | −0.7722 | −0.6950 | 3.8202 | 3.8960 | 4.0349 |
| (0.167, 0.5, 0.5) | −0.8576 | −0.8375 | −0.6952 | 3.8227 | 3.8733 | 4.0456 |
| (0, 0.5, 0) | −0.8900 | −0.8217 | −0.6960 | 3.7984 | 3.9448 | 4.1449 |
| (0, 0.5, 0.25) | −0.8807 | −0.8283 | −0.6963 | 3.7963 | 3.9469 | 4.1475 |
| (0, 0.5, 0.5) | −0.8664 | −0.8392 | −0.6964 | 3.7944 | 3.9487 | 4.1510 |
| (0.167, 0.5, 0) | −0.8669 | −0.8303 | −0.6989 | 3.8258 | 3.8873 | 4.0351 |
| (0.167, 0.5, −0.25) | −0.8596 | −0.8353 | −0.7018 | 3.8249 | 3.8789 | 4.0315 |

BoltzTraP2 returned −0.5613 eV for the valence band's top and 3.5293 eV for the conduction band's bottom. Their difference is a gap of 4.091 eV, against 4.061 eV in the run that relaxed the cell, which had rVV10 and other settings. The gap is left as it is, with no hybrid's correction.

A series can swing between its points, so 40 further k-points beside the edges were calculated and kept out of the fit:

| k | V1 calculated | V1 fitted | C1 calculated | C1 fitted |
| --- | --- | --- | --- | --- |
| (0.005, −0.012, −0.011) | −0.5616 | −0.5617 | 3.8155 | 3.8155 |
| (−0.026, −0.009, 0.028) | −0.5619 | −0.5619 | 3.8154 | 3.8151 |
| (−0.016, 0.032, −0.071) | −0.5636 | −0.5642 | 3.8173 | 3.8165 |
| (−0.068, 0.059, 0.057) | −0.5736 | −0.5758 | 3.8128 | 3.8104 |
| (0.005, −0.012, 0.239) | −0.5633 | −0.5634 | 3.8182 | 3.8180 |
| (−0.026, −0.009, 0.278) | −0.5642 | −0.5643 | 3.8168 | 3.8168 |
| (−0.016, 0.032, 0.179) | −0.5653 | −0.5656 | 3.8134 | 3.8136 |
| (−0.068, 0.059, 0.307) | −0.5761 | −0.5777 | 3.8119 | 3.8100 |
| (0.005, −0.012, 0.489) | −0.5655 | −0.5655 | 3.8199 | 3.8198 |
| (−0.026, −0.009, −0.472) | −0.5658 | −0.5658 | 3.8197 | 3.8188 |
| (−0.016, 0.032, 0.429) | −0.5675 | −0.5678 | 3.8186 | 3.8185 |
| (−0.068, 0.059, −0.443) | −0.5752 | −0.5771 | 3.8236 | 3.8185 |
| (0.171, −0.012, −0.011) | −0.5843 | −0.5848 | 3.7744 | 3.7746 |
| (0.14, −0.009, 0.028) | −0.5767 | −0.5774 | 3.7948 | 3.7930 |
| (0.15, 0.032, −0.071) | −0.5792 | −0.5784 | 3.7859 | 3.7856 |
| (0.099, 0.059, 0.057) | −0.5732 | −0.5726 | 3.8102 | 3.8067 |
| (0.171, −0.012, 0.239) | −0.5845 | −0.5851 | 3.7770 | 3.7774 |
| (0.14, −0.009, 0.278) | −0.5778 | −0.5784 | 3.7980 | 3.7947 |
| (0.15, 0.032, 0.179) | −0.5796 | −0.5786 | 3.7906 | 3.7888 |
| (0.099, 0.059, 0.307) | −0.5761 | −0.5753 | 3.8119 | 3.8057 |
| (−0.495, −0.012, −0.011) | −0.6559 | −0.6560 | 3.5355 | 3.5355 |
| (0.474, −0.009, 0.028) | −0.6551 | −0.6551 | 3.5376 | 3.5376 |
| (0.484, 0.032, −0.071) | −0.6567 | −0.6570 | 3.5367 | 3.5366 |
| (0.432, 0.059, 0.057) | −0.6548 | −0.6557 | 3.5534 | 3.5530 |
| (−0.495, −0.012, 0.239) | −0.6547 | −0.6547 | 3.5328 | 3.5328 |
| (0.474, −0.009, 0.278) | −0.6535 | −0.6535 | 3.5340 | 3.5340 |
| (0.484, 0.032, 0.179) | −0.6561 | −0.6563 | 3.5345 | 3.5347 |
| (0.432, 0.059, 0.307) | −0.6533 | −0.6545 | 3.5474 | 3.5467 |
| (−0.495, −0.012, 0.489) | −0.6532 | −0.6533 | 3.5293 | 3.5293 |
| (0.474, −0.009, −0.472) | −0.6525 | −0.6525 | 3.5314 | 3.5311 |
| (0.484, 0.032, 0.429) | −0.6543 | −0.6547 | 3.5304 | 3.5303 |
| (0.432, 0.059, −0.443) | −0.6529 | −0.6544 | 3.5456 | 3.5444 |
| (−0.495, 0.155, 0.489) | −0.6834 | −0.6836 | 3.5314 | 3.5315 |
| (0.474, 0.158, −0.472) | −0.6845 | −0.6856 | 3.5353 | 3.5349 |
| (0.484, 0.199, 0.429) | −0.6987 | −0.6983 | 3.5344 | 3.5341 |
| (0.432, 0.226, −0.443) | −0.7068 | −0.7069 | 3.5542 | 3.5519 |
| (−0.495, 0.322, 0.489) | −0.7239 | −0.7235 | 3.5344 | 3.5345 |
| (0.474, 0.325, −0.472) | −0.7292 | −0.7288 | 3.5392 | 3.5385 |
| (0.484, 0.365, 0.429) | −0.7324 | −0.7326 | 3.5377 | 3.5374 |
| (0.432, 0.392, −0.443) | −0.7373 | −0.7375 | 3.5577 | 3.5550 |

Over all the bands, weighted by how near each level is to its edge, the root mean square miss is 1.8 meV. The series doesn't overshoot the calculated edges.

### Valleys and band edges

A valley is a minimum of a band's distance from the gap. Minima with a barrier of under 15 meV between them count as one valley, which is placed at a point of symmetry if it holds one, and its depth is that of its lowest point. These lie within 0.3 eV of their edge. Copies are those that symmetry makes, less any that are joined in that way, and more copies or bands hold more carriers at the same energy.

| Carriers | k | Depth (eV) | Copies | Bands |
| --- | --- | --- | --- | --- |
| holes | (0, 0, 0) | 0.000 | 1 | 1 |
| holes | (0, 0, 0.5) | 0.072 | 1 | 1 |
| holes | (0.5, 0, 0.5) | 0.229 | 1 | 1 |
| holes | (0, 0, 0.5) | 0.281 | 1 | 2 |
| electrons | (0.5, 0, 0.5) | 0.000 | 1 | 1 |
| electrons | (0.5, 0, 0.5) | 0.253 | 1 | 1 |
| electrons | (0, 0.5, 0.5) | 0.258 | 1 | 1 |

The highest valence band is 0.19 eV wide among the calculated points, and the lowest conduction band 0.30 eV.

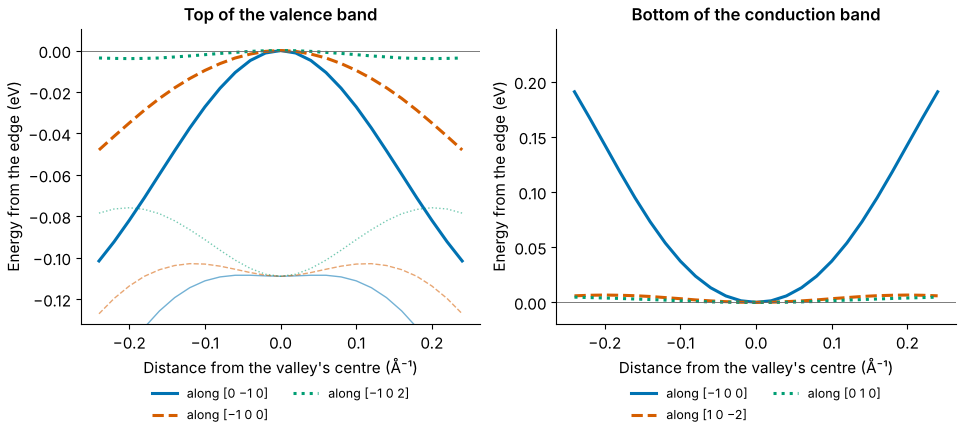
The interpolated bands of LiErAlPbBr9 (F1) near each edge, in r²SCAN, along the three principal axes of that side's conductivity. Thick lines are the band at the edge, and thin ones any of the next three that come into view. The two panels have their own scales.

The band at the holes' edge, in eV from that edge, through k = (0, 0, 0):

| Distance (Å⁻¹) | Along [0 −1 0] | Along [−1 0 0] | Along [−1 0 2] |
| --- | --- | --- | --- |
| −0.24 | −0.1016 | −0.0480 | −0.0036 |
| −0.22 | −0.0923 | −0.0414 | −0.0038 |
| −0.20 | −0.0820 | −0.0350 | −0.0039 |
| −0.18 | −0.0711 | −0.0288 | −0.0038 |
| −0.16 | −0.0597 | −0.0231 | −0.0036 |
| −0.14 | −0.0484 | −0.0180 | −0.0031 |
| −0.12 | −0.0374 | −0.0135 | −0.0026 |
| −0.10 | −0.0272 | −0.0096 | −0.0020 |
| −0.08 | −0.0182 | −0.0063 | −0.0014 |
| −0.06 | −0.0106 | −0.0036 | −0.0009 |
| −0.04 | −0.0048 | −0.0017 | −0.0004 |
| −0.02 | −0.0012 | −0.0004 | −0.0001 |
| 0.00 | 0.0000 | 0.0000 | 0.0000 |
| 0.02 | −0.0012 | −0.0004 | −0.0001 |
| 0.04 | −0.0048 | −0.0017 | −0.0004 |
| 0.06 | −0.0106 | −0.0036 | −0.0009 |
| 0.08 | −0.0182 | −0.0063 | −0.0014 |
| 0.10 | −0.0272 | −0.0096 | −0.0020 |
| 0.12 | −0.0374 | −0.0135 | −0.0026 |
| 0.14 | −0.0484 | −0.0180 | −0.0031 |
| 0.16 | −0.0597 | −0.0231 | −0.0036 |
| 0.18 | −0.0711 | −0.0288 | −0.0038 |
| 0.20 | −0.0820 | −0.0350 | −0.0039 |
| 0.22 | −0.0923 | −0.0414 | −0.0038 |
| 0.24 | −0.1016 | −0.0480 | −0.0036 |

Its rise is its mean move away from the gap at ±0.04 Å⁻¹, and a parabola has m/mₑ = 3.81 eV Å² × k² over that rise. These masses are the fitted series' at this one point, and the next section's average over all the warm carriers. A rise that is smaller than the fit's miss of 1.8 meV gives only a rough one.

| Along | Rise (meV) | Mass (mₑ) |
| --- | --- | --- |
| [0 −1 0] | 4.80 | 1.3 |
| [−1 0 0] | 1.70 | 3.6 |
| [−1 0 2] | 0.40 | 15 |

The band at the electrons' edge, in eV from that edge, through k = (0.5, 0, 0.5):

| Distance (Å⁻¹) | Along [−1 0 0] | Along [1 0 −2] | Along [0 1 0] |
| --- | --- | --- | --- |
| −0.24 | 0.1908 | 0.0058 | 0.0046 |
| −0.22 | 0.1671 | 0.0063 | 0.0042 |
| −0.20 | 0.1427 | 0.0065 | 0.0038 |
| −0.18 | 0.1182 | 0.0063 | 0.0034 |
| −0.16 | 0.0947 | 0.0059 | 0.0029 |
| −0.14 | 0.0730 | 0.0052 | 0.0024 |
| −0.12 | 0.0537 | 0.0042 | 0.0019 |
| −0.10 | 0.0372 | 0.0032 | 0.0013 |
| −0.08 | 0.0236 | 0.0021 | 0.0007 |
| −0.06 | 0.0131 | 0.0012 | 0.0003 |
| −0.04 | 0.0057 | 0.0005 | 0.0000 |
| −0.02 | 0.0013 | 0.0000 | −0.0001 |
| 0.00 | −0.0001 | −0.0001 | −0.0001 |
| 0.02 | 0.0013 | 0.0000 | −0.0001 |
| 0.04 | 0.0057 | 0.0005 | 0.0000 |
| 0.06 | 0.0131 | 0.0012 | 0.0003 |
| 0.08 | 0.0236 | 0.0021 | 0.0007 |
| 0.10 | 0.0372 | 0.0032 | 0.0013 |
| 0.12 | 0.0537 | 0.0042 | 0.0019 |
| 0.14 | 0.0730 | 0.0052 | 0.0024 |
| 0.16 | 0.0947 | 0.0059 | 0.0029 |
| 0.18 | 0.1182 | 0.0063 | 0.0034 |
| 0.20 | 0.1427 | 0.0065 | 0.0038 |
| 0.22 | 0.1671 | 0.0063 | 0.0042 |
| 0.24 | 0.1908 | 0.0058 | 0.0046 |

Its rises and masses are found in the same way. A rise that is smaller than the fit's miss gives only a rough mass.

| Along | Rise (meV) | Mass (mₑ) |
| --- | --- | --- |
| [−1 0 0] | 5.80 | 1.1 |
| [1 0 −2] | 0.60 | 10 |
| [0 1 0] | 0.10 | flat |

### Effective masses

The mass that counts for conduction averages over every valley and band that the carriers occupy. With one time τ between collisions, σ = ne²τ/m, so the calculated σ/τ and n give the tensor 1/m without any knowledge of τ.

For holes at 300 K, BoltzTraP2 returned these densities and conductivities, with σ/τ in 10¹⁶ S/(m s):

| Fermi level into the band (eV) | Holes per cm³ | xx | xy | xz | yy | yz | zz |
| --- | --- | --- | --- | --- | --- | --- | --- |
| −0.250 | 1.25×10¹⁶ | 0.0059 | −0.0003 | 0.0000 | 0.0167 | 0.0000 | 0.0003 |
| −0.230 | 2.72×10¹⁶ | 0.0127 | −0.0006 | 0.0000 | 0.0361 | 0.0000 | 0.0006 |
| −0.210 | 5.89×10¹⁶ | 0.0276 | −0.0013 | 0.0000 | 0.0783 | −0.0001 | 0.0013 |
| −0.190 | 1.28×10¹⁷ | 0.0598 | −0.0027 | 0.0000 | 0.1697 | −0.0002 | 0.0029 |
| −0.170 | 2.77×10¹⁷ | 0.1297 | −0.0059 | −0.0001 | 0.3677 | −0.0004 | 0.0062 |
| −0.150 | 6.00×10¹⁷ | 0.2808 | −0.0126 | −0.0001 | 0.7964 | −0.0009 | 0.0135 |
| −0.130 | 1.30×10¹⁸ | 0.6077 | −0.0272 | −0.0003 | 1.7231 | −0.0020 | 0.0293 |
| −0.110 | 2.81×10¹⁸ | 1.3124 | −0.0578 | −0.0006 | 3.7207 | −0.0043 | 0.0634 |
| −0.090 | 6.05×10¹⁸ | 2.8224 | −0.1200 | −0.0013 | 7.9984 | −0.0094 | 0.1368 |
| −0.070 | 1.29×10¹⁹ | 6.0160 | −0.2368 | −0.0027 | 17.0339 | −0.0211 | 0.2941 |
| −0.050 | 2.73×10¹⁹ | 12.5928 | −0.4127 | −0.0052 | 35.5911 | −0.0484 | 0.6269 |
| −0.030 | 5.61×10¹⁹ | 25.4623 | −0.5006 | −0.0081 | 71.6956 | −0.1148 | 1.3160 |

Between those rows, the 1.0×10¹⁷ holes per cm³ of a net doping of 10¹⁷ have this σ/τ, in the same unit:

```
    0.046831    -0.002120    -0.000023
   -0.002120     0.132812    -0.000150
   -0.000023    -0.000150     0.002253
```

Dividing by ne²/mₑ = 0.2818, also in that unit, gives 1/m in 1/mₑ:

```
    0.16619    -0.00752    -0.00008
   -0.00752     0.47131    -0.00053
   -0.00008    -0.00053     0.00800
```

Its principal masses are 2.1 along [0 1 0], 6.0 along [1 0 0] and over 30 along [−1 0 2]. The conductivity mass of grains side by side is their harmonic mean, 4.65 mₑ. The Fermi level lies 0.196 eV from the edge, inside the gap, where one parabolic band of free electrons would hold 1.26×10¹⁶ per cm³. The density-of-states mass is therefore (1.00×10¹⁷/1.26×10¹⁶)^(2/3) = 3.97 mₑ.

With four different tenths of the k-points left out of the fit, though never the two at the edges, the conductivity mass is 4.656, 4.643, 4.650 and 4.691. Its largest change, 0.044 mₑ, is taken as the error from the sampling.

For electrons at 300 K, BoltzTraP2 returned these densities and conductivities, with σ/τ in 10¹⁶ S/(m s):

| Fermi level into the band (eV) | Electrons per cm³ | xx | xy | xz | yy | yz | zz |
| --- | --- | --- | --- | --- | --- | --- | --- |
| −0.260 | 1.14×10¹⁶ | 0.0347 | −0.0002 | 0.0003 | 0.0004 | 0.0001 | 0.0010 |
| −0.240 | 2.46×10¹⁶ | 0.0752 | −0.0004 | 0.0006 | 0.0008 | 0.0002 | 0.0022 |
| −0.220 | 5.34×10¹⁶ | 0.1631 | −0.0008 | 0.0013 | 0.0018 | 0.0004 | 0.0047 |
| −0.200 | 1.16×10¹⁷ | 0.3536 | −0.0018 | 0.0028 | 0.0038 | 0.0008 | 0.0101 |
| −0.180 | 2.51×10¹⁷ | 0.7662 | −0.0039 | 0.0060 | 0.0082 | 0.0018 | 0.0219 |
| −0.160 | 5.43×10¹⁷ | 1.6600 | −0.0085 | 0.0130 | 0.0179 | 0.0038 | 0.0475 |
| −0.140 | 1.18×10¹⁸ | 3.5938 | −0.0184 | 0.0280 | 0.0387 | 0.0083 | 0.1026 |
| −0.120 | 2.54×10¹⁸ | 7.7693 | −0.0396 | 0.0605 | 0.0835 | 0.0179 | 0.2214 |
| −0.100 | 5.48×10¹⁸ | 16.7439 | −0.0847 | 0.1299 | 0.1794 | 0.0384 | 0.4752 |
| −0.080 | 1.17×10¹⁹ | 35.8486 | −0.1785 | 0.2760 | 0.3819 | 0.0814 | 1.0079 |
| −0.060 | 2.48×10¹⁹ | 75.7059 | −0.3650 | 0.5732 | 0.7969 | 0.1685 | 2.0869 |
| −0.040 | 5.09×10¹⁹ | 155.5550 | −0.7003 | 1.1383 | 1.5990 | 0.3321 | 4.1182 |
| −0.020 | 9.94×10¹⁹ | 303.8630 | −1.1899 | 2.0831 | 2.9895 | 0.5996 | 7.4369 |

Between those rows, the 1.0×10¹⁷ electrons per cm³ of a net doping of 10¹⁷ have this σ/τ, in the same unit:

```
    0.3057    -0.0016     0.0024
   -0.0016     0.0033     0.0007
    0.0024     0.0007     0.0087
```

Dividing by ne²/mₑ = 0.2818, also in that unit, gives 1/m in 1/mₑ:

```
    1.085    -0.006     0.008
   -0.006     0.012     0.003
    0.008     0.003     0.031
```

Its principal masses are 0.92 along [1 0 0], over 30 along [−1 0 2] and over 30 along [0 1 0]. The conductivity mass of grains side by side is their harmonic mean, 2.66 mₑ. The Fermi level lies 0.204 eV from the edge, inside the gap, where one parabolic band of free electrons would hold 9.47×10¹⁵ per cm³. The density-of-states mass is therefore (1.00×10¹⁷/9.47×10¹⁵)^(2/3) = 4.81 mₑ.

With four different tenths of the k-points left out of the fit, though never the two at the edges, the conductivity mass is 2.646, 2.651, 2.651 and 2.646. Its largest change, 0.015 mₑ, is taken as the error from the sampling. BoltzTraP2's four fits and sums, for both carriers, took 19 s on 4 CPUs (AMD EPYC).

Hotter carriers reach further from the edge, where a band is no longer a parabola and other valleys begin:

| Carriers | T (K) | Lightest | Middle | Heaviest | Conductivity mass | Density-of-states mass |
| --- | --- | --- | --- | --- | --- | --- |
| holes | 300 | 2.12 | 6.02 | over 30 | 4.65 | 3.97 |
| holes | 600 | 3.67 | 9.45 | over 30 | 7.75 | 4.19 |
| holes | 900 | 5.49 | 13.5 | over 30 | 11.4 | 4.31 |
| electrons | 300 | 0.922 | over 30 | over 30 | 2.66 | 4.81 |
| electrons | 600 | 0.998 | over 30 | over 30 | 2.92 | 3.47 |
| electrons | 900 | 1.21 | over 30 | over 30 | 3.55 | 2.96 |

### Polarons

A carrier in a polar crystal polarises the ions round it, and drags that cloud along. The coupling comes from the gap between the electronic permittivity ε∞ and the static one ε₀, which were calculated with the infrared response:

```
    3.586     0.023    -0.022
    0.023     3.252    -0.111
   -0.022    -0.111     3.471
```

```
    8.568     0.088    -0.330
    0.088     4.937    -1.312
   -0.330    -1.312     7.328
```

For long waves along x, y and z the longitudinal modes are the zeros of ε(ω), and each contributes a part of 1/ε∞ − 1/ε₀, here divided by three for the mean over the directions. The strongest are:

| Wave along | Energy (meV) | Frequency (THz) | Part of 1/ε∞ − 1/ε₀ |
| --- | --- | --- | --- |
| x | 26.6 | 6.43 | 0.0203 |
| z | 35.1 | 8.48 | 0.0101 |
| x | 20.6 | 4.98 | 0.0047 |
| x | 54.5 | 13.17 | 0.0047 |
| z | 23.7 | 5.72 | 0.0044 |
| y | 34.1 | 8.24 | 0.0044 |
| z | 50.3 | 12.15 | 0.0041 |
| z | 17.9 | 4.33 | 0.0038 |
| y | 22.6 | 5.46 | 0.0032 |
| z | 24.4 | 5.89 | 0.0027 |
| y | 29.0 | 7.02 | 0.0027 |
| x | 10.1 | 2.44 | 0.0027 |
| y | 31.3 | 7.58 | 0.0022 |
| y | 17.5 | 4.24 | 0.0021 |
| z | 13.8 | 3.33 | 0.0019 |
| x | 17.0 | 4.12 | 0.0019 |
| x | 21.2 | 5.13 | 0.0019 |
| y | 15.0 | 3.63 | 0.0019 |
| x | 11.2 | 2.71 | 0.0018 |
| x | 10.8 | 2.62 | 0.0018 |
| z | 6.4 | 1.56 | 0.0017 |
| z | 10.9 | 2.63 | 0.0017 |
| y | 45.3 | 10.95 | 0.0015 |
| z | 22.5 | 5.45 | 0.0015 |
| z | 20.1 | 4.85 | 0.0015 |
| z | 8.5 | 2.06 | 0.0015 |
| x | 21.8 | 5.27 | 0.0014 |
| x | 11.9 | 2.88 | 0.0013 |
| x | 45.3 | 10.95 | 0.0013 |
| y | 24.3 | 5.88 | 0.0012 |

All of them add up to 0.1396. They are replaced by the one phonon that a slow carrier would absorb as often, which is 19.0 meV at 300 K.

For holes, with their conductivity mass at 300 K, Fröhlich's coupling is α = (1/ε∞ − 1/ε₀) √(m Ry/ħω) = 0.1396 × √(4.65 × 13.606/0.0190) = 8.06. Feynman's model ties the carrier by a spring to a second particle that stands for the cloud, and chooses its two frequencies v and w, in units of ω, to make the energy least. At 0 K they are 7.71 and 1.39, which binds the polaron by 186 meV. At 300 K the free energy is least for 16.22 and 5.71. The length √(ħ/mω) is 9.3 Å, so the radius is 9.3 × √(3v/(2(v² − w²))) = 3.0 Å. That is under 5 Å, no more than a few bonds, so the continuum fails: its binding isn't to be believed, and its mass and mobility aren't given. Such a carrier is likely to trap itself on one site and move by hopping.

For electrons, with their conductivity mass at 300 K, Fröhlich's coupling is α = (1/ε∞ − 1/ε₀) √(m Ry/ħω) = 0.1396 × √(2.66 × 13.606/0.0190) = 6.10. Feynman's model ties the carrier by a spring to a second particle that stands for the cloud, and chooses its two frequencies v and w, in units of ω, to make the energy least. At 0 K they are 4.75 and 1.85, which binds the polaron by 130 meV. At 300 K the free energy is least for 13.48 and 6.67. The length √(ħ/mω) is 12.3 Å, so the radius is 12.3 × √(3v/(2(v² − w²))) = 4.7 Å. That is under 5 Å, no more than a few bonds, so the continuum fails: its binding isn't to be believed, and its mass and mobility aren't given. Such a carrier is likely to trap itself on one site and move by hopping.

| Carriers | T (K) | Phonon (meV) | α | v | w | Radius (Å) |
| --- | --- | --- | --- | --- | --- | --- |
| holes | 300 | 19.0 | 8.06 | 16.22 | 5.71 | 3.0 |
| holes | 600 | 19.0 | 8.04 | 25.71 | 13.30 | 2.6 |
| holes | 900 | 19.0 | 8.05 | 35.51 | 21.33 | 2.4 |
| electrons | 300 | 19.0 | 6.10 | 13.48 | 6.67 | 4.7 |
| electrons | 600 | 19.0 | 6.08 | 23.06 | 14.54 | 4.0 |
| electrons | 900 | 19.0 | 6.09 | 32.72 | 22.75 | 3.7 |

The model takes one round, parabolic band, with its mass at 300 K in every row, and one phonon, and leaves out the short-range pull of the lattice, which can trap a carrier even where the radius is large. Unlike the Boltzmann solver below, it allows for a collision that only deflects a carrier slightly, and doesn't follow hot carriers into other parts of the bands.

### Deformation potentials

A sound wave scatters a carrier by moving its level. So the cell was stretched and sheared by 1% in each of the six ways, which takes 6 distinct runs, and every level was followed on a 3×3×3 mesh, without spin–orbit coupling. The atoms shift with each strain, as they would in a sound wave, by the linear response of the potential PET-MAD, at most 0.034 Å here. Without rVV10 the cell isn't quite at rest, so a strain can lower the energy. A periodic cell has no vacuum to measure from, so levels are measured from the mean electrostatic potential at the atoms' cores. The table has the highest valence and lowest conduction levels on that mesh.

For the unstrained cell VASP printed:

```
       N       E                     dE             d eps       ncg     rms          rms(c)
DAV:   1    -0.481241365550E+03   -0.48124E+03   -0.42132E+00  4912   0.115E+01    0.280E+00
DAV:   2    -0.481234076523E+03    0.72890E-02   -0.35601E-01  6512   0.391E+00    0.203E+00
DAV:   3    -0.481229453484E+03    0.46230E-02   -0.94711E-02  5608   0.136E+00    0.614E-01
DAV:   4    -0.481229663029E+03   -0.20955E-03   -0.19929E-02  6024   0.557E-01    0.353E-01
DAV:   5    -0.481229484726E+03    0.17830E-03   -0.27345E-03  6232   0.233E-01    0.128E-01
DAV:   6    -0.481229483434E+03    0.12915E-05   -0.51646E-04  5120   0.929E-02    0.896E-02
DAV:   7    -0.481229517587E+03   -0.34153E-04   -0.19171E-04  3560   0.615E-02    0.241E-02
DAV:   8    -0.481229501060E+03    0.16528E-04   -0.26295E-05  2320   0.608E-02    0.166E-02
DAV:   9    -0.481229505263E+03   -0.42034E-05   -0.10892E-05  2168   0.426E-02
   1 F= -.48122951E+03 E0= -.48122951E+03  d E =-.333345E-82
```

Its potentials at the cores, in eV, are Li −44.8428, Li −44.8635, Al −83.2759, Al −83.2052, Br −68.6669, Br −69.4931, Br −69.4754, Br −69.1292, Br −69.7110, Br −69.2824, Br −68.6880, Br −69.2720, Br −69.0103, Br −68.6972, Br −69.0258, Br −69.5916, Br −69.3374, Br −69.1479, Br −68.6810, Br −69.5075, Br −69.7199, Br −69.5018, Er −41.7848, Er −41.9118, Pb −60.6740 and Pb −60.9658. A shift in the table is the change in a level less the change in their mean.

| Strain | Energy change (meV) | Core potential (eV) | Valence top (eV) | Conduction bottom (eV) | Top's shift (meV) | Bottom's shift (meV) |
| --- | --- | --- | --- | --- | --- | --- |
| none | 0.0 | −65.6716 | −0.5610 | 3.6128 | 0.0 | 0.0 |
| +xx | −25.6 | −65.7377 | −0.6246 | 3.5531 | +2.5 | +6.4 |
| +yy | −29.8 | −65.7392 | −0.6553 | 3.5332 | −26.7 | −12.0 |
| +zz | −28.2 | −65.7382 | −0.6335 | 3.5408 | −5.9 | −5.4 |
| +yz | 1.4 | −65.6724 | −0.5659 | 3.6144 | −4.1 | +2.4 |
| +xz | 2.3 | −65.6714 | −0.5643 | 3.6181 | −3.5 | +5.1 |
| +xy | 1.9 | −65.6713 | −0.5594 | 3.6125 | +1.2 | −0.7 |

A deformation potential is the size of a level's shift over the strain. AMSET takes each level's own. To sum them up, each level counts by exp(−ΔE/30 meV), where ΔE is its distance from the edge. These levels have 94% of the weight at the holes' edge, with their potentials in eV:

| Level | k | ΔE (meV) | Weight | xx | yy | zz | yz | xz | xy |
| --- | --- | --- | --- | --- | --- | --- | --- | --- | --- |
| V1 | (0, 0, 0) | 0 | 0.256 | 0.25 | 2.67 | 0.59 | 0.41 | 0.35 | 0.12 |
| V1 | (0, 0, 0.333) | 3 | 0.232 | 0.25 | 2.70 | 0.53 | 0.36 | 0.38 | 0.10 |
| V1 | (0, 0, −0.333) | 3 | 0.232 | 0.25 | 2.70 | 0.53 | 0.36 | 0.38 | 0.10 |
| V1 | (0.333, 0, 0.333) | 66 | 0.028 | 0.43 | 2.73 | 0.40 | 0.04 | 0.49 | 0.20 |
| V1 | (−0.333, 0, −0.333) | 66 | 0.028 | 0.43 | 2.73 | 0.40 | 0.04 | 0.49 | 0.20 |
| V1 | (0.333, 0, −0.333) | 67 | 0.028 | 0.41 | 2.75 | 0.38 | 0.02 | 0.51 | 0.23 |
| V1 | (−0.333, 0, 0.333) | 67 | 0.028 | 0.41 | 2.75 | 0.38 | 0.02 | 0.51 | 0.23 |
| V1 | (0.333, 0, 0) | 68 | 0.027 | 0.41 | 2.71 | 0.38 | 0.06 | 0.51 | 0.24 |
| V1 | (−0.333, 0, 0) | 68 | 0.027 | 0.41 | 2.71 | 0.38 | 0.06 | 0.51 | 0.24 |
| V2 | (0, 0, 0.333) | 83 | 0.016 | 1.08 | 1.51 | 1.34 | 0.43 | 0.16 | 0.30 |
| V2 | (0, 0, −0.333) | 83 | 0.016 | 1.08 | 1.51 | 1.34 | 0.43 | 0.16 | 0.30 |
| V2 | (0, 0, 0) | 109 | 0.007 | 0.99 | 1.54 | 1.11 | 0.40 | 0.31 | 0.30 |
| V1 | (0, 0.333, −0.333) | 114 | 0.006 | 0.92 | 0.89 | 1.12 | 0.36 | 0.09 | 0.04 |
| V1 | (0, −0.333, 0.333) | 114 | 0.006 | 0.92 | 0.89 | 1.12 | 0.36 | 0.09 | 0.04 |
| V1 | (0, 0.333, 0) | 116 | 0.005 | 0.87 | 0.96 | 0.96 | 0.46 | 0.06 | 0.13 |
| V1 | (0, −0.333, 0) | 116 | 0.005 | 0.87 | 0.96 | 0.96 | 0.46 | 0.06 | 0.13 |

The mean over all the levels is:

```
    0.35     0.14     0.36
    0.14     2.52     0.32
    0.36     0.32     0.59
```

These levels have 96% of the weight at the electrons' edge, with their potentials in eV:

| Level | k | ΔE (meV) | Weight | xx | yy | zz | yz | xz | xy |
| --- | --- | --- | --- | --- | --- | --- | --- | --- | --- |
| C1 | (0.333, 0, −0.333) | 0 | 0.097 | 0.64 | 1.20 | 0.54 | 0.24 | 0.51 | 0.07 |
| C1 | (−0.333, 0, 0.333) | 0 | 0.097 | 0.64 | 1.20 | 0.54 | 0.24 | 0.51 | 0.07 |
| C1 | (0.333, 0, 0.333) | 1 | 0.092 | 0.65 | 1.19 | 0.53 | 0.22 | 0.53 | 0.08 |
| C1 | (−0.333, 0, −0.333) | 1 | 0.092 | 0.65 | 1.19 | 0.53 | 0.22 | 0.53 | 0.08 |
| C1 | (0.333, 0, 0) | 8 | 0.073 | 0.63 | 1.17 | 0.58 | 0.17 | 0.54 | 0.09 |
| C1 | (−0.333, 0, 0) | 8 | 0.073 | 0.63 | 1.17 | 0.58 | 0.17 | 0.54 | 0.09 |
| C1 | (0.333, −0.333, −0.333) | 16 | 0.057 | 0.37 | 1.26 | 0.41 | 0.19 | 0.56 | 0.04 |
| C1 | (−0.333, 0.333, 0.333) | 16 | 0.057 | 0.37 | 1.26 | 0.41 | 0.19 | 0.56 | 0.04 |
| C1 | (0.333, −0.333, 0.333) | 18 | 0.053 | 0.27 | 1.22 | 0.47 | 0.21 | 0.60 | 0.07 |
| C1 | (−0.333, 0.333, −0.333) | 18 | 0.053 | 0.27 | 1.22 | 0.47 | 0.21 | 0.60 | 0.07 |
| C1 | (0.333, −0.333, 0) | 24 | 0.044 | 0.30 | 1.18 | 0.49 | 0.15 | 0.59 | 0.06 |
| C1 | (−0.333, 0.333, 0) | 24 | 0.044 | 0.30 | 1.18 | 0.49 | 0.15 | 0.59 | 0.06 |
| C1 | (0.333, 0.333, −0.333) | 32 | 0.033 | 0.53 | 1.31 | 0.49 | 0.11 | 0.61 | 0.19 |
| C1 | (−0.333, −0.333, 0.333) | 32 | 0.033 | 0.53 | 1.31 | 0.49 | 0.11 | 0.61 | 0.19 |
| C1 | (0.333, 0.333, 0.333) | 34 | 0.031 | 0.48 | 1.28 | 0.44 | 0.14 | 0.61 | 0.16 |
| C1 | (−0.333, −0.333, −0.333) | 34 | 0.031 | 0.48 | 1.28 | 0.44 | 0.14 | 0.61 | 0.16 |

The mean over all the levels is:

```
    0.52     0.09     0.56
    0.09     1.22     0.19
    0.56     0.19     0.51
```

### Mobility from the Boltzmann equation

AMSET 0.6.0 sums each state's rate of scattering into all the others, weighted by the overlaps of their orbitals (from the strained runs' mesh, without spin–orbit coupling), and then solves the Boltzmann equation with each state's own time. It counts polar optical phonons, from the permittivities and the one effective phonon above; sound waves, from the deformation potentials and the elastic constants; their piezoelectric fields; and ionised dopants, screened by the carriers. The carriers aren't allowed to screen the phonons' fields. To shorten its table of energies, AMSET is given a gap of 25 kT at most, which shows in the Fermi levels that it prints and lets heat excite too many carriers. That can spoil the conductivity and the Seebeck coefficient of the lightest doping, of which only the mobility is used. The elastic constants from the calculation of the elasticity, in GPa, were:

```
   30.6     8.6     8.5    -2.1    -1.2    -0.7
    8.6    17.5     7.5    -0.7    -0.3     1.4
    8.5     7.5    22.5    -1.3     0.9    -0.5
   -2.1    -0.7    -1.3     5.9    -0.2    -0.7
   -1.2    -0.3     0.9    -0.2     7.1    -1.1
   -0.7     1.4    -0.5    -0.7    -1.1     6.1
```

The piezoelectric constants from the calculation of the infrared response, in C/m², with rows for x, y and z and columns for the strains xx, yy, zz, yz, xz and xy, were:

```
    0.000    -0.011    -0.010    -0.001     0.008     0.004
    0.007     0.004     0.004    -0.001     0.003     0.001
   -0.024    -0.018    -0.018     0.001     0.007    -0.002
```

For electrons at 300 K the rates were summed on a 23×21×11 mesh. Its first doping is so light that it stands for the pure crystal, and a negative one means electrons. AMSET printed:

```
DOS parameters:
  ├── emin: -0.19 eV
  ├── emax: 1.24 eV
  ├── dos weight: 2
  └── n points: 332
Generating tetrahedral DOS:
  └── time: 0.4935 s
Intrinsic DOS Fermi level: 0.3231 eV
Calculated Fermi levels:
  conc [cm⁻³]    temp [K]    E_fermi [eV]
-------------  ----------  --------------
    -1.00e+15         300          0.3331
    -3.00e+17         300          0.4708
    -1.00e+18         300          0.5020
    -3.00e+18         300          0.5305
    -1.00e+19         300          0.5619
    -3.00e+19         300          0.5914
    -1.00e+20         300          0.6263
    -3.00e+20         300          0.6678
    -1.00e+21         300          0.7902
Calculated Fermi–Dirac cut-offs:
  ├── min: -0.126 eV
  └── max: 0.984 eV
Scattering mechanisms to be calculated: ADP, IMP, PIE, POP
Initializing deformation potential interpolator
Inverse screening length (β) and impurity concentration (Nᵢᵢ):
  conc [cm⁻³]    temp [K]    β² [a₀⁻²]    Nᵢᵢ [cm⁻³]
-------------  ----------  -----------  ------------
    -1.00e+15         300     5.41e-07      1.00e+15
    -3.00e+17         300     8.46e-05      3.00e+17
    -1.00e+18         300     2.82e-04      1.00e+18
    -3.00e+18         300     8.42e-04      3.00e+18
    -1.00e+19         300     2.77e-03      1.00e+19
    -3.00e+19         300     7.98e-03      3.00e+19
    -1.00e+20         300     2.31e-02      1.00e+20
    -3.00e+20         300     4.53e-02      3.00e+20
    -1.00e+21         300     3.58e-02      1.00e+21
Initializing POP scattering
  ├── average N_po: 0.9213
  ├── ω_po: 28.87 2π THz
  └── ħω: 0.0190 eV
Forking 16 processes to calculate scattering
  └── time: 2.1448 s
Scattering information:
  └── # ir k-points: 2657
Calculating rates for spin-up band 1
  ├── # k-points within Fermi–Dirac cut-offs: 5113
  └── time: 812.9808 s
Calculating rates for spin-up band 2
  ├── # k-points within Fermi–Dirac cut-offs: 5313
  └── time: 1134.6348 s
Calculating rates for spin-up band 3
  ├── # k-points within Fermi–Dirac cut-offs: 5045
  └── time: 1167.2349 s
Calculating rates for spin-up band 4
  ├── # k-points within Fermi–Dirac cut-offs: 428
  └── time: 94.3419 s
Calculating rates for spin-up band 5
  ├── # k-points within Fermi–Dirac cut-offs: 0
  └── time: 0.0016 s
Calculating rates for spin-up band 6
  ├── # k-points within Fermi–Dirac cut-offs: 0
  └── time: 0.0013 s
Calculating rates for spin-up band 7
  ├── # k-points within Fermi–Dirac cut-offs: 0
  └── time: 0.0017 s
Interpolating missing scattering rates
  └── time: 0.1601 s
Filling scattering rates [s⁻¹] outside FD cutoffs with:
  conc [cm⁻³]    temp [K]       ADP       IMP       PIE       POP
-------------  ----------  --------  --------  --------  --------
    -1.00e+15         300  3.70e+13  3.16e+11  7.38e+10  7.20e+14
    -3.00e+17         300  3.70e+13  9.06e+12  7.38e+10  7.20e+14
    -1.00e+18         300  3.70e+13  1.79e+13  7.38e+10  7.20e+14
    -3.00e+18         300  3.70e+13  3.24e+13  7.38e+10  7.20e+14
    -1.00e+19         300  3.70e+13  5.79e+13  7.38e+10  7.20e+14
    -3.00e+19         300  3.70e+13  8.72e+13  7.38e+10  7.20e+14
    -1.00e+20         300  3.70e+13  1.18e+14  7.38e+10  7.21e+14
    -3.00e+20         300  3.70e+13  1.76e+14  7.38e+10  7.24e+14
    -1.00e+21         300  3.70e+13  7.60e+14  7.38e+10  7.29e+14
Calculating conductivity, Seebeck, and electronic thermal conductivity
  └── time: 0.3765 s
Calculating overall mobility
  └── time: 0.3247 s
Average conductivity (σ), Seebeck (S) and mobility (μ) results:
  conc [cm⁻³]    temp [K]    σ [S/m]    S [µV/K]    μ [cm²/Vs]
-------------  ----------  ---------  ----------  ------------
    -1.00e+15         300   2.95e-02   -3.74e+02           1.1
    -3.00e+17         300   5.06e+00   -7.02e+02           1.1
    -1.00e+18         300   1.64e+01   -6.01e+02           1.0
    -3.00e+18         300   4.70e+01   -5.10e+02           1.0
    -1.00e+19         300   1.48e+02   -4.10e+02           0.9
    -3.00e+19         300   4.24e+02   -3.17e+02           0.9
    -1.00e+20         300   1.38e+03   -2.14e+02           0.9
    -3.00e+20         300   4.25e+03   -1.24e+02           0.9
    -1.00e+21         300   1.50e+04   -2.89e+01           0.9
```

Without the dopants' scattering, the mobility that it returned for the pure crystal is, in cm²/(V s):

```
    3.17    -0.01     0.03
   -0.01     0.04     0.01
    0.03     0.01     0.10
```

Its mean is 1.10, and a coarser mesh of 17×17×9 gives 0.987. Single entries are less sure, and any that symmetry forbids come from the mesh. By how much the mobility falls as each cause's rates rise, the scattering is 92% by polar optical phonons, 8% by sound waves' deformation of the bands and under 1% by sound waves' piezoelectric fields. With a mass of 2.66 mₑ the time between collisions is τ = μm/e = 1.7 fs. The thermal speed √(3kT/m) is 0.72 Å/fs, so the free path is 1.2 Å. That is no more than an atomic spacing, so the Boltzmann equation has failed here, and the value shows only that the mobility is low. AMSET's two meshes together took 4375 s on 16 CPUs (AMD EPYC).

| Electrons per cm³ | Fermi level into the band (eV) | μ xx | μ yy | μ zz | Mean μ | Mean without the dopants' scattering |
| --- | --- | --- | --- | --- | --- | --- |
| 3×10¹⁷ | −0.175 | 3.04 | 0.0326 | 0.0841 | 1.05 | 1.10 |
| 10¹⁸ | −0.144 | 2.96 | 0.0308 | 0.0779 | 1.02 | 1.10 |
| 3×10¹⁸ | −0.116 | 2.83 | 0.0289 | 0.0714 | 0.978 | 1.10 |
| 10¹⁹ | −0.084 | 2.67 | 0.0269 | 0.0644 | 0.922 | 1.10 |
| 3×10¹⁹ | −0.055 | 2.56 | 0.0253 | 0.0587 | 0.882 | 1.09 |
| 10²⁰ | −0.020 | 2.52 | 0.0233 | 0.0501 | 0.863 | 1.06 |
| 3×10²⁰ | +0.021 | 2.60 | 0.0203 | 0.0322 | 0.884 | 1.06 |
| 10²¹ | +0.144 | 2.77 | 0.0296 | 0.00923 | 0.937 | 1.23 |

For electrons at 600 K the rates were summed on a 17×17×9 mesh. Its first doping is so light that it stands for the pure crystal, and a negative one means electrons. AMSET printed:

```
Average conductivity (σ), Seebeck (S) and mobility (μ) results:
  conc [cm⁻³]    temp [K]    σ [S/m]    S [µV/K]    μ [cm²/Vs]
-------------  ----------  ---------  ----------  ------------
    -1.00e+15         600   2.14e-02   -3.44e+02           0.5
    -3.00e+17         600   2.42e+00   -7.58e+02           0.5
    -1.00e+18         600   8.00e+00   -6.56e+02           0.5
    -3.00e+18         600   2.38e+01   -5.63e+02           0.5
    -1.00e+19         600   7.84e+01   -4.60e+02           0.5
    -3.00e+19         600   2.32e+02   -3.66e+02           0.5
    -1.00e+20         600   7.63e+02   -2.62e+02           0.5
    -3.00e+20         600   2.27e+03   -1.65e+02           0.5
    -1.00e+21         600   6.20e+03   -5.54e+01           0.4
```

Without the dopants' scattering, the mobility that it returned for the pure crystal is, in cm²/(V s):

```
    1.49     0.00     0.01
    0.00     0.01     0.00
    0.01     0.00     0.02
```

Its mean is 0.509, and a coarser mesh of 13×13×7 gives 0.478. By how much the mobility falls as each cause's rates rise, the scattering is 97% by polar optical phonons, 3% by sound waves' deformation of the bands and under 1% by sound waves' piezoelectric fields. With a mass of 2.92 mₑ the time between collisions is τ = μm/e = 0.85 fs. The thermal speed √(3kT/m) is 0.97 Å/fs, so the free path is 0.82 Å. That is no more than an atomic spacing, so the Boltzmann equation has failed here, and the value shows only that the mobility is low. AMSET's two meshes together took 3072 s on 16 CPUs (Intel Xeon).

| Electrons per cm³ | Fermi level into the band (eV) | μ xx | μ yy | μ zz | Mean μ | Mean without the dopants' scattering |
| --- | --- | --- | --- | --- | --- | --- |
| 3×10¹⁷ | −0.379 | 1.47 | 0.0142 | 0.0201 | 0.503 | 0.509 |
| 10¹⁸ | −0.317 | 1.46 | 0.0139 | 0.0192 | 0.499 | 0.509 |
| 3×10¹⁸ | −0.260 | 1.45 | 0.0136 | 0.0182 | 0.495 | 0.509 |
| 10¹⁹ | −0.198 | 1.44 | 0.0133 | 0.0170 | 0.489 | 0.510 |
| 3×10¹⁹ | −0.139 | 1.42 | 0.0130 | 0.0159 | 0.483 | 0.511 |
| 10²⁰ | −0.072 | 1.40 | 0.0128 | 0.0143 | 0.476 | 0.513 |
| 3×10²⁰ | −0.001 | 1.39 | 0.0128 | 0.0111 | 0.473 | 0.519 |
| 10²¹ | +0.127 | 1.14 | 0.0139 | 0.00547 | 0.387 | 0.443 |

For electrons at 900 K the rates were summed on a 17×15×7 mesh. Its first doping is so light that it stands for the pure crystal, and a negative one means electrons. AMSET printed:

```
Average conductivity (σ), Seebeck (S) and mobility (μ) results:
  conc [cm⁻³]    temp [K]    σ [S/m]    S [µV/K]    μ [cm²/Vs]
-------------  ----------  ---------  ----------  ------------
    -1.00e+15         900   1.66e-02   -3.26e+02           0.3
    -3.00e+17         900   1.36e+00   -7.89e+02           0.3
    -1.00e+18         900   4.50e+00   -6.87e+02           0.3
    -3.00e+18         900   1.34e+01   -5.93e+02           0.3
    -1.00e+19         900   4.43e+01   -4.90e+02           0.3
    -3.00e+19         900   1.31e+02   -3.95e+02           0.3
    -1.00e+20         900   4.26e+02   -2.91e+02           0.3
    -3.00e+20         900   1.22e+03   -1.94e+02           0.3
    -1.00e+21         900   3.14e+03   -8.81e+01           0.2
```

Without the dopants' scattering, the mobility that it returned for the pure crystal is, in cm²/(V s):

```
    0.84     0.00     0.00
    0.00     0.01     0.00
    0.00     0.00     0.01
```

Its mean is 0.285, and a coarser mesh of 13×11×7 gives 0.292. By how much the mobility falls as each cause's rates rise, the scattering is 97% by polar optical phonons, 3% by sound waves' deformation of the bands and under 1% by sound waves' piezoelectric fields. With a mass of 3.55 mₑ the time between collisions is τ = μm/e = 0.57 fs. The thermal speed √(3kT/m) is 1.1 Å/fs, so the free path is 0.62 Å. That is no more than an atomic spacing, so the Boltzmann equation has failed here, and the value shows only that the mobility is low. AMSET's two meshes together took 2133 s on 16 CPUs (Intel Xeon).

| Electrons per cm³ | Fermi level into the band (eV) | μ xx | μ yy | μ zz | Mean μ | Mean without the dopants' scattering |
| --- | --- | --- | --- | --- | --- | --- |
| 3×10¹⁷ | −0.601 | 0.830 | 0.00899 | 0.00829 | 0.282 | 0.285 |
| 10¹⁸ | −0.508 | 0.827 | 0.00887 | 0.00801 | 0.281 | 0.285 |
| 3×10¹⁸ | −0.422 | 0.822 | 0.00873 | 0.00769 | 0.279 | 0.285 |
| 10¹⁹ | −0.329 | 0.814 | 0.00856 | 0.00731 | 0.277 | 0.285 |
| 3×10¹⁹ | −0.242 | 0.803 | 0.00841 | 0.00694 | 0.273 | 0.284 |
| 10²⁰ | −0.144 | 0.783 | 0.00827 | 0.00641 | 0.266 | 0.282 |
| 3×10²⁰ | −0.045 | 0.747 | 0.00819 | 0.00548 | 0.254 | 0.274 |
| 10²¹ | +0.096 | 0.577 | 0.00781 | 0.00355 | 0.196 | 0.217 |

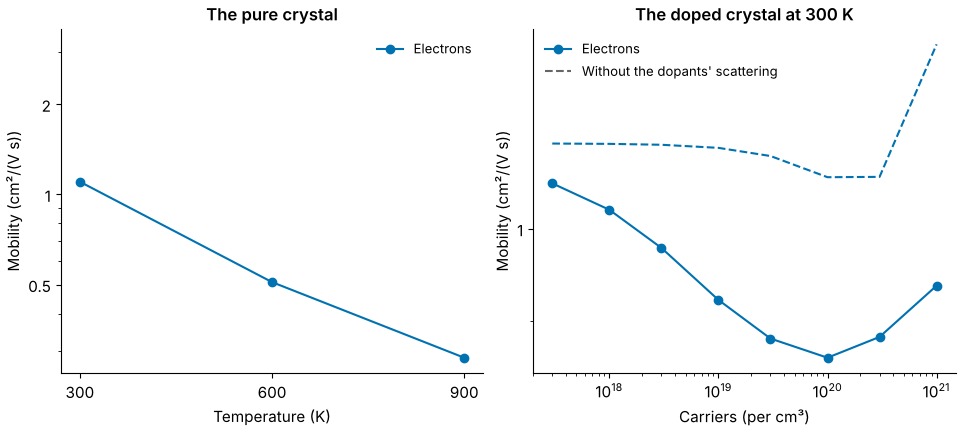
The mobility of electrons in LiErAlPbBr9 (F1), from the Boltzmann equation with calculated scattering rates. Lines are means over the three directions. On the right each carrier comes from one singly charged dopant. The free path is too short for the Boltzmann equation for electrons at 300, 600 and 900 K.

### Rates of scattering

A carrier can emit a polar phonon only once it has that much energy, so that rate steps up there. Dopants scatter slow carriers most.

At 300 K AMSET returned these rates for electrons, per ps, averaged over the states in each range of energy. The dopants' are for 10¹⁹ per cm³.

| Energy from the edge (eV) | States | Deformation | Dopants | Piezoelectric | Polar phonons |
| --- | --- | --- | --- | --- | --- |
| 0.005 | 240 | 49.9 | 502 | 0.518 | 403 |
| 0.015 | 306 | 64.6 | 243 | 0.246 | 330 |
| 0.024 | 262 | 57.1 | 218 | 0.211 | 786 |
| 0.035 | 150 | 37.8 | 71.1 | 0.0857 | 1140 |
| 0.043 | 206 | 28.5 | 55.5 | 0.0517 | 1040 |
| 0.053 | 128 | 24.4 | 27.0 | 0.0415 | 836 |
| 0.063 | 72 | 22.1 | 18.2 | 0.0316 | 718 |
| 0.073 | 144 | 17.0 | 13.0 | 0.0216 | 601 |
| 0.082 | 118 | 15.3 | 8.36 | 0.0190 | 559 |
| 0.092 | 104 | 15.3 | 8.66 | 0.0185 | 526 |
| 0.101 | 76 | 15.1 | 7.16 | 0.0164 | 510 |
| 0.112 | 92 | 12.1 | 4.87 | 0.0116 | 487 |
| 0.121 | 104 | 9.94 | 3.84 | 0.00972 | 469 |
| 0.131 | 76 | 10.4 | 4.16 | 0.0102 | 453 |
| 0.140 | 78 | 10.9 | 4.38 | 0.0106 | 440 |
| 0.151 | 84 | 11.7 | 5.17 | 0.0111 | 429 |
| 0.160 | 118 | 8.67 | 4.12 | 0.00689 | 433 |
| 0.169 | 98 | 7.09 | 2.25 | 0.00554 | 435 |
| 0.180 | 64 | 7.10 | 2.51 | 0.00627 | 427 |
| 0.190 | 60 | 7.39 | 3.35 | 0.00683 | 422 |
| 0.200 | 84 | 5.31 | 4.45 | 0.00567 | 427 |
| 0.209 | 164 | 5.11 | 6.44 | 0.00556 | 431 |
| 0.218 | 108 | 6.37 | 4.38 | 0.00641 | 434 |
| 0.228 | 54 | 5.14 | 3.51 | 0.00549 | 462 |

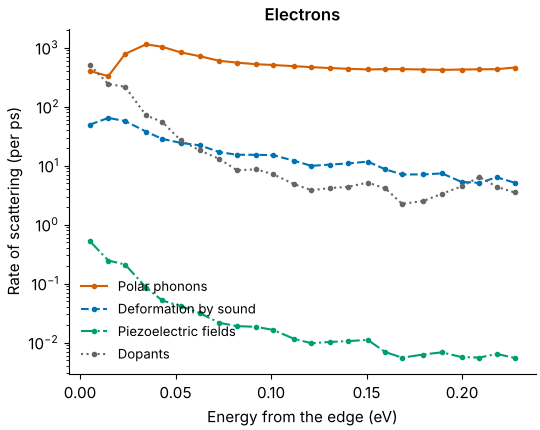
The rates at which electrons in LiErAlPbBr9 (F1) are scattered at 300 K, by cause, averaged over the states at each energy. The dopants' rate is for the doping that the table gives.

### The undoped crystal, and its dopants

A band holds carriers as N = 2(m kT/2πħ²)^(3/2) levels at its edge would, with m the density-of-states mass above. Heat then excites nᵢ = √(N_c N_v) exp(−E_g/2kT) of each kind. The gap is 4.091 eV, as these bands have it, with no hybrid's correction, which may make nᵢ too high, and is kept at its value for atoms at rest.

| T (K) | N_c (per cm³) | N_v (per cm³) | E_g/2kT | nᵢ (per cm³) | Fermi level above the valence top (eV) |
| --- | --- | --- | --- | --- | --- |
| 300 | 2.65×10²⁰ | 1.99×10²⁰ | 79.12 | 1.00×10⁻¹⁴ | 2.042 |
| 600 | 4.60×10²⁰ | 6.10×10²⁰ | 39.56 | 3500 | 2.053 |
| 900 | 6.65×10²⁰ | 1.17×10²¹ | 26.37 | 3.10×10⁹ | 2.067 |

A singly charged acceptor that kept the band's shape would hold one of its holes as a hydrogen atom does. With the mean static permittivity of 6.944, it is bound by 13.606 eV × 4.65/6.944² = 1310 meV, at a radius of 0.529 Å × 6.944/4.65 = 0.79 Å. That is under 5 Å, too small for this picture, so the real level depends on the dopant and is likely to be deep.

A singly charged donor that kept the band's shape would hold one of its electrons as a hydrogen atom does. With the mean static permittivity of 6.944, it is bound by 13.606 eV × 2.66/6.944² = 751 meV, at a radius of 0.529 Å × 6.944/2.66 = 1.4 Å. That is under 5 Å, too small for this picture, so the real level depends on the dopant and is likely to be deep.

Doping fills the band, which moves the absorption edge up once the Fermi level is inside it, and the free carriers reflect light below their plasma energy ħ√((σ/τ)/(ε_vac ε∞)), where ε_vac is the vacuum's permittivity. Carriers with a mass over 3 are left out. With a mean ε∞ of 3.44, at 300 K:

| Carriers | Per cm³ | Fermi level into the band (eV) | Mean σ/τ (10¹⁶ S/(m s)) | Plasma energy (eV) |
| --- | --- | --- | --- | --- |
| electrons | 10¹⁸ | −0.144 | 1.06 | 0.0123 |
| electrons | 10¹⁹ | −0.084 | 10.6 | 0.0388 |
| electrons | 10²⁰ | −0.020 | 105 | 0.123 |
| electrons | 10²¹ | +0.145 | 849 | 0.348 |

### Limits

A mass's error bar is its largest change when a tenth of the k-points is left out of the fit. An error bar on a value with calculated scattering is its change on a coarser mesh. That covers the sampling alone, and not the functional or the model. The electrons' coupling to polar phonons is α = 6.1, and AMSET's rates are only of the first order in it, so their mobility from the Boltzmann equation is rough. Along [−1 0 2] and [0 1 0] the electrons' mass is over 3, so their motion that way would be by hopping, and band transport's values along it aren't to be believed. At 300, 600 and 900 K the electrons' free path is no more than an atomic spacing, so the Boltzmann equation fails there, with all that rests on it. Spin–orbit coupling is left out of F1-1, though heavy elements make up much of a band edge in the run that relaxed the cell, so that side's mass is uncertain. The 4f electrons are held in the core, so their levels and moments, which may trap or scatter carriers, are left out. No Boltzmann mobility is given for holes. The holes' conductivity mass is over 3 electron masses, so they would go only about an atomic spacing between collisions, and band transport doesn't describe them. Scattering by optical phonons' short-range forces, by other defects and by grain boundaries is left out, which makes a mobility too high. AMSET counts each collision with a polar phonon in full, though most only deflect a carrier slightly, which makes it too low. These mobilities are of carriers that stay in their bands. One that traps itself on a site hops in every direction, and its band's mobility then doesn't apply. AMSET can't tell whether that happens. Whether the crystal can be doped is a question for its defects.

Further known sources of error: a numerical error that none of the above covers.

## The gap against temperature of LiErAlPbBr9 in polymorph F1

Structure: F1-1 (P1), 26 atoms; these results are for that ordering alone

Atoms move even at 0 K, and that moves the band edges. The shift is found here by freezing the motion. In a supercell every phonon is given its root mean square amplitude at a temperature, with a random sign, and DFT gives the levels of that one arrangement. Each pattern of signs is calculated forward and reversed, which cancels every term that is odd in the displacements, and several patterns show how much is left of the cross terms between modes. The same signs serve at every temperature. Freezing the atoms is sound between levels that lie far more than a phonon's energy apart, and is rough for closer ones.

The levels are from VASP with r²SCAN+rVV10 at a cutoff of 500 eV. The density is summed at the one wave vector (¼, ¼, ¼) of the supercell, which can split degenerate levels a little, and the wave vectors of the band edges are added with no weight. The weighted point alone sets the Fermi level, so the occupations that VASP prints at the others mean nothing, and the edges are found by counting bands. Only differences from the same supercell at rest are used. A single edge's shift is measured from the cell's mean electrostatic potential, and only the gap's is free of that reference.

### The supercells and their phonons

A displaced supercell samples only the phonons whose waves fit it, so it should be wide in every direction. Among the multiples of the cell of its size, the roundest was taken, and a smaller one to show how much the size matters.

| Supercell | Atoms | Rows, in the cell's vectors | Lengths (Å) | Volume (Å³) |
| --- | --- | --- | --- | --- |
| Main | 52 | 1 −1 0; 1 1 0; 0 0 1 | 10.16, 10.26, 15.98 | 1626 |
| Small | 26 | 1 0 0; 0 1 0; 0 0 1 | 7.01, 7.43, 15.98 | 813 |

The phonons come from PET-MAD, a potential learned from r²SCAN, which is the one meant here unless another is named, by displacements of 0.02 Å at DFT's lattice. Its atoms were first relaxed, and moved by at most 0.069 Å. The modes are then laid on DFT's own positions. The main supercell has 153 modes besides the translations, all real. Their frequencies in THz are:

```
0.49 0.62 0.66 0.66 0.68 0.76 0.77 0.81 0.86 0.90 0.94 0.99 1.04 1.05 1.06 1.07
1.15 1.20 1.21 1.23 1.26 1.33 1.34 1.37 1.39 1.41 1.42 1.43 1.46 1.51 1.52 1.54
1.57 1.59 1.60 1.64 1.66 1.70 1.70 1.71 1.74 1.74 1.79 1.80 1.84 1.85 1.86 1.89
1.92 1.93 1.96 2.00 2.04 2.05 2.09 2.12 2.14 2.18 2.23 2.23 2.27 2.27 2.30 2.30
2.37 2.47 2.52 2.57 2.60 2.60 2.63 2.68 2.72 2.82 2.90 2.96 3.03 3.05 3.14 3.14
3.17 3.19 3.21 3.27 3.32 3.33 3.36 3.40 3.42 3.44 3.45 3.52 3.52 3.57 3.62 3.63
3.67 3.69 3.71 3.74 3.80 3.82 3.82 3.85 4.04 4.05 4.07 4.11 4.17 4.22 4.23 4.25
4.34 4.37 4.41 4.45 4.52 4.62 4.62 4.62 4.74 4.75 4.81 4.91 4.94 4.95 5.23 5.41
5.50 6.11 6.15 6.17 6.17 6.20 6.33 6.81 6.83 7.75 7.83 8.01 8.01 10.73 10.90 11.19
11.36 11.55 11.56 11.63 11.76 12.52 12.71 12.86 13.07
```

A mode of angular frequency ω has the mean square amplitude σ² = (ħ/2ω) coth(ħω/2kT), in coordinates weighted by the square root of the mass. Summed over the modes, that gives each element's root mean square displacement along one axis, in pm:

| T (K) | Li | Al | Br | Er | Pb |
| --- | --- | --- | --- | --- | --- |
| 0 | 11.6 | 5.6 | 5.5 | 3.9 | 4.2 |
| 75 | 13.3 | 7.7 | 8.4 | 6.4 | 7.7 |
| 150 | 16.2 | 10.1 | 11.5 | 8.8 | 10.8 |
| 300 | 21.7 | 13.8 | 16.0 | 12.3 | 15.2 |
| 600 | 30.3 | 19.3 | 22.6 | 17.4 | 21.4 |

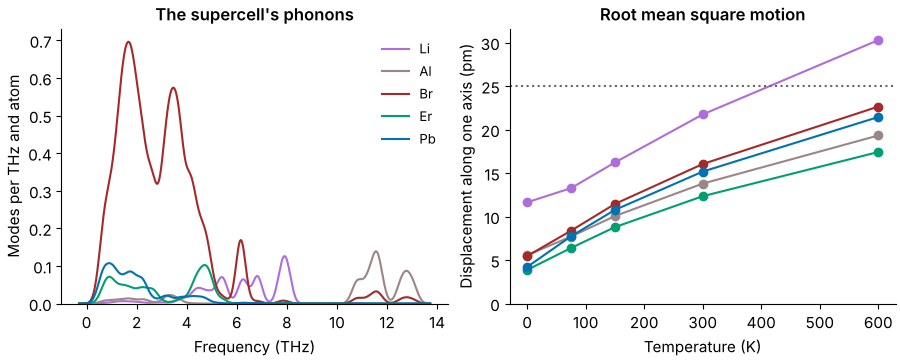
The phonons from which the supercell of 52 atoms is displaced, divided among the elements by their shares of each mode's kinetic energy (left), and each element's harmonic motion (right). Temperatures at which any element passes the dotted line aren't used.

Harmonic motion is taken as a guide only up to 25 pm, and the supercells are displaced as at 0, 150 and 300 K.

### The main supercell, of 52 atoms

At rest its 376 electrons fill 188 bands. VASP's settings, its cycles and its levels round the gap were:

```
ENCUT = 500
EDIFF = 1.56e-05
NBANDS = 235
ISMEAR = 0
SIGMA = 0.02
METAGGA = R2SCAN
LUSE_VDW = True
BPARAM = 11.95
CPARAM = 0.0093
ISYM = -1
```

```
       N       E                     dE             d eps       ncg     rms          rms(c)
DAV:   1    -0.950913967011E+03   -0.95091E+03   -0.89082E+00  2205   0.119E+01    0.412E+00
DAV:   2    -0.950887184321E+03    0.26783E-01   -0.70825E-01  2880   0.382E+00    0.295E+00
DAV:   3    -0.950876574574E+03    0.10610E-01   -0.21742E-01  2535   0.142E+00    0.872E-01
DAV:   4    -0.950873926970E+03    0.26476E-02   -0.40346E-02  2745   0.582E-01    0.541E-01
DAV:   5    -0.950874094549E+03   -0.16758E-03   -0.52732E-03  2790   0.218E-01    0.120E-01
DAV:   6    -0.950873963036E+03    0.13151E-03   -0.11284E-03  2775   0.110E-01    0.100E-01
DAV:   7    -0.950873991728E+03   -0.28691E-04   -0.26310E-04  2235   0.448E-02    0.257E-02
DAV:   8    -0.950873992283E+03   -0.55569E-06   -0.13907E-05  1215   0.252E-02    0.199E-02
DAV:   9    -0.950873997778E+03   -0.54946E-05   -0.88547E-06  1050   0.277E-02    0.126E-02
DAV:  10    -0.950874005285E+03   -0.75069E-05   -0.73237E-06   990   0.203E-02    0.419E-03
DAV:  11    -0.950874005797E+03   -0.51266E-06   -0.54010E-06   975   0.226E-02    0.497E-03
DAV:  12    -0.950874006114E+03   -0.31675E-06   -0.44324E-06   990   0.146E-02
   1 F= -.95087401E+03 E0= -.95087401E+03  d E =-.235122E-93
```

```
 k-point     2 :       0.0000    0.0000    0.0000
  band No.  band energies     occupation
    183      -0.8550      2.00000
    184      -0.8296      2.00000
    185      -0.8230      2.00000
    186      -0.7621      2.00000
    187      -0.6759      2.00000
    188      -0.5682      2.00000
    189       3.5240      0.00000
    190       3.7551      0.00000
    191       3.7798      0.00000
    192       3.8496      0.00000
    193       3.8666      0.00000
    194       3.9322      0.00000
 k-point     3 :      -0.5000   -0.5000   -0.5000
  band No.  band energies     occupation
    183      -0.8740      2.00000
    184      -0.8491      2.00000
    185      -0.7976      2.00000
    186      -0.7778      2.00000
    187      -0.7023      2.00000
    188      -0.6613      2.00000
    189       3.4940      0.00000
    190       3.7529      0.00000
    191       3.7546      0.00000
    192       3.8974      0.00000
    193       3.9196      0.00000
    194       3.9347      0.00000
```

In the supercell's zone the valence edge lies at Γ, and the conduction edge at (−0.5, −0.5, −0.5). The gap at rest is 3.4940 − (−0.5682) = 4.0622 eV, the energy is −950.8740 eV, and the root mean square force 0.007 eV/Å.

Vibrations mix levels that are closer than a phonon's energy, which here reaches 54 meV. So each edge is followed as the mean of a group of levels, cut off at the widest spacing that starts within 54 meV of the edge and ends beyond 35 meV. That is one level for the valence edge, at −0.5682 eV, and one level for the conduction edge, at 3.4940 eV. Their separation at rest is 4.0622 eV, and its change is taken as the gap's shift.

#### Main supercell at 0 K

Pattern 1, forward: 12 cycles, energy −950.1953 eV, root mean square force 0.285 eV/Å.

```
 k-point     2 :       0.0000    0.0000    0.0000
  band No.  band energies     occupation
    183      -0.8085      2.00000
    184      -0.7755      2.00000
    185      -0.7499      2.00000
    186      -0.7126      2.00000
    187      -0.5910      2.00000
    188      -0.5260      2.00000
    189       3.5111      0.00000
    190       3.7096      0.00000
    191       3.7797      0.00000
    192       3.8061      0.00000
    193       3.8461      0.00000
    194       3.9071      0.00000
 k-point     3 :      -0.5000   -0.5000   -0.5000
  band No.  band energies     occupation
    183      -0.8806      2.00000
    184      -0.8084      2.00000
    185      -0.7588      2.00000
    186      -0.6647      2.00000
    187      -0.6538      2.00000
    188      -0.5705      2.00000
    189       3.4930      0.00000
    190       3.7047      0.00000
    191       3.7589      0.00000
    192       3.8215      0.00000
    193       3.8889      0.00000
    194       3.9144      0.00000
```

Pattern 1, reversed: 12 cycles, energy −950.2250 eV, root mean square force 0.282 eV/Å.

```
 k-point     2 :       0.0000    0.0000    0.0000
  band No.  band energies     occupation
    183      -0.7937      2.00000
    184      -0.7741      2.00000
    185      -0.7433      2.00000
    186      -0.6967      2.00000
    187      -0.6302      2.00000
    188      -0.5361      2.00000
    189       3.5092      0.00000
    190       3.7195      0.00000
    191       3.7525      0.00000
    192       3.8179      0.00000
    193       3.8420      0.00000
    194       3.9123      0.00000
 k-point     3 :      -0.5000   -0.5000   -0.5000
  band No.  band energies     occupation
    183      -0.8305      2.00000
    184      -0.8151      2.00000
    185      -0.7501      2.00000
    186      -0.7031      2.00000
    187      -0.6724      2.00000
    188      -0.6190      2.00000
    189       3.4668      0.00000
    190       3.7215      0.00000
    191       3.7321      0.00000
    192       3.8632      0.00000
    193       3.9043      0.00000
    194       3.9483      0.00000
```

Pattern 2, forward: 12 cycles, energy −950.2479 eV, root mean square force 0.270 eV/Å.

```
 k-point     2 :       0.0000    0.0000    0.0000
  band No.  band energies     occupation
    183      -0.7874      2.00000
    184      -0.7647      2.00000
    185      -0.7425      2.00000
    186      -0.7275      2.00000
    187      -0.6539      2.00000
    188      -0.4993      2.00000
    189       3.4755      0.00000
    190       3.6852      0.00000
    191       3.6985      0.00000
    192       3.8980      0.00000
    193       3.9799      0.00000
    194       4.0093      0.00000
 k-point     3 :      -0.5000   -0.5000   -0.5000
  band No.  band energies     occupation
    183      -0.8126      2.00000
    184      -0.7913      2.00000
    185      -0.7731      2.00000
    186      -0.7071      2.00000
    187      -0.6753      2.00000
    188      -0.6059      2.00000
    189       3.4625      0.00000
    190       3.6549      0.00000
    191       3.6694      0.00000
    192       3.9366      0.00000
    193       3.9741      0.00000
    194       4.0353      0.00000
```

Pattern 2, reversed: 12 cycles, energy −950.2297 eV, root mean square force 0.266 eV/Å.

```
 k-point     2 :       0.0000    0.0000    0.0000
  band No.  band energies     occupation
    183      -0.8480      2.00000
    184      -0.8015      2.00000
    185      -0.7720      2.00000
    186      -0.6912      2.00000
    187      -0.5675      2.00000
    188      -0.5396      2.00000
    189       3.3961      0.00000
    190       3.6468      0.00000
    191       3.7029      0.00000
    192       3.7628      0.00000
    193       3.7844      0.00000
    194       3.8114      0.00000
 k-point     3 :      -0.5000   -0.5000   -0.5000
  band No.  band energies     occupation
    183      -0.8671      2.00000
    184      -0.8325      2.00000
    185      -0.8256      2.00000
    186      -0.7104      2.00000
    187      -0.6268      2.00000
    188      -0.5790      2.00000
    189       3.3655      0.00000
    190       3.6881      0.00000
    191       3.7467      0.00000
    192       3.7605      0.00000
    193       3.7739      0.00000
    194       3.8572      0.00000
```

Pattern 3, forward: 12 cycles, energy −950.1983 eV, root mean square force 0.287 eV/Å.

```
 k-point     2 :       0.0000    0.0000    0.0000
  band No.  band energies     occupation
    183      -0.8521      2.00000
    184      -0.8287      2.00000
    185      -0.7640      2.00000
    186      -0.7320      2.00000
    187      -0.6694      2.00000
    188      -0.5971      2.00000
    189       3.5324      0.00000
    190       3.6781      0.00000
    191       3.7871      0.00000
    192       3.8190      0.00000
    193       3.8599      0.00000
    194       3.8788      0.00000
 k-point     3 :      -0.5000   -0.5000   -0.5000
  band No.  band energies     occupation
    183      -0.8833      2.00000
    184      -0.8689      2.00000
    185      -0.8061      2.00000
    186      -0.7413      2.00000
    187      -0.7038      2.00000
    188      -0.6526      2.00000
    189       3.4997      0.00000
    190       3.6866      0.00000
    191       3.7870      0.00000
    192       3.8250      0.00000
    193       3.8873      0.00000
    194       3.8985      0.00000
```

Pattern 3, reversed: 12 cycles, energy −950.2452 eV, root mean square force 0.263 eV/Å.

```
 k-point     2 :       0.0000    0.0000    0.0000
  band No.  band energies     occupation
    183      -0.7636      2.00000
    184      -0.7182      2.00000
    185      -0.7118      2.00000
    186      -0.6958      2.00000
    187      -0.6330      2.00000
    188      -0.4427      2.00000
    189       3.4614      0.00000
    190       3.6699      0.00000
    191       3.7543      0.00000
    192       3.8318      0.00000
    193       3.8494      0.00000
    194       3.9076      0.00000
 k-point     3 :      -0.5000   -0.5000   -0.5000
  band No.  band energies     occupation
    183      -0.8067      2.00000
    184      -0.7729      2.00000
    185      -0.7461      2.00000
    186      -0.7038      2.00000
    187      -0.6723      2.00000
    188      -0.5107      2.00000
    189       3.4386      0.00000
    190       3.6556      0.00000
    191       3.7184      0.00000
    192       3.8724      0.00000
    193       3.9278      0.00000
    194       3.9670      0.00000
```

| Pattern | Separation, forward (eV) | Reversed (eV) | Their mean (eV) | Less that at rest (meV) | Valence edge's shift (meV) | Conduction edge's shift (meV) |
| --- | --- | --- | --- | --- | --- | --- |
| 1 | 4.0190 | 4.0029 | 4.0110 | −51.3 | +37.2 | −14.1 |
| 2 | 3.9618 | 3.9051 | 3.9334 | −128.8 | +48.8 | −80.0 |
| 3 | 4.0968 | 3.8813 | 3.9890 | −73.2 | +48.3 | −24.9 |

The mean shift of the gap is −84.4 meV, with a standard error of 23.1 meV over the 3 patterns.

#### Main supercell at 150 K

Pattern 1, forward: 12 cycles, energy −949.4522 eV, root mean square force 0.346 eV/Å.

```
 k-point     2 :       0.0000    0.0000    0.0000
  band No.  band energies     occupation
    183      -0.7618      2.00000
    184      -0.7509      2.00000
    185      -0.7049      2.00000
    186      -0.6615      2.00000
    187      -0.5321      2.00000
    188      -0.4898      2.00000
    189       3.4888      0.00000
    190       3.6364      0.00000
    191       3.7162      0.00000
    192       3.7785      0.00000
    193       3.8473      0.00000
    194       3.8920      0.00000
 k-point     3 :      -0.5000   -0.5000   -0.5000
  band No.  band energies     occupation
    183      -0.8366      2.00000
    184      -0.7924      2.00000
    185      -0.7435      2.00000
    186      -0.6314      2.00000
    187      -0.6082      2.00000
    188      -0.4971      2.00000
    189       3.4756      0.00000
    190       3.6270      0.00000
    191       3.7340      0.00000
    192       3.7719      0.00000
    193       3.8481      0.00000
    194       3.8834      0.00000
```

Pattern 1, reversed: 12 cycles, energy −949.5337 eV, root mean square force 0.330 eV/Å.

```
 k-point     2 :       0.0000    0.0000    0.0000
  band No.  band energies     occupation
    183      -0.7672      2.00000
    184      -0.7191      2.00000
    185      -0.7096      2.00000
    186      -0.6129      2.00000
    187      -0.5949      2.00000
    188      -0.4979      2.00000
    189       3.5002      0.00000
    190       3.6787      0.00000
    191       3.7245      0.00000
    192       3.7553      0.00000
    193       3.8074      0.00000
    194       3.8674      0.00000
 k-point     3 :      -0.5000   -0.5000   -0.5000
  band No.  band energies     occupation
    183      -0.8162      2.00000
    184      -0.7334      2.00000
    185      -0.6772      2.00000
    186      -0.6334      2.00000
    187      -0.6169      2.00000
    188      -0.5903      2.00000
    189       3.4454      0.00000
    190       3.6735      0.00000
    191       3.7161      0.00000
    192       3.7882      0.00000
    193       3.8680      0.00000
    194       3.9330      0.00000
```

Pattern 2, forward: 12 cycles, energy −949.6339 eV, root mean square force 0.314 eV/Å.

```
 k-point     2 :       0.0000    0.0000    0.0000
  band No.  band energies     occupation
    183      -0.7436      2.00000
    184      -0.7273      2.00000
    185      -0.6945      2.00000
    186      -0.6822      2.00000
    187      -0.5737      2.00000
    188      -0.4297      2.00000
    189       3.3721      0.00000
    190       3.6185      0.00000
    191       3.6660      0.00000
    192       3.8788      0.00000
    193       3.9087      0.00000
    194       4.0147      0.00000
 k-point     3 :      -0.5000   -0.5000   -0.5000
  band No.  band energies     occupation
    183      -0.7835      2.00000
    184      -0.7560      2.00000
    185      -0.7258      2.00000
    186      -0.6764      2.00000
    187      -0.6094      2.00000
    188      -0.5293      2.00000
    189       3.3588      0.00000
    190       3.5921      0.00000
    191       3.6376      0.00000
    192       3.8702      0.00000
    193       3.9327      0.00000
    194       4.0292      0.00000
```

Pattern 2, reversed: 12 cycles, energy −949.5519 eV, root mean square force 0.314 eV/Å.

```
 k-point     2 :       0.0000    0.0000    0.0000
  band No.  band energies     occupation
    183      -0.8085      2.00000
    184      -0.7640      2.00000
    185      -0.7234      2.00000
    186      -0.6250      2.00000
    187      -0.5197      2.00000
    188      -0.4693      2.00000
    189       3.3178      0.00000
    190       3.5850      0.00000
    191       3.6162      0.00000
    192       3.6857      0.00000
    193       3.7186      0.00000
    194       3.7823      0.00000
 k-point     3 :      -0.5000   -0.5000   -0.5000
  band No.  band energies     occupation
    183      -0.8178      2.00000
    184      -0.7880      2.00000
    185      -0.7622      2.00000
    186      -0.6588      2.00000
    187      -0.5724      2.00000
    188      -0.5254      2.00000
    189       3.2892      0.00000
    190       3.6215      0.00000
    191       3.6797      0.00000
    192       3.6822      0.00000
    193       3.7065      0.00000
    194       3.7915      0.00000
```

Pattern 3, forward: 12 cycles, energy −949.5071 eV, root mean square force 0.338 eV/Å.

```
 k-point     2 :       0.0000    0.0000    0.0000
  band No.  band energies     occupation
    183      -0.8049      2.00000
    184      -0.7784      2.00000
    185      -0.7221      2.00000
    186      -0.6926      2.00000
    187      -0.6184      2.00000
    188      -0.5394      2.00000
    189       3.5613      0.00000
    190       3.6203      0.00000
    191       3.7482      0.00000
    192       3.7619      0.00000
    193       3.8188      0.00000
    194       3.8329      0.00000
 k-point     3 :      -0.5000   -0.5000   -0.5000
  band No.  band energies     occupation
    183      -0.8423      2.00000
    184      -0.8323      2.00000
    185      -0.7642      2.00000
    186      -0.6875      2.00000
    187      -0.6643      2.00000
    188      -0.5839      2.00000
    189       3.5401      0.00000
    190       3.6211      0.00000
    191       3.7470      0.00000
    192       3.7783      0.00000
    193       3.8365      0.00000
    194       3.8541      0.00000
```

Pattern 3, reversed: 12 cycles, energy −949.5309 eV, root mean square force 0.314 eV/Å.

```
 k-point     2 :       0.0000    0.0000    0.0000
  band No.  band energies     occupation
    183      -0.7145      2.00000
    184      -0.6872      2.00000
    185      -0.6504      2.00000
    186      -0.6248      2.00000
    187      -0.5626      2.00000
    188      -0.3752      2.00000
    189       3.3872      0.00000
    190       3.5876      0.00000
    191       3.7377      0.00000
    192       3.8317      0.00000
    193       3.8762      0.00000
    194       3.9300      0.00000
 k-point     3 :      -0.5000   -0.5000   -0.5000
  band No.  band energies     occupation
    183      -0.7570      2.00000
    184      -0.7379      2.00000
    185      -0.6890      2.00000
    186      -0.6721      2.00000
    187      -0.6376      2.00000
    188      -0.4271      2.00000
    189       3.3639      0.00000
    190       3.5733      0.00000
    191       3.7161      0.00000
    192       3.8771      0.00000
    193       3.9557      0.00000
    194       3.9701      0.00000
```

| Pattern | Separation, forward (eV) | Reversed (eV) | Their mean (eV) | Less that at rest (meV) | Valence edge's shift (meV) | Conduction edge's shift (meV) |
| --- | --- | --- | --- | --- | --- | --- |
| 1 | 3.9654 | 3.9433 | 3.9543 | −107.9 | +74.4 | −33.5 |
| 2 | 3.7885 | 3.7585 | 3.7735 | −288.7 | +118.7 | −170.0 |
| 3 | 4.0795 | 3.7391 | 3.9093 | −152.9 | +110.9 | −42.0 |

The mean shift of the gap is −183.2 meV, with a standard error of 54.4 meV over the 3 patterns.

#### Main supercell at 300 K

Pattern 1, forward: 12 cycles, energy −948.2245 eV, root mean square force 0.465 eV/Å.

```
 k-point     2 :       0.0000    0.0000    0.0000
  band No.  band energies     occupation
    183      -0.7259      2.00000
    184      -0.6805      2.00000
    185      -0.6060      2.00000
    186      -0.5923      2.00000
    187      -0.4471      2.00000
    188      -0.4175      2.00000
    189       3.4387      0.00000
    190       3.5513      0.00000
    191       3.6136      0.00000
    192       3.7592      0.00000
    193       3.8215      0.00000
    194       3.8479      0.00000
 k-point     3 :      -0.5000   -0.5000   -0.5000
  band No.  band energies     occupation
    183      -0.7901      2.00000
    184      -0.7409      2.00000
    185      -0.6600      2.00000
    186      -0.5835      2.00000
    187      -0.5239      2.00000
    188      -0.3875      2.00000
    189       3.4321      0.00000
    190       3.5384      0.00000
    191       3.6377      0.00000
    192       3.7359      0.00000
    193       3.7870      0.00000
    194       3.8318      0.00000
```

Pattern 1, reversed: 12 cycles, energy −948.4131 eV, root mean square force 0.420 eV/Å.

```
 k-point     2 :       0.0000    0.0000    0.0000
  band No.  band energies     occupation
    183      -0.7189      2.00000
    184      -0.6614      2.00000
    185      -0.6335      2.00000
    186      -0.5722      2.00000
    187      -0.5108      2.00000
    188      -0.3732      2.00000
    189       3.4868      0.00000
    190       3.6334      0.00000
    191       3.6618      0.00000
    192       3.6956      0.00000
    193       3.7760      0.00000
    194       3.8223      0.00000
 k-point     3 :      -0.5000   -0.5000   -0.5000
  band No.  band energies     occupation
    183      -0.7870      2.00000
    184      -0.6487      2.00000
    185      -0.6158      2.00000
    186      -0.5829      2.00000
    187      -0.5331      2.00000
    188      -0.4300      2.00000
    189       3.4220      0.00000
    190       3.6279      0.00000
    191       3.6649      0.00000
    192       3.7147      0.00000
    193       3.8353      0.00000
    194       3.8765      0.00000
```

Pattern 2, forward: 12 cycles, energy −948.6320 eV, root mean square force 0.399 eV/Å.

```
 k-point     2 :       0.0000    0.0000    0.0000
  band No.  band energies     occupation
    183      -0.6944      2.00000
    184      -0.6446      2.00000
    185      -0.6147      2.00000
    186      -0.6048      2.00000
    187      -0.4708      2.00000
    188      -0.3263      2.00000
    189       3.2300      0.00000
    190       3.5417      0.00000
    191       3.6429      0.00000
    192       3.7796      0.00000
    193       3.8660      0.00000
    194       3.9695      0.00000
 k-point     3 :      -0.5000   -0.5000   -0.5000
  band No.  band energies     occupation
    183      -0.7142      2.00000
    184      -0.6930      2.00000
    185      -0.6712      2.00000
    186      -0.5811      2.00000
    187      -0.5108      2.00000
    188      -0.4241      2.00000
    189       3.2181      0.00000
    190       3.5168      0.00000
    191       3.6190      0.00000
    192       3.7669      0.00000
    193       3.8990      0.00000
    194       3.9778      0.00000
```

Pattern 2, reversed: 12 cycles, energy −948.4378 eV, root mean square force 0.404 eV/Å.

```
 k-point     2 :       0.0000    0.0000    0.0000
  band No.  band energies     occupation
    183      -0.7512      2.00000
    184      -0.7101      2.00000
    185      -0.6519      2.00000
    186      -0.5612      2.00000
    187      -0.4607      2.00000
    188      -0.3632      2.00000
    189       3.2030      0.00000
    190       3.4907      0.00000
    191       3.4987      0.00000
    192       3.6087      0.00000
    193       3.6149      0.00000
    194       3.7352      0.00000
 k-point     3 :      -0.5000   -0.5000   -0.5000
  band No.  band energies     occupation
    183      -0.7484      2.00000
    184      -0.7394      2.00000
    185      -0.6604      2.00000
    186      -0.6006      2.00000
    187      -0.5140      2.00000
    188      -0.4403      2.00000
    189       3.1709      0.00000
    190       3.5223      0.00000
    191       3.5576      0.00000
    192       3.5862      0.00000
    193       3.6458      0.00000
    194       3.7178      0.00000
```

Pattern 3, forward: 12 cycles, energy −948.3683 eV, root mean square force 0.439 eV/Å.

```
 k-point     2 :       0.0000    0.0000    0.0000
  band No.  band energies     occupation
    183      -0.7463      2.00000
    184      -0.7127      2.00000
    185      -0.6642      2.00000
    186      -0.6356      2.00000
    187      -0.5570      2.00000
    188      -0.4724      2.00000
    189       3.5061      0.00000
    190       3.5822      0.00000
    191       3.6534      0.00000
    192       3.7230      0.00000
    193       3.7868      0.00000
    194       3.7943      0.00000
 k-point     3 :      -0.5000   -0.5000   -0.5000
  band No.  band energies     occupation
    183      -0.7928      2.00000
    184      -0.7646      2.00000
    185      -0.7238      2.00000
    186      -0.6485      2.00000
    187      -0.5764      2.00000
    188      -0.5094      2.00000
    189       3.5152      0.00000
    190       3.5567      0.00000
    191       3.6586      0.00000
    192       3.7320      0.00000
    193       3.7872      0.00000
    194       3.8230      0.00000
```

Pattern 3, reversed: 12 cycles, energy −948.3048 eV, root mean square force 0.433 eV/Å.

```
 k-point     2 :       0.0000    0.0000    0.0000
  band No.  band energies     occupation
    183      -0.6511      2.00000
    184      -0.6114      2.00000
    185      -0.5629      2.00000
    186      -0.5276      2.00000
    187      -0.4519      2.00000
    188      -0.2680      2.00000
    189       3.3168      0.00000
    190       3.4987      0.00000
    191       3.6766      0.00000
    192       3.8145      0.00000
    193       3.8780      0.00000
    194       3.9226      0.00000
 k-point     3 :      -0.5000   -0.5000   -0.5000
  band No.  band energies     occupation
    183      -0.6881      2.00000
    184      -0.6446      2.00000
    185      -0.6012      2.00000
    186      -0.5984      2.00000
    187      -0.5574      2.00000
    188      -0.3127      2.00000
    189       3.2942      0.00000
    190       3.4841      0.00000
    191       3.6863      0.00000
    192       3.8514      0.00000
    193       3.8954      0.00000
    194       3.9477      0.00000
```

| Pattern | Separation, forward (eV) | Reversed (eV) | Their mean (eV) | Less that at rest (meV) | Valence edge's shift (meV) | Conduction edge's shift (meV) |
| --- | --- | --- | --- | --- | --- | --- |
| 1 | 3.8496 | 3.7952 | 3.8224 | −239.8 | +172.9 | −66.9 |
| 2 | 3.5444 | 3.5341 | 3.5393 | −523.0 | +223.5 | −299.5 |
| 3 | 3.9876 | 3.5622 | 3.7749 | −287.3 | +198.0 | −89.3 |

The mean shift of the gap is −350.0 meV, with a standard error of 87.5 meV over the 3 patterns.

### The small supercell, of 26 atoms

At rest its 188 electrons fill 94 bands. VASP's settings, its cycles and its levels round the gap were:

```
ENCUT = 500
EDIFF = 7.8e-06
NBANDS = 118
ISMEAR = 0
SIGMA = 0.02
METAGGA = R2SCAN
LUSE_VDW = True
BPARAM = 11.95
CPARAM = 0.0093
ISYM = -1
```

```
       N       E                     dE             d eps       ncg     rms          rms(c)
DAV:   1    -0.475491190749E+03   -0.47549E+03   -0.47637E+00  1136   0.113E+01    0.283E+00
DAV:   2    -0.475452485388E+03    0.38705E-01   -0.36562E-01  1384   0.393E+00    0.191E+00
DAV:   3    -0.475443159825E+03    0.93256E-02   -0.17592E-01  1336   0.172E+00    0.701E-01
DAV:   4    -0.475440483866E+03    0.26760E-02   -0.33240E-02  1328   0.745E-01    0.503E-01
DAV:   5    -0.475440808676E+03   -0.32481E-03   -0.46945E-03  1328   0.303E-01    0.142E-01
DAV:   6    -0.475440732767E+03    0.75909E-04   -0.10840E-03  1336   0.167E-01    0.122E-01
DAV:   7    -0.475440776356E+03   -0.43588E-04   -0.36504E-04  1208   0.727E-02    0.340E-02
DAV:   8    -0.475440759451E+03    0.16905E-04   -0.54935E-05   976   0.417E-02    0.305E-02
DAV:   9    -0.475440764855E+03   -0.54042E-05   -0.88194E-06   512   0.269E-02    0.148E-02
DAV:  10    -0.475440770092E+03   -0.52369E-05   -0.59825E-06   504   0.271E-02    0.552E-03
DAV:  11    -0.475440771571E+03   -0.14785E-05   -0.42414E-06   456   0.221E-02    0.327E-03
DAV:  12    -0.475440772254E+03   -0.68336E-06   -0.30254E-06   504   0.194E-02
   1 F= -.47544077E+03 E0= -.47544077E+03  d E =-.360577-110
```

```
 k-point     2 :       0.0000    0.0000    0.0000
  band No.  band energies     occupation
     89      -0.8890      2.00000
     90      -0.8660      2.00000
     91      -0.8543      2.00000
     92      -0.8295      2.00000
     93      -0.6759      2.00000
     94      -0.5697      2.00000
     95       3.7790      0.00000
     96       3.8493      0.00000
     97       4.0816      0.00000
     98       4.1456      0.00000
     99       4.2202      0.00000
    100       4.2525      0.00000
 k-point     3 :      -0.5000    0.0000   -0.5000
  band No.  band energies     occupation
     89      -1.0106      2.00000
     90      -0.9768      2.00000
     91      -0.9177      2.00000
     92      -0.7974      2.00000
     93      -0.7783      2.00000
     94      -0.6631      2.00000
     95       3.4929      0.00000
     96       3.7515      0.00000
     97       3.8988      0.00000
     98       3.9362      0.00000
     99       4.0560      0.00000
    100       4.1992      0.00000
```

In the supercell's zone the valence edge lies at Γ, and the conduction edge at (−0.5, 0, −0.5). The gap at rest is 3.4929 − (−0.5697) = 4.0626 eV, the energy is −475.4408 eV, and the root mean square force 0.013 eV/Å.

Vibrations mix levels that are closer than a phonon's energy, which here reaches 53 meV. So each edge is followed as the mean of a group of levels, cut off at the widest spacing that starts within 53 meV of the edge and ends beyond 35 meV. That is one level for the valence edge, at −0.5697 eV, and one level for the conduction edge, at 3.4929 eV. Their separation at rest is 4.0626 eV, and its change is taken as the gap's shift.

#### Small supercell at 300 K

Pattern 1, forward: 12 cycles, energy −474.3259 eV, root mean square force 0.427 eV/Å.

```
 k-point     2 :       0.0000    0.0000    0.0000
  band No.  band energies     occupation
     89      -0.9128      2.00000
     90      -0.8706      2.00000
     91      -0.8027      2.00000
     92      -0.7534      2.00000
     93      -0.5596      2.00000
     94      -0.4509      2.00000
     95       3.6189      0.00000
     96       3.8871      0.00000
     97       4.0680      0.00000
     98       4.1520      0.00000
     99       4.2996      0.00000
    100       4.3478      0.00000
 k-point     3 :      -0.5000    0.0000   -0.5000
  band No.  band energies     occupation
     89      -0.9527      2.00000
     90      -0.9284      2.00000
     91      -0.8520      2.00000
     92      -0.7710      2.00000
     93      -0.6192      2.00000
     94      -0.5534      2.00000
     95       3.7577      0.00000
     96       3.8216      0.00000
     97       3.8500      0.00000
     98       4.0060      0.00000
     99       4.1571      0.00000
    100       4.2547      0.00000
```

Pattern 1, reversed: 12 cycles, energy −474.2470 eV, root mean square force 0.441 eV/Å.

```
 k-point     2 :       0.0000    0.0000    0.0000
  band No.  band energies     occupation
     89      -0.7909      2.00000
     90      -0.7411      2.00000
     91      -0.6597      2.00000
     92      -0.6165      2.00000
     93      -0.5731      2.00000
     94      -0.4318      2.00000
     95       3.5120      0.00000
     96       3.8017      0.00000
     97       3.8818      0.00000
     98       3.9459      0.00000
     99       4.0873      0.00000
    100       4.2352      0.00000
 k-point     3 :      -0.5000    0.0000   -0.5000
  band No.  band energies     occupation
     89      -0.9263      2.00000
     90      -0.8542      2.00000
     91      -0.7275      2.00000
     92      -0.6886      2.00000
     93      -0.6691      2.00000
     94      -0.4884      2.00000
     95       3.1462      0.00000
     96       3.4572      0.00000
     97       3.7789      0.00000
     98       3.8854      0.00000
     99       4.0570      0.00000
    100       4.1541      0.00000
```

Pattern 2, forward: 12 cycles, energy −474.3176 eV, root mean square force 0.376 eV/Å.

```
 k-point     2 :       0.0000    0.0000    0.0000
  band No.  band energies     occupation
     89      -0.7047      2.00000
     90      -0.6320      2.00000
     91      -0.5943      2.00000
     92      -0.5493      2.00000
     93      -0.4182      2.00000
     94      -0.2219      0.09865
     95       3.1498      0.00000
     96       3.5201      0.00000
     97       3.7407      0.00000
     98       3.8915      0.00000
     99       3.9673      0.00000
    100       4.0595      0.00000
 k-point     3 :      -0.5000    0.0000   -0.5000
  band No.  band energies     occupation
     89      -0.8188      2.00000
     90      -0.6987      2.00000
     91      -0.6711      2.00000
     92      -0.5817      2.00000
     93      -0.4331      2.00000
     94      -0.3551      2.00000
     95       2.9112      0.00000
     96       3.4842      0.00000
     97       3.7491      0.00000
     98       3.7989      0.00000
     99       3.9015      0.00000
    100       4.0112      0.00000
```

Pattern 2, reversed: 12 cycles, energy −474.2721 eV, root mean square force 0.464 eV/Å.

```
 k-point     2 :       0.0000    0.0000    0.0000
  band No.  band energies     occupation
     89      -0.8102      2.00000
     90      -0.7442      2.00000
     91      -0.7319      2.00000
     92      -0.6746      2.00000
     93      -0.6625      2.00000
     94      -0.4365      2.00000
     95       3.7652      0.00000
     96       3.8189      0.00000
     97       3.9481      0.00000
     98       4.0859      0.00000
     99       4.1710      0.00000
    100       4.3163      0.00000
 k-point     3 :      -0.5000    0.0000   -0.5000
  band No.  band energies     occupation
     89      -0.8962      2.00000
     90      -0.8327      2.00000
     91      -0.7859      2.00000
     92      -0.7262      2.00000
     93      -0.7000      2.00000
     94      -0.4126      2.00000
     95       3.4775      0.00000
     96       3.7406      0.00000
     97       3.8218      0.00000
     98       3.9707      0.00000
     99       4.0580      0.00000
    100       4.3337      0.00000
```

| Pattern | Separation, forward (eV) | Reversed (eV) | Their mean (eV) | Less that at rest (meV) | Valence edge's shift (meV) | Conduction edge's shift (meV) |
| --- | --- | --- | --- | --- | --- | --- |
| 1 | 4.2086 | 3.5780 | 3.8933 | −169.3 | +128.3 | −41.0 |
| 2 | 3.1331 | 3.9140 | 3.5236 | −539.0 | +240.5 | −298.6 |

The mean shift of the gap is −354.2 meV, with a standard error of 184.9 meV over the 2 patterns.

### Wider groups of levels

Displacements also make the edge's levels repel those a little further out. That narrows the gap in the real crystal too, but a supercell holds only a few of those levels, and one that happens to lie close can push far too hard. In a flat band the outermost level is also just that of the site which the displacements favour most. The mean of a wider group, cut off at the widest spacing between 0.15 and 0.35 eV from the edge, has none of these effects among its own levels, real or not, though it keeps those with deeper ones, and may take in other bands that move differently. Its difference from the edge's own shift is counted as an error. In the main supercell the wide groups have 2 and 1 of the valence and conduction levels, whose means lie 4.1161 eV apart at rest. In the small supercell the wide groups have 2 and 1 of the valence and conduction levels, whose means lie 4.1157 eV apart at rest.

| Supercell | T (K) | Pattern | Separation, forward (eV) | Reversed (eV) | Their mean less that at rest (meV) |
| --- | --- | --- | --- | --- | --- |
| Main | 0 | 1 | 4.0515 | 4.0499 | −65.3 |
| Main | 0 | 2 | 4.0391 | 3.9190 | −137.0 |
| Main | 0 | 3 | 4.1330 | 3.9764 | −61.4 |
| Main | 150 | 1 | 3.9866 | 3.9918 | −126.9 |
| Main | 150 | 2 | 3.8605 | 3.7837 | −294.0 |
| Main | 150 | 3 | 4.1190 | 3.8328 | −140.2 |
| Main | 300 | 1 | 3.8644 | 3.8640 | −251.9 |
| Main | 300 | 2 | 3.6166 | 3.5829 | −516.3 |
| Main | 300 | 3 | 4.0299 | 3.6542 | −274.0 |
| Small | 300 | 1 | 4.2630 | 3.6486 | −159.9 |
| Small | 300 | 2 | 3.2313 | 4.0270 | −486.6 |

### The amplitudes against DFT's forces

The displaced supercells also test the amplitudes. DFT's forces F do the work W = −F·u against the displacements u, which for harmonic motion is twice the energy E above rest. So 2E − W/2 is the quadratic part of DFT's energy, which should equal the potential's harmonic energy, and W/2 − E is the quartic part.

| T (K) | Pattern | Potential's harmonic energy (eV) | E, mean of the pair (eV) | W, mean of the pair (eV) | Quadratic part (eV) | Quartic part (eV) |
| --- | --- | --- | --- | --- | --- | --- |
| 0 | 1 | 0.583 | 0.664 | 1.332 | 0.662 | 0.002 |
| 0 | 2 | 0.583 | 0.635 | 1.265 | 0.638 | −0.003 |
| 0 | 3 | 0.583 | 0.652 | 1.314 | 0.647 | 0.005 |
| 150 | 1 | 1.154 | 1.381 | 2.838 | 1.343 | 0.038 |
| 150 | 2 | 1.154 | 1.281 | 2.586 | 1.269 | 0.012 |
| 150 | 3 | 1.154 | 1.355 | 2.795 | 1.313 | 0.042 |
| 300 | 1 | 2.067 | 2.555 | 5.389 | 2.416 | 0.139 |
| 300 | 2 | 2.067 | 2.339 | 4.818 | 2.269 | 0.070 |
| 300 | 3 | 2.067 | 2.537 | 5.474 | 2.338 | 0.200 |

The mean work over twice the potential's mean harmonic energy is r = 1.117 at 0 K, r = 1.187 at 150 K and r = 1.264 at 300 K. A ratio above 1, from either part, means that DFT's own amplitudes would be smaller. Their squares, and with them the shift, go as 1/√r at 0 K and nearer to 1/r when warm.

### Along molecular dynamics at 300 K

Harmonic displacements can strain bonds that real motion would keep, both because they run in straight lines and because the potential's modes are laid on DFT's positions, which aren't quite its own. As a check, the main supercell was also run by classical Langevin dynamics in PET-MAD at the static lattice, in steps of 3 fs. Every atom was given a mass of 30 u, which leaves classical averages over positions unchanged. This has the potential's full anharmonicity, and no zero-point motion. The shifts are measured from the potential's own structure at rest, which cancels part of its error in the structure. In DFT that structure lies +0.085 eV from the one used above, with a root mean square force of 0.086 eV/Å, and its levels were:

```
 k-point     2 :       0.0000    0.0000    0.0000
  band No.  band energies     occupation
    183      -0.8456      2.00000
    184      -0.8340      2.00000
    185      -0.8126      2.00000
    186      -0.7229      2.00000
    187      -0.6491      2.00000
    188      -0.5706      2.00000
    189       3.5779      0.00000
    190       3.7048      0.00000
    191       3.7726      0.00000
    192       3.8478      0.00000
    193       3.8488      0.00000
    194       3.8710      0.00000
 k-point     3 :      -0.5000   -0.5000   -0.5000
  band No.  band energies     occupation
    183      -0.8897      2.00000
    184      -0.8406      2.00000
    185      -0.7874      2.00000
    186      -0.7386      2.00000
    187      -0.6553      2.00000
    188      -0.6537      2.00000
    189       3.5361      0.00000
    190       3.7642      0.00000
    191       3.7979      0.00000
    192       3.8192      0.00000
    193       3.8534      0.00000
    194       3.9584      0.00000
```

Its gap is 4.1067 eV, +44.5 meV from that of DFT's structure. As above, the valence edge is the mean of 1 and the conduction edge of 1 of its levels, and their separation is 3.5361 − (−0.5706) = 4.1067 eV.

Snapshot 1, at 3 ps:

```
 k-point     2 :       0.0000    0.0000    0.0000
  band No.  band energies     occupation
    183      -0.6327      2.00000
    184      -0.6193      2.00000
    185      -0.5493      2.00000
    186      -0.5025      2.00000
    187      -0.4622      2.00000
    188      -0.3678      2.00000
    189       3.4864      0.00000
    190       3.4982      0.00000
    191       3.5694      0.00000
    192       3.6984      0.00000
    193       3.7215      0.00000
    194       3.7989      0.00000
 k-point     3 :      -0.5000   -0.5000   -0.5000
  band No.  band energies     occupation
    183      -0.6823      2.00000
    184      -0.6538      2.00000
    185      -0.5936      2.00000
    186      -0.5341      2.00000
    187      -0.4407      2.00000
    188      -0.4040      2.00000
    189       3.4142      0.00000
    190       3.5647      0.00000
    191       3.6224      0.00000
    192       3.6832      0.00000
    193       3.7581      0.00000
    194       3.7759      0.00000
```

Snapshot 2, at 4.2 ps:

```
 k-point     2 :       0.0000    0.0000    0.0000
  band No.  band energies     occupation
    183      -0.6990      2.00000
    184      -0.6835      2.00000
    185      -0.6069      2.00000
    186      -0.5534      2.00000
    187      -0.5184      2.00000
    188      -0.2782      2.00000
    189       3.2276      0.00000
    190       3.5127      0.00000
    191       3.5842      0.00000
    192       3.6524      0.00000
    193       3.6926      0.00000
    194       3.8213      0.00000
 k-point     3 :      -0.5000   -0.5000   -0.5000
  band No.  band energies     occupation
    183      -0.7021      2.00000
    184      -0.6786      2.00000
    185      -0.6620      2.00000
    186      -0.6138      2.00000
    187      -0.5529      2.00000
    188      -0.3246      2.00000
    189       3.2320      0.00000
    190       3.5130      0.00000
    191       3.5365      0.00000
    192       3.7031      0.00000
    193       3.7522      0.00000
    194       3.8357      0.00000
```

Snapshot 3, at 5.4 ps:

```
 k-point     2 :       0.0000    0.0000    0.0000
  band No.  band energies     occupation
    183      -0.5911      2.00000
    184      -0.5748      2.00000
    185      -0.4766      2.00000
    186      -0.4292      2.00000
    187      -0.3238      2.00000
    188      -0.2778      2.00000
    189       3.3600      0.00000
    190       3.5598      0.00000
    191       3.5640      0.00000
    192       3.6705      0.00000
    193       3.7747      0.00000
    194       3.8258      0.00000
 k-point     3 :      -0.5000   -0.5000   -0.5000
  band No.  band energies     occupation
    183      -0.6546      2.00000
    184      -0.5622      2.00000
    185      -0.5197      2.00000
    186      -0.4613      2.00000
    187      -0.4318      2.00000
    188      -0.2499      2.00000
    189       3.3518      0.00000
    190       3.5665      0.00000
    191       3.6105      0.00000
    192       3.6684      0.00000
    193       3.7773      0.00000
    194       3.8126      0.00000
```

Snapshot 4, at 6.6 ps:

```
 k-point     2 :       0.0000    0.0000    0.0000
  band No.  band energies     occupation
    183      -0.6879      2.00000
    184      -0.6429      2.00000
    185      -0.5762      2.00000
    186      -0.5377      2.00000
    187      -0.4760      2.00000
    188      -0.2627      2.00000
    189       3.4374      0.00000
    190       3.6392      0.00000
    191       3.6878      0.00000
    192       3.7285      0.00000
    193       3.7722      0.00000
    194       3.8471      0.00000
 k-point     3 :      -0.5000   -0.5000   -0.5000
  band No.  band energies     occupation
    183      -0.6909      2.00000
    184      -0.6537      2.00000
    185      -0.6277      2.00000
    186      -0.5715      2.00000
    187      -0.4623      2.00000
    188      -0.2975      2.00000
    189       3.4528      0.00000
    190       3.6143      0.00000
    191       3.6959      0.00000
    192       3.7477      0.00000
    193       3.8063      0.00000
    194       3.8945      0.00000
```

Snapshot 5, at 7.8 ps:

```
 k-point     2 :       0.0000    0.0000    0.0000
  band No.  band energies     occupation
    183      -0.7246      2.00000
    184      -0.6690      2.00000
    185      -0.6292      2.00000
    186      -0.5831      2.00000
    187      -0.4724      2.00000
    188      -0.3227      2.00000
    189       3.4602      0.00000
    190       3.6175      0.00000
    191       3.6476      0.00000
    192       3.7675      0.00000
    193       3.8359      0.00000
    194       3.8866      0.00000
 k-point     3 :      -0.5000   -0.5000   -0.5000
  band No.  band energies     occupation
    183      -0.7736      2.00000
    184      -0.6980      2.00000
    185      -0.6613      2.00000
    186      -0.5932      2.00000
    187      -0.5118      2.00000
    188      -0.3618      2.00000
    189       3.5201      0.00000
    190       3.5364      0.00000
    191       3.6517      0.00000
    192       3.8306      0.00000
    193       3.8862      0.00000
    194       3.9011      0.00000
```

Snapshot 6, at 9 ps:

```
 k-point     2 :       0.0000    0.0000    0.0000
  band No.  band energies     occupation
    183      -0.6415      2.00000
    184      -0.5888      2.00000
    185      -0.5554      2.00000
    186      -0.4952      2.00000
    187      -0.4176      2.00000
    188      -0.3578      2.00000
    189       3.4353      0.00000
    190       3.5704      0.00000
    191       3.6098      0.00000
    192       3.6944      0.00000
    193       3.7105      0.00000
    194       3.8702      0.00000
 k-point     3 :      -0.5000   -0.5000   -0.5000
  band No.  band energies     occupation
    183      -0.6839      2.00000
    184      -0.5930      2.00000
    185      -0.5570      2.00000
    186      -0.5308      2.00000
    187      -0.5090      2.00000
    188      -0.4087      2.00000
    189       3.4156      0.00000
    190       3.5950      0.00000
    191       3.6034      0.00000
    192       3.6959      0.00000
    193       3.7593      0.00000
    194       3.8611      0.00000
```

Snapshot 7, at 10.2 ps:

```
 k-point     2 :       0.0000    0.0000    0.0000
  band No.  band energies     occupation
    183      -0.6321      2.00000
    184      -0.5992      2.00000
    185      -0.5287      2.00000
    186      -0.4850      2.00000
    187      -0.4209      2.00000
    188      -0.2773      2.00000
    189       3.3545      0.00000
    190       3.4333      0.00000
    191       3.5364      0.00000
    192       3.6374      0.00000
    193       3.7305      0.00000
    194       3.7594      0.00000
 k-point     3 :      -0.5000   -0.5000   -0.5000
  band No.  band energies     occupation
    183      -0.6742      2.00000
    184      -0.6124      2.00000
    185      -0.5437      2.00000
    186      -0.5096      2.00000
    187      -0.4699      2.00000
    188      -0.2794      2.00000
    189       3.3696      0.00000
    190       3.4349      0.00000
    191       3.5059      0.00000
    192       3.6521      0.00000
    193       3.7329      0.00000
    194       3.7583      0.00000
```

Snapshot 8, at 11.4 ps:

```
 k-point     2 :       0.0000    0.0000    0.0000
  band No.  band energies     occupation
    183      -0.7277      2.00000
    184      -0.7127      2.00000
    185      -0.6432      2.00000
    186      -0.5980      2.00000
    187      -0.5835      2.00000
    188      -0.4189      2.00000
    189       3.2017      0.00000
    190       3.4427      0.00000
    191       3.6650      0.00000
    192       3.7029      0.00000
    193       3.7340      0.00000
    194       3.8191      0.00000
 k-point     3 :      -0.5000   -0.5000   -0.5000
  band No.  band energies     occupation
    183      -0.7801      2.00000
    184      -0.7596      2.00000
    185      -0.7173      2.00000
    186      -0.6996      2.00000
    187      -0.6289      2.00000
    188      -0.4306      2.00000
    189       3.1954      0.00000
    190       3.4400      0.00000
    191       3.6492      0.00000
    192       3.7294      0.00000
    193       3.7712      0.00000
    194       3.8455      0.00000
```

| Snapshot | Potential's energy above rest (eV) | DFT's (eV) | Valence edge (eV) | Conduction edge (eV) | Shift of their separation (meV) | The same by the wide groups (meV) |
| --- | --- | --- | --- | --- | --- | --- |
| 1 | 1.812 | 2.127 | −0.3678 | 3.4142 | −324.7 | −316.7 |
| 2 | 1.828 | 1.956 | −0.2782 | 3.2320 | −596.5 | −515.6 |
| 3 | 2.016 | 2.320 | −0.2778 | 3.3518 | −477.1 | −493.4 |
| 4 | 2.121 | 2.340 | −0.2627 | 3.4528 | −391.2 | −323.8 |
| 5 | 1.878 | 2.271 | −0.3227 | 3.5201 | −263.9 | −228.3 |
| 6 | 1.620 | 1.756 | −0.3578 | 3.4156 | −333.3 | −342.6 |
| 7 | 1.728 | 2.107 | −0.2773 | 3.3696 | −459.8 | −427.2 |
| 8 | 1.980 | 2.262 | −0.4189 | 3.1954 | −492.4 | −449.4 |

The mean shift is −417.4 meV, with a standard error of 38.5 meV over the 8 snapshots. The wide groups, of 2 and 1 levels, give −387.1 meV, and that difference, the standard error and the difference between the two gaps at rest make an error bar of 66.1 meV in quadrature. DFT's mean energy above rest is 1.14 times the potential's. In the snapshots the root mean square displacements along one axis are 24.0 pm for Li, 12.2 pm for Al, 14.9 pm for Br, 11.5 pm for Er and 12.8 pm for Pb, and the farthest that any atom lies from its site is 0.71 Å.

### Polar waves longer than the supercell

A periodic supercell holds no wave longer than itself, and so misses the long-range field of those longitudinal optical phonons, which binds a free electron and a free hole. That part is added by Fröhlich's model, to lowest order, over a sphere of wave vectors with the volume of the supercell's zone. Its radius is q = (6π²/1626)^(1/3) = 0.3315 Å⁻¹. A phonon of energy ħω and strength s moves an edge of mass m into the gap by s (e²k/π) [(n + 1) arctan(q/k) + (n/2) ln|(q − k)/(q + k)|], where k = √(2mω/ħ), n is its Bose occupation and e² = 14.400 eV Å. The second term, for absorption, works against the first, so this part need not grow on warming. Its singularity at q = k is rounded off over a tenth of k.

The phonons and strengths are the poles of the inverse of the direction-averaged permittivity, from this structure's Born charges, modes at Γ and electronic permittivity, ε∞ = 3.436. Those three are taken from the calculation of the permittivity and Born charges, by perturbation theory and finite displacements. The strengths add up to 0.1465, which is 1/ε∞ less the inverse of the static permittivity. The bands' curvatures are second differences of VASP's r²SCAN levels in the relaxed structure, at each edge and 0.05 Å⁻¹ to either side of it:

| Inverse mass (1/mₑ) | Along x | Along y | Along z |
| --- | --- | --- | --- |
| Holes | 0.241 | 0.703 | 0.063 |
| Electrons | 1.039 | 0.052 | 0.094 |

The masses are the inverses of these, and are capped at 50 electron masses. An inverse mass under 0.1 means that the level moves by under 1 meV over that step, or the wrong way, so it shows little more than that the band is flat there. The formula is averaged over 400 directions d, along each of which the inverse mass is the sum of d²/m over x, y and z.

| Phonon (meV) | Strength s | Hole at 0 K (meV) | Electron at 0 K (meV) | Hole at 150 K (meV) | Electron at 150 K (meV) | Hole at 300 K (meV) | Electron at 300 K (meV) |
| --- | --- | --- | --- | --- | --- | --- | --- |
| 2.94 | 0.0002 | 0.1 | 0.1 | 0.2 | 0.2 | 0.5 | 0.5 |
| 3.37 | 0.0001 | 0.1 | 0.1 | 0.2 | 0.2 | 0.4 | 0.4 |
| 4.81 | 0.0006 | 0.2 | 0.2 | 0.7 | 0.7 | 1.2 | 1.2 |
| 5.16 | 0.0008 | 0.4 | 0.4 | 1.0 | 1.0 | 1.7 | 1.7 |
| 5.51 | 0.0010 | 0.4 | 0.4 | 1.1 | 1.1 | 1.9 | 1.9 |
| 5.84 | 0.0006 | 0.3 | 0.3 | 0.7 | 0.7 | 1.1 | 1.1 |
| 5.94 | 0.0008 | 0.4 | 0.4 | 0.9 | 0.9 | 1.6 | 1.6 |
| 6.05 | 0.0005 | 0.2 | 0.2 | 0.5 | 0.5 | 0.9 | 0.9 |
| 6.28 | 0.0013 | 0.6 | 0.7 | 1.5 | 1.5 | 2.5 | 2.5 |
| 6.39 | 0.0014 | 0.7 | 0.7 | 1.5 | 1.5 | 2.6 | 2.6 |
| 6.59 | 0.0004 | 0.2 | 0.2 | 0.4 | 0.4 | 0.7 | 0.7 |
| 6.89 | 0.0005 | 0.2 | 0.2 | 0.5 | 0.5 | 0.8 | 0.8 |
| 7.23 | 0.0002 | 0.1 | 0.1 | 0.2 | 0.2 | 0.3 | 0.3 |
| 7.43 | 0.0003 | 0.1 | 0.1 | 0.3 | 0.3 | 0.5 | 0.5 |
| 7.50 | 0.0012 | 0.6 | 0.6 | 1.2 | 1.2 | 2.0 | 2.0 |
| 7.81 | 0.0014 | 0.7 | 0.7 | 1.4 | 1.3 | 2.2 | 2.2 |
| 8.06 | 0.0007 | 0.4 | 0.4 | 0.7 | 0.7 | 1.1 | 1.1 |
| 8.17 | 0.0008 | 0.4 | 0.4 | 0.7 | 0.7 | 1.2 | 1.2 |
| 8.46 | 0.0012 | 0.7 | 0.7 | 1.2 | 1.2 | 2.0 | 1.9 |
| 8.91 | 0.0001 | 0.1 | 0.1 | 0.1 | 0.1 | 0.2 | 0.2 |
| 9.38 | 0.0013 | 0.7 | 0.7 | 1.2 | 1.2 | 1.9 | 1.9 |
| 9.62 | 0.0021 | 1.2 | 1.2 | 2.0 | 2.0 | 3.2 | 3.1 |
| 9.87 | 0.0060 | 3.4 | 3.5 | 5.5 | 5.5 | 8.7 | 8.4 |
| 10.65 | 0.0007 | 0.4 | 0.4 | 0.6 | 0.6 | 0.9 | 0.9 |
| 10.82 | 0.0053 | 3.2 | 3.2 | 4.9 | 4.8 | 7.5 | 7.2 |
| 11.08 | 0.0015 | 0.9 | 0.9 | 1.3 | 1.3 | 2.1 | 2.0 |
| 11.16 | 0.0025 | 1.5 | 1.5 | 2.3 | 2.2 | 3.5 | 3.3 |
| 11.74 | 0.0002 | 0.1 | 0.1 | 0.2 | 0.2 | 0.3 | 0.2 |
| 11.86 | 0.0012 | 0.7 | 0.7 | 1.0 | 1.0 | 1.6 | 1.5 |
| 12.98 | 0.0003 | 0.2 | 0.2 | 0.2 | 0.2 | 0.3 | 0.3 |
| 13.28 | 0.0004 | 0.2 | 0.2 | 0.3 | 0.3 | 0.5 | 0.4 |
| 13.52 | 0.0011 | 0.7 | 0.7 | 0.9 | 0.9 | 1.3 | 1.3 |
| 13.62 | 0.0010 | 0.6 | 0.6 | 0.9 | 0.8 | 1.2 | 1.2 |
| 14.12 | 0.0002 | 0.2 | 0.2 | 0.2 | 0.2 | 0.3 | 0.3 |
| 14.33 | 0.0006 | 0.4 | 0.4 | 0.6 | 0.5 | 0.8 | 0.8 |
| 14.54 | 0.0006 | 0.4 | 0.4 | 0.5 | 0.5 | 0.7 | 0.7 |
| 14.89 | 0.0009 | 0.6 | 0.6 | 0.8 | 0.8 | 1.1 | 1.1 |
| 15.23 | 0.0025 | 1.7 | 1.7 | 2.2 | 2.1 | 3.0 | 2.9 |
| 15.39 | 0.0005 | 0.3 | 0.3 | 0.4 | 0.4 | 0.5 | 0.5 |
| 16.04 | 0.0012 | 0.8 | 0.8 | 1.0 | 1.0 | 1.4 | 1.4 |
| 16.22 | 0.0001 | 0.1 | 0.1 | 0.1 | 0.1 | 0.1 | 0.1 |
| 16.68 | 0.0028 | 1.9 | 1.9 | 2.4 | 2.3 | 3.2 | 3.0 |
| 16.86 | 0.0002 | 0.1 | 0.1 | 0.1 | 0.1 | 0.2 | 0.2 |
| 17.61 | 0.0063 | 4.5 | 4.5 | 5.4 | 5.3 | 7.1 | 6.7 |
| 18.74 | 0.0021 | 1.5 | 1.6 | 1.8 | 1.8 | 2.4 | 2.2 |
| 19.51 | 0.0006 | 0.4 | 0.4 | 0.5 | 0.5 | 0.6 | 0.6 |
| 19.84 | 0.0025 | 1.8 | 1.8 | 2.1 | 2.1 | 2.7 | 2.5 |
| 20.07 | 0.0069 | 5.1 | 5.2 | 5.8 | 5.7 | 7.5 | 7.0 |
| 20.44 | 0.0015 | 1.1 | 1.1 | 1.3 | 1.3 | 1.6 | 1.5 |
| 21.16 | 0.0023 | 1.7 | 1.7 | 1.9 | 1.9 | 2.4 | 2.2 |
| 21.79 | 0.0022 | 1.7 | 1.7 | 1.8 | 1.8 | 2.3 | 2.1 |
| 21.98 | 0.0009 | 0.7 | 0.7 | 0.7 | 0.7 | 0.9 | 0.9 |
| 22.45 | 0.0050 | 3.8 | 3.9 | 4.3 | 4.2 | 5.2 | 4.9 |
| 23.25 | 0.0032 | 2.5 | 2.5 | 2.7 | 2.7 | 3.3 | 3.1 |
| 25.02 | 0.0225 | 17.9 | 18.0 | 19.2 | 18.9 | 22.8 | 21.2 |
| 25.85 | 0.0002 | 0.2 | 0.2 | 0.2 | 0.2 | 0.2 | 0.2 |
| 28.76 | 0.0048 | 3.9 | 4.0 | 4.1 | 4.1 | 4.7 | 4.4 |
| 31.19 | 0.0034 | 2.9 | 2.9 | 3.0 | 2.9 | 3.3 | 3.1 |
| 32.92 | 0.0011 | 1.0 | 1.0 | 1.0 | 1.0 | 1.1 | 1.0 |
| 34.23 | 0.0163 | 14.2 | 14.2 | 14.5 | 14.4 | 15.7 | 14.8 |
| 45.24 | 0.0038 | 3.6 | 3.6 | 3.6 | 3.6 | 3.7 | 3.6 |
| 46.97 | 0.0014 | 1.3 | 1.3 | 1.3 | 1.3 | 1.4 | 1.3 |
| 49.68 | 0.0038 | 3.7 | 3.7 | 3.7 | 3.7 | 3.8 | 3.7 |
| 52.65 | 0.0034 | 3.3 | 3.3 | 3.3 | 3.3 | 3.3 | 3.3 |
| 53.87 | 0.0052 | 5.1 | 5.1 | 5.1 | 5.1 | 5.2 | 5.1 |
| Sum | 0.1465 | 109.1 | 110.0 | 132.2 | 130.4 | 170.9 | 163.2 |

Both edges move into the gap, so its shift is minus their sum. A band isn't parabolic over the whole sphere, so the sum is repeated with every mass halved and doubled, and the larger change is its error bar.

| T (K) | Shift of the gap (meV) | With the masses halved | Doubled | Error bar |
| --- | --- | --- | --- | --- |
| 0 | −219.1 | −172.7 | −268.3 | 49.2 |
| 150 | −262.6 | −214.6 | −301.2 | 48.0 |
| 300 | −334.1 | −288.7 | −346.8 | 45.4 |

Fröhlich's coupling constant, the sum of s e²k/2ħω averaged over directions, is 7.71 for holes and 8.13 for electrons with these masses. The carriers' calculation uses its own bands' thermally averaged masses and one effective phonon, so its constants differ.

### Thermal expansion

The supercells keep the static lattice. In the calculation of compression and biaxial strain, VASP's relaxations under pressure changed this polymorph's gap by dE/d ln V = 1.29 eV. The calculation of thermal expansion and heat capacity works to first order in the phonons' Grüneisen tensors, in the structure search's learned potential, which isn't PET-MAD. It gave the volume's expansion coefficient, in 10⁻⁶/K, as 107.3 at 100 K, 116.4 at 200 K and 118.6 at 300 K. That is joined by straight lines from zero at 0 K and integrated. This leaves out the expansion by zero-point motion, and takes the cell to swell in the shape in which it shrinks under pressure.

| T (K) | ΔV/V | Shift of the gap (meV) |
| --- | --- | --- |
| 150 | 0.01084 | 1.29 eV × 0.01084 = +14.0 |
| 300 | 0.02830 | 1.29 eV × 0.02830 = +36.6 |

### Error bars and the sum

The sampling error is the standard error over the patterns. The error from the choice of levels is the difference from the wide groups' mean shifts, of −87.9 meV at 0 K, −187.0 meV at 150 K and −347.4 meV at 300 K. The error from the size is the difference between the two supercells' wide groups at 300 K, |−347.4 − (−323.2)| = 24.2 meV, or that difference's standard error of 184.0 meV if it is more. It includes the smaller supercell's sampling noise and its coarser sum over the electrons' wave vectors, and tests no direction in which the two are equally long. At another temperature it is multiplied by the ratio of the wide groups' shifts, capped at 2. The error from the amplitudes is the shift times |1/√r − 1| at 0 K, and times |1/r − 1| above.

| T (K) | Sampling (meV) | Choice of levels (meV) | Supercell's size, by the wider groups (meV) | Amplitudes (meV) | In quadrature (meV) | DFT's restoring work over the harmonic one |
| --- | --- | --- | --- | --- | --- | --- |
| 0 | 23.1 | 3.5 | 46.5 | 4.6 | 52.3 | 1.12 |
| 150 | 54.4 | 3.8 | 99.0 | 28.9 | 116.7 | 1.19 |
| 300 | 87.5 | 2.6 | 184.0 | 73.1 | 216.5 | 1.26 |

The parts add up as follows, and their bars in quadrature.

| T (K) | In the supercell (meV) | By longer polar waves (meV) | By expansion (meV) | In all (meV) |
| --- | --- | --- | --- | --- |
| 0 | −84 ± 52 | −219 ± 49 | 0 | −303 ± 72 |
| 150 | −183 ± 117 | −263 ± 48 | +14 | −432 ± 126 |
| 300 | −350 ± 217 | −334 ± 45 | +37 | −647 ± 221 |
| 300, by classical dynamics | −417 ± 66 | −334 ± 45 | +37 | −714 ± 80 |

Between 150 and 300 K the slope is (−647 − (−432))/150 = −1.433 meV/K. The patterns' own slopes in the supercell are −0.880, −1.562 and −0.896 meV/K, with a standard error of 0.225. The errors from the levels, the size and the amplitudes change between those temperatures by 0.008, 0.566 and 0.295 meV/K, and all four in quadrature give ±0.677 meV/K.

If one phonon of energy E did it all, the supercell's shift would be A coth(E/2kT). A least-squares fit to the three temperatures gives A = −84.0 meV and E = 12.7 meV, and misses by at most 1.6 meV. Fitted one at a time, the patterns give 10.9, 13.1 and 13.5 meV, a standard error of 0.8. Fitted in the same way, the wider groups of levels give 13.4. The supercell's mean phonon has 15.2 meV.

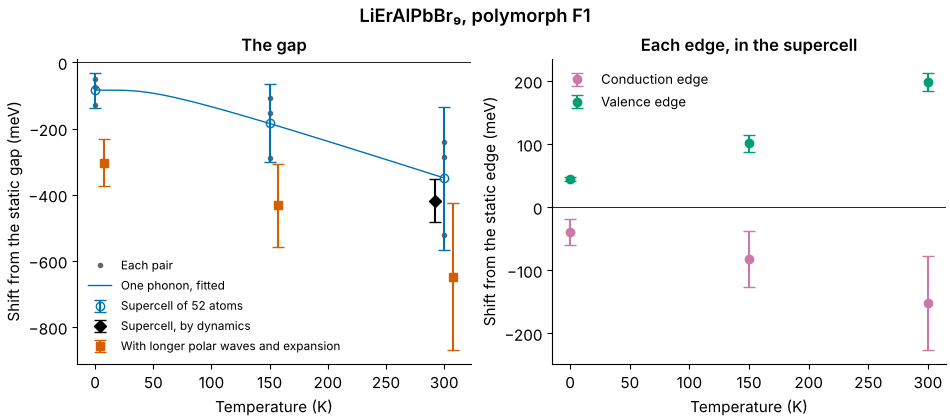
The gap's shift from its value with the atoms at rest, with its error bars (left), and each edge's shift in the main supercell, with its standard error (right). Points of one temperature are set a little apart. The diamond is measured from the potential's own structure at rest.

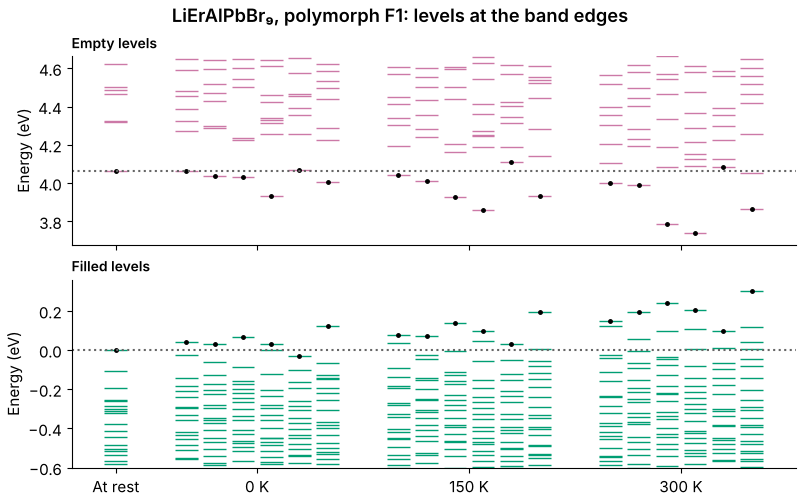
The levels at each band edge's wave vector in the main supercell, at rest and in each displaced arrangement that is used, measured from the highest filled level at rest. Black dots are the means that stand for the edges, and the dotted lines are those at rest.

### Limits

No bar covers the functional's error in the coupling, or the error of the expansion's part. Self-trapping and spin–orbit coupling are left out. Each edge is followed at one wave vector, and another may pass it.

With spin–orbit coupling this polymorph's edges, and their masses, may not be those followed here, which no bar covers.

At 300 K DFT's restoring work is over 1.25 times the harmonic one. The amplitudes' error is then one-sided, towards a smaller shift.

The row by dynamics has 8 snapshots of the potential's anharmonic motion, in which DFT's energy above rest is 1.14 times the potential's and atoms lie up to 0.71 Å from their sites. It is measured from the potential's own structure, whose gap is 4.107 eV and on which DFT's root mean square force is 0.09 eV/Å. Its bar covers that gap's difference from DFT's structure's, sampling and the choice of levels. It lacks the supercell's zero-point motion, so it can't be set against the row at 0 K.

Fröhlich's coupling constant is 7.7 for holes and 8.1 for electrons, from the masses at the very edges and summed over all polar phonons (thermally averaged masses and one effective phonon, as used for mobility, give other values). The longer polar waves are taken only to lowest order, which no bar covers.

The longer polar waves' part is for a free electron and a free hole, and would be smaller for a bound pair. Its bar is from halving and doubling the masses.

The expansion by zero-point motion is left out.

Harmonic motion would pass 25 pm at 600 K, so no harmonic displacements were made above 300 K.

Of the two rows at 300 K the harmonic one is the main result, as it has the zero-point motion, and the one by dynamics is a check on it.

### Wall time and hardware

Phonons by finite displacements in PET-MAD, supercells of 52 and 26 atoms: 65 s of wall time on 16 virtual x86-64 CPUs (AMD EPYC), loading included
Molecular dynamics in PET-MAD, 52 atoms, 3800 steps: 518 s of wall time on 16 virtual x86-64 CPUs (AMD EPYC), loading included

## Molecular dynamics of LiErAlPbBr9, polymorph F1

Classical molecular dynamics in a learned interatomic potential, by velocity Verlet with stochastic rescaling of the velocities and of the cell, which sample the constant-temperature, constant-pressure ensemble. It asks whether the structure survives heat, where it melts, and how its atoms move. The nuclei are classical, which overstates the heat capacity and the expansion of light or stiffly bound atoms near room temperature, and understates their motion. The potential has no explicit electrons. The runs last tens of picoseconds in small boxes, so surviving them shows that nothing happens quickly, and says nothing of slow decomposition.

Polymorph F1 has several orderings. Only F1-1 was run, and it stands for orderings that have 100% of the weight at 300 K. No run is long enough for the orderings to come to equilibrium, so each keeps the one that it began with unless atoms are seen to move.

### The box

Relaxed again in the learned potential, the cell has 26 atoms, with a = 7.004, b = 7.376 and c = 15.963 Å, α = 84.1°, β = 79.5° and γ = 89.4°. Its volume is 31.020 Å³ per atom, 0.8% less than in r²SCAN+rVV10. This is the smallest cell with its shortest edges, and all directions below refer to it.

| Atom | Element | x | y | z |
| --- | --- | --- | --- | --- |
| 1 | Li | 0.4652 | 0.1849 | 0.2818 |
| 2 | Li | 0.9285 | 0.0585 | 0.3639 |
| 3 | Al | 0.5257 | 0.5527 | 0.0990 |
| 4 | Al | 0.2415 | 0.2091 | 0.8684 |
| 5 | Br | 0.8102 | 0.0278 | 0.2204 |
| 6 | Br | 0.9827 | 0.1248 | 0.9754 |
| 7 | Br | 0.5027 | 0.0220 | 0.8706 |
| 8 | Br | 0.9191 | 0.7383 | 0.7547 |
| 9 | Br | 0.6365 | 0.5432 | 0.2284 |
| 10 | Br | 0.0207 | 0.0384 | 0.5363 |
| 11 | Br | 0.5702 | 0.2000 | 0.4289 |
| 12 | Br | 0.7292 | 0.6961 | 0.4356 |
| 13 | Br | 0.1816 | 0.5467 | 0.5344 |
| 14 | Br | 0.1178 | 0.3652 | 0.3087 |
| 15 | Br | 0.4812 | 0.8752 | 0.6404 |
| 16 | Br | 0.3322 | 0.5071 | 0.8786 |
| 17 | Br | 0.2658 | 0.7376 | 0.0969 |
| 18 | Br | 0.6670 | 0.3692 | 0.6609 |
| 19 | Br | 0.2730 | 0.8801 | 0.3236 |
| 20 | Br | 0.1273 | 0.2135 | 0.7415 |
| 21 | Br | 0.4430 | 0.2491 | 0.0918 |
| 22 | Br | 0.7867 | 0.6326 | 0.9930 |
| 23 | Er | 0.3785 | 0.8773 | 0.4792 |
| 24 | Er | 0.8315 | 0.7025 | 0.5970 |
| 25 | Pb | 0.0043 | 0.3528 | 0.1523 |
| 26 | Pb | 0.7595 | 0.3872 | 0.8265 |

It was repeated 3×3×1 times, which gives 234 atoms and a box 15.6 Å wide at its narrowest. The time step was 2 fs, set by the lightest atom.

### Heating until it flows

Three independent runs began at 100 K and were heated at 20 K/ps at zero pressure, with the cell free to change size and shape. The first run's table has every element. Each row is a mean over 2 ps. An element's order is the projection of its 20 strongest Bragg amplitudes on those of the crystal at rest, Re Σ F(hkl) F₀(hkl)* / Σ |F₀(hkl)|². Vibration lowers it gently, and melting takes it to 0. Its move is the mean squared shift, in Å², of its atoms' mean positions since two rows before. The order counts as lost from where its mean over the atoms stays under 0.25, which sliding layers or turning groups can bring about too. The box flows from where every element's move stays over 1.5 Å².

| T (K) | Enthalpy (meV/atom) | V (Å³/atom) | Li order | Al order | Br order | Er order | Pb order | Mean order | Li move | Al move | Br move | Er move | Pb move |
| --- | --- | --- | --- | --- | --- | --- | --- | --- | --- | --- | --- | --- | --- |
| 120 | 0.0 | 31.301 | 0.98 | 0.99 | 0.96 | 0.99 | 0.99 | 0.97 | 0.00 | 0.00 | 0.00 | 0.00 | 0.00 |
| 160 | 10.9 | 31.521 | 0.97 | 0.99 | 0.94 | 0.99 | 0.98 | 0.95 | 0.00 | 0.00 | 0.00 | 0.00 | 0.00 |
| 200 | 20.7 | 31.714 | 0.96 | 0.98 | 0.92 | 0.98 | 0.98 | 0.94 | 0.00 | 0.00 | 0.00 | 0.00 | 0.00 |
| 240 | 32.8 | 32.008 | 0.95 | 0.98 | 0.90 | 0.98 | 0.97 | 0.92 | 0.00 | 0.00 | 0.00 | 0.00 | 0.00 |
| 280 | 44.5 | 32.118 | 0.94 | 0.97 | 0.86 | 0.97 | 0.95 | 0.89 | 0.00 | 0.00 | 0.01 | 0.00 | 0.01 |
| 320 | 55.6 | 32.695 | 0.92 | 0.97 | 0.85 | 0.97 | 0.95 | 0.88 | 0.01 | 0.00 | 0.01 | 0.00 | 0.01 |
| 360 | 64.0 | 32.992 | 0.91 | 0.97 | 0.83 | 0.96 | 0.95 | 0.87 | 0.01 | 0.01 | 0.01 | 0.01 | 0.02 |
| 400 | 76.3 | 32.965 | 0.89 | 0.95 | 0.80 | 0.96 | 0.93 | 0.84 | 0.01 | 0.01 | 0.01 | 0.01 | 0.02 |
| 440 | 85.6 | 32.774 | 0.90 | 0.95 | 0.79 | 0.95 | 0.93 | 0.83 | 0.02 | 0.01 | 0.02 | 0.02 | 0.02 |
| 480 | 92.8 | 32.711 | 0.89 | 0.95 | 0.79 | 0.96 | 0.93 | 0.83 | 0.03 | 0.01 | 0.02 | 0.01 | 0.02 |
| 520 | 108.1 | 32.831 | 0.88 | 0.95 | 0.78 | 0.95 | 0.93 | 0.82 | 0.02 | 0.01 | 0.02 | 0.01 | 0.02 |
| 560 | 123.2 | 33.041 | 0.87 | 0.94 | 0.74 | 0.94 | 0.92 | 0.80 | 0.02 | 0.01 | 0.02 | 0.01 | 0.02 |
| 600 | 130.7 | 32.957 | 0.85 | 0.93 | 0.74 | 0.95 | 0.91 | 0.79 | 0.03 | 0.02 | 0.02 | 0.01 | 0.03 |
| 640 | 140.7 | 32.763 | 0.85 | 0.94 | 0.75 | 0.95 | 0.92 | 0.80 | 0.03 | 0.02 | 0.02 | 0.01 | 0.03 |
| 680 | 152.4 | 33.360 | 0.81 | 0.92 | 0.73 | 0.94 | 0.90 | 0.78 | 0.02 | 0.02 | 0.02 | 0.01 | 0.03 |
| 720 | 164.4 | 34.186 | 0.73 | 0.89 | 0.64 | 0.92 | 0.84 | 0.71 | 0.24 | 0.03 | 0.04 | 0.02 | 0.06 |
| 760 | 178.8 | 33.851 | 0.68 | 0.89 | 0.62 | 0.91 | 0.84 | 0.68 | 0.25 | 0.03 | 0.05 | 0.03 | 0.06 |
| 800 | 194.6 | 34.221 | 0.66 | 0.90 | 0.61 | 0.91 | 0.84 | 0.68 | 0.54 | 0.05 | 0.07 | 0.03 | 0.10 |
| 840 | 199.7 | 34.875 | 0.70 | 0.88 | 0.59 | 0.91 | 0.83 | 0.66 | 0.54 | 0.06 | 0.08 | 0.03 | 0.09 |
| 880 | 211.8 | 35.232 | 0.62 | 0.86 | 0.52 | 0.88 | 0.80 | 0.61 | 1.22 | 0.05 | 0.13 | 0.13 | 0.13 |
| 920 | 226.0 | 35.696 | 0.51 | 0.86 | 0.52 | 0.88 | 0.79 | 0.59 | 2.98 | 0.11 | 0.14 | 0.07 | 0.17 |
| 960 | 249.0 | 36.612 | 0.33 | 0.83 | 0.46 | 0.91 | 0.65 | 0.53 | 4.73 | 0.16 | 0.27 | 0.13 | 1.19 |
| 1000 | 284.2 | 38.390 | 0.14 | 0.70 | 0.30 | 0.83 | 0.57 | 0.38 | 11.50 | 0.55 | 0.80 | 0.15 | 1.98 |
| 1040 | 295.1 | 38.250 | 0.09 | 0.59 | 0.23 | 0.73 | 0.47 | 0.30 | 14.11 | 1.20 | 1.95 | 0.40 | 1.50 |
| 1080 | 307.2 | 37.859 | 0.09 | 0.56 | 0.20 | 0.77 | 0.36 | 0.27 | 17.00 | 1.35 | 2.73 | 0.36 | 2.61 |
| 1120 | 322.6 | 38.520 | 0.06 | 0.45 | 0.15 | 0.67 | 0.29 | 0.22 | 32.76 | 1.96 | 3.78 | 0.81 | 3.88 |
| 1160 | 348.2 | 39.600 | 0.07 | 0.49 | 0.08 | 0.63 | 0.27 | 0.17 | 25.37 | 2.05 | 3.77 | 1.09 | 2.79 |
| 1200 | 368.0 | 41.545 | 0.09 | 0.34 | 0.06 | 0.62 | 0.22 | 0.14 | 28.41 | 5.06 | 6.41 | 1.14 | 7.23 |
| 1240 | 400.7 | 42.263 | 0.02 | 0.15 | 0.02 | 0.36 | 0.15 | 0.07 | 29.51 | 7.41 | 9.73 | 3.60 | 9.87 |
| 1280 | 411.4 | 43.767 | -0.01 | 0.00 | 0.02 | 0.17 | 0.06 | 0.03 | 30.28 | 6.80 | 10.57 | 5.76 | 8.54 |
| 1320 | 411.0 | 43.587 | -0.03 | 0.08 | 0.01 | 0.07 | 0.01 | 0.02 | 48.18 | 8.02 | 12.30 | 7.41 | 14.00 |
| 1360 | 428.1 | 43.760 | -0.01 | 0.06 | 0.02 | 0.14 | -0.01 | 0.03 | 52.19 | 12.73 | 16.13 | 8.83 | 17.60 |
| 1400 | 459.6 | 43.429 | 0.03 | -0.03 | 0.01 | 0.09 | 0.03 | 0.02 | 66.73 | 15.39 | 19.17 | 8.40 | 20.43 |
| 1440 | 464.2 | 44.444 | 0.03 | -0.08 | 0.00 | 0.09 | 0.03 | 0.01 | 69.83 | 14.58 | 17.60 | 7.02 | 17.79 |

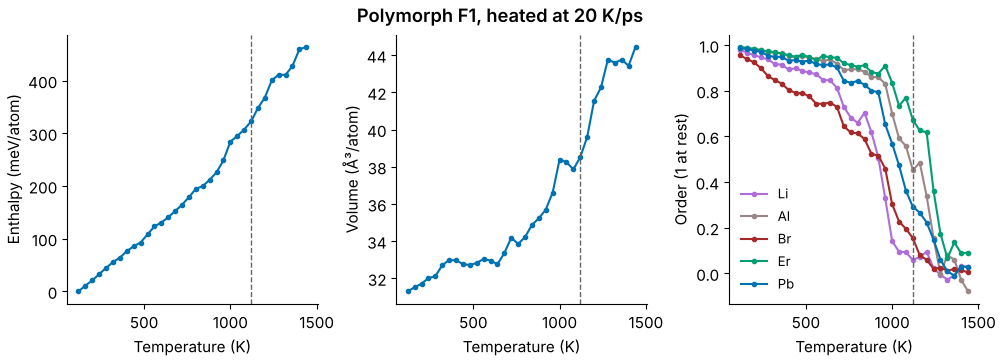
The enthalpy (from the first point), volume and each element's order as polymorph F1 is heated at 20 K/ps in the learned potential. The dashed line, at 1120 K, is where the order's mean over the atoms falls under 0.25 for good.

Heated at 20 K/ps, the crystal lost its order at about 1120 K, and all its atoms flowed from about 1240 K. A perfect crystal with no surface superheats at this rate, so it would melt below where it flowed.

Another run, with the order's mean over the atoms, and the least move among the elements:

| T (K) | Enthalpy (meV/atom) | V (Å³/atom) | Mean order | Move |
| --- | --- | --- | --- | --- |
| 120 | 0.0 | 31.315 | 0.97 | 0.00 |
| 160 | 11.4 | 31.509 | 0.95 | 0.00 |
| 200 | 24.1 | 31.857 | 0.94 | 0.00 |
| 240 | 32.8 | 31.987 | 0.93 | 0.00 |
| 280 | 43.0 | 32.423 | 0.91 | 0.00 |
| 320 | 58.1 | 32.379 | 0.89 | 0.00 |
| 360 | 68.7 | 32.316 | 0.87 | 0.00 |
| 400 | 77.4 | 32.544 | 0.87 | 0.01 |
| 440 | 85.6 | 32.595 | 0.85 | 0.01 |
| 480 | 97.5 | 32.922 | 0.84 | 0.01 |
| 520 | 111.4 | 33.429 | 0.80 | 0.02 |
| 560 | 118.5 | 33.591 | 0.80 | 0.01 |
| 600 | 134.4 | 33.624 | 0.77 | 0.03 |
| 640 | 144.9 | 34.016 | 0.74 | 0.03 |
| 680 | 149.2 | 34.259 | 0.73 | 0.02 |
| 720 | 159.1 | 34.014 | 0.74 | 0.04 |
| 760 | 181.7 | 33.700 | 0.70 | 0.02 |
| 800 | 186.6 | 34.316 | 0.69 | 0.03 |
| 840 | 205.5 | 34.866 | 0.68 | 0.02 |
| 880 | 208.9 | 34.499 | 0.65 | 0.05 |
| 920 | 230.5 | 35.220 | 0.52 | 0.21 |
| 960 | 251.9 | 35.869 | 0.49 | 0.19 |
| 1000 | 254.5 | 35.783 | 0.54 | 0.25 |
| 1040 | 284.2 | 37.052 | 0.35 | 0.71 |
| 1080 | 301.3 | 37.160 | 0.30 | 0.48 |
| 1120 | 320.5 | 37.335 | 0.17 | 1.31 |
| 1160 | 334.2 | 37.674 | 0.13 | 2.42 |
| 1200 | 358.4 | 38.603 | 0.07 | 1.02 |
| 1240 | 385.2 | 40.879 | 0.04 | 2.86 |
| 1280 | 395.9 | 42.278 | 0.03 | 4.69 |
| 1320 | 411.5 | 42.879 | 0.01 | 4.39 |
| 1360 | 431.7 | 43.662 | -0.02 | 8.75 |
| 1400 | 432.5 | 44.742 | 0.00 | 7.29 |
| 1440 | 458.3 | 45.470 | 0.00 | 5.86 |

Another run, with the order's mean over the atoms, and the least move among the elements:

| T (K) | Enthalpy (meV/atom) | V (Å³/atom) | Mean order | Move |
| --- | --- | --- | --- | --- |
| 120 | 0.0 | 31.402 | 0.97 | 0.00 |
| 160 | 9.7 | 31.728 | 0.95 | 0.00 |
| 200 | 20.9 | 31.532 | 0.94 | 0.00 |
| 240 | 33.5 | 31.743 | 0.92 | 0.00 |
| 280 | 45.1 | 32.012 | 0.91 | 0.00 |
| 320 | 53.2 | 32.001 | 0.90 | 0.00 |
| 360 | 67.8 | 32.314 | 0.87 | 0.01 |
| 400 | 74.5 | 32.452 | 0.87 | 0.01 |
| 440 | 85.6 | 32.669 | 0.84 | 0.01 |
| 480 | 100.7 | 32.564 | 0.83 | 0.01 |
| 520 | 108.3 | 32.934 | 0.81 | 0.01 |
| 560 | 116.0 | 33.271 | 0.80 | 0.01 |
| 600 | 125.1 | 33.370 | 0.79 | 0.01 |
| 640 | 136.3 | 33.140 | 0.78 | 0.01 |
| 680 | 151.4 | 33.701 | 0.76 | 0.01 |
| 720 | 171.2 | 33.966 | 0.71 | 0.02 |
| 760 | 173.9 | 34.093 | 0.71 | 0.01 |
| 800 | 188.9 | 34.547 | 0.69 | 0.03 |
| 840 | 199.3 | 34.653 | 0.65 | 0.02 |
| 880 | 215.4 | 34.642 | 0.62 | 0.05 |
| 920 | 228.1 | 35.159 | 0.60 | 0.02 |
| 960 | 240.4 | 35.565 | 0.63 | 0.06 |
| 1000 | 258.2 | 35.605 | 0.56 | 0.09 |
| 1040 | 276.2 | 36.067 | 0.49 | 0.09 |
| 1080 | 292.8 | 37.087 | 0.36 | 0.31 |
| 1120 | 314.8 | 38.103 | 0.33 | 0.20 |
| 1160 | 326.8 | 38.813 | 0.28 | 0.55 |
| 1200 | 365.8 | 39.208 | 0.19 | 0.92 |
| 1240 | 376.6 | 40.862 | 0.07 | 3.09 |
| 1280 | 387.3 | 41.936 | 0.06 | 2.35 |
| 1320 | 414.6 | 43.084 | 0.07 | 3.65 |
| 1360 | 419.6 | 44.415 | 0.05 | 4.15 |
| 1400 | 437.8 | 45.655 | 0.02 | 3.74 |
| 1440 | 473.7 | 46.782 | 0.02 | 3.38 |
| 1480 | 470.3 | 48.085 | 0.01 | 7.82 |
| 1520 | 499.1 | 49.642 | 0.00 | 10.70 |

Read in the same way, the runs give:

| Run | Order lost (K) | Flows (K) |
| --- | --- | --- |
| 1 | 1120 | 1240 |
| 2 | 1120 | 1240 |
| 3 | 1200 | 1240 |

Over 3 independent heating runs the order was lost at 1147 ± 27 K. That error is the runs' scatter, and leaves out the potential's own. It is the standard error of the mean, or half the step between rows if that is larger.

### The crystal beside its own melt

A second copy of the box was melted, and cooled to 880 K. That melt and the crystal were each followed there for 8 ps at zero pressure. The enthalpy is from the crystal at rest. Errors are from five blocks, and are doubled, since blocks so short are correlated.

|  | Enthalpy (meV/atom) | V (Å³/atom) |
| --- | --- | --- |
| Crystal | 257.1 ± 4.9 | 35.405 ± 0.384 |
| Melt | 327.2 ± 3.0 | 42.825 ± 0.525 |

So the heat of melting at that temperature is 327.2 − 257.1 = 70 ± 6 meV per atom, and the volume changes by 42.825/35.405 − 1 = 21%. A melt that is thick at that temperature may not have had time to settle, which those errors leave out.

A surface takes away the barrier to melting, so such a melt was stacked on a slab of the crystal 43.2 Å thick, cut across the a axis where that leaves the least dipole. That gave 702 atoms, 70.6 Å long, with two interfaces of 382 Å². Copies settled for 4 ps at each temperature and then ran for 40 ps at zero pressure. Melting takes up heat and freezing gives it out, so the enthalpy shows which side grows. The table has it in meV per atom, from the mean of each run's first three values.

| Time (ps) | 720 K | 810 K | 900 K | 990 K | 1080 K | 1160 K |
| --- | --- | --- | --- | --- | --- | --- |
| 1 | -1.2 | 0.6 | -2.7 | 1.8 | -4.5 | -6.2 |
| 3 | 2.8 | -3.6 | -1.2 | -3.2 | 3.1 | -1.0 |
| 5 | -1.6 | 2.9 | 3.9 | 1.4 | 1.4 | 7.2 |
| 7 | -0.6 | 8.6 | 9.1 | 5.3 | 1.8 | 9.6 |
| 9 | -4.5 | 4.5 | 5.8 | 6.2 | 7.6 | 4.7 |
| 11 | -7.6 | 6.5 | 0.6 | 11.1 | 20.9 | 12.5 |
| 13 | -8.1 | 6.8 | 4.7 | 12.4 | 15.8 | 14.7 |
| 15 | -7.4 | 5.3 | 6.1 | 11.1 | 8.6 | 21.4 |
| 17 | -6.1 | 7.8 | 16.6 | 11.1 | 11.3 | 20.6 |
| 19 | -4.3 | 4.8 | 12.1 | 11.1 | 17.9 | 21.7 |
| 21 | -6.2 | 8.3 | 18.9 | 15.5 | 25.3 | 21.4 |
| 23 | -2.8 | 3.1 | 23.1 | 20.1 | 24.3 | 24.5 |
| 25 | -1.5 | 3.9 | 14.5 | 21.7 | 20.9 | 22.0 |
| 27 | -0.8 | 12.4 | 16.0 | 25.5 | 26.6 | 26.8 |
| 29 | -0.4 | 4.3 | 19.9 | 22.2 | 18.8 | 27.7 |
| 31 | -3.7 | 7.4 | 24.9 | 20.9 | 23.8 | 32.4 |
| 33 | -6.7 | 14.7 | 18.3 | 21.3 | 18.8 | 20.0 |
| 35 | -4.5 | 14.9 | 18.7 | 24.2 | 16.6 | 23.6 |
| 37 | -0.8 | 10.6 | 15.6 | 23.6 | 10.7 | 33.6 |
| 39 | -4.1 | 4.7 | 17.8 | 27.1 | 15.3 | 28.7 |

The mean of the last three values, over the heat of melting of 70 meV per atom, is the run's rise, which is about the share of the box that melted between those times. It misses what melted sooner, so it can be small in a hot run whose slab has gone. Its error is from the scatter between successive values, taken 1.6 times since they are correlated. The table also gives the share of each element's atoms in the slab that ended within 1.5 Å of where they began, and the share of the melt's atoms within 0.7 Å of the crystal's lattice, carried on beyond its faces, at the start and at the end. A run melts if its rise is over 6% and over twice its error. If instead no element kept 30% of its places, its slab counts as gone, by melting while it settled, provided that a colder run melted. Otherwise it has only left its places, as sliding would do too. It grows if half the melt ends on the lattice, or if the enthalpy fell by 6% and the share on the lattice rose by 10 points, since a cold melt also gives out heat by relaxing.

| T (K) | Rise (%) | Li kept (%) | Al kept (%) | Br kept (%) | Er kept (%) | Pb kept (%) | Melt on the lattice (%) | Verdict |
| --- | --- | --- | --- | --- | --- | --- | --- | --- |
| 720 | -4 ± 3 | 53 | 92 | 81 | 94 | 75 | 2 to 2 | steady |
| 810 | 14 ± 6 | 6 | 50 | 50 | 69 | 42 | 1 to 3 | melts |
| 900 | 25 ± 6 | 0 | 22 | 6 | 14 | 6 | 2 to 2 | melts |
| 990 | 36 ± 4 | 0 | 3 | 2 | 3 | 3 | 1 to 1 | melts |
| 1080 | 20 ± 8 | 0 | 0 | 0 | 3 | 3 | 3 to 1 | melts |
| 1160 | 41 ± 7 | 0 | 0 | 1 | 6 | 0 | 3 to 3 | melts |

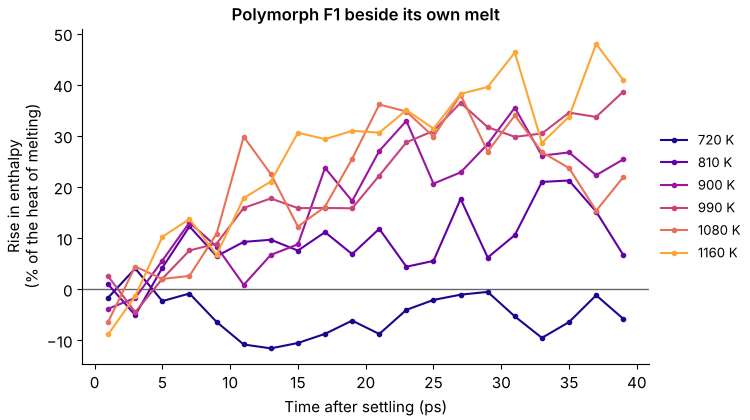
The enthalpy of a box of polymorph F1 and its melt against time, at 6 temperatures, from each run's start and as a share of the heat of melting. A rising line is melting, and a falling one is growth or a relaxing melt. A level line is a slab that neither melts nor grows, or one that has already gone.

Beside its own melt it melted from 810 K, and at 720 K did not clearly melt in 40 ps. It was never seen to grow, so the melting point may be well below 810 K, and below runs in which the slab stood. A complex crystal grows far more slowly than it melts, and a slab this thin can melt a little below the bulk. This is melting to a liquid of the same composition, and a real sample may first split into other compounds, which takes longer than any of these runs.

### Runs at fixed temperatures

Independent runs began from the crystal at rest. Each settled for 10 ps and was measured for 20 ps at zero pressure, and then ran for 20 ps in its mean cell with a weak thermostat, so that the vibrations are undisturbed. The temperatures were chosen from the runs above. The enthalpy is measured from the crystal at rest, and errors are from five blocks.

| T set (K) | T found (K) | Enthalpy (meV/atom) | V (Å³/atom) | a (Å) | b (Å) | c (Å) | α (°) | β (°) | γ (°) |
| --- | --- | --- | --- | --- | --- | --- | --- | --- | --- |
| 300 | 301 | 79.3 ± 0.9 | 32.117 ± 0.054 | 7.069 ± 0.009 | 7.446 ± 0.022 | 16.207 ± 0.048 | 84.16 ± 0.17 | 79.79 ± 0.15 | 89.64 ± 0.31 |
| 400 | 396 | 105.0 ± 1.3 | 32.597 ± 0.021 | 7.085 ± 0.013 | 7.589 ± 0.022 | 16.120 ± 0.034 | 84.27 ± 0.11 | 79.39 ± 0.14 | 89.36 ± 0.12 |
| 525 | 533 | 143.9 ± 1.7 | 33.441 ± 0.117 | 7.169 ± 0.013 | 7.673 ± 0.023 | 16.186 ± 0.042 | 84.17 ± 0.08 | 79.08 ± 0.13 | 89.99 ± 0.25 |
| 650 | 642 | 175.0 ± 1.4 | 33.883 ± 0.096 | 7.207 ± 0.023 | 7.553 ± 0.022 | 16.566 ± 0.031 | 83.14 ± 0.23 | 80.04 ± 0.36 | 90.97 ± 0.32 |
| 750 | 764 | 215.0 ± 2.7 | 34.868 ± 0.138 | 7.331 ± 0.017 | 7.616 ± 0.015 | 16.613 ± 0.057 | 83.82 ± 0.48 | 79.86 ± 0.18 | 91.36 ± 0.44 |

A run that is still changing shows a drift. These are successive tenths of each measured stretch, as the enthalpy in meV per atom and V in Å³ per atom.

| Tenth | 300 K | 400 K | 525 K | 650 K | 750 K |
| --- | --- | --- | --- | --- | --- |
| 1 | 78.6, 32.131 | 102.8, 32.642 | 138.2, 33.228 | 175.0, 34.263 | 217.2, 34.546 |
| 2 | 79.4, 31.839 | 109.1, 32.462 | 140.1, 33.439 | 176.4, 34.058 | 210.3, 34.763 |
| 3 | 80.1, 31.972 | 107.2, 32.837 | 143.7, 33.785 | 184.1, 33.927 | 211.6, 34.862 |
| 4 | 78.8, 32.227 | 106.5, 32.319 | 151.7, 33.714 | 174.6, 33.283 | 214.6, 34.827 |
| 5 | 79.1, 32.309 | 103.4, 32.673 | 150.2, 33.427 | 169.7, 33.833 | 230.9, 35.165 |
| 6 | 80.8, 32.322 | 105.1, 32.626 | 143.6, 33.489 | 172.0, 34.216 | 220.2, 35.635 |
| 7 | 81.6, 32.079 | 102.7, 32.651 | 137.2, 32.906 | 174.6, 34.064 | 209.7, 34.770 |
| 8 | 82.3, 32.099 | 97.6, 32.469 | 144.6, 33.222 | 174.3, 33.566 | 209.3, 34.806 |
| 9 | 77.3, 32.179 | 106.5, 32.622 | 145.8, 33.596 | 175.2, 33.712 | 210.7, 34.799 |
| 10 | 75.1, 32.015 | 109.1, 32.672 | 143.7, 33.604 | 174.0, 33.912 | 215.2, 34.502 |

Straight lines were put through the runs at 300, 400, 525, 650 and 750 K. They take the two coldest runs, and further ones for as long as the framework stands, no element diffuses and the relaxed frame stays within 3 meV per atom of the coldest's (below). A line's slope is Σ (T − T̄) y / Σ (T − T̄)², where T is the temperature found and Σ (T − T̄)² = 137667 K². With y = ln V, the volume's expansion is 23.889/137667 = 174 ± 9 × 10⁻⁶/K. The same for a, b and c gives 77 ± 10, 34 ± 29 and 66 ± 22 × 10⁻⁶/K. With y the enthalpy in meV, the heat capacity is 40106/137667 = 0.2913 meV/K per atom, or 3.38 ± 0.07 k. The errors are from the blocks' errors, or from the points' scatter about the line where that is larger. These are means over that range with classical nuclei, and a classical harmonic crystal has exactly 3 k.

### Whether it survives

The last frame of each run was relaxed at 0 K, cell and all. A crystal that only vibrated returns to its starting energy, one that gathered defects ends above it, and an end below it is a lower structure or distortion that this box can hold. The framework counts as standing if the order's mean over the atoms is over 0.2 and some element's is over 0.3.

| T (K) | Li order | Al order | Br order | Er order | Pb order | Mean order | Relaxed energy (meV/atom) | Relaxed V (Å³/atom) | Atoms off their sites |
| --- | --- | --- | --- | --- | --- | --- | --- | --- | --- |
| 300 | 0.92 | 0.97 | 0.86 | 0.97 | 0.95 | 0.89 | 0.0 | 31.019 | 0 |
| 400 | 0.89 | 0.95 | 0.81 | 0.97 | 0.93 | 0.85 | 0.0 | 31.022 | 0 |
| 525 | 0.86 | 0.94 | 0.76 | 0.95 | 0.92 | 0.81 | 0.0 | 31.025 | 0 |
| 650 | 0.81 | 0.93 | 0.71 | 0.94 | 0.89 | 0.76 | 0.0 | 31.025 | 0 |
| 750 | 0.74 | 0.88 | 0.59 | 0.89 | 0.83 | 0.66 | 1.6 | 31.039 | 1 Li |

The framework stood for 50 ps at 300, 400, 525, 650 and 750 K. Relaxed at 0 K, the last frame from 300, 400, 525 and 650 K returned to the starting structure. That from 750 K ended 1.6 meV per atom above the starting structure, with 1 atom more than 0.7 Å from any starting site of its element. Most Li atoms were at some time over 1 Å from their first site at 750 K, though no D was resolved. Wide swings, groups that turn or tilt, and a few hops can each do that. No element's own diffusion was resolved while the framework stood.

### Thermal motion

The atoms' paths were followed over the last 40 ps of each run.

The mean squared displacement of Li, in Å²:

| Time (ps) | 300 K | 400 K | 525 K | 650 K | 750 K |
| --- | --- | --- | --- | --- | --- |
| 0.05 | 0.185 | 0.241 | 0.311 | 0.370 | 0.457 |
| 0.10 | 0.260 | 0.349 | 0.478 | 0.602 | 0.811 |
| 0.15 | 0.243 | 0.340 | 0.507 | 0.678 | 1.004 |
| 0.25 | 0.308 | 0.417 | 0.625 | 0.870 | 1.370 |
| 0.45 | 0.356 | 0.492 | 0.742 | 1.060 | 1.815 |
| 0.75 | 0.344 | 0.477 | 0.715 | 1.062 | 2.051 |
| 1.35 | 0.335 | 0.475 | 0.724 | 1.090 | 2.294 |
| 2.30 | 0.316 | 0.442 | 0.668 | 0.981 | 2.350 |
| 4.00 | 0.344 | 0.455 | 0.729 | 0.984 | 2.586 |
| 6.00 | 0.355 | 0.473 | 0.674 | 0.910 | 2.689 |
| 8.00 | 0.323 | 0.431 | 0.680 | 1.034 | 2.670 |
| 10.00 | 0.336 | 0.452 | 0.736 | 0.991 | 2.564 |
| 12.00 | 0.325 | 0.423 | 0.727 | 1.059 | 2.500 |
| 14.00 | 0.352 | 0.498 | 0.714 | 0.960 | 2.464 |
| 16.00 | 0.349 | 0.447 | 0.691 | 0.977 | 2.938 |

The mean squared displacement of Al, in Å²:

| Time (ps) | 300 K | 400 K | 525 K | 650 K | 750 K |
| --- | --- | --- | --- | --- | --- |
| 0.05 | 0.026 | 0.037 | 0.051 | 0.059 | 0.073 |
| 0.10 | 0.046 | 0.062 | 0.080 | 0.097 | 0.118 |
| 0.15 | 0.077 | 0.106 | 0.138 | 0.169 | 0.205 |
| 0.25 | 0.118 | 0.162 | 0.209 | 0.264 | 0.319 |
| 0.45 | 0.182 | 0.257 | 0.341 | 0.441 | 0.561 |
| 0.75 | 0.185 | 0.279 | 0.381 | 0.507 | 0.682 |
| 1.35 | 0.148 | 0.217 | 0.331 | 0.437 | 0.684 |
| 2.30 | 0.136 | 0.187 | 0.276 | 0.373 | 0.575 |
| 4.00 | 0.160 | 0.221 | 0.314 | 0.397 | 0.599 |
| 6.00 | 0.163 | 0.230 | 0.283 | 0.351 | 0.554 |
| 8.00 | 0.152 | 0.206 | 0.289 | 0.380 | 0.553 |
| 10.00 | 0.141 | 0.219 | 0.330 | 0.386 | 0.614 |
| 12.00 | 0.144 | 0.222 | 0.292 | 0.414 | 0.550 |
| 14.00 | 0.160 | 0.217 | 0.305 | 0.396 | 0.571 |
| 16.00 | 0.139 | 0.213 | 0.329 | 0.334 | 0.610 |

The mean squared displacement of Br, in Å²:

| Time (ps) | 300 K | 400 K | 525 K | 650 K | 750 K |
| --- | --- | --- | --- | --- | --- |
| 0.05 | 0.022 | 0.029 | 0.037 | 0.046 | 0.056 |
| 0.10 | 0.069 | 0.090 | 0.119 | 0.145 | 0.177 |
| 0.15 | 0.115 | 0.151 | 0.201 | 0.247 | 0.305 |
| 0.25 | 0.183 | 0.241 | 0.329 | 0.408 | 0.516 |
| 0.45 | 0.235 | 0.322 | 0.459 | 0.590 | 0.788 |
| 0.75 | 0.229 | 0.326 | 0.477 | 0.629 | 0.893 |
| 1.35 | 0.198 | 0.282 | 0.438 | 0.577 | 0.910 |
| 2.30 | 0.182 | 0.246 | 0.375 | 0.498 | 0.790 |
| 4.00 | 0.209 | 0.278 | 0.410 | 0.528 | 0.823 |
| 6.00 | 0.212 | 0.281 | 0.385 | 0.497 | 0.775 |
| 8.00 | 0.197 | 0.268 | 0.391 | 0.508 | 0.789 |
| 10.00 | 0.188 | 0.268 | 0.420 | 0.508 | 0.845 |
| 12.00 | 0.199 | 0.272 | 0.400 | 0.528 | 0.763 |
| 14.00 | 0.208 | 0.272 | 0.404 | 0.527 | 0.774 |
| 16.00 | 0.196 | 0.280 | 0.415 | 0.490 | 0.850 |

The mean squared displacement of Er, in Å²:

| Time (ps) | 300 K | 400 K | 525 K | 650 K | 750 K |
| --- | --- | --- | --- | --- | --- |
| 0.05 | 0.011 | 0.014 | 0.018 | 0.022 | 0.027 |
| 0.10 | 0.031 | 0.040 | 0.055 | 0.066 | 0.082 |
| 0.15 | 0.051 | 0.066 | 0.090 | 0.108 | 0.137 |
| 0.25 | 0.096 | 0.121 | 0.166 | 0.199 | 0.254 |
| 0.45 | 0.149 | 0.185 | 0.258 | 0.312 | 0.412 |
| 0.75 | 0.155 | 0.201 | 0.293 | 0.357 | 0.513 |
| 1.35 | 0.129 | 0.169 | 0.244 | 0.304 | 0.533 |
| 2.30 | 0.108 | 0.135 | 0.215 | 0.270 | 0.465 |
| 4.00 | 0.148 | 0.179 | 0.234 | 0.295 | 0.459 |
| 6.00 | 0.137 | 0.176 | 0.219 | 0.270 | 0.436 |
| 8.00 | 0.130 | 0.157 | 0.228 | 0.280 | 0.434 |
| 10.00 | 0.108 | 0.147 | 0.233 | 0.292 | 0.500 |
| 12.00 | 0.120 | 0.156 | 0.234 | 0.291 | 0.429 |
| 14.00 | 0.138 | 0.184 | 0.221 | 0.276 | 0.451 |
| 16.00 | 0.140 | 0.159 | 0.255 | 0.263 | 0.501 |

The mean squared displacement of Pb, in Å²:

| Time (ps) | 300 K | 400 K | 525 K | 650 K | 750 K |
| --- | --- | --- | --- | --- | --- |
| 0.05 | 0.009 | 0.012 | 0.016 | 0.019 | 0.023 |
| 0.10 | 0.032 | 0.042 | 0.055 | 0.067 | 0.081 |
| 0.15 | 0.061 | 0.081 | 0.108 | 0.132 | 0.158 |
| 0.25 | 0.125 | 0.167 | 0.223 | 0.278 | 0.337 |
| 0.45 | 0.216 | 0.294 | 0.403 | 0.524 | 0.658 |
| 0.75 | 0.256 | 0.370 | 0.528 | 0.731 | 0.963 |
| 1.35 | 0.171 | 0.265 | 0.435 | 0.617 | 0.987 |
| 2.30 | 0.165 | 0.224 | 0.334 | 0.480 | 0.795 |
| 4.00 | 0.199 | 0.264 | 0.388 | 0.528 | 0.836 |
| 6.00 | 0.207 | 0.267 | 0.368 | 0.504 | 0.808 |
| 8.00 | 0.176 | 0.245 | 0.363 | 0.527 | 0.825 |
| 10.00 | 0.166 | 0.243 | 0.402 | 0.519 | 0.922 |
| 12.00 | 0.190 | 0.252 | 0.390 | 0.512 | 0.786 |
| 14.00 | 0.204 | 0.247 | 0.393 | 0.496 | 0.769 |
| 16.00 | 0.185 | 0.250 | 0.396 | 0.531 | 0.891 |

U is the variance of an atom's position along one direction, for the atoms that kept to one site, with their mean position over each picosecond within 1 Å of it, and B = 8π²U is the thermal factor that diffraction would measure. Their errors are from the scatter among copies of one site, and from how far the run was off its temperature, and are doubled, since the copies don't move independently. The counts and the furthest move compare an atom's mean position in the last picosecond with that in the first, so they leave out vibration and fast turning. D is a sixth of the slope of the mean squared displacement, between a tenth and four tenths of the run. It is resolved if it's over three times its error, from resampling the atoms, and ten atoms went beyond 2 Å, or if it's over twice its error and five went beyond 6 Å. The element then diffuses if two went beyond 6 Å, and otherwise D is an upper limit. Short of that, it changes place if any atom went beyond 2 Å, and strays if over a quarter of its atoms didn't keep to one site. Otherwise it vibrates, off its site if half its atoms ended over 0.5 Å from any.

| T (K) | Element | Atoms | Kept one site | Median from a site (Å) | U (Å²) | B (Å²) | Over 2 Å | Over 6 Å | Furthest (Å) | D (cm²/s) | Verdict |
| --- | --- | --- | --- | --- | --- | --- | --- | --- | --- | --- | --- |
| 300 | Li | 18 | 18 | 0.10 | 0.0542 ± 0.0014 | 4.28 ± 0.11 | 0 | 0 | 0.4 | not resolved | vibrates |
| 300 | Al | 18 | 18 | 0.09 | 0.0246 ± 0.0009 | 1.94 ± 0.07 | 0 | 0 | 0.3 | not resolved | vibrates |
| 300 | Br | 162 | 162 | 0.11 | 0.0324 ± 0.0005 | 2.56 ± 0.04 | 0 | 0 | 0.4 | not resolved | vibrates |
| 300 | Er | 18 | 18 | 0.10 | 0.0205 ± 0.0009 | 1.62 ± 0.07 | 0 | 0 | 0.2 | not resolved | vibrates |
| 300 | Pb | 18 | 18 | 0.10 | 0.0300 ± 0.0014 | 2.37 ± 0.11 | 0 | 0 | 0.4 | not resolved | vibrates |
| 400 | Li | 18 | 17 | 0.12 | 0.0750 ± 0.0033 | 5.92 ± 0.26 | 0 | 0 | 0.4 | not resolved | vibrates |
| 400 | Al | 18 | 18 | 0.13 | 0.0357 ± 0.0019 | 2.82 ± 0.15 | 0 | 0 | 0.4 | not resolved | vibrates |
| 400 | Br | 162 | 162 | 0.16 | 0.0453 ± 0.0012 | 3.58 ± 0.10 | 0 | 0 | 0.6 | not resolved | vibrates |
| 400 | Er | 18 | 18 | 0.14 | 0.0265 ± 0.0009 | 2.09 ± 0.07 | 0 | 0 | 0.4 | not resolved | vibrates |
| 400 | Pb | 18 | 18 | 0.18 | 0.0434 ± 0.0032 | 3.42 ± 0.25 | 0 | 0 | 0.5 | not resolved | vibrates |
| 525 | Li | 18 | 18 | 0.16 | 0.1152 ± 0.0058 | 9.10 ± 0.45 | 0 | 0 | 0.8 | not resolved | vibrates |
| 525 | Al | 18 | 18 | 0.12 | 0.0502 ± 0.0025 | 3.96 ± 0.20 | 0 | 0 | 0.4 | not resolved | vibrates |
| 525 | Br | 162 | 162 | 0.17 | 0.0669 ± 0.0024 | 5.28 ± 0.19 | 0 | 0 | 0.6 | not resolved | vibrates |
| 525 | Er | 18 | 18 | 0.14 | 0.0384 ± 0.0017 | 3.03 ± 0.13 | 0 | 0 | 0.3 | not resolved | vibrates |
| 525 | Pb | 18 | 17 | 0.20 | 0.0627 ± 0.0047 | 4.95 ± 0.37 | 0 | 0 | 0.5 | not resolved | vibrates |
| 650 | Li | 18 | 14 | 0.20 | 0.1649 ± 0.0077 | 13.02 ± 0.60 | 0 | 0 | 0.6 | not resolved | vibrates |
| 650 | Al | 18 | 18 | 0.19 | 0.0663 ± 0.0033 | 5.24 ± 0.26 | 0 | 0 | 0.5 | not resolved | vibrates |
| 650 | Br | 162 | 162 | 0.21 | 0.0882 ± 0.0025 | 6.96 ± 0.20 | 0 | 0 | 0.7 | not resolved | vibrates |
| 650 | Er | 18 | 18 | 0.12 | 0.0476 ± 0.0023 | 3.76 ± 0.18 | 0 | 0 | 0.4 | not resolved | vibrates |
| 650 | Pb | 18 | 17 | 0.25 | 0.0881 ± 0.0056 | 6.95 ± 0.45 | 0 | 0 | 0.6 | not resolved | vibrates |
| 750 | Li | 18 | 1 | 0.34 | none | none | 4 | 0 | 3.8 | not resolved | changes place |
| 750 | Al | 18 | 18 | 0.32 | 0.0971 ± 0.0049 | 7.67 ± 0.39 | 0 | 0 | 0.6 | not resolved | vibrates |
| 750 | Br | 162 | 142 | 0.34 | 0.1274 ± 0.0049 | 10.06 ± 0.38 | 0 | 0 | 1.0 | not resolved | vibrates |
| 750 | Er | 18 | 18 | 0.34 | 0.0743 ± 0.0040 | 5.87 ± 0.32 | 0 | 0 | 0.6 | not resolved | vibrates |
| 750 | Pb | 18 | 10 | 0.34 | 0.1248 ± 0.0113 | 9.85 ± 0.89 | 0 | 0 | 1.2 | not resolved | strays |

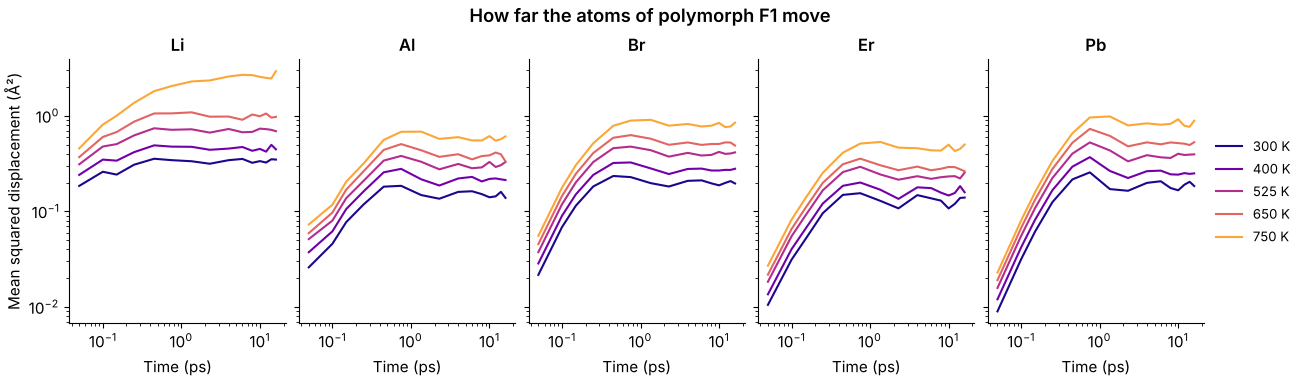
Each element's mean squared displacement against time in polymorph F1, with no defects put in. A level line is bounded motion, such as vibration or a group's turning, and one that keeps rising is hopping, diffusion or the sliding of layers or chains.

### Radial distributions

g(r) is the density of one element's atoms at a distance r from another's, over their mean density. It was gathered in the mean cell in steps of 0.05 Å, and is printed in steps of 0.1 Å from the first that isn't empty.

At 300 K:

| r (Å) | Li–Li | Li–Al | Li–Br | Li–Er | Li–Pb | Al–Al | Al–Br | Al–Er | Al–Pb | Br–Br | Br–Er | Br–Pb | Er–Er | Er–Pb | Pb–Pb |
| --- | --- | --- | --- | --- | --- | --- | --- | --- | --- | --- | --- | --- | --- | --- | --- |
| 2.15 | 0 | 0 | 0 | 0 | 0 | 0 | 0.47 | 0 | 0 | 0 | 0 | 0 | 0 | 0 | 0 |
| 2.25 | 0 | 0 | 0.10 | 0 | 0 | 0 | 12.18 | 0 | 0 | 0 | 0 | 0 | 0 | 0 | 0 |
| 2.35 | 0 | 0 | 0.71 | 0 | 0 | 0 | 13.58 | 0 | 0 | 0 | 0 | 0 | 0 | 0 | 0 |
| 2.45 | 0 | 0 | 2.66 | 0 | 0 | 0 | 1.45 | 0 | 0 | 0 | 0 | 0 | 0 | 0 | 0 |
| 2.55 | 0 | 0 | 4.11 | 0 | 0 | 0 | 0.02 | 0 | 0 | 0 | 0.32 | 0.04 | 0 | 0 | 0 |
| 2.65 | 0 | 0 | 4.94 | 0 | 0 | 0 | 0 | 0 | 0 | 0 | 4.88 | 0.81 | 0 | 0 | 0 |
| 2.75 | 0 | 0 | 4.38 | 0 | 0 | 0 | 0 | 0 | 0 | 0 | 12.37 | 3.23 | 0 | 0 | 0 |
| 2.85 | 0 | 0 | 3.15 | 0 | 0 | 0 | 0 | 0 | 0 | 0 | 8.51 | 3.75 | 0 | 0 | 0 |
| 2.95 | 0 | 0 | 2.59 | 0 | 0 | 0 | 0 | 0 | 0 | 0 | 2.23 | 2.93 | 0 | 0 | 0 |
| 3.05 | 0 | 0 | 1.85 | 0 | 0 | 0 | 0 | 0 | 0 | 0 | 0.30 | 3.03 | 0 | 0 | 0 |
| 3.15 | 0.07 | 0.04 | 1.22 | 0 | 0 | 0 | 0 | 0 | 0 | 0 | 0.03 | 2.74 | 0 | 0 | 0 |
| 3.25 | 0.70 | 0 | 0.98 | 0.14 | 0 | 0 | 0 | 0 | 0 | 0 | 0 | 2.29 | 0 | 0 | 0 |
| 3.35 | 1.25 | 0.13 | 0.64 | 0.07 | 0.13 | 0 | 0 | 0 | 0 | 0.04 | 0 | 1.88 | 0 | 0 | 0 |
| 3.45 | 2.60 | 0.59 | 0.42 | 0.81 | 0.28 | 0 | 0.01 | 0 | 0.19 | 0.22 | 0 | 1.64 | 0 | 0 | 0 |
| 3.55 | 3.68 | 1.23 | 0.22 | 2.14 | 0.91 | 0 | 0.01 | 0 | 0.87 | 0.87 | 0 | 1.26 | 0 | 0 | 0 |
| 3.65 | 5.55 | 2.02 | 0.15 | 2.60 | 2.02 | 0 | 0.04 | 0 | 4.31 | 2.23 | 0 | 0.96 | 0 | 0 | 0 |
| 3.75 | 7.36 | 1.60 | 0.08 | 3.70 | 3.14 | 0 | 0.14 | 0 | 9.69 | 3.71 | 0 | 0.67 | 0.05 | 0.11 | 0 |
| 3.85 | 5.48 | 2.34 | 0.03 | 3.74 | 3.01 | 0 | 0.31 | 0 | 12.55 | 4.22 | 0 | 0.47 | 0.20 | 0.25 | 0 |
| 3.95 | 5.92 | 1.68 | 0.02 | 3.43 | 3.55 | 0 | 0.43 | 0 | 9.85 | 4.03 | 0 | 0.36 | 2.45 | 1.23 | 0 |
| 4.05 | 5.18 | 0.84 | 0.01 | 4.70 | 3.67 | 0 | 0.76 | 0 | 4.56 | 3.39 | 0 | 0.24 | 11.53 | 2.90 | 0 |
| 4.15 | 3.00 | 0.52 | 0.05 | 4.74 | 3.82 | 0 | 0.82 | 0 | 1.94 | 2.61 | 0 | 0.35 | 14.37 | 3.28 | 0 |
| 4.25 | 2.38 | 0.27 | 0.11 | 4.66 | 3.41 | 0 | 0.71 | 0 | 0.49 | 1.91 | 0.01 | 0.42 | 8.09 | 1.70 | 0 |
| 4.35 | 1.10 | 0.16 | 0.17 | 3.76 | 2.75 | 0 | 0.68 | 0 | 0.39 | 1.24 | 0.03 | 0.53 | 1.88 | 0.38 | 0 |
| 4.45 | 0.26 | 0.02 | 0.34 | 2.63 | 1.79 | 0 | 0.67 | 0 | 0.58 | 0.79 | 0.09 | 0.57 | 0.23 | 0 | 0 |
| 4.55 | 0.25 | 0.04 | 0.60 | 1.54 | 0.78 | 0 | 0.82 | 0 | 1.66 | 0.55 | 0.24 | 0.72 | 0 | 0 | 0 |
| 4.65 | 0.07 | 0 | 0.91 | 0.96 | 0.48 | 0 | 1.10 | 0 | 2.08 | 0.37 | 0.62 | 0.62 | 0 | 0 | 0 |
| 4.75 | 0.03 | 0 | 1.22 | 0.31 | 0.25 | 0 | 1.39 | 0 | 2.81 | 0.28 | 1.00 | 0.77 | 0 | 0 | 0 |
| 4.85 | 0.03 | 0.02 | 1.46 | 0.13 | 0.09 | 0.03 | 1.41 | 0 | 2.75 | 0.23 | 1.58 | 0.98 | 0 | 0 | 0 |
| 4.95 | 0.03 | 0.01 | 1.72 | 0.05 | 0.03 | 0.06 | 1.38 | 0 | 2.17 | 0.21 | 2.03 | 1.14 | 0 | 0 | 0 |
| 5.05 | 0 | 0.01 | 1.79 | 0.03 | 0.01 | 0.35 | 1.15 | 0 | 1.07 | 0.24 | 2.14 | 1.22 | 0 | 0 | 0 |
| 5.15 | 0 | 0.07 | 1.68 | 0.01 | 0.01 | 1.14 | 0.97 | 0 | 0.53 | 0.26 | 2.05 | 1.24 | 0 | 0 | 0 |
| 5.25 | 0 | 0.11 | 1.51 | 0.03 | 0.01 | 2.01 | 0.85 | 0 | 0.30 | 0.36 | 1.85 | 0.98 | 0 | 0 | 0 |
| 5.35 | 0 | 0.25 | 1.34 | 0 | 0 | 2.22 | 0.98 | 0 | 0.06 | 0.53 | 1.55 | 0.82 | 0 | 0 | 0.10 |
| 5.45 | 0 | 0.29 | 1.05 | 0.02 | 0 | 2.04 | 1.07 | 0 | 0.05 | 0.78 | 1.35 | 0.73 | 0 | 0 | 0.27 |
| 5.55 | 0 | 0.65 | 0.93 | 0.05 | 0 | 1.68 | 1.28 | 0 | 0.01 | 0.94 | 0.86 | 0.74 | 0 | 0 | 0.45 |
| 5.65 | 0 | 0.51 | 0.81 | 0.14 | 0 | 0.95 | 1.47 | 0 | 0.01 | 0.86 | 0.62 | 0.72 | 0 | 0.01 | 1.09 |
| 5.75 | 0 | 0.81 | 0.67 | 0.17 | 0.01 | 0.80 | 1.58 | 0.02 | 0 | 0.74 | 0.42 | 0.80 | 0 | 0.01 | 1.50 |
| 5.85 | 0 | 0.66 | 0.69 | 0.37 | 0.10 | 0.22 | 1.74 | 0 | 0 | 0.67 | 0.31 | 0.94 | 0 | 0.01 | 1.53 |
| 5.95 | 0 | 0.90 | 0.86 | 0.46 | 0.14 | 0.27 | 1.79 | 0.07 | 0 | 0.68 | 0.37 | 1.01 | 0 | 0.05 | 1.63 |

At 400 K:

| r (Å) | Li–Li | Li–Al | Li–Br | Li–Er | Li–Pb | Al–Al | Al–Br | Al–Er | Al–Pb | Br–Br | Br–Er | Br–Pb | Er–Er | Er–Pb | Pb–Pb |
| --- | --- | --- | --- | --- | --- | --- | --- | --- | --- | --- | --- | --- | --- | --- | --- |
| 2.15 | 0 | 0 | 0.01 | 0 | 0 | 0 | 0.82 | 0 | 0 | 0 | 0 | 0 | 0 | 0 | 0 |
| 2.25 | 0 | 0 | 0.28 | 0 | 0 | 0 | 11.99 | 0 | 0 | 0 | 0 | 0 | 0 | 0 | 0 |
| 2.35 | 0 | 0 | 1.04 | 0 | 0 | 0 | 12.50 | 0 | 0 | 0 | 0 | 0 | 0 | 0 | 0 |
| 2.45 | 0 | 0 | 2.87 | 0 | 0 | 0 | 2.55 | 0 | 0 | 0 | 0 | 0 | 0 | 0 | 0 |
| 2.55 | 0 | 0 | 4.23 | 0 | 0 | 0 | 0.16 | 0 | 0 | 0 | 0.66 | 0.12 | 0 | 0 | 0 |
| 2.65 | 0 | 0 | 4.31 | 0 | 0 | 0 | 0.01 | 0 | 0 | 0 | 5.15 | 0.95 | 0 | 0 | 0 |
| 2.75 | 0 | 0 | 3.77 | 0 | 0 | 0 | 0 | 0 | 0 | 0 | 11.79 | 3.16 | 0 | 0 | 0 |
| 2.85 | 0 | 0 | 3.09 | 0 | 0 | 0 | 0 | 0 | 0 | 0 | 8.23 | 3.61 | 0 | 0 | 0 |
| 2.95 | 0 | 0 | 2.40 | 0 | 0 | 0 | 0 | 0 | 0 | 0 | 2.59 | 2.98 | 0 | 0 | 0 |
| 3.05 | 0.16 | 0 | 1.92 | 0 | 0 | 0 | 0 | 0 | 0 | 0 | 0.50 | 2.97 | 0 | 0 | 0 |
| 3.15 | 0.07 | 0.04 | 1.44 | 0 | 0.04 | 0 | 0 | 0 | 0 | 0 | 0.11 | 2.64 | 0 | 0 | 0 |
| 3.25 | 0.64 | 0.11 | 1.14 | 0.14 | 0 | 0 | 0 | 0 | 0 | 0.02 | 0 | 2.12 | 0 | 0 | 0 |
| 3.35 | 1.93 | 0.10 | 0.74 | 0.20 | 0.16 | 0 | 0 | 0 | 0 | 0.07 | 0 | 1.96 | 0 | 0 | 0 |
| 3.45 | 2.58 | 0.56 | 0.39 | 1.13 | 0.66 | 0 | 0.01 | 0 | 0.40 | 0.33 | 0 | 1.66 | 0 | 0 | 0 |
| 3.55 | 3.69 | 1.16 | 0.30 | 1.60 | 1.09 | 0 | 0.03 | 0 | 1.16 | 1.08 | 0 | 1.28 | 0 | 0 | 0 |
| 3.65 | 4.83 | 1.63 | 0.24 | 2.68 | 2.21 | 0 | 0.05 | 0 | 3.79 | 2.35 | 0 | 1.01 | 0 | 0.03 | 0 |
| 3.75 | 5.70 | 1.87 | 0.12 | 3.80 | 2.29 | 0 | 0.12 | 0 | 8.75 | 3.42 | 0 | 0.69 | 0 | 0.11 | 0 |
| 3.85 | 6.68 | 2.20 | 0.11 | 3.87 | 3.18 | 0 | 0.31 | 0 | 11.48 | 3.88 | 0 | 0.59 | 0.60 | 0.38 | 0 |
| 3.95 | 5.68 | 1.42 | 0.05 | 3.70 | 3.22 | 0 | 0.39 | 0 | 9.19 | 3.78 | 0 | 0.47 | 3.39 | 1.39 | 0 |
| 4.05 | 4.53 | 1.10 | 0.06 | 4.11 | 3.52 | 0 | 0.75 | 0 | 5.79 | 3.07 | 0 | 0.34 | 9.67 | 2.92 | 0 |
| 4.15 | 2.88 | 0.65 | 0.07 | 5.07 | 3.58 | 0 | 0.72 | 0 | 2.49 | 2.59 | 0 | 0.39 | 13.58 | 2.81 | 0 |
| 4.25 | 2.33 | 0.29 | 0.14 | 3.88 | 3.46 | 0 | 0.69 | 0 | 1.52 | 1.95 | 0.01 | 0.41 | 8.48 | 1.74 | 0 |
| 4.35 | 1.94 | 0.24 | 0.26 | 3.22 | 2.67 | 0 | 0.68 | 0 | 0.65 | 1.42 | 0.03 | 0.47 | 2.82 | 0.52 | 0 |
| 4.45 | 0.64 | 0.11 | 0.45 | 3.12 | 1.82 | 0 | 0.79 | 0 | 0.98 | 1.00 | 0.13 | 0.59 | 0.57 | 0.09 | 0 |
| 4.55 | 0.44 | 0.05 | 0.63 | 1.90 | 1.16 | 0 | 0.85 | 0 | 1.79 | 0.71 | 0.27 | 0.64 | 0.11 | 0 | 0 |
| 4.65 | 0.14 | 0 | 0.86 | 1.08 | 0.68 | 0 | 1.02 | 0 | 2.16 | 0.49 | 0.63 | 0.67 | 0 | 0 | 0 |
| 4.75 | 0.03 | 0 | 1.15 | 0.43 | 0.40 | 0 | 1.14 | 0 | 2.34 | 0.35 | 1.05 | 0.81 | 0 | 0 | 0 |
| 4.85 | 0.16 | 0 | 1.39 | 0.35 | 0.16 | 0.16 | 1.21 | 0 | 2.42 | 0.29 | 1.42 | 0.86 | 0 | 0 | 0 |
| 4.95 | 0.06 | 0.05 | 1.57 | 0.14 | 0.08 | 0.27 | 1.23 | 0 | 1.67 | 0.24 | 1.83 | 1.02 | 0 | 0 | 0 |
| 5.05 | 0.06 | 0.09 | 1.58 | 0.01 | 0.01 | 0.38 | 1.05 | 0 | 1.27 | 0.24 | 1.98 | 1.12 | 0 | 0 | 0 |
| 5.15 | 0.03 | 0.08 | 1.53 | 0 | 0.03 | 0.79 | 1.04 | 0 | 0.72 | 0.26 | 1.98 | 1.13 | 0 | 0 | 0 |
| 5.25 | 0 | 0.12 | 1.40 | 0.05 | 0 | 1.68 | 1.04 | 0 | 0.42 | 0.37 | 1.85 | 1.02 | 0 | 0 | 0.05 |
| 5.35 | 0.03 | 0.27 | 1.22 | 0 | 0.03 | 1.75 | 0.99 | 0 | 0.20 | 0.49 | 1.49 | 0.88 | 0 | 0 | 0.23 |
| 5.45 | 0 | 0.37 | 1.18 | 0.03 | 0 | 1.77 | 1.20 | 0 | 0.05 | 0.71 | 1.24 | 0.84 | 0 | 0 | 0.30 |
| 5.55 | 0 | 0.41 | 1.02 | 0.10 | 0.04 | 1.70 | 1.26 | 0 | 0.06 | 0.84 | 1.06 | 0.69 | 0 | 0 | 0.63 |
| 5.65 | 0 | 0.43 | 0.89 | 0.13 | 0.02 | 1.18 | 1.58 | 0 | 0.05 | 0.81 | 0.73 | 0.75 | 0 | 0 | 1.05 |
| 5.75 | 0.02 | 0.56 | 0.86 | 0.19 | 0.03 | 0.89 | 1.59 | 0.01 | 0 | 0.73 | 0.57 | 0.84 | 0 | 0 | 1.18 |
| 5.85 | 0 | 0.66 | 0.88 | 0.35 | 0.15 | 0.48 | 1.80 | 0.09 | 0.01 | 0.69 | 0.46 | 0.89 | 0 | 0.05 | 1.18 |
| 5.95 | 0.02 | 0.87 | 0.91 | 0.57 | 0.11 | 0.80 | 1.71 | 0.11 | 0 | 0.70 | 0.52 | 1.03 | 0 | 0.06 | 1.55 |

At 525 K:

| r (Å) | Li–Li | Li–Al | Li–Br | Li–Er | Li–Pb | Al–Al | Al–Br | Al–Er | Al–Pb | Br–Br | Br–Er | Br–Pb | Er–Er | Er–Pb | Pb–Pb |
| --- | --- | --- | --- | --- | --- | --- | --- | --- | --- | --- | --- | --- | --- | --- | --- |
| 2.05 | 0 | 0 | 0 | 0 | 0 | 0 | 0.02 | 0 | 0 | 0 | 0 | 0 | 0 | 0 | 0 |
| 2.15 | 0 | 0 | 0.05 | 0 | 0 | 0 | 1.70 | 0 | 0 | 0 | 0 | 0 | 0 | 0 | 0 |
| 2.25 | 0 | 0 | 0.30 | 0 | 0 | 0 | 11.33 | 0 | 0 | 0 | 0 | 0 | 0 | 0 | 0 |
| 2.35 | 0 | 0 | 1.42 | 0 | 0 | 0 | 11.55 | 0 | 0 | 0 | 0 | 0 | 0 | 0 | 0 |
| 2.45 | 0 | 0 | 3.08 | 0 | 0 | 0 | 3.64 | 0 | 0 | 0 | 0.01 | 0 | 0 | 0 | 0 |
| 2.55 | 0 | 0 | 4.27 | 0 | 0 | 0 | 0.43 | 0 | 0 | 0 | 0.84 | 0.17 | 0 | 0 | 0 |
| 2.65 | 0 | 0 | 3.84 | 0 | 0 | 0 | 0.02 | 0 | 0 | 0 | 5.35 | 1.35 | 0 | 0 | 0 |
| 2.75 | 0.10 | 0 | 3.53 | 0 | 0 | 0 | 0 | 0 | 0 | 0 | 10.83 | 2.96 | 0 | 0 | 0 |
| 2.85 | 0 | 0 | 2.93 | 0 | 0 | 0 | 0 | 0 | 0 | 0 | 8.07 | 3.47 | 0 | 0 | 0 |
| 2.95 | 0.18 | 0 | 2.14 | 0 | 0 | 0 | 0 | 0 | 0 | 0 | 3.42 | 3.07 | 0 | 0 | 0 |
| 3.05 | 0.50 | 0 | 1.73 | 0 | 0 | 0 | 0 | 0 | 0 | 0 | 0.86 | 2.75 | 0 | 0 | 0 |
| 3.15 | 1.17 | 0.11 | 1.32 | 0.04 | 0 | 0 | 0 | 0 | 0 | 0 | 0.20 | 2.54 | 0 | 0 | 0 |
| 3.25 | 0.80 | 0.15 | 1.10 | 0.25 | 0.04 | 0 | 0 | 0 | 0 | 0.04 | 0.04 | 2.22 | 0 | 0 | 0 |
| 3.35 | 2.19 | 0.34 | 0.82 | 0.38 | 0.27 | 0 | 0.01 | 0 | 0.17 | 0.15 | 0.01 | 1.91 | 0 | 0 | 0 |
| 3.45 | 2.91 | 0.39 | 0.70 | 1.16 | 0.71 | 0 | 0.01 | 0 | 0.35 | 0.50 | 0 | 1.59 | 0 | 0 | 0 |
| 3.55 | 3.48 | 1.31 | 0.43 | 1.89 | 1.37 | 0 | 0.01 | 0 | 1.61 | 1.22 | 0 | 1.24 | 0 | 0 | 0 |
| 3.65 | 5.25 | 1.62 | 0.43 | 2.44 | 1.82 | 0 | 0.07 | 0 | 3.94 | 2.26 | 0 | 0.95 | 0 | 0.03 | 0 |
| 3.75 | 4.31 | 1.67 | 0.19 | 3.28 | 2.40 | 0 | 0.14 | 0 | 6.44 | 3.07 | 0 | 0.81 | 0.33 | 0.11 | 0 |
| 3.85 | 4.03 | 1.46 | 0.19 | 3.78 | 3.32 | 0 | 0.25 | 0 | 8.29 | 3.51 | 0 | 0.62 | 1.18 | 0.52 | 0 |
| 3.95 | 4.04 | 1.38 | 0.15 | 3.62 | 2.90 | 0 | 0.36 | 0 | 9.07 | 3.39 | 0 | 0.49 | 3.43 | 1.43 | 0 |
| 4.05 | 4.46 | 0.96 | 0.13 | 4.03 | 3.39 | 0 | 0.55 | 0 | 6.87 | 2.93 | 0.01 | 0.47 | 8.18 | 2.18 | 0 |
| 4.15 | 3.53 | 0.69 | 0.20 | 4.02 | 3.19 | 0 | 0.63 | 0 | 4.36 | 2.51 | 0.01 | 0.49 | 10.49 | 2.87 | 0 |
| 4.25 | 2.47 | 0.45 | 0.21 | 3.43 | 2.85 | 0 | 0.71 | 0 | 2.75 | 2.02 | 0.02 | 0.48 | 8.79 | 1.79 | 0 |
| 4.35 | 2.12 | 0.55 | 0.31 | 3.68 | 2.41 | 0 | 0.70 | 0 | 1.28 | 1.53 | 0.08 | 0.50 | 4.97 | 0.82 | 0 |
| 4.45 | 1.63 | 0.17 | 0.45 | 3.11 | 1.95 | 0 | 0.77 | 0 | 1.13 | 1.20 | 0.15 | 0.56 | 1.83 | 0.23 | 0 |
| 4.55 | 1.00 | 0.20 | 0.66 | 2.53 | 1.39 | 0 | 0.86 | 0 | 1.54 | 0.90 | 0.29 | 0.64 | 0.60 | 0.11 | 0 |
| 4.65 | 0.39 | 0.14 | 0.90 | 1.35 | 1.21 | 0 | 0.90 | 0 | 1.78 | 0.65 | 0.57 | 0.69 | 0 | 0.05 | 0 |
| 4.75 | 0.34 | 0.07 | 1.06 | 0.85 | 0.51 | 0.03 | 1.10 | 0 | 2.27 | 0.50 | 0.91 | 0.72 | 0 | 0 | 0 |
| 4.85 | 0.39 | 0.02 | 1.23 | 0.46 | 0.43 | 0.03 | 1.06 | 0 | 2.01 | 0.41 | 1.21 | 0.82 | 0 | 0 | 0 |
| 4.95 | 0.19 | 0.05 | 1.42 | 0.27 | 0.28 | 0.12 | 1.17 | 0 | 1.77 | 0.32 | 1.56 | 0.93 | 0 | 0 | 0 |
| 5.05 | 0.09 | 0.11 | 1.36 | 0.18 | 0.06 | 0.54 | 1.12 | 0 | 1.37 | 0.30 | 1.78 | 1.00 | 0 | 0 | 0.03 |
| 5.15 | 0.17 | 0.04 | 1.37 | 0.17 | 0.09 | 0.55 | 1.11 | 0 | 1.02 | 0.32 | 1.86 | 1.00 | 0 | 0 | 0 |
| 5.25 | 0 | 0.18 | 1.39 | 0.06 | 0.06 | 1.06 | 1.05 | 0 | 0.67 | 0.38 | 1.83 | 1.08 | 0 | 0 | 0 |
| 5.35 | 0 | 0.21 | 1.23 | 0.04 | 0.05 | 1.48 | 1.01 | 0 | 0.38 | 0.49 | 1.57 | 1.01 | 0 | 0 | 0.03 |
| 5.45 | 0 | 0.28 | 1.26 | 0.10 | 0.06 | 1.24 | 1.11 | 0 | 0.30 | 0.65 | 1.37 | 0.88 | 0 | 0 | 0.23 |
| 5.55 | 0.02 | 0.25 | 1.05 | 0.12 | 0.06 | 1.62 | 1.36 | 0 | 0.14 | 0.73 | 1.12 | 0.81 | 0 | 0.01 | 0.55 |
| 5.65 | 0 | 0.53 | 0.99 | 0.23 | 0.07 | 1.78 | 1.58 | 0.01 | 0.07 | 0.75 | 0.91 | 0.81 | 0 | 0.02 | 0.50 |
| 5.75 | 0 | 0.57 | 0.98 | 0.28 | 0.06 | 1.12 | 1.56 | 0.02 | 0.01 | 0.70 | 0.76 | 0.87 | 0 | 0.03 | 0.75 |
| 5.85 | 0 | 0.63 | 0.98 | 0.27 | 0.10 | 0.99 | 1.61 | 0.13 | 0.01 | 0.68 | 0.63 | 0.88 | 0 | 0.03 | 1.42 |
| 5.95 | 0.04 | 0.91 | 0.94 | 0.38 | 0.09 | 0.91 | 1.60 | 0.10 | 0.01 | 0.71 | 0.70 | 0.98 | 0 | 0.05 | 1.54 |

At 650 K:

| r (Å) | Li–Li | Li–Al | Li–Br | Li–Er | Li–Pb | Al–Al | Al–Br | Al–Er | Al–Pb | Br–Br | Br–Er | Br–Pb | Er–Er | Er–Pb | Pb–Pb |
| --- | --- | --- | --- | --- | --- | --- | --- | --- | --- | --- | --- | --- | --- | --- | --- |
| 2.05 | 0 | 0 | 0 | 0 | 0 | 0 | 0.04 | 0 | 0 | 0 | 0 | 0 | 0 | 0 | 0 |
| 2.15 | 0 | 0 | 0.11 | 0 | 0 | 0 | 2.03 | 0 | 0 | 0 | 0 | 0 | 0 | 0 | 0 |
| 2.25 | 0 | 0 | 0.64 | 0 | 0 | 0 | 11.30 | 0 | 0 | 0 | 0 | 0 | 0 | 0 | 0 |
| 2.35 | 0 | 0 | 1.75 | 0 | 0 | 0 | 11.35 | 0 | 0 | 0 | 0 | 0 | 0 | 0 | 0 |
| 2.45 | 0 | 0 | 3.19 | 0 | 0 | 0 | 3.64 | 0 | 0 | 0 | 0.06 | 0.01 | 0 | 0 | 0 |
| 2.55 | 0 | 0 | 3.85 | 0 | 0 | 0 | 0.60 | 0 | 0 | 0 | 1.05 | 0.25 | 0 | 0 | 0 |
| 2.65 | 0 | 0 | 3.81 | 0 | 0 | 0 | 0.07 | 0 | 0 | 0 | 5.51 | 1.53 | 0 | 0 | 0 |
| 2.75 | 0 | 0 | 3.29 | 0 | 0 | 0 | 0.01 | 0 | 0 | 0 | 9.99 | 3.06 | 0 | 0 | 0 |
| 2.85 | 0.10 | 0 | 2.57 | 0 | 0 | 0 | 0 | 0 | 0 | 0 | 8.23 | 3.10 | 0 | 0 | 0 |
| 2.95 | 0.09 | 0 | 2.01 | 0 | 0 | 0 | 0 | 0 | 0 | 0 | 3.50 | 3.28 | 0 | 0 | 0 |
| 3.05 | 0.58 | 0.09 | 1.70 | 0.04 | 0 | 0 | 0 | 0 | 0 | 0 | 1.15 | 2.76 | 0 | 0 | 0 |
| 3.15 | 0.95 | 0.04 | 1.08 | 0.04 | 0.08 | 0 | 0 | 0 | 0 | 0.02 | 0.32 | 2.40 | 0 | 0 | 0 |
| 3.25 | 1.32 | 0.26 | 0.98 | 0.22 | 0.15 | 0 | 0 | 0 | 0 | 0.07 | 0.07 | 2.30 | 0 | 0 | 0 |
| 3.35 | 2.01 | 0.31 | 1.09 | 0.62 | 0.35 | 0 | 0 | 0 | 0.07 | 0.26 | 0.03 | 1.81 | 0 | 0 | 0 |
| 3.45 | 2.82 | 0.53 | 0.69 | 0.98 | 0.75 | 0 | 0.02 | 0 | 0.55 | 0.66 | 0 | 1.59 | 0 | 0 | 0 |
| 3.55 | 2.91 | 0.77 | 0.57 | 1.91 | 1.60 | 0 | 0.04 | 0 | 1.66 | 1.40 | 0 | 1.18 | 0 | 0 | 0 |
| 3.65 | 4.38 | 1.90 | 0.42 | 2.01 | 1.87 | 0 | 0.06 | 0 | 3.43 | 2.28 | 0 | 0.89 | 0 | 0 | 0 |
| 3.75 | 4.27 | 1.30 | 0.36 | 3.10 | 1.95 | 0 | 0.18 | 0 | 6.81 | 2.96 | 0 | 0.84 | 0.27 | 0.17 | 0 |
| 3.85 | 4.30 | 1.79 | 0.26 | 3.42 | 2.89 | 0 | 0.20 | 0 | 8.28 | 3.27 | 0 | 0.54 | 0.94 | 0.65 | 0 |
| 3.95 | 3.90 | 1.42 | 0.22 | 3.37 | 3.20 | 0 | 0.38 | 0 | 7.94 | 3.02 | 0.01 | 0.52 | 3.08 | 1.47 | 0 |
| 4.05 | 4.70 | 1.07 | 0.25 | 3.96 | 3.06 | 0 | 0.45 | 0 | 6.47 | 2.73 | 0.01 | 0.46 | 7.48 | 2.04 | 0 |
| 4.15 | 2.86 | 0.66 | 0.25 | 3.64 | 2.87 | 0 | 0.58 | 0 | 5.14 | 2.32 | 0.02 | 0.45 | 9.99 | 2.65 | 0 |
| 4.25 | 2.72 | 0.58 | 0.30 | 3.90 | 2.82 | 0 | 0.61 | 0 | 2.70 | 1.93 | 0.05 | 0.51 | 8.38 | 1.75 | 0 |
| 4.35 | 2.52 | 0.37 | 0.40 | 3.77 | 2.48 | 0 | 0.74 | 0 | 1.95 | 1.59 | 0.08 | 0.47 | 5.82 | 0.97 | 0 |
| 4.45 | 1.42 | 0.34 | 0.56 | 3.25 | 1.93 | 0 | 0.71 | 0 | 1.05 | 1.24 | 0.17 | 0.54 | 2.88 | 0.42 | 0 |
| 4.55 | 1.05 | 0.21 | 0.68 | 2.05 | 1.47 | 0 | 0.78 | 0 | 1.05 | 1.04 | 0.37 | 0.57 | 0.90 | 0.11 | 0 |
| 4.65 | 0.68 | 0.11 | 0.82 | 1.57 | 1.22 | 0.04 | 0.98 | 0 | 1.51 | 0.78 | 0.48 | 0.68 | 0.11 | 0.04 | 0 |
| 4.75 | 0.93 | 0.09 | 1.04 | 1.05 | 0.95 | 0.07 | 1.04 | 0 | 1.40 | 0.64 | 0.81 | 0.77 | 0.03 | 0 | 0 |
| 4.85 | 0.50 | 0.02 | 1.14 | 0.71 | 0.58 | 0.17 | 1.15 | 0 | 1.56 | 0.49 | 1.13 | 0.88 | 0 | 0 | 0 |
| 4.95 | 0.22 | 0.11 | 1.29 | 0.37 | 0.33 | 0.25 | 1.17 | 0 | 1.86 | 0.43 | 1.45 | 1.00 | 0 | 0 | 0.03 |
| 5.05 | 0.06 | 0.15 | 1.39 | 0.38 | 0.15 | 0.25 | 1.22 | 0 | 1.27 | 0.39 | 1.70 | 1.10 | 0 | 0 | 0 |
| 5.15 | 0.15 | 0.16 | 1.26 | 0.34 | 0.15 | 0.68 | 1.13 | 0 | 1.15 | 0.38 | 1.67 | 1.10 | 0 | 0 | 0.03 |
| 5.25 | 0.06 | 0.24 | 1.23 | 0.16 | 0.11 | 1.02 | 1.26 | 0 | 1.12 | 0.42 | 1.71 | 0.99 | 0 | 0 | 0.08 |
| 5.35 | 0.03 | 0.27 | 1.18 | 0.10 | 0.10 | 1.33 | 1.19 | 0 | 0.75 | 0.50 | 1.58 | 0.98 | 0 | 0 | 0.11 |
| 5.45 | 0 | 0.33 | 1.13 | 0.05 | 0.04 | 1.31 | 1.23 | 0 | 0.50 | 0.64 | 1.38 | 0.82 | 0 | 0.01 | 0.03 |
| 5.55 | 0.05 | 0.42 | 1.06 | 0.08 | 0.04 | 1.39 | 1.29 | 0.03 | 0.34 | 0.75 | 1.15 | 0.85 | 0 | 0 | 0.15 |
| 5.65 | 0.02 | 0.43 | 1.03 | 0.18 | 0.11 | 1.37 | 1.33 | 0.04 | 0.23 | 0.69 | 0.94 | 0.85 | 0 | 0.01 | 0.27 |
| 5.75 | 0.05 | 0.46 | 1.00 | 0.32 | 0.08 | 1.41 | 1.47 | 0.07 | 0.21 | 0.66 | 0.85 | 0.81 | 0 | 0.02 | 0.49 |
| 5.85 | 0.11 | 0.61 | 0.98 | 0.34 | 0.11 | 1.09 | 1.44 | 0.11 | 0.13 | 0.66 | 0.79 | 0.95 | 0 | 0.05 | 0.70 |
| 5.95 | 0.04 | 0.96 | 0.95 | 0.47 | 0.15 | 1.19 | 1.51 | 0.21 | 0.08 | 0.66 | 0.84 | 1.04 | 0 | 0.07 | 1.21 |

At 750 K:

| r (Å) | Li–Li | Li–Al | Li–Br | Li–Er | Li–Pb | Al–Al | Al–Br | Al–Er | Al–Pb | Br–Br | Br–Er | Br–Pb | Er–Er | Er–Pb | Pb–Pb |
| --- | --- | --- | --- | --- | --- | --- | --- | --- | --- | --- | --- | --- | --- | --- | --- |
| 2.05 | 0 | 0 | 0.02 | 0 | 0 | 0 | 0.09 | 0 | 0 | 0 | 0 | 0 | 0 | 0 | 0 |
| 2.15 | 0 | 0 | 0.11 | 0 | 0 | 0 | 2.51 | 0 | 0 | 0 | 0 | 0 | 0 | 0 | 0 |
| 2.25 | 0 | 0 | 1.07 | 0 | 0 | 0 | 10.74 | 0 | 0 | 0 | 0 | 0 | 0 | 0 | 0 |
| 2.35 | 0 | 0 | 2.07 | 0 | 0 | 0 | 10.93 | 0 | 0 | 0 | 0 | 0 | 0 | 0 | 0 |
| 2.45 | 0 | 0 | 3.29 | 0 | 0 | 0 | 4.42 | 0 | 0 | 0 | 0.12 | 0.04 | 0 | 0 | 0 |
| 2.55 | 0 | 0 | 3.74 | 0 | 0 | 0 | 0.90 | 0 | 0 | 0 | 1.53 | 0.30 | 0 | 0 | 0 |
| 2.65 | 0.12 | 0 | 3.46 | 0 | 0 | 0 | 0.14 | 0 | 0 | 0 | 5.52 | 1.47 | 0 | 0 | 0 |
| 2.75 | 0.10 | 0 | 2.92 | 0 | 0 | 0 | 0.03 | 0 | 0 | 0 | 9.18 | 2.92 | 0 | 0 | 0 |
| 2.85 | 0.29 | 0 | 2.15 | 0 | 0 | 0 | 0 | 0 | 0 | 0 | 7.64 | 3.45 | 0 | 0 | 0 |
| 2.95 | 0.36 | 0.05 | 1.67 | 0 | 0.05 | 0 | 0.01 | 0 | 0 | 0 | 4.07 | 3.04 | 0 | 0 | 0 |
| 3.05 | 0.61 | 0.09 | 1.51 | 0 | 0.13 | 0 | 0 | 0 | 0 | 0 | 1.57 | 2.75 | 0 | 0 | 0 |
| 3.15 | 0.89 | 0.12 | 1.15 | 0.04 | 0 | 0 | 0 | 0 | 0 | 0.05 | 0.63 | 2.51 | 0 | 0 | 0 |
| 3.25 | 1.66 | 0.15 | 1.03 | 0.11 | 0.23 | 0 | 0.01 | 0 | 0.07 | 0.16 | 0.20 | 2.17 | 0 | 0 | 0 |
| 3.35 | 1.57 | 0.47 | 0.87 | 0.61 | 0.78 | 0 | 0.02 | 0 | 0.07 | 0.38 | 0.07 | 1.76 | 0 | 0 | 0 |
| 3.45 | 2.02 | 0.54 | 0.68 | 0.97 | 0.87 | 0 | 0.05 | 0 | 0.54 | 0.89 | 0.02 | 1.36 | 0 | 0 | 0 |
| 3.55 | 3.43 | 1.15 | 0.62 | 1.97 | 1.43 | 0 | 0.05 | 0 | 1.39 | 1.47 | 0.01 | 1.12 | 0 | 0.06 | 0 |
| 3.65 | 3.54 | 0.90 | 0.63 | 1.86 | 1.86 | 0 | 0.07 | 0 | 3.15 | 2.23 | 0 | 1.06 | 0.06 | 0.09 | 0 |
| 3.75 | 3.88 | 1.33 | 0.49 | 2.17 | 2.08 | 0 | 0.13 | 0 | 4.86 | 2.73 | 0 | 0.76 | 0.23 | 0.17 | 0 |
| 3.85 | 2.81 | 1.27 | 0.51 | 3.25 | 2.16 | 0 | 0.20 | 0 | 6.70 | 2.91 | 0.01 | 0.70 | 0.86 | 0.51 | 0 |
| 3.95 | 3.14 | 1.19 | 0.41 | 3.27 | 2.64 | 0 | 0.29 | 0 | 6.71 | 2.73 | 0.01 | 0.58 | 2.61 | 1.03 | 0 |
| 4.05 | 3.48 | 0.93 | 0.40 | 3.25 | 2.15 | 0 | 0.48 | 0 | 6.63 | 2.46 | 0.01 | 0.53 | 4.73 | 1.76 | 0 |
| 4.15 | 3.31 | 0.93 | 0.44 | 3.59 | 2.49 | 0 | 0.52 | 0 | 5.29 | 2.20 | 0.02 | 0.54 | 9.21 | 2.54 | 0 |
| 4.25 | 2.04 | 0.62 | 0.44 | 3.42 | 2.68 | 0 | 0.63 | 0 | 4.17 | 1.84 | 0.04 | 0.48 | 8.93 | 1.95 | 0 |
| 4.35 | 2.04 | 0.55 | 0.53 | 2.81 | 2.25 | 0.04 | 0.57 | 0 | 2.93 | 1.57 | 0.12 | 0.48 | 6.50 | 1.18 | 0 |
| 4.45 | 1.87 | 0.59 | 0.69 | 3.24 | 2.09 | 0 | 0.70 | 0 | 2.21 | 1.30 | 0.18 | 0.53 | 4.42 | 0.65 | 0 |
| 4.55 | 1.67 | 0.21 | 0.76 | 2.25 | 1.55 | 0.04 | 0.82 | 0 | 1.57 | 1.12 | 0.32 | 0.61 | 1.66 | 0.29 | 0 |
| 4.65 | 1.33 | 0.24 | 0.80 | 2.26 | 1.41 | 0.07 | 0.94 | 0 | 1.76 | 0.94 | 0.53 | 0.72 | 0.63 | 0.09 | 0 |
| 4.75 | 1.14 | 0.14 | 0.99 | 1.64 | 0.98 | 0.07 | 0.97 | 0 | 1.47 | 0.78 | 0.72 | 0.80 | 0.25 | 0.04 | 0 |
| 4.85 | 1.02 | 0.19 | 1.04 | 1.35 | 0.65 | 0.20 | 1.00 | 0 | 1.48 | 0.66 | 1.03 | 0.89 | 0.07 | 0 | 0 |
| 4.95 | 0.56 | 0.21 | 1.12 | 1.00 | 0.59 | 0.16 | 1.06 | 0 | 1.77 | 0.58 | 1.22 | 0.90 | 0.03 | 0.02 | 0 |
| 5.05 | 0.53 | 0.17 | 1.17 | 0.68 | 0.54 | 0.47 | 1.12 | 0 | 1.21 | 0.51 | 1.46 | 0.91 | 0 | 0.02 | 0 |
| 5.15 | 0.51 | 0.26 | 1.20 | 0.44 | 0.45 | 0.70 | 1.21 | 0 | 1.15 | 0.49 | 1.62 | 1.04 | 0 | 0 | 0.06 |
| 5.25 | 0.49 | 0.29 | 1.17 | 0.63 | 0.25 | 0.78 | 1.17 | 0 | 0.99 | 0.47 | 1.49 | 0.97 | 0 | 0.03 | 0.12 |
| 5.35 | 0.56 | 0.24 | 1.14 | 0.49 | 0.22 | 0.87 | 1.15 | 0 | 0.78 | 0.54 | 1.60 | 0.94 | 0 | 0 | 0.03 |
| 5.45 | 0.24 | 0.28 | 1.09 | 0.31 | 0.19 | 1.06 | 1.28 | 0.01 | 0.66 | 0.64 | 1.43 | 0.99 | 0 | 0.05 | 0.13 |
| 5.55 | 0.29 | 0.60 | 1.03 | 0.40 | 0.20 | 1.30 | 1.37 | 0 | 0.51 | 0.68 | 1.36 | 0.88 | 0 | 0.08 | 0.13 |
| 5.65 | 0.28 | 0.48 | 1.00 | 0.26 | 0.18 | 1.43 | 1.35 | 0.08 | 0.43 | 0.69 | 1.10 | 0.80 | 0 | 0.06 | 0.30 |
| 5.75 | 0.27 | 0.56 | 1.02 | 0.55 | 0.22 | 1.21 | 1.41 | 0.08 | 0.22 | 0.66 | 0.93 | 0.91 | 0 | 0.05 | 0.51 |
| 5.85 | 0.35 | 0.70 | 1.03 | 0.43 | 0.18 | 1.08 | 1.49 | 0.11 | 0.16 | 0.62 | 0.93 | 0.97 | 0 | 0.08 | 0.68 |
| 5.95 | 0.27 | 0.79 | 1.10 | 0.53 | 0.24 | 0.97 | 1.46 | 0.28 | 0.09 | 0.67 | 0.99 | 1.05 | 0 | 0.12 | 0.57 |

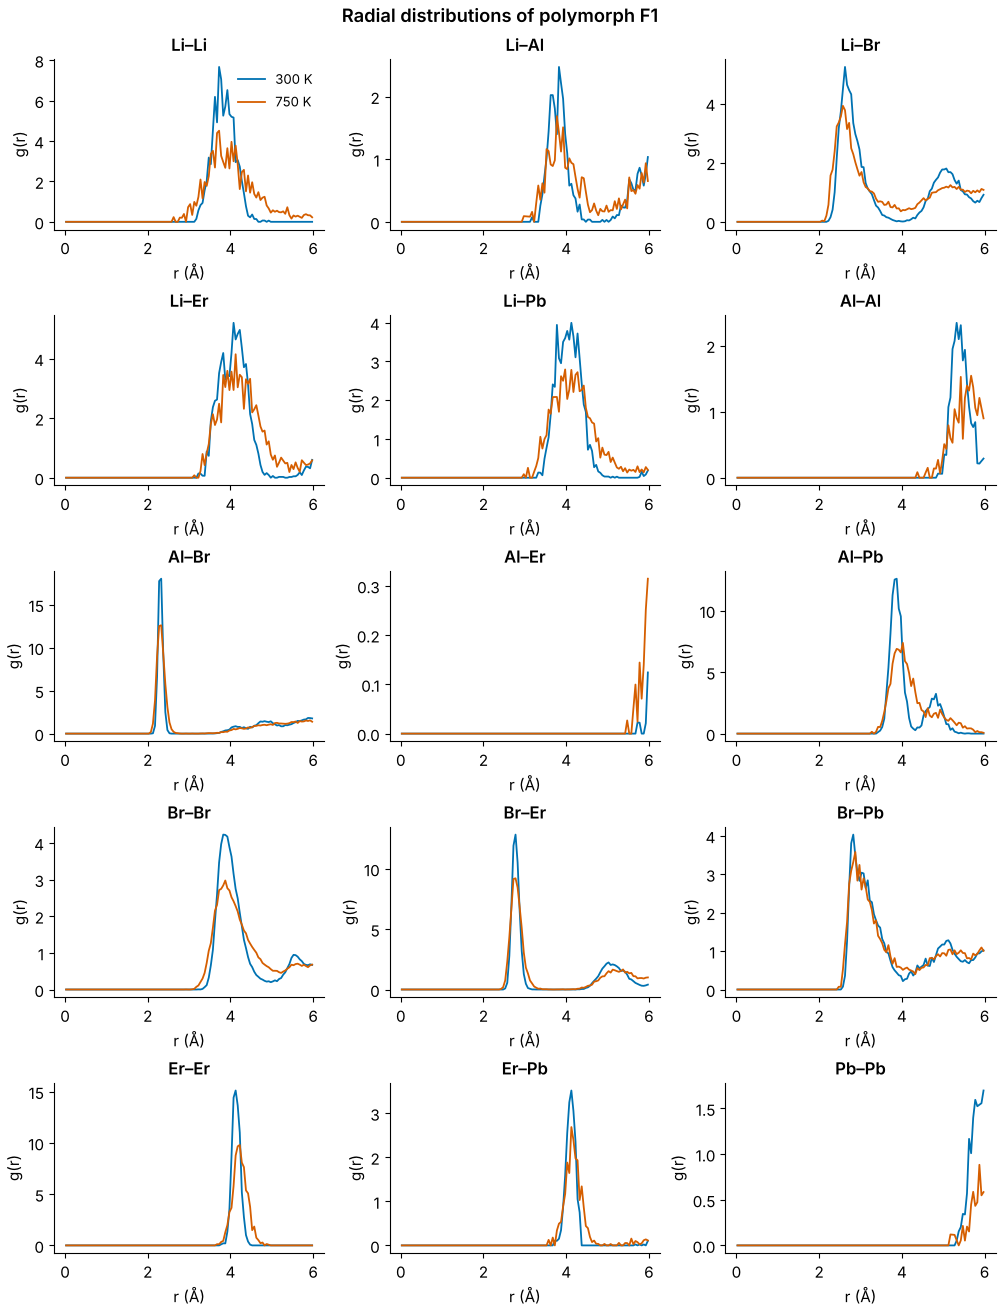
The radial distribution of each pair of elements in polymorph F1, at 300 and 750 K.

The number of neighbours is the integral of 4πr²ρ g(r) out to the minimum after the first peak, on the finer steps. A peak under 0.8 doesn't count, and a pair is left out unless g(r), smoothed, then falls to under 1 and under 0.6 of the peak within the range gathered.

| T (K) | Pair | Peak (Å) | Height | Minimum (Å) | Of the second round the first | Of the first round the second |
| --- | --- | --- | --- | --- | --- | --- |
| 300 | Li–Li | 3.73 | 7.7 | 5.10 | 2.00 | 2.00 |
| 400 | Li–Li | 3.83 | 7.3 | 5.50 | 2.00 | 2.00 |
| 525 | Li–Li | 3.62 | 5.3 | 5.35 | 2.00 | 2.00 |
| 650 | Li–Li | 3.73 | 4.7 | 5.65 | 2.00 | 2.00 |
| 750 | Li–Li | 3.73 | 4.5 | 5.70 | 2.08 | 2.08 |
| 300 | Li–Al | 3.83 | 2.5 | 4.75 | 0.50 | 0.50 |
| 400 | Li–Al | 3.83 | 2.2 | 4.75 | 0.50 | 0.50 |
| 525 | Li–Al | 3.73 | 1.7 | 4.90 | 0.50 | 0.50 |
| 650 | Li–Al | 3.83 | 2.0 | 4.85 | 0.51 | 0.51 |
| 750 | Li–Al | 3.78 | 1.7 | 4.85 | 0.49 | 0.49 |
| 300 | Li–Br | 2.62 | 5.2 | 4.00 | 6.00 | 0.67 |
| 400 | Li–Br | 2.58 | 4.5 | 4.00 | 6.00 | 0.67 |
| 525 | Li–Br | 2.58 | 4.7 | 4.05 | 5.99 | 0.67 |
| 650 | Li–Br | 2.62 | 4.1 | 4.00 | 5.91 | 0.66 |
| 750 | Li–Br | 2.58 | 3.9 | 4.05 | 5.85 | 0.65 |
| 300 | Li–Er | 4.08 | 5.2 | 5.40 | 2.00 | 2.00 |
| 400 | Li–Er | 4.12 | 5.1 | 5.40 | 2.00 | 2.00 |
| 525 | Li–Er | 4.08 | 4.3 | 5.35 | 2.01 | 2.01 |
| 650 | Li–Er | 4.17 | 4.2 | 5.50 | 2.02 | 2.02 |
| 750 | Li–Er | 4.12 | 4.1 | 5.45 | 2.06 | 2.06 |
| 300 | Li–Pb | 4.12 | 4.0 | 5.40 | 1.50 | 1.50 |
| 400 | Li–Pb | 4.17 | 4.2 | 5.45 | 1.50 | 1.50 |
| 525 | Li–Pb | 4.08 | 3.8 | 5.35 | 1.50 | 1.50 |
| 650 | Li–Pb | 4.08 | 3.4 | 5.50 | 1.51 | 1.51 |
| 750 | Li–Pb | 4.12 | 2.8 | 5.60 | 1.51 | 1.51 |
| 300 | Al–Br | 2.33 | 18.0 | 2.70 | 4.00 | 0.44 |
| 400 | Al–Br | 2.33 | 15.4 | 2.85 | 4.00 | 0.44 |
| 525 | Al–Br | 2.33 | 14.1 | 2.85 | 4.00 | 0.44 |
| 650 | Al–Br | 2.27 | 13.8 | 2.95 | 4.00 | 0.44 |
| 750 | Al–Br | 2.33 | 12.6 | 3.15 | 4.00 | 0.44 |
| 300 | Al–Pb | 3.88 | 12.6 | 4.35 | 2.01 | 2.01 |
| 400 | Al–Pb | 3.83 | 11.7 | 4.40 | 2.03 | 2.03 |
| 300 | Br–Br | 3.83 | 4.2 | 5.00 | 11.70 | 11.70 |
| 400 | Br–Br | 3.88 | 3.9 | 5.05 | 11.74 | 11.74 |
| 525 | Br–Br | 3.83 | 3.5 | 5.10 | 11.74 | 11.74 |
| 650 | Br–Br | 3.88 | 3.3 | 5.15 | 11.82 | 11.82 |
| 750 | Br–Br | 3.88 | 3.0 | 5.25 | 11.95 | 11.95 |
| 300 | Br–Er | 2.78 | 12.8 | 3.40 | 0.67 | 6.00 |
| 400 | Br–Er | 2.78 | 12.5 | 3.55 | 0.67 | 6.00 |
| 525 | Br–Er | 2.78 | 10.9 | 3.55 | 0.67 | 6.00 |
| 650 | Br–Er | 2.78 | 10.1 | 3.60 | 0.67 | 6.00 |
| 750 | Br–Er | 2.78 | 9.2 | 3.75 | 0.67 | 6.00 |
| 300 | Br–Pb | 2.83 | 4.0 | 4.05 | 0.78 | 7.01 |
| 400 | Br–Pb | 2.83 | 3.7 | 4.10 | 0.79 | 7.09 |
| 525 | Br–Pb | 2.88 | 3.5 | 4.10 | 0.77 | 6.94 |
| 650 | Br–Pb | 2.88 | 3.4 | 4.15 | 0.77 | 6.89 |
| 750 | Br–Pb | 2.88 | 3.6 | 4.35 | 0.80 | 7.16 |
| 300 | Er–Er | 4.12 | 15.1 | 4.65 | 2.00 | 2.00 |
| 400 | Er–Er | 4.12 | 14.3 | 4.75 | 2.00 | 2.00 |
| 525 | Er–Er | 4.23 | 10.9 | 4.75 | 2.00 | 2.00 |
| 650 | Er–Er | 4.17 | 10.5 | 4.95 | 2.00 | 2.00 |
| 750 | Er–Er | 4.23 | 9.8 | 5.10 | 2.00 | 2.00 |
| 300 | Er–Pb | 4.12 | 3.5 | 4.50 | 0.50 | 0.50 |
| 400 | Er–Pb | 4.12 | 3.1 | 4.65 | 0.50 | 0.50 |
| 525 | Er–Pb | 4.17 | 3.5 | 4.80 | 0.50 | 0.50 |
| 650 | Er–Pb | 4.12 | 3.1 | 4.80 | 0.50 | 0.50 |
| 750 | Er–Pb | 4.12 | 2.7 | 5.15 | 0.50 | 0.50 |

### Vibrational spectra

Each element's spectrum is the power of the Fourier transform of its velocities, in overlapping windows of 4 ps, with the frequencies corrected for the time step. For comparison the 702 harmonic modes of the same box were found at 0 K by finite displacements, up to 13.6 THz, and none is imaginary beyond 0.3i THz. The difference between the two is from expansion and anharmonic motion.

The spectrum of Li in 1/THz, smoothed by a Gaussian of σ = 0.15 THz, up to 15.4 THz and without the empty rows:

| THz | Harmonic | 300 K | 400 K | 525 K | 650 K | 750 K |
| --- | --- | --- | --- | --- | --- | --- |
| 0.12 | 0.001 | 0.001 | 0.002 | 0.002 | 0.003 | 0.006 |
| 0.38 | 0.002 | 0.004 | 0.005 | 0.005 | 0.008 | 0.015 |
| 0.62 | 0.006 | 0.009 | 0.010 | 0.011 | 0.016 | 0.025 |
| 0.88 | 0.009 | 0.014 | 0.015 | 0.019 | 0.025 | 0.034 |
| 1.12 | 0.015 | 0.021 | 0.021 | 0.029 | 0.033 | 0.046 |
| 1.38 | 0.025 | 0.029 | 0.028 | 0.038 | 0.038 | 0.056 |
| 1.62 | 0.032 | 0.035 | 0.031 | 0.039 | 0.041 | 0.054 |
| 1.88 | 0.025 | 0.033 | 0.030 | 0.034 | 0.041 | 0.049 |
| 2.12 | 0.016 | 0.027 | 0.028 | 0.032 | 0.041 | 0.051 |
| 2.38 | 0.011 | 0.024 | 0.028 | 0.037 | 0.045 | 0.059 |
| 2.62 | 0.010 | 0.028 | 0.032 | 0.044 | 0.051 | 0.067 |
| 2.88 | 0.012 | 0.033 | 0.038 | 0.050 | 0.052 | 0.071 |
| 3.12 | 0.014 | 0.036 | 0.045 | 0.054 | 0.058 | 0.076 |
| 3.38 | 0.007 | 0.047 | 0.053 | 0.062 | 0.069 | 0.084 |
| 3.62 | 0.008 | 0.063 | 0.064 | 0.073 | 0.082 | 0.088 |
| 3.88 | 0.030 | 0.075 | 0.082 | 0.082 | 0.093 | 0.087 |
| 4.12 | 0.054 | 0.086 | 0.097 | 0.089 | 0.094 | 0.087 |
| 4.38 | 0.070 | 0.095 | 0.095 | 0.093 | 0.093 | 0.086 |
| 4.62 | 0.107 | 0.103 | 0.093 | 0.099 | 0.097 | 0.087 |
| 4.88 | 0.090 | 0.112 | 0.102 | 0.106 | 0.104 | 0.093 |
| 5.12 | 0.181 | 0.122 | 0.116 | 0.114 | 0.104 | 0.095 |
| 5.38 | 0.210 | 0.125 | 0.118 | 0.111 | 0.101 | 0.095 |
| 5.62 | 0.201 | 0.118 | 0.111 | 0.108 | 0.103 | 0.103 |
| 5.88 | 0.246 | 0.118 | 0.115 | 0.115 | 0.118 | 0.111 |
| 6.12 | 0.200 | 0.134 | 0.128 | 0.126 | 0.138 | 0.122 |
| 6.38 | 0.064 | 0.159 | 0.155 | 0.142 | 0.149 | 0.132 |
| 6.62 | 0.005 | 0.183 | 0.181 | 0.163 | 0.157 | 0.136 |
| 6.88 | 0.066 | 0.204 | 0.196 | 0.178 | 0.167 | 0.142 |
| 7.12 | 0.324 | 0.217 | 0.208 | 0.188 | 0.174 | 0.144 |
| 7.38 | 0.392 | 0.234 | 0.216 | 0.194 | 0.171 | 0.140 |
| 7.62 | 0.566 | 0.242 | 0.205 | 0.182 | 0.162 | 0.142 |
| 7.88 | 0.354 | 0.221 | 0.183 | 0.167 | 0.154 | 0.139 |
| 8.12 | 0.322 | 0.194 | 0.168 | 0.165 | 0.149 | 0.124 |
| 8.38 | 0.274 | 0.165 | 0.156 | 0.156 | 0.135 | 0.113 |
| 8.62 | 0.017 | 0.129 | 0.135 | 0.131 | 0.113 | 0.098 |
| 8.88 | 0.000 | 0.096 | 0.112 | 0.104 | 0.094 | 0.085 |
| 9.12 | 0.000 | 0.074 | 0.089 | 0.083 | 0.081 | 0.081 |
| 9.38 | 0.000 | 0.057 | 0.070 | 0.067 | 0.071 | 0.077 |
| 9.62 | 0.000 | 0.045 | 0.055 | 0.057 | 0.062 | 0.071 |
| 9.88 | 0.000 | 0.037 | 0.044 | 0.049 | 0.053 | 0.063 |
| 10.12 | 0.000 | 0.030 | 0.037 | 0.042 | 0.045 | 0.055 |
| 10.38 | 0.000 | 0.024 | 0.033 | 0.039 | 0.040 | 0.050 |
| 10.62 | 0.000 | 0.021 | 0.031 | 0.037 | 0.038 | 0.045 |
| 10.88 | 0.003 | 0.021 | 0.028 | 0.034 | 0.035 | 0.039 |
| 11.12 | 0.012 | 0.018 | 0.024 | 0.028 | 0.032 | 0.034 |
| 11.38 | 0.004 | 0.016 | 0.021 | 0.024 | 0.028 | 0.030 |
| 11.62 | 0.002 | 0.014 | 0.020 | 0.021 | 0.024 | 0.028 |
| 11.88 | 0.004 | 0.013 | 0.017 | 0.017 | 0.021 | 0.027 |
| 12.12 | 0.004 | 0.011 | 0.014 | 0.014 | 0.018 | 0.023 |
| 12.38 | 0.002 | 0.009 | 0.012 | 0.013 | 0.016 | 0.021 |
| 12.62 | 0.000 | 0.007 | 0.010 | 0.012 | 0.014 | 0.018 |
| 12.88 | 0.000 | 0.006 | 0.009 | 0.010 | 0.013 | 0.016 |
| 13.12 | 0.000 | 0.005 | 0.008 | 0.009 | 0.011 | 0.015 |
| 13.38 | 0.001 | 0.005 | 0.007 | 0.008 | 0.010 | 0.013 |
| 13.62 | 0.001 | 0.004 | 0.006 | 0.007 | 0.009 | 0.011 |
| 13.88 | 0.000 | 0.004 | 0.005 | 0.007 | 0.008 | 0.011 |
| 14.12 | 0.000 | 0.003 | 0.005 | 0.006 | 0.007 | 0.010 |
| 14.38 | 0.000 | 0.003 | 0.004 | 0.005 | 0.007 | 0.009 |
| 14.62 | 0.000 | 0.003 | 0.004 | 0.005 | 0.006 | 0.008 |
| 14.88 | 0.000 | 0.003 | 0.003 | 0.005 | 0.006 | 0.008 |
| 15.12 | 0.000 | 0.002 | 0.003 | 0.004 | 0.005 | 0.007 |
| 15.38 | 0.000 | 0.002 | 0.003 | 0.004 | 0.005 | 0.006 |

The spectrum of Al in 1/THz, smoothed by a Gaussian of σ = 0.15 THz, up to 15.4 THz and without the empty rows:

| THz | Harmonic | 300 K | 400 K | 525 K | 650 K | 750 K |
| --- | --- | --- | --- | --- | --- | --- |
| 0.12 | 0.003 | 0.004 | 0.005 | 0.004 | 0.006 | 0.009 |
| 0.38 | 0.010 | 0.018 | 0.020 | 0.017 | 0.024 | 0.026 |
| 0.62 | 0.031 | 0.041 | 0.040 | 0.033 | 0.046 | 0.043 |
| 0.88 | 0.042 | 0.058 | 0.050 | 0.044 | 0.056 | 0.050 |
| 1.12 | 0.049 | 0.068 | 0.053 | 0.050 | 0.054 | 0.051 |
| 1.38 | 0.059 | 0.070 | 0.054 | 0.049 | 0.050 | 0.047 |
| 1.62 | 0.063 | 0.058 | 0.046 | 0.041 | 0.046 | 0.039 |
| 1.88 | 0.046 | 0.048 | 0.042 | 0.038 | 0.042 | 0.032 |
| 2.12 | 0.049 | 0.048 | 0.046 | 0.032 | 0.035 | 0.025 |
| 2.38 | 0.048 | 0.038 | 0.034 | 0.023 | 0.025 | 0.020 |
| 2.62 | 0.019 | 0.026 | 0.021 | 0.019 | 0.022 | 0.022 |
| 2.88 | 0.013 | 0.030 | 0.026 | 0.027 | 0.029 | 0.031 |
| 3.12 | 0.048 | 0.055 | 0.053 | 0.054 | 0.055 | 0.056 |
| 3.38 | 0.105 | 0.088 | 0.079 | 0.082 | 0.079 | 0.082 |
| 3.62 | 0.091 | 0.087 | 0.068 | 0.070 | 0.067 | 0.072 |
| 3.88 | 0.034 | 0.046 | 0.035 | 0.033 | 0.035 | 0.039 |
| 4.12 | 0.006 | 0.014 | 0.014 | 0.013 | 0.015 | 0.018 |
| 4.38 | 0.003 | 0.006 | 0.006 | 0.007 | 0.008 | 0.009 |
| 4.62 | 0.001 | 0.003 | 0.003 | 0.004 | 0.006 | 0.006 |
| 4.88 | 0.000 | 0.003 | 0.003 | 0.003 | 0.005 | 0.005 |
| 5.12 | 0.000 | 0.002 | 0.002 | 0.003 | 0.004 | 0.005 |
| 5.38 | 0.000 | 0.002 | 0.002 | 0.002 | 0.003 | 0.004 |
| 5.62 | 0.001 | 0.001 | 0.002 | 0.002 | 0.003 | 0.004 |
| 5.88 | 0.000 | 0.001 | 0.002 | 0.002 | 0.003 | 0.004 |
| 6.12 | 0.001 | 0.002 | 0.002 | 0.003 | 0.003 | 0.004 |
| 6.38 | 0.002 | 0.002 | 0.002 | 0.003 | 0.003 | 0.004 |
| 6.62 | 0.000 | 0.002 | 0.002 | 0.002 | 0.003 | 0.004 |
| 6.88 | 0.000 | 0.002 | 0.002 | 0.002 | 0.003 | 0.004 |
| 7.12 | 0.001 | 0.002 | 0.002 | 0.003 | 0.003 | 0.004 |
| 7.38 | 0.003 | 0.003 | 0.003 | 0.003 | 0.003 | 0.004 |
| 7.62 | 0.006 | 0.003 | 0.003 | 0.003 | 0.004 | 0.005 |
| 7.88 | 0.004 | 0.004 | 0.003 | 0.004 | 0.005 | 0.006 |
| 8.12 | 0.004 | 0.004 | 0.003 | 0.004 | 0.006 | 0.008 |
| 8.38 | 0.004 | 0.004 | 0.004 | 0.006 | 0.007 | 0.010 |
| 8.62 | 0.000 | 0.004 | 0.005 | 0.007 | 0.009 | 0.015 |
| 8.88 | 0.000 | 0.005 | 0.008 | 0.010 | 0.013 | 0.024 |
| 9.12 | 0.000 | 0.007 | 0.011 | 0.015 | 0.021 | 0.032 |
| 9.38 | 0.000 | 0.010 | 0.017 | 0.020 | 0.030 | 0.039 |
| 9.62 | 0.000 | 0.012 | 0.022 | 0.024 | 0.034 | 0.047 |
| 9.88 | 0.000 | 0.014 | 0.022 | 0.031 | 0.040 | 0.060 |
| 10.12 | 0.000 | 0.019 | 0.028 | 0.046 | 0.056 | 0.087 |
| 10.38 | 0.000 | 0.035 | 0.058 | 0.084 | 0.096 | 0.125 |
| 10.62 | 0.002 | 0.087 | 0.135 | 0.147 | 0.155 | 0.162 |
| 10.88 | 0.093 | 0.164 | 0.193 | 0.197 | 0.215 | 0.197 |
| 11.12 | 0.337 | 0.209 | 0.235 | 0.258 | 0.269 | 0.236 |
| 11.38 | 0.182 | 0.290 | 0.332 | 0.336 | 0.304 | 0.262 |
| 11.62 | 0.393 | 0.379 | 0.391 | 0.348 | 0.302 | 0.271 |
| 11.88 | 0.506 | 0.368 | 0.330 | 0.287 | 0.259 | 0.260 |
| 12.12 | 0.463 | 0.260 | 0.225 | 0.225 | 0.219 | 0.234 |
| 12.38 | 0.150 | 0.168 | 0.175 | 0.212 | 0.216 | 0.222 |
| 12.62 | 0.023 | 0.207 | 0.197 | 0.226 | 0.215 | 0.212 |
| 12.88 | 0.161 | 0.266 | 0.225 | 0.234 | 0.203 | 0.193 |
| 13.12 | 0.387 | 0.242 | 0.220 | 0.211 | 0.180 | 0.163 |
| 13.38 | 0.358 | 0.181 | 0.179 | 0.146 | 0.134 | 0.116 |
| 13.62 | 0.183 | 0.103 | 0.105 | 0.078 | 0.078 | 0.071 |
| 13.88 | 0.016 | 0.042 | 0.046 | 0.039 | 0.041 | 0.043 |
| 14.12 | 0.000 | 0.018 | 0.022 | 0.025 | 0.026 | 0.027 |
| 14.38 | 0.000 | 0.012 | 0.014 | 0.018 | 0.018 | 0.018 |
| 14.62 | 0.000 | 0.009 | 0.010 | 0.012 | 0.012 | 0.012 |
| 14.88 | 0.000 | 0.006 | 0.006 | 0.008 | 0.008 | 0.009 |
| 15.12 | 0.000 | 0.004 | 0.004 | 0.005 | 0.005 | 0.006 |
| 15.38 | 0.000 | 0.002 | 0.003 | 0.003 | 0.004 | 0.005 |

The spectrum of Br in 1/THz, smoothed by a Gaussian of σ = 0.15 THz, up to 15.4 THz and without the empty rows:

| THz | Harmonic | 300 K | 400 K | 525 K | 650 K | 750 K |
| --- | --- | --- | --- | --- | --- | --- |
| 0.12 | 0.009 | 0.011 | 0.017 | 0.018 | 0.023 | 0.036 |
| 0.38 | 0.032 | 0.054 | 0.066 | 0.069 | 0.086 | 0.103 |
| 0.62 | 0.104 | 0.122 | 0.133 | 0.137 | 0.167 | 0.177 |
| 0.88 | 0.150 | 0.181 | 0.184 | 0.201 | 0.228 | 0.236 |
| 1.12 | 0.201 | 0.246 | 0.241 | 0.267 | 0.268 | 0.279 |
| 1.38 | 0.302 | 0.305 | 0.289 | 0.306 | 0.284 | 0.289 |
| 1.62 | 0.335 | 0.308 | 0.285 | 0.292 | 0.268 | 0.259 |
| 1.88 | 0.292 | 0.269 | 0.259 | 0.247 | 0.235 | 0.218 |
| 2.12 | 0.257 | 0.223 | 0.236 | 0.213 | 0.212 | 0.195 |
| 2.38 | 0.210 | 0.196 | 0.207 | 0.194 | 0.198 | 0.186 |
| 2.62 | 0.177 | 0.178 | 0.177 | 0.172 | 0.184 | 0.175 |
| 2.88 | 0.133 | 0.163 | 0.160 | 0.157 | 0.167 | 0.163 |
| 3.12 | 0.181 | 0.167 | 0.174 | 0.178 | 0.181 | 0.180 |
| 3.38 | 0.209 | 0.194 | 0.201 | 0.221 | 0.215 | 0.214 |
| 3.62 | 0.204 | 0.218 | 0.208 | 0.221 | 0.212 | 0.203 |
| 3.88 | 0.177 | 0.197 | 0.192 | 0.173 | 0.170 | 0.157 |
| 4.12 | 0.183 | 0.147 | 0.153 | 0.130 | 0.128 | 0.123 |
| 4.38 | 0.114 | 0.115 | 0.120 | 0.115 | 0.107 | 0.114 |
| 4.62 | 0.100 | 0.133 | 0.124 | 0.122 | 0.106 | 0.110 |
| 4.88 | 0.147 | 0.133 | 0.115 | 0.111 | 0.098 | 0.093 |
| 5.12 | 0.089 | 0.090 | 0.081 | 0.078 | 0.076 | 0.068 |
| 5.38 | 0.063 | 0.058 | 0.055 | 0.050 | 0.051 | 0.049 |
| 5.62 | 0.039 | 0.037 | 0.037 | 0.033 | 0.034 | 0.041 |
| 5.88 | 0.024 | 0.028 | 0.034 | 0.037 | 0.042 | 0.055 |
| 6.12 | 0.045 | 0.049 | 0.055 | 0.057 | 0.061 | 0.071 |
| 6.38 | 0.096 | 0.050 | 0.049 | 0.046 | 0.044 | 0.047 |
| 6.62 | 0.017 | 0.019 | 0.018 | 0.016 | 0.016 | 0.016 |
| 6.88 | 0.001 | 0.006 | 0.006 | 0.007 | 0.008 | 0.008 |
| 7.12 | 0.004 | 0.004 | 0.005 | 0.005 | 0.006 | 0.006 |
| 7.38 | 0.005 | 0.004 | 0.005 | 0.005 | 0.005 | 0.005 |
| 7.62 | 0.007 | 0.004 | 0.004 | 0.004 | 0.004 | 0.005 |
| 7.88 | 0.003 | 0.003 | 0.003 | 0.003 | 0.004 | 0.004 |
| 8.12 | 0.002 | 0.003 | 0.003 | 0.003 | 0.003 | 0.004 |
| 8.38 | 0.002 | 0.002 | 0.003 | 0.003 | 0.003 | 0.003 |
| 8.62 | 0.000 | 0.002 | 0.002 | 0.002 | 0.003 | 0.003 |
| 8.88 | 0.000 | 0.002 | 0.002 | 0.002 | 0.002 | 0.003 |
| 9.12 | 0.000 | 0.001 | 0.002 | 0.002 | 0.002 | 0.003 |
| 9.38 | 0.000 | 0.001 | 0.002 | 0.002 | 0.002 | 0.003 |
| 9.62 | 0.000 | 0.001 | 0.002 | 0.002 | 0.002 | 0.003 |
| 9.88 | 0.000 | 0.001 | 0.001 | 0.002 | 0.002 | 0.003 |
| 10.12 | 0.000 | 0.001 | 0.001 | 0.002 | 0.002 | 0.003 |
| 10.38 | 0.000 | 0.001 | 0.002 | 0.003 | 0.003 | 0.004 |
| 10.62 | 0.000 | 0.002 | 0.004 | 0.005 | 0.005 | 0.005 |
| 10.88 | 0.003 | 0.004 | 0.006 | 0.006 | 0.006 | 0.006 |
| 11.12 | 0.009 | 0.005 | 0.006 | 0.007 | 0.007 | 0.007 |
| 11.38 | 0.005 | 0.007 | 0.009 | 0.009 | 0.008 | 0.007 |
| 11.62 | 0.010 | 0.008 | 0.010 | 0.010 | 0.008 | 0.007 |
| 11.88 | 0.013 | 0.008 | 0.008 | 0.008 | 0.007 | 0.006 |
| 12.12 | 0.012 | 0.005 | 0.006 | 0.006 | 0.005 | 0.006 |
| 12.38 | 0.004 | 0.003 | 0.004 | 0.005 | 0.005 | 0.005 |
| 12.62 | 0.001 | 0.004 | 0.004 | 0.005 | 0.005 | 0.005 |
| 12.88 | 0.003 | 0.005 | 0.005 | 0.006 | 0.005 | 0.005 |
| 13.12 | 0.008 | 0.005 | 0.005 | 0.005 | 0.004 | 0.004 |
| 13.38 | 0.008 | 0.003 | 0.004 | 0.004 | 0.003 | 0.003 |
| 13.62 | 0.004 | 0.002 | 0.002 | 0.002 | 0.002 | 0.002 |
| 13.88 | 0.000 | 0.001 | 0.001 | 0.001 | 0.001 | 0.001 |
| 14.12 | 0.000 | 0.000 | 0.001 | 0.001 | 0.001 | 0.001 |
| 14.38 | 0.000 | 0.000 | 0.000 | 0.001 | 0.001 | 0.001 |

The spectrum of Er in 1/THz, smoothed by a Gaussian of σ = 0.15 THz, up to 15.4 THz and without the empty rows:

| THz | Harmonic | 300 K | 400 K | 525 K | 650 K | 750 K |
| --- | --- | --- | --- | --- | --- | --- |
| 0.12 | 0.020 | 0.022 | 0.028 | 0.027 | 0.028 | 0.052 |
| 0.38 | 0.058 | 0.094 | 0.100 | 0.107 | 0.111 | 0.142 |
| 0.62 | 0.184 | 0.197 | 0.194 | 0.199 | 0.220 | 0.226 |
| 0.88 | 0.297 | 0.267 | 0.254 | 0.241 | 0.272 | 0.265 |
| 1.12 | 0.317 | 0.302 | 0.282 | 0.274 | 0.278 | 0.277 |
| 1.38 | 0.275 | 0.278 | 0.264 | 0.284 | 0.256 | 0.252 |
| 1.62 | 0.173 | 0.191 | 0.186 | 0.213 | 0.193 | 0.192 |
| 1.88 | 0.110 | 0.147 | 0.157 | 0.168 | 0.165 | 0.171 |
| 2.12 | 0.185 | 0.180 | 0.210 | 0.212 | 0.210 | 0.201 |
| 2.38 | 0.244 | 0.203 | 0.239 | 0.236 | 0.239 | 0.214 |
| 2.62 | 0.218 | 0.179 | 0.197 | 0.194 | 0.203 | 0.187 |
| 2.88 | 0.147 | 0.116 | 0.113 | 0.111 | 0.119 | 0.123 |
| 3.12 | 0.034 | 0.051 | 0.046 | 0.048 | 0.051 | 0.064 |
| 3.38 | 0.009 | 0.028 | 0.029 | 0.035 | 0.037 | 0.048 |
| 3.62 | 0.014 | 0.038 | 0.043 | 0.044 | 0.047 | 0.057 |
| 3.88 | 0.043 | 0.054 | 0.066 | 0.060 | 0.065 | 0.078 |
| 4.12 | 0.059 | 0.068 | 0.082 | 0.085 | 0.092 | 0.112 |
| 4.38 | 0.066 | 0.116 | 0.125 | 0.134 | 0.136 | 0.150 |
| 4.62 | 0.174 | 0.196 | 0.182 | 0.186 | 0.180 | 0.175 |
| 4.88 | 0.197 | 0.244 | 0.213 | 0.229 | 0.218 | 0.190 |
| 5.12 | 0.268 | 0.269 | 0.241 | 0.254 | 0.240 | 0.196 |
| 5.38 | 0.338 | 0.263 | 0.247 | 0.220 | 0.205 | 0.178 |
| 5.62 | 0.247 | 0.194 | 0.186 | 0.145 | 0.133 | 0.133 |
| 5.88 | 0.155 | 0.103 | 0.101 | 0.080 | 0.077 | 0.082 |
| 6.12 | 0.056 | 0.047 | 0.049 | 0.044 | 0.046 | 0.050 |
| 6.38 | 0.013 | 0.028 | 0.029 | 0.029 | 0.030 | 0.035 |
| 6.62 | 0.001 | 0.020 | 0.021 | 0.022 | 0.022 | 0.024 |
| 6.88 | 0.002 | 0.016 | 0.017 | 0.017 | 0.018 | 0.017 |
| 7.12 | 0.012 | 0.012 | 0.014 | 0.014 | 0.015 | 0.013 |
| 7.38 | 0.018 | 0.011 | 0.013 | 0.012 | 0.013 | 0.011 |
| 7.62 | 0.023 | 0.010 | 0.011 | 0.011 | 0.011 | 0.010 |
| 7.88 | 0.011 | 0.009 | 0.009 | 0.009 | 0.010 | 0.009 |
| 8.12 | 0.009 | 0.008 | 0.008 | 0.008 | 0.009 | 0.008 |
| 8.38 | 0.008 | 0.007 | 0.007 | 0.008 | 0.008 | 0.007 |
| 8.62 | 0.001 | 0.006 | 0.006 | 0.006 | 0.006 | 0.006 |
| 8.88 | 0.000 | 0.005 | 0.005 | 0.005 | 0.005 | 0.005 |
| 9.12 | 0.000 | 0.003 | 0.004 | 0.004 | 0.004 | 0.005 |
| 9.38 | 0.000 | 0.003 | 0.003 | 0.003 | 0.004 | 0.004 |
| 9.62 | 0.000 | 0.002 | 0.003 | 0.003 | 0.003 | 0.003 |
| 9.88 | 0.000 | 0.002 | 0.002 | 0.002 | 0.002 | 0.002 |
| 10.12 | 0.000 | 0.001 | 0.002 | 0.002 | 0.002 | 0.002 |
| 10.38 | 0.000 | 0.001 | 0.001 | 0.001 | 0.001 | 0.002 |
| 10.62 | 0.000 | 0.001 | 0.001 | 0.001 | 0.001 | 0.001 |
| 10.88 | 0.000 | 0.001 | 0.001 | 0.001 | 0.001 | 0.001 |
| 11.12 | 0.000 | 0.000 | 0.001 | 0.001 | 0.001 | 0.001 |
| 11.38 | 0.000 | 0.000 | 0.000 | 0.001 | 0.001 | 0.001 |
| 11.62 | 0.000 | 0.000 | 0.000 | 0.000 | 0.000 | 0.001 |

The spectrum of Pb in 1/THz, smoothed by a Gaussian of σ = 0.15 THz, up to 15.4 THz and without the empty rows:

| THz | Harmonic | 300 K | 400 K | 525 K | 650 K | 750 K |
| --- | --- | --- | --- | --- | --- | --- |
| 0.12 | 0.026 | 0.040 | 0.062 | 0.064 | 0.090 | 0.140 |
| 0.38 | 0.125 | 0.207 | 0.251 | 0.251 | 0.333 | 0.368 |
| 0.62 | 0.421 | 0.459 | 0.456 | 0.439 | 0.532 | 0.511 |
| 0.88 | 0.542 | 0.536 | 0.488 | 0.464 | 0.495 | 0.465 |
| 1.12 | 0.442 | 0.444 | 0.404 | 0.432 | 0.395 | 0.395 |
| 1.38 | 0.355 | 0.378 | 0.344 | 0.410 | 0.347 | 0.358 |
| 1.62 | 0.347 | 0.326 | 0.307 | 0.342 | 0.317 | 0.312 |
| 1.88 | 0.309 | 0.280 | 0.291 | 0.285 | 0.282 | 0.257 |
| 2.12 | 0.298 | 0.260 | 0.281 | 0.249 | 0.229 | 0.196 |
| 2.38 | 0.266 | 0.192 | 0.194 | 0.175 | 0.155 | 0.138 |
| 2.62 | 0.098 | 0.106 | 0.106 | 0.106 | 0.105 | 0.097 |
| 2.88 | 0.053 | 0.080 | 0.081 | 0.080 | 0.080 | 0.075 |
| 3.12 | 0.084 | 0.079 | 0.075 | 0.080 | 0.071 | 0.068 |
| 3.38 | 0.082 | 0.083 | 0.074 | 0.083 | 0.071 | 0.070 |
| 3.62 | 0.082 | 0.081 | 0.076 | 0.075 | 0.065 | 0.067 |
| 3.88 | 0.060 | 0.069 | 0.080 | 0.068 | 0.059 | 0.061 |
| 4.12 | 0.090 | 0.065 | 0.082 | 0.066 | 0.056 | 0.061 |
| 4.38 | 0.076 | 0.062 | 0.075 | 0.061 | 0.053 | 0.062 |
| 4.62 | 0.056 | 0.064 | 0.071 | 0.061 | 0.056 | 0.061 |
| 4.88 | 0.073 | 0.059 | 0.057 | 0.056 | 0.053 | 0.054 |
| 5.12 | 0.026 | 0.037 | 0.035 | 0.039 | 0.037 | 0.039 |
| 5.38 | 0.017 | 0.021 | 0.021 | 0.023 | 0.023 | 0.025 |
| 5.62 | 0.010 | 0.011 | 0.013 | 0.014 | 0.014 | 0.017 |
| 5.88 | 0.006 | 0.007 | 0.009 | 0.010 | 0.009 | 0.012 |
| 6.12 | 0.003 | 0.005 | 0.007 | 0.007 | 0.007 | 0.009 |
| 6.38 | 0.001 | 0.005 | 0.006 | 0.006 | 0.006 | 0.007 |
| 6.62 | 0.000 | 0.004 | 0.005 | 0.005 | 0.005 | 0.006 |
| 6.88 | 0.001 | 0.004 | 0.004 | 0.005 | 0.005 | 0.005 |
| 7.12 | 0.006 | 0.004 | 0.004 | 0.004 | 0.004 | 0.004 |
| 7.38 | 0.005 | 0.004 | 0.004 | 0.003 | 0.004 | 0.004 |
| 7.62 | 0.007 | 0.003 | 0.003 | 0.003 | 0.003 | 0.003 |
| 7.88 | 0.004 | 0.002 | 0.003 | 0.002 | 0.002 | 0.003 |
| 8.12 | 0.001 | 0.002 | 0.002 | 0.002 | 0.002 | 0.002 |
| 8.38 | 0.001 | 0.002 | 0.002 | 0.002 | 0.002 | 0.002 |
| 8.62 | 0.000 | 0.001 | 0.002 | 0.001 | 0.002 | 0.002 |
| 8.88 | 0.000 | 0.001 | 0.001 | 0.001 | 0.001 | 0.001 |
| 9.12 | 0.000 | 0.001 | 0.001 | 0.001 | 0.001 | 0.001 |
| 9.38 | 0.000 | 0.001 | 0.001 | 0.001 | 0.001 | 0.001 |
| 9.62 | 0.000 | 0.000 | 0.001 | 0.001 | 0.001 | 0.001 |
| 9.88 | 0.000 | 0.000 | 0.000 | 0.001 | 0.001 | 0.001 |
| 10.12 | 0.000 | 0.000 | 0.000 | 0.001 | 0.001 | 0.001 |
| 10.38 | 0.000 | 0.000 | 0.000 | 0.001 | 0.001 | 0.001 |
| 10.62 | 0.000 | 0.000 | 0.001 | 0.001 | 0.001 | 0.001 |
| 10.88 | 0.000 | 0.001 | 0.001 | 0.001 | 0.001 | 0.001 |
| 11.12 | 0.001 | 0.001 | 0.001 | 0.001 | 0.001 | 0.001 |
| 11.38 | 0.001 | 0.001 | 0.001 | 0.001 | 0.001 | 0.001 |
| 11.62 | 0.001 | 0.001 | 0.001 | 0.001 | 0.001 | 0.001 |
| 11.88 | 0.001 | 0.001 | 0.001 | 0.001 | 0.001 | 0.001 |
| 12.12 | 0.001 | 0.000 | 0.000 | 0.000 | 0.000 | 0.001 |
| 13.12 | 0.001 | 0.000 | 0.000 | 0.000 | 0.000 | 0.000 |
| 13.38 | 0.001 | 0.000 | 0.000 | 0.000 | 0.000 | 0.000 |

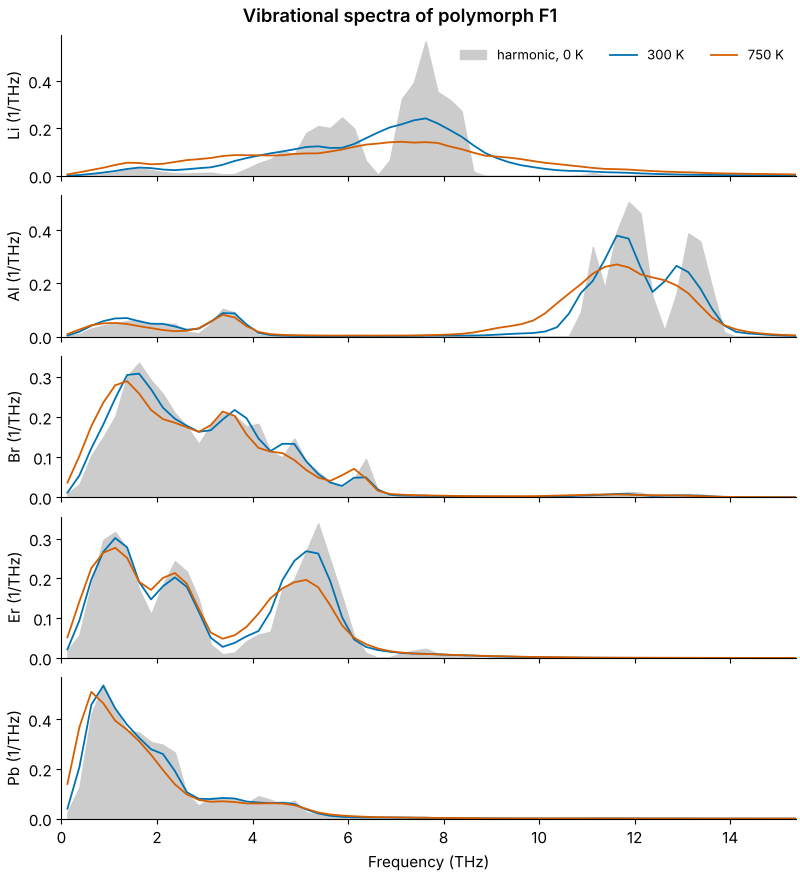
Each element's vibrational spectrum in polymorph F1, from its velocities at 300 and 750 K, over the harmonic spectrum of the same box at 0 K (grey). Each curve has an area of 1.

Each element's mean frequency is the first moment of its spectrum before smoothing, from 0.2 THz to a quarter above the highest harmonic mode. Broad tails count in it, so it can rise while the peaks fall. The table has it in THz, with the error from the scatter between parts of the run, and its change from the harmonic one.

| Element | Harmonic | 300 K | 400 K | 525 K | 650 K | 750 K |
| --- | --- | --- | --- | --- | --- | --- |
| Li | 6.61 | 6.71 ± 0.02 (+1.4%) | 6.80 ± 0.05 (+2.9%) | 6.75 ± 0.06 (+2.1%) | 6.71 ± 0.03 (+1.5%) | 6.64 ± 0.04 (+0.4%) |
| Al | 10.43 | 10.06 ± 0.11 (−3.6%) | 10.24 ± 0.14 (−1.9%) | 10.33 ± 0.08 (−1.0%) | 10.09 ± 0.05 (−3.3%) | 10.07 ± 0.10 (−3.5%) |
| Br | 3.06 | 2.98 ± 0.02 (−2.8%) | 3.00 ± 0.03 (−2.0%) | 2.98 ± 0.03 (−2.8%) | 2.93 ± 0.03 (−4.5%) | 2.92 ± 0.01 (−4.7%) |
| Er | 3.20 | 3.19 ± 0.04 (−0.4%) | 3.17 ± 0.07 (−1.0%) | 3.11 ± 0.05 (−2.8%) | 3.08 ± 0.07 (−3.8%) | 3.02 ± 0.04 (−5.6%) |
| Pb | 1.90 | 1.86 ± 0.03 (−2.1%) | 1.89 ± 0.04 (−0.3%) | 1.86 ± 0.04 (−1.9%) | 1.76 ± 0.03 (−7.1%) | 1.77 ± 0.02 (−6.8%) |

## The melt of LiErAlPbBr9

Classical molecular dynamics of the melt in a learned interatomic potential, with diffusion from mean squared displacements and viscosity from the Green–Kubo relation. A melt has no memory of a polymorph, so this holds for the composition. The box holds 234 atoms for 82 ps, so the melt cannot part into two liquids or lose a gas as a real one might, and diffusion in so small a box is somewhat too slow. The nuclei are classical, and the potential has no explicit electrons.

A box of 234 atoms was melted at 1400 K and drawn out into a cube. Copies were run at 1.05, 1.2 and 1.35 times 810 K, from which a slab of polymorph F1 showed signs of melting beside its melt in the runs on the crystal. The melting point may lie well below that. Each settled for 12 ps and was measured for 20 ps at zero pressure, and then ran for 50 ps at its mean volume with a weak thermostat. The time step was 2 fs.

A run is left out if it swelled to over 2.5 times the volume of the crystal at rest, as when something boils off, or if its volume drifted steadily by over 6% from the first three tenths of the measured stretch to the last three. So is any run hotter than one that swelled.

| T (K) | Volume over the crystal's | Drift (%) | Kept |
| --- | --- | --- | --- |
| 850 | 1.32 ± 0.03 | -4.6 | yes |
| 970 | 1.36 ± 0.02 | -0.4 | yes |
| 1090 | 1.41 ± 0.03 | 0.5 | yes |

At 850 K the volume still changed by over 3%, so the values there are rough.

### Density and heat capacity

The enthalpy is measured from the crystal at rest, whose volume is 31.02 Å³ per atom. Errors are from five blocks, and are doubled, since a melt's blocks are correlated. The density is 1.66054 × 86.732/V, where 86.732 is the mean atomic mass.

| T set (K) | T found (K) | Enthalpy (meV/atom) | V (Å³/atom) | Density (g/cm³) |
| --- | --- | --- | --- | --- |
| 850 | 860 | 309.0 ± 3.7 | 40.91 ± 0.91 | 3.520 ± 0.078 |
| 970 | 973 | 348.6 ± 6.1 | 42.08 ± 0.69 | 3.422 ± 0.056 |
| 1090 | 1088 | 390.3 ± 3.5 | 43.61 ± 0.87 | 3.303 ± 0.066 |

A melt that is still settling, or boiling, shows a drift. These are successive tenths of each measured stretch, as the enthalpy and V.

| Tenth | 850 K | 970 K | 1090 K |
| --- | --- | --- | --- |
| 1 | 309.9, 42.53 | 351.5, 42.61 | 386.6, 44.66 |
| 2 | 322.3, 42.76 | 360.4, 41.92 | 391.1, 43.98 |
| 3 | 304.9, 41.19 | 353.3, 41.37 | 384.6, 43.67 |
| 4 | 311.4, 40.67 | 356.1, 41.46 | 385.2, 42.41 |
| 5 | 310.6, 40.75 | 347.9, 42.86 | 394.0, 41.76 |
| 6 | 306.5, 40.36 | 344.5, 43.00 | 393.5, 42.61 |
| 7 | 312.4, 40.26 | 339.0, 42.25 | 386.5, 44.05 |
| 8 | 298.9, 39.98 | 339.6, 43.05 | 392.5, 43.90 |
| 9 | 313.0, 40.20 | 349.2, 41.21 | 397.8, 44.24 |
| 10 | 300.1, 40.43 | 344.9, 41.11 | 391.3, 44.80 |

A straight line's slope is Σ (T − T̄) y / Σ (T − T̄)², with the temperatures found, and its error is from the points' errors or their scatter, whichever is larger. With y = ln V the expansion is 7.27/25993 = 280 ± 131 × 10⁻⁶/K, and with y the enthalpy the heat capacity is 9271/25993 = 0.3567 meV/K per atom, or 4.14 ± 0.26 k.

### Structure

g(r) is the density of one element's atoms at a distance r from another's, over their mean density. It was gathered in steps of 0.05 Å, and is printed in steps of 0.1 Å from the first that isn't empty.

At 850 K:

| r (Å) | Li–Li | Li–Al | Li–Br | Li–Er | Li–Pb | Al–Al | Al–Br | Al–Er | Al–Pb | Br–Br | Br–Er | Br–Pb | Er–Er | Er–Pb | Pb–Pb |
| --- | --- | --- | --- | --- | --- | --- | --- | --- | --- | --- | --- | --- | --- | --- | --- |
| 2.05 | 0 | 0 | 0.02 | 0 | 0 | 0 | 0.18 | 0 | 0 | 0 | 0 | 0 | 0 | 0 | 0 |
| 2.15 | 0 | 0 | 0.43 | 0 | 0 | 0 | 3.66 | 0 | 0 | 0 | 0 | 0 | 0 | 0 | 0 |
| 2.25 | 0 | 0 | 1.50 | 0 | 0 | 0 | 12.31 | 0 | 0 | 0 | 0 | 0 | 0 | 0 | 0 |
| 2.35 | 0 | 0 | 2.73 | 0 | 0 | 0 | 11.25 | 0 | 0 | 0 | 0.01 | 0 | 0 | 0 | 0 |
| 2.45 | 0 | 0 | 3.71 | 0 | 0 | 0 | 5.26 | 0 | 0 | 0 | 0.40 | 0.10 | 0 | 0 | 0 |
| 2.55 | 0.06 | 0 | 4.02 | 0 | 0 | 0 | 1.63 | 0 | 0 | 0 | 2.73 | 0.66 | 0 | 0 | 0 |
| 2.65 | 0.11 | 0 | 3.44 | 0 | 0 | 0 | 0.40 | 0 | 0 | 0 | 6.80 | 1.82 | 0 | 0 | 0 |
| 2.75 | 0.05 | 0.23 | 2.64 | 0 | 0 | 0 | 0.09 | 0 | 0 | 0 | 8.88 | 3.26 | 0 | 0 | 0 |
| 2.85 | 0.23 | 0.42 | 2.05 | 0 | 0 | 0 | 0.03 | 0 | 0 | 0 | 6.96 | 3.71 | 0 | 0 | 0 |
| 2.95 | 0.09 | 0.58 | 1.58 | 0.02 | 0.02 | 0 | 0.01 | 0 | 0 | 0.01 | 4.59 | 3.62 | 0 | 0 | 0 |
| 3.05 | 0.41 | 0.99 | 1.32 | 0.02 | 0.04 | 0 | 0.01 | 0 | 0.02 | 0.04 | 2.49 | 3.22 | 0 | 0 | 0 |
| 3.15 | 0.68 | 1.53 | 0.95 | 0.19 | 0.06 | 0 | 0.01 | 0 | 0.04 | 0.14 | 1.25 | 2.71 | 0 | 0 | 0 |
| 3.25 | 0.43 | 2.29 | 0.78 | 0.28 | 0.07 | 0 | 0.01 | 0.07 | 0.14 | 0.35 | 0.63 | 2.04 | 0 | 0 | 0 |
| 3.35 | 0.84 | 2.55 | 0.64 | 0.55 | 0.17 | 0 | 0.04 | 0.12 | 0.10 | 0.78 | 0.35 | 1.69 | 0.03 | 0.02 | 0 |
| 3.45 | 0.76 | 2.52 | 0.67 | 0.84 | 0.32 | 0 | 0.04 | 0.41 | 0.35 | 1.33 | 0.24 | 1.42 | 0.03 | 0.08 | 0 |
| 3.55 | 1.13 | 2.43 | 0.59 | 1.38 | 0.40 | 0 | 0.06 | 0.58 | 0.30 | 1.95 | 0.15 | 1.16 | 0.30 | 0.21 | 0.03 |
| 3.65 | 0.90 | 2.20 | 0.61 | 1.39 | 0.52 | 0 | 0.10 | 1.12 | 0.53 | 2.40 | 0.10 | 0.97 | 0.59 | 0.35 | 0.23 |
| 3.75 | 1.31 | 1.96 | 0.61 | 1.63 | 0.67 | 0 | 0.15 | 1.27 | 0.95 | 2.59 | 0.11 | 0.81 | 0.53 | 0.68 | 0.24 |
| 3.85 | 0.86 | 2.00 | 0.59 | 1.88 | 0.66 | 0 | 0.22 | 1.53 | 1.01 | 2.56 | 0.10 | 0.70 | 1.14 | 1.02 | 0.53 |
| 3.95 | 0.82 | 2.35 | 0.57 | 2.16 | 0.83 | 0 | 0.24 | 1.23 | 1.20 | 2.29 | 0.12 | 0.59 | 1.66 | 1.41 | 0.67 |
| 4.05 | 0.85 | 2.01 | 0.63 | 2.01 | 0.98 | 0 | 0.37 | 0.86 | 1.10 | 1.96 | 0.14 | 0.61 | 2.11 | 1.88 | 0.92 |
| 4.15 | 1.07 | 1.77 | 0.61 | 1.81 | 1.12 | 0 | 0.42 | 0.62 | 1.11 | 1.68 | 0.16 | 0.62 | 2.86 | 2.27 | 1.00 |
| 4.25 | 1.23 | 1.69 | 0.67 | 1.92 | 1.25 | 0 | 0.50 | 0.54 | 1.16 | 1.46 | 0.20 | 0.54 | 2.62 | 2.66 | 1.10 |
| 4.35 | 1.51 | 1.82 | 0.73 | 1.68 | 1.18 | 0.02 | 0.60 | 0.46 | 1.27 | 1.24 | 0.23 | 0.53 | 2.55 | 2.70 | 1.33 |
| 4.45 | 1.21 | 1.45 | 0.76 | 1.84 | 1.15 | 0.06 | 0.66 | 0.47 | 1.23 | 1.13 | 0.30 | 0.55 | 1.94 | 2.66 | 1.31 |
| 4.55 | 1.02 | 1.35 | 0.80 | 1.66 | 1.29 | 0.13 | 0.76 | 0.45 | 1.13 | 0.96 | 0.41 | 0.57 | 1.62 | 2.22 | 1.42 |
| 4.65 | 1.18 | 1.16 | 0.84 | 1.55 | 1.35 | 0.16 | 0.80 | 0.43 | 1.13 | 0.89 | 0.48 | 0.58 | 1.17 | 2.05 | 1.34 |
| 4.75 | 1.20 | 0.99 | 0.83 | 1.20 | 1.32 | 0.23 | 0.89 | 0.45 | 1.21 | 0.82 | 0.55 | 0.60 | 1.15 | 1.97 | 1.50 |
| 4.85 | 0.99 | 1.12 | 0.90 | 1.31 | 1.10 | 0.19 | 0.92 | 0.47 | 1.06 | 0.78 | 0.65 | 0.66 | 0.66 | 1.98 | 1.39 |
| 4.95 | 0.94 | 0.67 | 0.99 | 1.36 | 1.22 | 0.26 | 0.93 | 0.21 | 1.02 | 0.71 | 0.75 | 0.75 | 0.71 | 1.75 | 1.23 |
| 5.05 | 0.99 | 0.66 | 1.04 | 1.16 | 1.29 | 0.41 | 0.99 | 0.25 | 0.83 | 0.72 | 0.81 | 0.73 | 0.91 | 1.84 | 1.36 |
| 5.15 | 0.92 | 0.66 | 1.01 | 1.06 | 1.11 | 0.64 | 1.09 | 0.13 | 0.83 | 0.69 | 0.95 | 0.82 | 0.72 | 1.86 | 1.31 |
| 5.25 | 0.91 | 0.66 | 1.06 | 1.05 | 1.17 | 0.74 | 1.10 | 0.10 | 0.87 | 0.71 | 1.01 | 0.88 | 0.59 | 1.77 | 0.92 |
| 5.35 | 0.81 | 0.68 | 1.08 | 0.84 | 1.22 | 0.98 | 1.16 | 0.12 | 0.70 | 0.78 | 1.09 | 0.86 | 0.63 | 1.62 | 1.49 |
| 5.45 | 0.77 | 0.55 | 1.06 | 0.85 | 1.27 | 1.00 | 1.21 | 0.20 | 0.55 | 0.81 | 1.10 | 0.98 | 0.53 | 1.63 | 1.07 |
| 5.55 | 1.05 | 0.57 | 1.14 | 0.79 | 1.14 | 0.98 | 1.29 | 0.25 | 0.65 | 0.80 | 1.19 | 0.99 | 0.43 | 1.45 | 0.95 |
| 5.65 | 0.95 | 0.69 | 1.19 | 0.68 | 1.11 | 1.37 | 1.33 | 0.21 | 0.62 | 0.79 | 1.21 | 1.07 | 0.39 | 1.35 | 0.99 |
| 5.75 | 0.69 | 0.60 | 1.16 | 0.73 | 1.19 | 1.23 | 1.31 | 0.33 | 0.51 | 0.78 | 1.26 | 1.08 | 0.35 | 1.36 | 1.07 |
| 5.85 | 0.74 | 0.74 | 1.17 | 0.67 | 0.96 | 1.61 | 1.24 | 0.41 | 0.48 | 0.79 | 1.25 | 1.14 | 0.20 | 1.29 | 1.01 |
| 5.95 | 0.66 | 0.70 | 1.20 | 0.70 | 0.97 | 1.71 | 1.21 | 0.47 | 0.56 | 0.79 | 1.28 | 1.21 | 0.32 | 1.00 | 1.12 |

At 970 K:

| r (Å) | Li–Li | Li–Al | Li–Br | Li–Er | Li–Pb | Al–Al | Al–Br | Al–Er | Al–Pb | Br–Br | Br–Er | Br–Pb | Er–Er | Er–Pb | Pb–Pb |
| --- | --- | --- | --- | --- | --- | --- | --- | --- | --- | --- | --- | --- | --- | --- | --- |
| 1.95 | 0 | 0 | 0.01 | 0 | 0 | 0 | 0 | 0 | 0 | 0 | 0 | 0 | 0 | 0 | 0 |
| 2.05 | 0 | 0 | 0.02 | 0 | 0 | 0 | 0.20 | 0 | 0 | 0 | 0 | 0 | 0 | 0 | 0 |
| 2.15 | 0 | 0 | 0.49 | 0 | 0 | 0 | 3.91 | 0 | 0 | 0 | 0 | 0 | 0 | 0 | 0 |
| 2.25 | 0 | 0 | 1.62 | 0 | 0 | 0 | 12.04 | 0 | 0 | 0 | 0 | 0 | 0 | 0 | 0 |
| 2.35 | 0 | 0 | 2.97 | 0 | 0 | 0 | 11.76 | 0 | 0 | 0 | 0.03 | 0.01 | 0 | 0 | 0 |
| 2.45 | 0 | 0 | 3.77 | 0 | 0 | 0 | 5.62 | 0 | 0 | 0 | 0.57 | 0.16 | 0 | 0 | 0 |
| 2.55 | 0 | 0.06 | 3.69 | 0 | 0 | 0 | 1.71 | 0 | 0 | 0 | 3.29 | 0.77 | 0 | 0 | 0 |
| 2.65 | 0 | 0.06 | 3.07 | 0 | 0 | 0 | 0.40 | 0 | 0 | 0 | 6.92 | 2.11 | 0 | 0 | 0 |
| 2.75 | 0.05 | 0.21 | 2.55 | 0 | 0 | 0 | 0.08 | 0 | 0 | 0 | 8.33 | 3.39 | 0 | 0 | 0 |
| 2.85 | 0 | 0.45 | 1.90 | 0 | 0 | 0 | 0.06 | 0 | 0 | 0 | 6.76 | 3.83 | 0 | 0 | 0 |
| 2.95 | 0.09 | 0.84 | 1.54 | 0 | 0 | 0 | 0.02 | 0 | 0 | 0.01 | 4.37 | 3.48 | 0 | 0 | 0 |
| 3.05 | 0.33 | 1.43 | 1.23 | 0.19 | 0.04 | 0 | 0.02 | 0.04 | 0 | 0.05 | 2.42 | 2.94 | 0 | 0 | 0 |
| 3.15 | 0.16 | 1.87 | 0.98 | 0.23 | 0.06 | 0 | 0.02 | 0 | 0 | 0.17 | 1.18 | 2.43 | 0 | 0 | 0 |
| 3.25 | 0.40 | 1.94 | 0.86 | 0.29 | 0.13 | 0 | 0.02 | 0.04 | 0.04 | 0.44 | 0.78 | 2.09 | 0 | 0 | 0 |
| 3.35 | 0.38 | 2.39 | 0.73 | 0.69 | 0.27 | 0 | 0.02 | 0.02 | 0.17 | 0.81 | 0.47 | 1.56 | 0 | 0.09 | 0 |
| 3.45 | 0.58 | 2.26 | 0.65 | 1.15 | 0.40 | 0 | 0.03 | 0.18 | 0.32 | 1.36 | 0.28 | 1.35 | 0.13 | 0.08 | 0.03 |
| 3.55 | 0.49 | 2.12 | 0.65 | 1.26 | 0.38 | 0 | 0.07 | 0.54 | 0.41 | 1.91 | 0.21 | 1.11 | 0.09 | 0.29 | 0.06 |
| 3.65 | 0.82 | 2.29 | 0.57 | 1.29 | 0.45 | 0 | 0.09 | 0.58 | 0.74 | 2.32 | 0.18 | 0.98 | 0.58 | 0.59 | 0.06 |
| 3.75 | 0.66 | 1.87 | 0.62 | 1.42 | 0.73 | 0 | 0.13 | 0.95 | 0.99 | 2.47 | 0.13 | 0.82 | 1.16 | 0.90 | 0.14 |
| 3.85 | 0.78 | 2.28 | 0.64 | 1.65 | 1.04 | 0 | 0.21 | 0.72 | 1.11 | 2.47 | 0.15 | 0.82 | 1.17 | 1.28 | 0.18 |
| 3.95 | 0.77 | 1.97 | 0.57 | 1.98 | 0.95 | 0 | 0.27 | 0.91 | 1.33 | 2.18 | 0.17 | 0.66 | 1.31 | 1.68 | 0.35 |
| 4.05 | 1.18 | 1.97 | 0.61 | 1.78 | 1.16 | 0 | 0.30 | 0.72 | 1.24 | 1.91 | 0.18 | 0.62 | 1.37 | 1.76 | 0.52 |
| 4.15 | 0.96 | 2.10 | 0.69 | 1.68 | 1.22 | 0 | 0.40 | 0.74 | 1.19 | 1.68 | 0.18 | 0.58 | 2.11 | 2.30 | 0.69 |
| 4.25 | 1.09 | 1.64 | 0.66 | 1.63 | 1.17 | 0 | 0.47 | 0.56 | 1.63 | 1.43 | 0.23 | 0.57 | 2.02 | 2.61 | 1.05 |
| 4.35 | 1.37 | 1.62 | 0.73 | 1.80 | 1.30 | 0 | 0.58 | 0.61 | 1.58 | 1.27 | 0.27 | 0.56 | 1.70 | 2.25 | 1.21 |
| 4.45 | 0.86 | 1.50 | 0.81 | 1.78 | 1.15 | 0 | 0.63 | 0.55 | 1.20 | 1.11 | 0.33 | 0.55 | 1.49 | 2.55 | 1.17 |
| 4.55 | 0.92 | 1.19 | 0.79 | 1.55 | 1.36 | 0.02 | 0.72 | 0.72 | 1.37 | 1.00 | 0.36 | 0.61 | 1.50 | 2.50 | 1.24 |
| 4.65 | 0.93 | 1.22 | 0.85 | 1.56 | 1.25 | 0.09 | 0.75 | 0.59 | 1.43 | 0.93 | 0.46 | 0.62 | 1.36 | 2.02 | 1.39 |
| 4.75 | 1.05 | 1.23 | 0.88 | 1.37 | 1.23 | 0.14 | 0.83 | 0.67 | 1.18 | 0.83 | 0.52 | 0.64 | 1.03 | 1.99 | 1.06 |
| 4.85 | 1.00 | 0.92 | 0.93 | 1.33 | 1.17 | 0.13 | 0.91 | 0.52 | 1.05 | 0.80 | 0.61 | 0.67 | 1.01 | 1.60 | 1.40 |
| 4.95 | 0.90 | 0.69 | 0.96 | 1.36 | 1.05 | 0.17 | 0.90 | 0.43 | 1.22 | 0.74 | 0.67 | 0.72 | 1.06 | 1.61 | 1.18 |
| 5.05 | 1.02 | 0.84 | 0.99 | 1.33 | 1.08 | 0.32 | 1.01 | 0.34 | 1.12 | 0.72 | 0.72 | 0.77 | 0.85 | 1.80 | 1.36 |
| 5.15 | 0.95 | 0.82 | 1.00 | 1.31 | 1.15 | 0.38 | 1.04 | 0.31 | 0.82 | 0.72 | 0.89 | 0.77 | 0.92 | 1.61 | 1.18 |
| 5.25 | 0.73 | 0.67 | 1.06 | 0.96 | 1.06 | 0.45 | 1.14 | 0.34 | 0.76 | 0.75 | 0.93 | 0.91 | 0.93 | 1.50 | 1.12 |
| 5.35 | 0.81 | 0.59 | 1.06 | 0.96 | 1.04 | 0.60 | 1.15 | 0.22 | 0.82 | 0.79 | 0.98 | 0.86 | 0.82 | 1.66 | 1.00 |
| 5.45 | 1.12 | 0.71 | 1.14 | 0.81 | 1.00 | 0.66 | 1.23 | 0.33 | 0.85 | 0.81 | 1.06 | 0.95 | 0.87 | 1.41 | 1.16 |
| 5.55 | 0.87 | 0.79 | 1.14 | 0.79 | 0.96 | 0.84 | 1.26 | 0.33 | 0.80 | 0.80 | 1.12 | 0.98 | 0.78 | 1.28 | 1.15 |
| 5.65 | 0.68 | 0.71 | 1.15 | 0.69 | 1.00 | 0.82 | 1.30 | 0.37 | 0.75 | 0.81 | 1.18 | 1.02 | 0.46 | 1.26 | 1.05 |
| 5.75 | 0.70 | 0.77 | 1.16 | 0.70 | 0.78 | 1.33 | 1.35 | 0.32 | 0.81 | 0.80 | 1.27 | 1.09 | 0.54 | 1.11 | 0.87 |
| 5.85 | 0.78 | 0.71 | 1.19 | 0.61 | 0.82 | 1.26 | 1.28 | 0.42 | 0.71 | 0.79 | 1.28 | 1.14 | 0.38 | 1.07 | 0.77 |
| 5.95 | 0.66 | 0.80 | 1.18 | 0.63 | 0.86 | 1.51 | 1.26 | 0.45 | 0.81 | 0.80 | 1.32 | 1.16 | 0.26 | 0.75 | 0.67 |

At 1090 K:

| r (Å) | Li–Li | Li–Al | Li–Br | Li–Er | Li–Pb | Al–Al | Al–Br | Al–Er | Al–Pb | Br–Br | Br–Er | Br–Pb | Er–Er | Er–Pb | Pb–Pb |
| --- | --- | --- | --- | --- | --- | --- | --- | --- | --- | --- | --- | --- | --- | --- | --- |
| 1.95 | 0 | 0 | 0.01 | 0 | 0 | 0 | 0 | 0 | 0 | 0 | 0 | 0 | 0 | 0 | 0 |
| 2.05 | 0 | 0 | 0.13 | 0 | 0 | 0 | 0.41 | 0 | 0 | 0 | 0 | 0 | 0 | 0 | 0 |
| 2.15 | 0 | 0 | 0.64 | 0 | 0 | 0 | 4.41 | 0 | 0 | 0 | 0 | 0 | 0 | 0 | 0 |
| 2.25 | 0 | 0 | 1.80 | 0 | 0 | 0 | 11.77 | 0 | 0 | 0 | 0 | 0 | 0 | 0 | 0 |
| 2.35 | 0 | 0 | 2.85 | 0 | 0 | 0 | 11.65 | 0 | 0 | 0 | 0.06 | 0.02 | 0 | 0 | 0 |
| 2.45 | 0.07 | 0 | 3.79 | 0 | 0 | 0 | 5.64 | 0 | 0 | 0 | 0.84 | 0.35 | 0 | 0 | 0 |
| 2.55 | 0.06 | 0.06 | 3.42 | 0 | 0 | 0 | 2.08 | 0 | 0 | 0 | 3.73 | 1.17 | 0 | 0 | 0 |
| 2.65 | 0.06 | 0.11 | 3.13 | 0 | 0 | 0 | 0.69 | 0 | 0 | 0 | 6.96 | 2.38 | 0 | 0 | 0 |
| 2.75 | 0.16 | 0.53 | 2.35 | 0.03 | 0 | 0 | 0.17 | 0 | 0 | 0 | 7.98 | 3.18 | 0 | 0 | 0 |
| 2.85 | 0.05 | 0.52 | 2.01 | 0.02 | 0 | 0 | 0.06 | 0 | 0 | 0 | 6.61 | 3.52 | 0 | 0 | 0 |
| 2.95 | 0.14 | 0.64 | 1.65 | 0.09 | 0.02 | 0 | 0.03 | 0 | 0 | 0.02 | 4.37 | 3.30 | 0 | 0 | 0 |
| 3.05 | 0.21 | 1.40 | 1.25 | 0.11 | 0.07 | 0 | 0.02 | 0.06 | 0.02 | 0.08 | 2.47 | 2.76 | 0 | 0 | 0 |
| 3.15 | 0.36 | 1.70 | 1.03 | 0.24 | 0.10 | 0 | 0.02 | 0.04 | 0.06 | 0.24 | 1.46 | 2.36 | 0 | 0 | 0 |
| 3.25 | 0.27 | 2.26 | 0.83 | 0.47 | 0.15 | 0.04 | 0.03 | 0.06 | 0.06 | 0.51 | 0.83 | 1.87 | 0 | 0 | 0 |
| 3.35 | 0.75 | 2.17 | 0.74 | 0.80 | 0.39 | 0 | 0.03 | 0.13 | 0.29 | 0.92 | 0.50 | 1.69 | 0 | 0.02 | 0 |
| 3.45 | 0.44 | 2.39 | 0.68 | 1.01 | 0.44 | 0 | 0.07 | 0.18 | 0.45 | 1.43 | 0.34 | 1.27 | 0.17 | 0.07 | 0.03 |
| 3.55 | 0.79 | 1.92 | 0.70 | 1.37 | 0.57 | 0 | 0.10 | 0.25 | 0.57 | 1.88 | 0.26 | 1.13 | 0.51 | 0.21 | 0.10 |
| 3.65 | 0.81 | 2.28 | 0.62 | 1.42 | 0.47 | 0 | 0.09 | 0.35 | 0.80 | 2.23 | 0.19 | 0.93 | 1.11 | 0.39 | 0.21 |
| 3.75 | 0.85 | 2.21 | 0.63 | 1.24 | 0.71 | 0 | 0.17 | 0.34 | 1.37 | 2.34 | 0.18 | 0.90 | 1.80 | 0.80 | 0.34 |
| 3.85 | 1.19 | 2.34 | 0.64 | 1.65 | 0.93 | 0 | 0.18 | 0.65 | 1.33 | 2.32 | 0.17 | 0.71 | 2.16 | 1.17 | 0.38 |
| 3.95 | 0.67 | 2.02 | 0.63 | 1.76 | 1.02 | 0 | 0.24 | 0.48 | 1.62 | 2.16 | 0.19 | 0.69 | 2.11 | 1.16 | 0.49 |
| 4.05 | 1.30 | 1.98 | 0.65 | 1.62 | 1.14 | 0 | 0.32 | 0.51 | 1.54 | 1.90 | 0.19 | 0.59 | 2.47 | 1.32 | 0.76 |
| 4.15 | 0.86 | 1.84 | 0.62 | 1.49 | 1.16 | 0.02 | 0.38 | 0.41 | 1.54 | 1.61 | 0.21 | 0.57 | 2.93 | 1.83 | 0.61 |
| 4.25 | 1.06 | 1.71 | 0.70 | 1.62 | 1.02 | 0.04 | 0.45 | 0.45 | 1.28 | 1.41 | 0.23 | 0.59 | 3.07 | 1.79 | 0.97 |
| 4.35 | 1.16 | 1.61 | 0.74 | 1.31 | 0.86 | 0.04 | 0.53 | 0.46 | 1.32 | 1.24 | 0.29 | 0.60 | 2.42 | 2.01 | 0.89 |
| 4.45 | 0.95 | 1.52 | 0.77 | 1.45 | 1.09 | 0 | 0.66 | 0.55 | 1.55 | 1.14 | 0.35 | 0.60 | 1.90 | 2.03 | 1.15 |
| 4.55 | 1.18 | 1.50 | 0.81 | 1.71 | 1.11 | 0.08 | 0.66 | 0.60 | 1.24 | 1.02 | 0.42 | 0.62 | 1.86 | 2.02 | 0.87 |
| 4.65 | 1.04 | 1.36 | 0.82 | 1.32 | 0.98 | 0.06 | 0.78 | 0.57 | 1.45 | 0.93 | 0.46 | 0.64 | 1.45 | 1.70 | 0.93 |
| 4.75 | 1.17 | 1.23 | 0.88 | 1.33 | 1.20 | 0.12 | 0.76 | 0.37 | 1.22 | 0.88 | 0.52 | 0.66 | 1.32 | 1.71 | 1.05 |
| 4.85 | 1.17 | 1.10 | 0.85 | 1.36 | 1.23 | 0.24 | 0.82 | 0.47 | 1.20 | 0.82 | 0.63 | 0.66 | 0.79 | 1.60 | 1.19 |
| 4.95 | 1.31 | 0.95 | 0.95 | 1.34 | 0.92 | 0.20 | 0.93 | 0.45 | 1.24 | 0.80 | 0.68 | 0.77 | 1.02 | 1.66 | 1.02 |
| 5.05 | 1.04 | 0.85 | 0.95 | 1.24 | 0.97 | 0.47 | 0.96 | 0.38 | 1.02 | 0.76 | 0.78 | 0.75 | 1.04 | 1.53 | 1.24 |
| 5.15 | 1.00 | 0.76 | 0.98 | 1.05 | 0.95 | 0.47 | 1.01 | 0.30 | 1.03 | 0.75 | 0.88 | 0.81 | 0.91 | 1.46 | 1.30 |
| 5.25 | 0.89 | 0.81 | 1.03 | 1.01 | 1.00 | 0.54 | 1.14 | 0.33 | 0.98 | 0.76 | 0.94 | 0.84 | 1.05 | 1.43 | 1.06 |
| 5.35 | 1.15 | 0.75 | 1.10 | 0.90 | 0.68 | 0.84 | 1.18 | 0.29 | 1.04 | 0.81 | 0.99 | 0.92 | 0.95 | 1.42 | 0.99 |
| 5.45 | 1.04 | 0.88 | 1.12 | 0.81 | 1.02 | 0.78 | 1.17 | 0.24 | 0.86 | 0.80 | 1.10 | 0.94 | 0.77 | 1.47 | 1.30 |
| 5.55 | 1.00 | 0.77 | 1.11 | 0.67 | 0.74 | 0.92 | 1.21 | 0.36 | 0.87 | 0.81 | 1.13 | 0.98 | 0.61 | 1.16 | 1.21 |
| 5.65 | 0.98 | 0.75 | 1.08 | 0.72 | 0.87 | 1.06 | 1.18 | 0.38 | 0.78 | 0.82 | 1.22 | 1.04 | 0.51 | 1.35 | 1.02 |
| 5.75 | 1.07 | 0.76 | 1.18 | 0.69 | 0.77 | 1.19 | 1.26 | 0.42 | 0.71 | 0.82 | 1.21 | 1.07 | 0.52 | 1.16 | 1.15 |
| 5.85 | 0.95 | 0.83 | 1.16 | 0.60 | 0.84 | 1.16 | 1.27 | 0.49 | 0.69 | 0.82 | 1.34 | 1.12 | 0.44 | 1.20 | 1.01 |
| 5.95 | 1.12 | 0.79 | 1.12 | 0.56 | 0.87 | 1.11 | 1.20 | 0.46 | 0.73 | 0.81 | 1.40 | 1.19 | 0.41 | 0.91 | 0.94 |

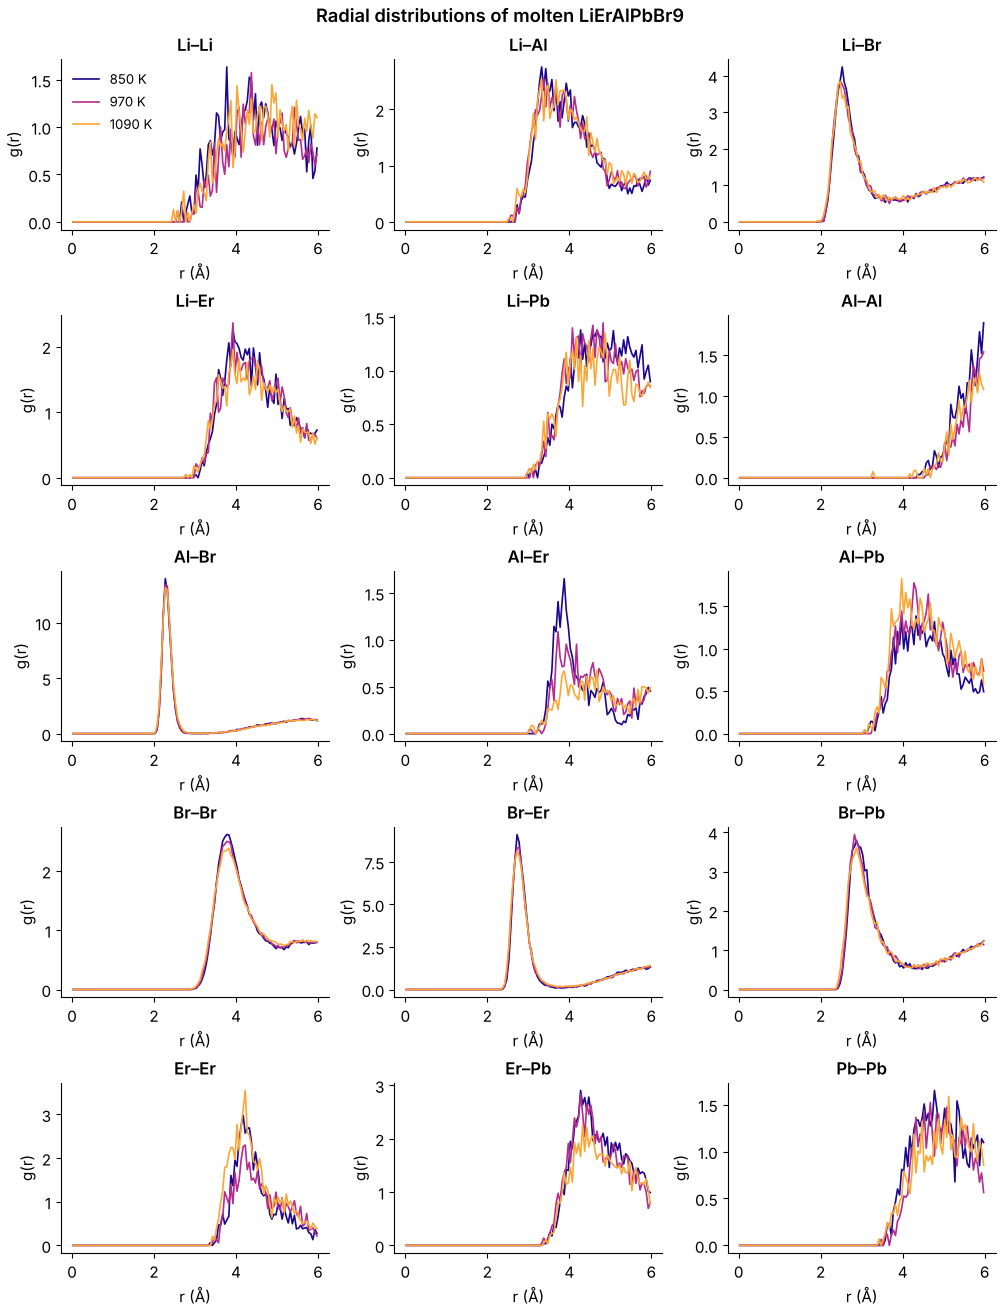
The radial distribution of each pair of elements in molten LiErAlPbBr9, at 850, 970 and 1090 K.

The number of neighbours is the integral of 4πr²ρ g(r) out to the minimum after the first peak, on the finer steps. A peak under 0.8 doesn't count, and a pair is left out unless g(r), smoothed, then falls to under 1 and under 0.6 of the peak within the range gathered.

| T (K) | Pair | Peak (Å) | Height | Minimum (Å) | Of the second round the first | Of the first round the second |
| --- | --- | --- | --- | --- | --- | --- |
| 850 | Li–Al | 3.33 | 2.8 | 5.55 | 1.52 | 1.52 |
| 970 | Li–Al | 3.38 | 2.5 | 5.35 | 1.41 | 1.41 |
| 1090 | Li–Al | 3.33 | 2.5 | 5.70 | 1.61 | 1.61 |
| 850 | Li–Br | 2.53 | 4.2 | 3.95 | 4.89 | 0.54 |
| 970 | Li–Br | 2.48 | 3.8 | 4.00 | 4.80 | 0.53 |
| 1090 | Li–Br | 2.48 | 3.8 | 3.70 | 4.15 | 0.46 |
| 850 | Al–Br | 2.27 | 14.0 | 3.05 | 4.00 | 0.44 |
| 970 | Al–Br | 2.27 | 13.5 | 3.25 | 4.01 | 0.45 |
| 1090 | Al–Br | 2.27 | 13.2 | 3.15 | 4.00 | 0.44 |
| 850 | Al–Er | 3.88 | 1.7 | 5.30 | 0.47 | 0.47 |
| 970 | Al–Er | 3.73 | 1.1 | 5.40 | 0.48 | 0.48 |
| 850 | Al–Pb | 4.33 | 1.4 | 5.85 | 1.10 | 1.10 |
| 970 | Al–Pb | 4.28 | 1.8 | 5.80 | 1.22 | 1.22 |
| 1090 | Al–Pb | 3.98 | 1.8 | 5.85 | 1.30 | 1.30 |
| 850 | Br–Br | 3.78 | 2.6 | 5.20 | 9.79 | 9.79 |
| 970 | Br–Br | 3.78 | 2.5 | 5.10 | 9.09 | 9.09 |
| 1090 | Br–Br | 3.83 | 2.4 | 5.20 | 9.19 | 9.19 |
| 850 | Br–Er | 2.73 | 9.1 | 3.85 | 0.68 | 6.09 |
| 970 | Br–Er | 2.73 | 8.3 | 3.80 | 0.66 | 5.94 |
| 1090 | Br–Er | 2.73 | 8.1 | 3.80 | 0.65 | 5.88 |
| 850 | Br–Pb | 2.88 | 3.8 | 4.35 | 0.74 | 6.64 |
| 970 | Br–Pb | 2.83 | 3.9 | 4.40 | 0.73 | 6.55 |
| 1090 | Br–Pb | 2.88 | 3.6 | 4.20 | 0.65 | 5.81 |

### Diffusion

The mean squared displacement of Li, in Å²:

| Time (ps) | 850 K | 970 K | 1090 K |
| --- | --- | --- | --- |
| 0.1 | 1.07 | 1.32 | 1.61 |
| 0.2 | 1.91 | 2.46 | 3.04 |
| 0.3 | 2.58 | 3.36 | 4.23 |
| 0.4 | 3.17 | 4.18 | 5.33 |
| 0.7 | 4.72 | 6.51 | 8.44 |
| 1.2 | 7.08 | 10.08 | 13.23 |
| 1.9 | 10.06 | 14.48 | 19.73 |
| 3.1 | 14.53 | 21.57 | 30.63 |
| 5.0 | 21.21 | 33.09 | 45.85 |
| 7.5 | 29.07 | 49.57 | 65.81 |
| 10.0 | 37.39 | 66.72 | 80.22 |
| 12.5 | 46.22 | 84.13 | 100.97 |
| 15.0 | 52.80 | 100.76 | 115.24 |
| 17.5 | 61.83 | 115.34 | 132.50 |
| 20.0 | 63.71 | 133.75 | 136.28 |

The mean squared displacement of Al, in Å²:

| Time (ps) | 850 K | 970 K | 1090 K |
| --- | --- | --- | --- |
| 0.1 | 0.13 | 0.15 | 0.17 |
| 0.2 | 0.31 | 0.33 | 0.40 |
| 0.3 | 0.47 | 0.50 | 0.61 |
| 0.4 | 0.69 | 0.75 | 0.92 |
| 0.7 | 1.25 | 1.37 | 1.74 |
| 1.2 | 2.02 | 2.25 | 2.95 |
| 1.9 | 2.87 | 3.24 | 4.41 |
| 3.1 | 4.15 | 4.50 | 6.72 |
| 5.0 | 6.15 | 6.12 | 10.45 |
| 7.5 | 8.61 | 8.62 | 14.61 |
| 10.0 | 10.63 | 11.26 | 18.77 |
| 12.5 | 12.88 | 14.06 | 22.86 |
| 15.0 | 14.97 | 16.58 | 27.22 |
| 17.5 | 17.93 | 18.94 | 31.31 |
| 20.0 | 19.32 | 21.07 | 34.80 |

The mean squared displacement of Br, in Å²:

| Time (ps) | 850 K | 970 K | 1090 K |
| --- | --- | --- | --- |
| 0.1 | 0.20 | 0.22 | 0.26 |
| 0.2 | 0.50 | 0.57 | 0.68 |
| 0.3 | 0.78 | 0.91 | 1.10 |
| 0.4 | 1.06 | 1.24 | 1.52 |
| 0.7 | 1.80 | 2.17 | 2.77 |
| 1.2 | 2.79 | 3.46 | 4.61 |
| 1.9 | 3.91 | 4.97 | 6.84 |
| 3.1 | 5.55 | 7.11 | 10.19 |
| 5.0 | 7.89 | 10.03 | 15.16 |
| 7.5 | 10.67 | 13.68 | 20.84 |
| 10.0 | 12.88 | 17.23 | 25.68 |
| 12.5 | 15.09 | 20.38 | 30.50 |
| 15.0 | 17.02 | 23.55 | 35.48 |
| 17.5 | 19.44 | 26.26 | 39.91 |
| 20.0 | 20.64 | 29.14 | 43.92 |

The mean squared displacement of Er, in Å²:

| Time (ps) | 850 K | 970 K | 1090 K |
| --- | --- | --- | --- |
| 0.1 | 0.09 | 0.10 | 0.12 |
| 0.2 | 0.22 | 0.25 | 0.30 |
| 0.3 | 0.34 | 0.41 | 0.49 |
| 0.4 | 0.45 | 0.54 | 0.66 |
| 0.7 | 0.75 | 0.93 | 1.18 |
| 1.2 | 1.17 | 1.47 | 2.01 |
| 1.9 | 1.64 | 2.10 | 3.08 |
| 3.1 | 2.27 | 3.06 | 4.61 |
| 5.0 | 3.11 | 4.48 | 7.24 |
| 7.5 | 4.19 | 6.38 | 10.84 |
| 10.0 | 4.92 | 8.52 | 14.34 |
| 12.5 | 5.84 | 10.63 | 17.99 |
| 15.0 | 6.74 | 12.37 | 21.88 |
| 17.5 | 7.81 | 14.43 | 26.39 |
| 20.0 | 8.23 | 15.93 | 29.56 |

The mean squared displacement of Pb, in Å²:

| Time (ps) | 850 K | 970 K | 1090 K |
| --- | --- | --- | --- |
| 0.1 | 0.09 | 0.10 | 0.12 |
| 0.2 | 0.28 | 0.32 | 0.38 |
| 0.3 | 0.50 | 0.59 | 0.70 |
| 0.4 | 0.72 | 0.85 | 1.03 |
| 0.7 | 1.29 | 1.58 | 2.02 |
| 1.2 | 2.06 | 2.69 | 3.63 |
| 1.9 | 2.95 | 4.06 | 5.67 |
| 3.1 | 4.24 | 5.86 | 8.91 |
| 5.0 | 6.24 | 8.43 | 14.13 |
| 7.5 | 8.61 | 12.02 | 20.55 |
| 10.0 | 10.53 | 15.71 | 25.83 |
| 12.5 | 12.67 | 19.24 | 30.91 |
| 15.0 | 14.35 | 22.81 | 36.57 |
| 17.5 | 16.26 | 25.45 | 42.03 |
| 20.0 | 17.62 | 27.49 | 46.70 |

D is a sixth of the slope between a tenth and four tenths of the run, with an error from resampling the atoms. The table has it in 10⁻⁵ cm²/s, which is a tenth of an Å²/ps.

| Element | 850 K | 970 K | 1090 K |
| --- | --- | --- | --- |
| Li | 4.96 ± 0.85 | 11.13 ± 1.32 | 10.47 ± 2.00 |
| Al | 1.49 ± 0.39 | 1.69 ± 0.30 | 2.74 ± 0.33 |
| Br | 1.43 ± 0.11 | 2.11 ± 0.11 | 3.20 ± 0.16 |
| Er | 0.58 ± 0.10 | 1.29 ± 0.20 | 2.51 ± 0.34 |
| Pb | 1.27 ± 0.20 | 2.17 ± 0.22 | 3.61 ± 0.44 |

### Ionic conductivity

If the ions moved independently with their nominal charges, σ would be Σ N q² D / (V kT), which is 16.02 S/cm when q is in e, D in Å²/ps, V in Å³ and kT in eV. At 850 K that is 16.02 × (18 × 1² × 0.4963 + 18 × 3² × 0.1487 + 162 × 1² × 0.1427 + 18 × 3² × 0.0581 + 18 × 2² × 0.1267)/(9574 × 0.0732) = 1.71 S/cm. Ions that are bound in a complex move together and carry less. So the second value uses the growth of the squared total dipole, Σ q r, between 1 and 3 ps, in the place of 6 t Σ N q² D. Its error is from five blocks.

| T (K) | Independent (S/cm) | Dipole's growth over 6 t V (e²/Å ps) | Together (S/cm) |
| --- | --- | --- | --- |
| 850 | 1.71 ± 0.16 | 2.27e-3 ± 2.96e-4 | 0.50 ± 0.06 |
| 970 | 2.30 ± 0.13 | 3.35e-3 ± 5.01e-4 | 0.64 ± 0.10 |
| 1090 | 3.04 ± 0.16 | 5.16e-3 ± 2.18e-3 | 0.88 ± 0.37 |

### Viscosity

The viscosity is V/kT times the integral of a shear stress's correlation with itself. Five independent shear stresses were followed, each in two halves of the run, and the error is the standard error of those ten. The table has the integral in mPa s against its upper limit.

| Limit (ps) | 850 K | 970 K | 1090 K |
| --- | --- | --- | --- |
| 0.2 | 0.60 ± 0.03 | 0.58 ± 0.02 | 0.54 ± 0.03 |
| 0.4 | 0.80 ± 0.05 | 0.82 ± 0.04 | 0.71 ± 0.04 |
| 0.6 | 0.89 ± 0.06 | 0.90 ± 0.07 | 0.77 ± 0.05 |
| 0.8 | 0.93 ± 0.05 | 0.92 ± 0.09 | 0.80 ± 0.07 |
| 1.0 | 0.98 ± 0.07 | 1.00 ± 0.11 | 0.87 ± 0.08 |
| 1.2 | 1.03 ± 0.09 | 1.06 ± 0.13 | 0.89 ± 0.09 |
| 1.4 | 1.08 ± 0.10 | 1.07 ± 0.16 | 0.92 ± 0.10 |
| 1.6 | 1.14 ± 0.12 | 1.13 ± 0.17 | 0.98 ± 0.10 |
| 1.8 | 1.21 ± 0.15 | 1.16 ± 0.18 | 1.02 ± 0.11 |
| 2.0 | 1.25 ± 0.15 | 1.20 ± 0.18 | 1.03 ± 0.14 |
| 2.2 | 1.32 ± 0.19 | 1.24 ± 0.20 | 1.05 ± 0.16 |
| 2.4 | 1.34 ± 0.22 | 1.24 ± 0.22 | 1.05 ± 0.17 |
| 2.6 | 1.41 ± 0.24 | 1.29 ± 0.23 | 1.05 ± 0.21 |
| 2.8 | 1.49 ± 0.24 | 1.31 ± 0.26 | 1.05 ± 0.23 |
| 3.0 | 1.54 ± 0.26 | 1.33 ± 0.27 | 1.07 ± 0.25 |
| 3.2 | 1.58 ± 0.27 | 1.36 ± 0.28 | 1.13 ± 0.27 |
| 3.4 | 1.60 ± 0.28 | 1.36 ± 0.30 | 1.16 ± 0.29 |
| 3.6 | 1.56 ± 0.29 | 1.36 ± 0.32 | 1.16 ± 0.30 |
| 3.8 | 1.54 ± 0.32 | 1.36 ± 0.34 | 1.16 ± 0.32 |
| 4.0 | 1.56 ± 0.36 | 1.34 ± 0.36 | 1.14 ± 0.33 |

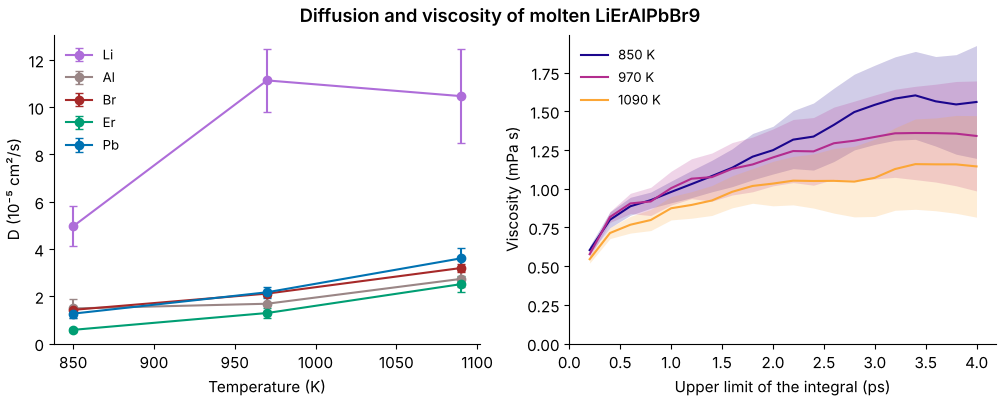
Each element's diffusion coefficient in molten LiErAlPbBr9 against temperature (left), and the Green–Kubo integral of its shear stress with its standard error (right). Its noise grows with the limit, so a viscosity is read from the first stretch that rises by under 15%, if there is one, and leaves out any later drift.

Noise grows with the limit, so the value taken is the mean over the first stretch, from 0.6, 1, 1.4 or 2 ps to twice that, in which the integral rises by under 15%. Half that stretch's change is added to its error in quadrature. Failing such a stretch the last is used, and gives only a lower limit if the rise is larger than the error. At 850 K it is 1.47 ± 0.30 mPa s, from 2 to 4 ps. At 970 K it is 1.31 ± 0.28 mPa s, from 2 to 4 ps. At 1090 K it is 1.02 ± 0.16 mPa s, from 1.4 to 2.8 ps.

## Ion migration in LiErAlPbBr9, polymorph F1

Barriers to a vacancy's hops by the climbing-image nudged elastic band, and its diffusion by molecular dynamics, in a learned interatomic potential that is given the cell's charge. It asks whether any ion moves easily enough to conduct. Only single vacancies are followed. Interstitials, the cost of making a vacancy, its trapping by dopants, grain boundaries and electronic conduction are left out, and the nuclei are classical. Runs with vacancies were made only for Li, which needn't be the most mobile ion. One hop of Li was checked in DFT.

Polymorph F1 has several orderings. Only F1-1 was run, and it stands for orderings that have 100% of the weight at 300 K. No run is long enough for the orderings to come to equilibrium, so each keeps the one that it began with unless atoms are seen to move.

### The cell

The hops below are between the numbered atoms of the cell as the potential relaxed it.

Relaxed again in the learned potential, the cell has 26 atoms, with a = 7.004, b = 7.376 and c = 15.963 Å, α = 84.1°, β = 79.5° and γ = 89.4°. Its volume is 31.020 Å³ per atom, 0.8% less than in r²SCAN+rVV10. This is the smallest cell with its shortest edges, and all directions below refer to it.

(This table is printed above, under “Molecular dynamics of LiErAlPbBr9, polymorph F1”.)

For Al, 3 distinct hops of 5.35 to 6.33 Å were tried. No band converged in three tries of up to 400 steps, so there is no barrier to give.

With no vacancies put in, no diffusion of Al through the framework was resolved in 40 ps at up to 750 K.

### Hops of an Li vacancy

Taking out one Li ion leaves a cell of charge -1, by the nominal charges, and that was given to the potential. The box was 2×2×1 cells, with 104 sites and a width of 13.8 Å. All energies are differences at one charge. In P1 the cell's 2 Li sites are of 2 kinds, with 2 distinct hops of up to 6.5 Å. All were calculated. A longer hop, or a way through another element's sites, can be easier, so the barriers below are upper bounds in that respect.

For each hop both ends were relaxed, and a band of seven images between them was relaxed with its highest image climbing to the saddle, until no nudged force was over 0.03 eV/Å. Each band follows, with the moving ion's fractional coordinates. Energies are measured from the lowest point of all the bands, which is the vacancy's lowest form and can lie between two sites. A band can settle on a ridge or fail to converge, so those that failed, and those within 0.25 eV of the highest crossing, were tried twice more from other starts. The lowest is kept.

Hop 1 takes the ion from the site of atom 2 in cell [0 0 0] to that of atom 1. At the highest image its neighbours are Br at 2.39, Br at 2.42, Br at 2.74, Br at 3.17, Pb at 3.38, Br at 3.59 Å. The tries that converged had saddles at 0.361, 0.361 and 0.402 eV.

| Path (Å) | x | y | z | Energy (eV) |
| --- | --- | --- | --- | --- |
| 0.00 | 0.918 | 0.065 | 0.362 | 0.000 |
| 0.64 | 0.871 | 0.101 | 0.354 | 0.051 |
| 1.27 | 0.821 | 0.150 | 0.340 | 0.168 |
| 1.89 | 0.765 | 0.192 | 0.324 | 0.275 |
| 2.52 | 0.689 | 0.193 | 0.311 | 0.361 |
| 3.04 | 0.627 | 0.177 | 0.304 | 0.296 |
| 3.56 | 0.567 | 0.167 | 0.297 | 0.165 |
| 4.08 | 0.516 | 0.170 | 0.289 | 0.088 |
| 4.58 | 0.476 | 0.176 | 0.285 | 0.066 |

Hop 2 takes the ion from the site of atom 2 in cell [−1 0 0] to that of atom 1. At the highest image its neighbours are Br at 2.36, Br at 2.43, Br at 2.76, Br at 3.04, Er at 3.27, Br at 3.90 Å. The tries that converged had saddles at 0.460, 0.411 and 0.411 eV.

| Path (Å) | x | y | z | Energy (eV) |
| --- | --- | --- | --- | --- |
| 0.00 | -0.056 | 0.061 | 0.358 | 0.001 |
| 0.54 | -0.016 | 0.080 | 0.357 | 0.024 |
| 1.09 | 0.042 | 0.104 | 0.359 | 0.149 |
| 1.65 | 0.107 | 0.129 | 0.364 | 0.332 |
| 2.22 | 0.177 | 0.155 | 0.366 | 0.411 |
| 2.86 | 0.260 | 0.180 | 0.351 | 0.347 |
| 3.50 | 0.333 | 0.195 | 0.325 | 0.225 |
| 4.14 | 0.399 | 0.201 | 0.302 | 0.109 |
| 4.78 | 0.451 | 0.184 | 0.285 | 0.067 |

A hop's forward barrier is its saddle less its start, and its backward one the saddle less its end. The last column is the furthest that any other atom ends from where it began, which is large when the hop rearranges its surroundings.

| Hop | Length (Å) | Start (eV) | Saddle (eV) | End (eV) | Forward (eV) | Back (eV) | Steps | Others move (Å) |
| --- | --- | --- | --- | --- | --- | --- | --- | --- |
| 1 | 3.79 | 0.000 | 0.361 | 0.066 | 0.361 | 0.294 | 63 | 0.35 |
| 2 | 3.84 | 0.001 | 0.411 | 0.067 | 0.409 | 0.343 | 72 | 0.26 |

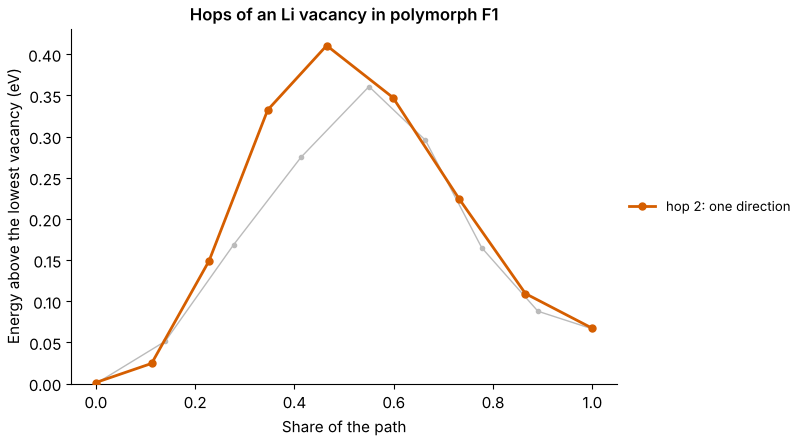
The energy along 2 hops of an Li vacancy in polymorph F1, with a point for each image of the band. The coloured ones are those that first open a way across the crystal.

The ends also give a vacancy's energy on each kind of site. Where the lowest and highest differ, the vacancy can relax in more than one way.

| Atoms | Lowest end (eV) | Highest end (eV) |
| --- | --- | --- |
| 1 | 0.000 | 0.001 |
| 2 | 0.066 | 0.067 |

An easy hop may only rattle a vacancy between two sites. So the hops and their copies under the symmetry were added in order of their saddles, until they joined a site to its own image in another cell. That saddle, measured from the lowest vacancy, is the barrier to crossing the crystal.

| Crosses | Barrier (eV) | Set by hop |
| --- | --- | --- |
| along [1 0 0] | 0.411 | 2 |

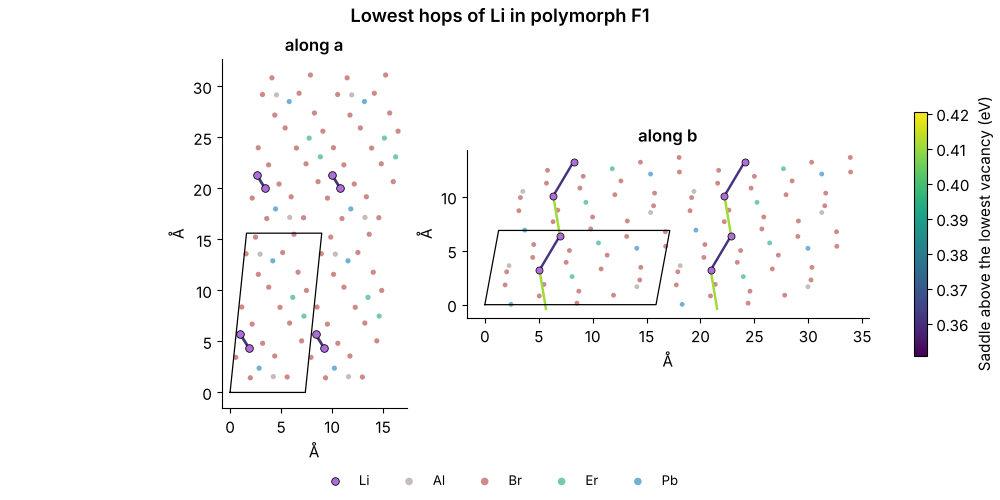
The Li sites of polymorph F1 (outlined) and the hops between them whose saddles lie at most 0.41 eV above the lowest vacancy, drawn as straight lines and coloured by that height. They cross the crystal along [1 0 0]. The black outline is the smallest cell (a, b, c = 7.00, 7.38, 15.96 Å; α, β, γ = 84°, 79°, 89°), whose axes needn't be the conventional cell's. Hops that overlap in projection may lie at different depths.

A vacancy's strain and charge reach its images, so the limiting hop was found again in 3×3×2 cells (468 sites, 20.7 Å wide). The largest of the changes in a hop's forward barrier, its backward barrier and its saddle's height above the band's lowest point is taken as the error, or 0.01 eV if it's less.

| Hop | The band's energies in the larger box (eV) | Forward and back there (eV) | In the first box (eV) |
| --- | --- | --- | --- |
| 2 | 0.000, 0.015, 0.137, 0.342, 0.461, 0.405, 0.268, 0.136, 0.090 | 0.461, 0.372 | 0.409, 0.343 |

An Li vacancy crosses the crystal along [1 0 0] over 0.41 ± 0.05 eV. The error is the change in the limiting hop's own barrier in a larger box,
  though a way in more directions may need an earlier row's hop too, and share its error. It leaves out any change in that hop's height above the lowest vacancy, and the potential's own error. No chain of the hops tried crosses it in another direction.

With no vacancies put in, no diffusion of Li through the framework was resolved in 40 ps at up to 750 K.

### A check in DFT

Hop 2, which sets a crossing, was found again in 2×2×1 cells (103 atoms, 13.8 Å wide). VASP then gave the energies of its lower end and its saddle in r²SCAN+rVV10, at 600 eV on a 1×1×1 mesh, with the same charge and without relaxing again. It had the 4f electrons of Er in the core. The forces that DFT finds there show how far the geometries are from its own.

| Point | Energy (eV) | Gap (eV) | Largest force (eV/Å) | Root mean square (eV/Å) | On the ion (eV/Å) |
| --- | --- | --- | --- | --- | --- |
| Lower end | -1893.4793 | 3.77 | 0.271 | 0.122 | 0.040 |
| Saddle | -1893.0540 | 3.83 | 0.267 | 0.120 | 0.038 |

In the potential, that box's band has energies of 0.000, 0.031, 0.147, 0.330, 0.413, 0.354, 0.228, 0.111, 0.066 eV, so its barrier is 0.413 − (0.000) = 0.413 eV. DFT's is -1893.0540 − (-1893.4793) = 0.425 eV.

For one limiting hop in a box of 103 atoms, r²SCAN+rVV10 gives 0.43 eV at the potential's geometries, where the potential gives 0.41. This is the hop's own barrier, from its lower end, which in the first box was 0.41 eV.

### Hops of a Br vacancy

Taking out one Br ion leaves a cell of charge +1, by the nominal charges, and that was given to the potential. The box was 2×2×1 cells, with 104 sites and a width of 13.8 Å. All energies are differences at one charge. In P1 the cell's 18 Br sites are of 18 kinds, with 189 distinct hops of up to 6.5 Å. The shortest, and any others needed to join the sites, were calculated, 48 in all. A longer hop, or a way through another element's sites, can be easier, so the barriers below are upper bounds in that respect.

For each hop both ends were relaxed, and a band of seven images between them was relaxed with its highest image climbing to the saddle, until no nudged force was over 0.03 eV/Å. Each band follows, with the moving ion's fractional coordinates. Energies are measured from the lowest point of all the bands, which is the vacancy's lowest form and can lie between two sites. A band can settle on a ridge or fail to converge, so those that failed, and those within 0.25 eV of the highest crossing, were tried twice more from other starts. The lowest is kept.

Hop 1 takes the ion from the site of atom 21 in cell [0 0 0] to that of atom 9. At the highest image its neighbours are Al at 2.28, Li at 2.83, Pb at 3.19, Br at 3.59, Br at 3.66, Br at 3.69 Å. The tries that converged had saddles at 1.214, 1.216 and 1.319 eV.

| Path (Å) | x | y | z | Energy (eV) |
| --- | --- | --- | --- | --- |
| 0.00 | 0.439 | 0.253 | 0.091 | 0.484 |
| 0.88 | 0.476 | 0.294 | 0.110 | 0.564 |
| 1.75 | 0.511 | 0.354 | 0.136 | 0.811 |
| 2.64 | 0.537 | 0.427 | 0.166 | 1.066 |
| 3.53 | 0.568 | 0.487 | 0.193 | 1.214 |
| 4.29 | 0.593 | 0.514 | 0.211 | 1.109 |
| 5.03 | 0.611 | 0.520 | 0.225 | 0.969 |
| 5.76 | 0.616 | 0.509 | 0.229 | 0.415 |
| 6.51 | 0.630 | 0.510 | 0.239 | 0.310 |

Hop 2 takes the ion from the site of atom 20 in cell [1 0 0] to that of atom 6. At the highest image its neighbours are Al at 2.22, Pb at 3.21, Br at 3.41, Br at 3.69, Br at 3.77, Br at 3.84 Å. The tries that converged had saddles at 1.131, 1.132 and 1.133 eV.

| Path (Å) | x | y | z | Energy (eV) |
| --- | --- | --- | --- | --- |
| 0.00 | 1.115 | 0.197 | 0.734 | 0.448 |
| 0.72 | 1.105 | 0.173 | 0.761 | 0.508 |
| 1.43 | 1.088 | 0.145 | 0.790 | 0.659 |
| 2.16 | 1.063 | 0.116 | 0.824 | 0.978 |
| 2.89 | 1.039 | 0.096 | 0.842 | 1.131 |
| 3.67 | 1.019 | 0.080 | 0.882 | 1.063 |
| 4.45 | 1.020 | 0.087 | 0.911 | 0.821 |
| 5.22 | 1.010 | 0.104 | 0.949 | 0.529 |
| 5.97 | 0.992 | 0.117 | 0.981 | 0.443 |

Hop 3 takes the ion from the site of atom 22 in cell [0 0 −1] to that of atom 9. At the highest image its neighbours are Al at 2.22, Pb at 3.37, Br at 3.66, Br at 3.71, Br at 3.74, Br at 3.76 Å. The tries that converged had saddles at 1.137, 1.137 and 1.137 eV.

| Path (Å) | x | y | z | Energy (eV) |
| --- | --- | --- | --- | --- |
| 0.00 | 0.774 | 0.637 | -0.013 | 0.484 |
| 0.62 | 0.760 | 0.657 | 0.010 | 0.542 |
| 1.25 | 0.751 | 0.675 | 0.039 | 0.764 |
| 1.88 | 0.753 | 0.687 | 0.060 | 1.045 |
| 2.49 | 0.749 | 0.690 | 0.080 | 1.137 |
| 3.45 | 0.729 | 0.670 | 0.100 | 0.562 |
| 4.40 | 0.716 | 0.646 | 0.150 | 0.394 |
| 5.37 | 0.694 | 0.611 | 0.198 | 0.305 |
| 6.34 | 0.670 | 0.577 | 0.232 | 0.244 |

Hop 4 takes the ion from the site of atom 20 in cell [0 0 0] to that of atom 16. At the highest image its neighbours are Al at 2.24, Pb at 3.22, Br at 3.57, Br at 3.76, Br at 3.77, Br at 3.80 Å. The tries that converged had saddles at 1.038, 1.041 and 1.040 eV.

| Path (Å) | x | y | z | Energy (eV) |
| --- | --- | --- | --- | --- |
| 0.00 | 0.153 | 0.242 | 0.740 | 0.986 |
| 0.54 | 0.177 | 0.283 | 0.752 | 1.007 |
| 1.09 | 0.201 | 0.326 | 0.768 | 1.038 |
| 1.60 | 0.222 | 0.363 | 0.786 | 1.033 |
| 2.12 | 0.239 | 0.391 | 0.802 | 0.959 |
| 2.65 | 0.254 | 0.411 | 0.817 | 0.766 |
| 3.20 | 0.274 | 0.443 | 0.835 | 0.585 |
| 3.75 | 0.298 | 0.475 | 0.853 | 0.478 |
| 4.31 | 0.325 | 0.501 | 0.869 | 0.444 |

Hop 5 takes the ion from the site of atom 19 in cell [0 −1 0] to that of atom 14. At the highest image its neighbours are Li at 2.48, Li at 2.52, Pb at 3.01, Br at 3.66, Er at 3.67, Br at 3.73 Å. The tries that converged had saddles at 0.564, 0.564 and 0.565 eV.

| Path (Å) | x | y | z | Energy (eV) |
| --- | --- | --- | --- | --- |
| 0.00 | 0.269 | -0.081 | 0.323 | 0.000 |
| 0.54 | 0.264 | -0.054 | 0.322 | 0.027 |
| 1.08 | 0.252 | -0.021 | 0.322 | 0.104 |
| 1.62 | 0.234 | 0.025 | 0.323 | 0.238 |
| 2.15 | 0.214 | 0.072 | 0.317 | 0.448 |
| 2.67 | 0.193 | 0.117 | 0.304 | 0.564 |
| 3.38 | 0.167 | 0.190 | 0.302 | 0.514 |
| 4.10 | 0.146 | 0.260 | 0.304 | 0.440 |
| 4.83 | 0.136 | 0.318 | 0.307 | 0.424 |

Hop 6 takes the ion from the site of atom 22 in cell [0 0 0] to that of atom 8. At the highest image its neighbours are Pb at 2.78, Al at 3.19, Pb at 3.55, Br at 3.65, Br at 3.66, Br at 3.80 Å. The tries that converged had saddles at 1.369, 1.369 and 1.373 eV.

| Path (Å) | x | y | z | Energy (eV) |
| --- | --- | --- | --- | --- |
| 0.00 | 0.790 | 0.639 | 0.987 | 0.705 |
| 1.01 | 0.782 | 0.632 | 0.990 | 0.885 |
| 2.03 | 0.793 | 0.619 | 0.985 | 1.369 |
| 2.82 | 0.831 | 0.628 | 0.960 | 1.318 |
| 3.61 | 0.845 | 0.656 | 0.916 | 1.330 |
| 4.41 | 0.865 | 0.683 | 0.869 | 1.271 |
| 5.22 | 0.874 | 0.700 | 0.823 | 0.946 |
| 6.02 | 0.889 | 0.719 | 0.780 | 0.319 |
| 6.82 | 0.912 | 0.733 | 0.760 | 0.243 |

Hop 7 takes the ion from the site of atom 22 in cell [0 0 −1] to that of atom 21. At the highest image its neighbours are Al at 2.25, Pb at 3.54, Pb at 3.57, Br at 3.66, Br at 3.78, Br at 3.90 Å. The tries that converged had saddles at 1.123, 1.125 and 1.124 eV.

| Path (Å) | x | y | z | Energy (eV) |
| --- | --- | --- | --- | --- |
| 0.00 | 0.811 | 0.657 | 0.010 | 0.310 |
| 0.87 | 0.789 | 0.652 | 0.010 | 0.497 |
| 1.74 | 0.781 | 0.642 | 0.005 | 1.003 |
| 2.61 | 0.751 | 0.607 | 0.008 | 1.123 |
| 3.66 | 0.719 | 0.570 | 0.016 | 0.607 |
| 4.70 | 0.662 | 0.463 | 0.032 | 0.545 |
| 5.73 | 0.591 | 0.374 | 0.053 | 0.425 |
| 6.76 | 0.508 | 0.305 | 0.080 | 0.302 |
| 7.78 | 0.457 | 0.260 | 0.109 | 0.243 |

Hop 8 takes the ion from the site of atom 12 in cell [0 0 0] to that of atom 9. At the highest image its neighbours are Li at 2.64, Pb at 2.78, Br at 3.56, Br at 3.65, Br at 3.76, Br at 3.85 Å.

| Path (Å) | x | y | z | Energy (eV) |
| --- | --- | --- | --- | --- |
| 0.00 | 0.730 | 0.695 | 0.432 | 0.485 |
| 1.06 | 0.730 | 0.685 | 0.427 | 0.564 |
| 2.12 | 0.720 | 0.665 | 0.411 | 0.934 |
| 3.19 | 0.677 | 0.642 | 0.369 | 1.455 |
| 4.26 | 0.622 | 0.609 | 0.328 | 1.731 |
| 5.32 | 0.616 | 0.566 | 0.283 | 2.031 |
| 6.39 | 0.620 | 0.545 | 0.246 | 1.951 |
| 7.45 | 0.607 | 0.549 | 0.226 | 1.274 |
| 8.52 | 0.637 | 0.542 | 0.231 | 1.100 |

Hop 9 takes the ion from the site of atom 16 in cell [1 0 0] to that of atom 6. At the highest image its neighbours are Al at 2.23, Pb at 3.42, Pb at 3.52, Br at 3.54, Br at 3.66, Br at 3.68 Å. The tries that converged had saddles at 1.279, 1.278 and 1.278 eV.

| Path (Å) | x | y | z | Energy (eV) |
| --- | --- | --- | --- | --- |
| 0.00 | 1.355 | 0.531 | 0.852 | 0.449 |
| 0.72 | 1.312 | 0.496 | 0.871 | 0.501 |
| 1.43 | 1.256 | 0.448 | 0.891 | 0.641 |
| 2.13 | 1.201 | 0.394 | 0.910 | 0.870 |
| 2.84 | 1.163 | 0.358 | 0.925 | 1.208 |
| 3.56 | 1.111 | 0.302 | 0.943 | 1.278 |
| 4.29 | 1.058 | 0.227 | 0.958 | 1.207 |
| 5.03 | 1.008 | 0.152 | 0.968 | 1.057 |
| 5.77 | 0.969 | 0.097 | 0.974 | 0.987 |

Hop 10 takes the ion from the site of atom 16 in cell [0 0 0] to that of atom 7. At the highest image its neighbours are Al at 2.21, Pb at 3.12, Br at 3.38, Br at 3.73, Br at 3.83, Br at 4.01 Å.

| Path (Å) | x | y | z | Energy (eV) |
| --- | --- | --- | --- | --- |
| 0.00 | 0.334 | 0.527 | 0.883 | 1.317 |
| 0.80 | 0.347 | 0.464 | 0.895 | 1.381 |
| 1.59 | 0.378 | 0.386 | 0.905 | 1.537 |
| 2.39 | 0.416 | 0.294 | 0.909 | 1.638 |
| 2.99 | 0.445 | 0.221 | 0.907 | 1.564 |
| 3.59 | 0.468 | 0.149 | 0.902 | 1.378 |
| 4.20 | 0.485 | 0.084 | 0.894 | 1.177 |
| 4.81 | 0.495 | 0.030 | 0.883 | 1.036 |
| 5.42 | 0.503 | -0.007 | 0.873 | 0.987 |

Hop 11 takes the ion from the site of atom 19 in cell [0 0 0] to that of atom 9. At the highest image its neighbours are Li at 2.67, Er at 2.77, Al at 3.35, Br at 3.68, Br at 3.74, Li at 3.86 Å. The tries that converged had saddles at 1.237, 1.237 and 1.235 eV.

| Path (Å) | x | y | z | Energy (eV) |
| --- | --- | --- | --- | --- |
| 0.00 | 0.278 | 0.873 | 0.322 | 0.485 |
| 0.80 | 0.298 | 0.855 | 0.318 | 0.529 |
| 1.60 | 0.327 | 0.838 | 0.311 | 0.710 |
| 2.42 | 0.345 | 0.828 | 0.306 | 1.072 |
| 3.24 | 0.370 | 0.811 | 0.296 | 1.235 |
| 4.53 | 0.439 | 0.743 | 0.285 | 0.850 |
| 5.82 | 0.525 | 0.655 | 0.269 | 0.815 |
| 7.11 | 0.596 | 0.580 | 0.248 | 0.505 |
| 8.39 | 0.631 | 0.548 | 0.232 | 0.423 |

Hop 12 takes the ion from the site of atom 9 in cell [0 −1 0] to that of atom 5. At the highest image its neighbours are Pb at 2.74, Br at 3.59, Li at 3.71, Br at 3.85, Br at 3.86, Br at 3.87 Å. The tries that converged had saddles at 1.149, 1.149 and 1.149 eV.

| Path (Å) | x | y | z | Energy (eV) |
| --- | --- | --- | --- | --- |
| 0.00 | 0.642 | -0.445 | 0.226 | 0.032 |
| 0.83 | 0.649 | -0.400 | 0.213 | 0.105 |
| 1.67 | 0.669 | -0.356 | 0.198 | 0.778 |
| 2.52 | 0.710 | -0.323 | 0.211 | 1.085 |
| 3.36 | 0.767 | -0.241 | 0.209 | 1.149 |
| 4.26 | 0.811 | -0.166 | 0.214 | 1.047 |
| 5.16 | 0.836 | -0.070 | 0.208 | 0.782 |
| 6.08 | 0.816 | -0.013 | 0.215 | 0.557 |
| 7.00 | 0.812 | 0.019 | 0.219 | 0.484 |

Hop 13 takes the ion from the site of atom 20 in cell [0 1 0] to that of atom 15. At the highest image its neighbours are Al at 2.30, Er at 3.61, Br at 3.61, Br at 3.64, Br at 3.64, Br at 3.73 Å. The tries that converged had saddles at 1.380 and 1.380 eV.

| Path (Å) | x | y | z | Energy (eV) |
| --- | --- | --- | --- | --- |
| 0.00 | 0.132 | 1.208 | 0.740 | 0.947 |
| 1.38 | 0.195 | 1.141 | 0.717 | 1.173 |
| 2.77 | 0.289 | 1.056 | 0.692 | 1.380 |
| 4.16 | 0.373 | 0.963 | 0.680 | 1.271 |
| 5.56 | 0.425 | 0.905 | 0.673 | 1.175 |
| 6.96 | 0.468 | 0.887 | 0.652 | 1.204 |
| 8.38 | 0.480 | 0.887 | 0.646 | 1.058 |
| 9.79 | 0.481 | 0.885 | 0.645 | 0.683 |
| 11.20 | 0.478 | 0.877 | 0.643 | 0.442 |

Hop 14 takes the ion from the site of atom 15 in cell [0 0 0] to that of atom 12. At the highest image its neighbours are Er at 2.68, Er at 2.71, Br at 3.48, Br at 3.50, Br at 3.66, Br at 3.75 Å. The tries that converged had saddles at 1.336, 1.339 and 1.340 eV.

| Path (Å) | x | y | z | Energy (eV) |
| --- | --- | --- | --- | --- |
| 0.00 | 0.501 | 0.856 | 0.627 | 1.095 |
| 0.71 | 0.513 | 0.818 | 0.613 | 1.130 |
| 1.41 | 0.543 | 0.775 | 0.586 | 1.258 |
| 2.10 | 0.584 | 0.735 | 0.552 | 1.336 |
| 2.61 | 0.619 | 0.713 | 0.525 | 1.263 |
| 3.12 | 0.653 | 0.699 | 0.499 | 1.130 |
| 3.63 | 0.681 | 0.695 | 0.477 | 1.021 |
| 4.13 | 0.700 | 0.696 | 0.462 | 0.962 |
| 4.63 | 0.711 | 0.694 | 0.453 | 0.947 |

Hop 15 takes the ion from the site of atom 20 in cell [1 1 0] to that of atom 8. At the highest image its neighbours are Pb at 2.69, Br at 3.63, Br at 3.69, Br at 3.74, Al at 3.80, Br at 3.95 Å.

| Path (Å) | x | y | z | Energy (eV) |
| --- | --- | --- | --- | --- |
| 0.00 | 1.121 | 1.199 | 0.744 | 0.709 |
| 0.65 | 1.104 | 1.153 | 0.754 | 0.731 |
| 1.31 | 1.096 | 1.111 | 0.770 | 0.886 |
| 1.96 | 1.079 | 1.090 | 0.772 | 1.605 |
| 2.61 | 1.049 | 1.065 | 0.761 | 1.740 |
| 3.58 | 0.991 | 0.991 | 0.749 | 1.514 |
| 4.54 | 0.944 | 0.889 | 0.749 | 0.965 |
| 5.49 | 0.924 | 0.792 | 0.758 | 0.560 |
| 6.43 | 0.921 | 0.745 | 0.755 | 0.443 |

Hop 16 takes the ion from the site of atom 11 in cell [0 0 0] to that of atom 5. At the highest image its neighbours are Li at 2.48, Li at 2.51, Pb at 2.99, Br at 3.63, Br at 3.64, Br at 3.73 Å. The tries that converged had saddles at 0.568, 0.568 and 0.567 eV.

| Path (Å) | x | y | z | Energy (eV) |
| --- | --- | --- | --- | --- |
| 0.00 | 0.589 | 0.191 | 0.417 | 0.031 |
| 0.62 | 0.601 | 0.172 | 0.397 | 0.053 |
| 1.25 | 0.622 | 0.145 | 0.377 | 0.128 |
| 1.88 | 0.652 | 0.109 | 0.351 | 0.252 |
| 2.50 | 0.690 | 0.080 | 0.321 | 0.451 |
| 3.14 | 0.733 | 0.079 | 0.292 | 0.567 |
| 3.66 | 0.759 | 0.068 | 0.271 | 0.523 |
| 4.15 | 0.781 | 0.057 | 0.253 | 0.478 |
| 4.65 | 0.795 | 0.046 | 0.236 | 0.467 |

Hop 17 takes the ion from the site of atom 13 in cell [0 −1 0] to that of atom 10. At the highest image its neighbours are Er at 2.69, Er at 2.70, Br at 3.49, Br at 3.50, Br at 3.63, Br at 3.69 Å. The tries that converged had saddles at 1.389, 1.388 and 1.386 eV.

| Path (Å) | x | y | z | Energy (eV) |
| --- | --- | --- | --- | --- |
| 0.00 | 0.169 | -0.426 | 0.539 | 1.083 |
| 0.55 | 0.162 | -0.396 | 0.548 | 1.103 |
| 1.10 | 0.148 | -0.350 | 0.555 | 1.184 |
| 1.66 | 0.127 | -0.288 | 0.559 | 1.314 |
| 2.22 | 0.104 | -0.218 | 0.561 | 1.386 |
| 2.84 | 0.076 | -0.140 | 0.558 | 1.298 |
| 3.47 | 0.052 | -0.073 | 0.553 | 1.136 |
| 4.08 | 0.036 | -0.025 | 0.547 | 1.028 |
| 4.69 | 0.028 | 0.007 | 0.542 | 0.999 |

Hop 18 takes the ion from the site of atom 20 in cell [0 0 0] to that of atom 7. At the highest image its neighbours are Al at 2.21, Br at 3.41, Br at 3.70, Br at 3.70, Br at 3.74, Br at 3.77 Å. The tries that converged had saddles at 1.440, 1.440 and 1.440 eV.

| Path (Å) | x | y | z | Energy (eV) |
| --- | --- | --- | --- | --- |
| 0.00 | 0.143 | 0.211 | 0.740 | 1.318 |
| 0.51 | 0.162 | 0.190 | 0.752 | 1.340 |
| 1.02 | 0.194 | 0.161 | 0.765 | 1.398 |
| 1.54 | 0.235 | 0.132 | 0.779 | 1.440 |
| 2.25 | 0.283 | 0.112 | 0.799 | 1.327 |
| 2.96 | 0.340 | 0.090 | 0.819 | 0.943 |
| 3.66 | 0.403 | 0.058 | 0.840 | 0.651 |
| 4.35 | 0.461 | 0.031 | 0.858 | 0.490 |
| 5.03 | 0.509 | 0.016 | 0.871 | 0.442 |

Hop 19 takes the ion from the site of atom 21 in cell [0 0 0] to that of atom 17. At the highest image its neighbours are Al at 2.21, Pb at 3.21, Br at 3.43, Br at 3.72, Br at 3.83, Al at 4.09 Å.

| Path (Å) | x | y | z | Energy (eV) |
| --- | --- | --- | --- | --- |
| 0.00 | 0.447 | 0.230 | 0.084 | 1.309 |
| 0.85 | 0.447 | 0.290 | 0.071 | 1.368 |
| 1.70 | 0.421 | 0.371 | 0.059 | 1.532 |
| 2.56 | 0.380 | 0.468 | 0.054 | 1.646 |
| 3.40 | 0.339 | 0.568 | 0.059 | 1.520 |
| 4.23 | 0.305 | 0.658 | 0.071 | 1.248 |
| 5.06 | 0.311 | 0.711 | 0.084 | 1.027 |
| 5.88 | 0.321 | 0.747 | 0.095 | 0.399 |
| 6.69 | 0.304 | 0.777 | 0.104 | 0.310 |

Hop 20 takes the ion from the site of atom 17 in cell [0 0 0] to that of atom 9. At the highest image its neighbours are Al at 2.23, Li at 3.36, Br at 3.50, Pb at 3.59, Br at 3.66, Br at 3.67 Å. The tries that converged had saddles at 1.420, 1.421 and 1.416 eV.

| Path (Å) | x | y | z | Energy (eV) |
| --- | --- | --- | --- | --- |
| 0.00 | 0.257 | 0.739 | 0.097 | 0.485 |
| 0.63 | 0.298 | 0.724 | 0.109 | 0.527 |
| 1.25 | 0.347 | 0.701 | 0.124 | 0.641 |
| 1.87 | 0.401 | 0.670 | 0.141 | 0.813 |
| 2.49 | 0.458 | 0.635 | 0.158 | 1.020 |
| 3.10 | 0.511 | 0.604 | 0.174 | 1.261 |
| 3.72 | 0.538 | 0.596 | 0.189 | 1.416 |
| 4.47 | 0.580 | 0.570 | 0.209 | 1.350 |
| 5.22 | 0.621 | 0.550 | 0.226 | 1.309 |

Hop 21 takes the ion from the site of atom 20 in cell [1 0 0] to that of atom 18. At the highest image its neighbours are Pb at 2.62, Br at 3.70, Br at 3.71, Br at 3.85, Br at 3.91, Br at 3.94 Å. The tries that converged had saddles at 1.503, 1.506 and 1.511 eV.

| Path (Å) | x | y | z | Energy (eV) |
| --- | --- | --- | --- | --- |
| 0.00 | 1.085 | 0.210 | 0.751 | 0.667 |
| 0.72 | 1.101 | 0.206 | 0.761 | 0.742 |
| 1.45 | 1.091 | 0.212 | 0.760 | 1.460 |
| 2.19 | 1.054 | 0.220 | 0.739 | 1.503 |
| 2.96 | 0.987 | 0.252 | 0.721 | 1.482 |
| 3.73 | 0.926 | 0.300 | 0.701 | 1.131 |
| 4.51 | 0.835 | 0.324 | 0.686 | 0.694 |
| 5.29 | 0.748 | 0.342 | 0.676 | 0.487 |
| 6.07 | 0.695 | 0.359 | 0.665 | 0.443 |

Hop 22 takes the ion from the site of atom 19 in cell [0 −1 0] to that of atom 10. At the highest image its neighbours are Li at 2.50, Er at 2.66, Li at 3.27, Br at 3.57, Br at 3.60, Br at 3.65 Å. The tries that converged had saddles at 1.264, 1.265 and 1.264 eV.

| Path (Å) | x | y | z | Energy (eV) |
| --- | --- | --- | --- | --- |
| 0.00 | 0.250 | -0.107 | 0.335 | 1.086 |
| 0.66 | 0.230 | -0.087 | 0.348 | 1.100 |
| 1.31 | 0.190 | -0.068 | 0.372 | 1.190 |
| 1.94 | 0.142 | -0.059 | 0.401 | 1.264 |
| 2.59 | 0.095 | -0.053 | 0.433 | 1.084 |
| 3.22 | 0.060 | -0.029 | 0.466 | 0.773 |
| 3.85 | 0.041 | 0.002 | 0.495 | 0.559 |
| 4.47 | 0.029 | 0.024 | 0.516 | 0.450 |
| 5.09 | 0.023 | 0.034 | 0.526 | 0.430 |

Hop 23 takes the ion from the site of atom 14 in cell [0 0 0] to that of atom 9. At the highest image its neighbours are Li at 2.52, Pb at 2.83, Al at 3.24, Br at 3.55, Br at 3.65, Br at 3.71 Å. The tries that converged had saddles at 1.151, 1.152 and 1.152 eV.

| Path (Å) | x | y | z | Energy (eV) |
| --- | --- | --- | --- | --- |
| 0.00 | 0.123 | 0.358 | 0.314 | 0.485 |
| 0.72 | 0.166 | 0.373 | 0.297 | 0.570 |
| 1.42 | 0.217 | 0.399 | 0.275 | 0.869 |
| 2.13 | 0.250 | 0.414 | 0.260 | 1.151 |
| 2.90 | 0.306 | 0.440 | 0.247 | 0.692 |
| 3.67 | 0.390 | 0.462 | 0.252 | 0.506 |
| 4.45 | 0.480 | 0.483 | 0.249 | 0.299 |
| 5.23 | 0.564 | 0.505 | 0.242 | 0.060 |
| 6.01 | 0.621 | 0.527 | 0.236 | 0.004 |

Hop 24 takes the ion from the site of atom 7 in cell [1 0 0] to that of atom 6. At the highest image its neighbours are Al at 2.21, Br at 3.49, Br at 3.75, Br at 3.76, Br at 3.84, Br at 3.97 Å. The tries that converged had saddles at 1.393, 1.393 and 1.392 eV.

| Path (Å) | x | y | z | Energy (eV) |
| --- | --- | --- | --- | --- |
| 0.00 | 1.518 | 0.052 | 0.857 | 0.448 |
| 0.58 | 1.473 | 0.049 | 0.868 | 0.479 |
| 1.17 | 1.413 | 0.047 | 0.881 | 0.582 |
| 1.76 | 1.344 | 0.045 | 0.896 | 0.771 |
| 2.35 | 1.278 | 0.045 | 0.913 | 1.085 |
| 2.95 | 1.239 | 0.038 | 0.926 | 1.345 |
| 3.55 | 1.170 | 0.050 | 0.943 | 1.392 |
| 4.35 | 1.082 | 0.080 | 0.963 | 1.346 |
| 5.15 | 1.012 | 0.104 | 0.980 | 1.315 |

Hop 25 takes the ion from the site of atom 21 in cell [0 0 0] to that of atom 5. At the highest image its neighbours are Li at 2.46, Pb at 2.85, Br at 3.52, Br at 3.62, Br at 3.93, Al at 3.94 Å. The tries that converged had saddles at 1.180, 1.193 and 1.181 eV.

| Path (Å) | x | y | z | Energy (eV) |
| --- | --- | --- | --- | --- |
| 0.00 | 0.449 | 0.242 | 0.102 | 0.031 |
| 0.67 | 0.484 | 0.243 | 0.114 | 0.071 |
| 1.35 | 0.545 | 0.242 | 0.125 | 0.289 |
| 2.03 | 0.594 | 0.201 | 0.137 | 1.026 |
| 2.73 | 0.630 | 0.147 | 0.149 | 1.180 |
| 3.55 | 0.638 | 0.129 | 0.151 | 0.970 |
| 4.37 | 0.681 | 0.080 | 0.168 | 0.555 |
| 5.18 | 0.744 | 0.045 | 0.196 | 0.414 |
| 5.99 | 0.798 | 0.028 | 0.217 | 0.312 |

Hop 26 takes the ion from the site of atom 22 in cell [0 0 −1] to that of atom 17. At the highest image its neighbours are Al at 2.19, Br at 3.43, Br at 3.77, Br at 3.80, Br at 3.80, Br at 3.85 Å. The tries that converged had saddles at 1.395, 1.395 and 1.395 eV.

| Path (Å) | x | y | z | Energy (eV) |
| --- | --- | --- | --- | --- |
| 0.00 | 0.765 | 0.663 | -0.015 | 1.308 |
| 0.77 | 0.696 | 0.697 | -0.002 | 1.347 |
| 1.53 | 0.619 | 0.730 | 0.017 | 1.395 |
| 2.21 | 0.590 | 0.723 | 0.029 | 1.193 |
| 2.89 | 0.548 | 0.727 | 0.041 | 0.631 |
| 3.57 | 0.492 | 0.743 | 0.052 | 0.435 |
| 4.25 | 0.417 | 0.753 | 0.066 | 0.351 |
| 4.93 | 0.346 | 0.749 | 0.079 | 0.278 |
| 5.61 | 0.283 | 0.745 | 0.092 | 0.243 |

Hop 27 takes the ion from the site of atom 18 in cell [0 0 0] to that of atom 8. At the highest image its neighbours are Er at 2.65, Pb at 2.91, Br at 3.57, Br at 3.60, Br at 3.61, Br at 3.86 Å. The tries that converged had saddles at 0.886, 0.885 and 0.885 eV.

| Path (Å) | x | y | z | Energy (eV) |
| --- | --- | --- | --- | --- |
| 0.00 | 0.681 | 0.390 | 0.673 | 0.706 |
| 0.73 | 0.691 | 0.424 | 0.689 | 0.733 |
| 1.44 | 0.715 | 0.478 | 0.708 | 0.828 |
| 2.15 | 0.753 | 0.541 | 0.727 | 0.885 |
| 2.56 | 0.781 | 0.579 | 0.737 | 0.849 |
| 2.98 | 0.811 | 0.615 | 0.745 | 0.781 |
| 3.41 | 0.841 | 0.647 | 0.751 | 0.717 |
| 3.86 | 0.865 | 0.674 | 0.754 | 0.677 |
| 4.32 | 0.880 | 0.695 | 0.757 | 0.665 |

Hop 28 takes the ion from the site of atom 11 in cell [0 0 0] to that of atom 9. At the highest image its neighbours are Li at 2.37, Pb at 2.77, Br at 3.49, Br at 3.72, Br at 3.72, Br at 3.75 Å. The tries that converged had saddles at 1.394, 1.394 and 1.395 eV.

| Path (Å) | x | y | z | Energy (eV) |
| --- | --- | --- | --- | --- |
| 0.00 | 0.564 | 0.199 | 0.428 | 0.484 |
| 0.92 | 0.562 | 0.212 | 0.409 | 0.551 |
| 1.84 | 0.565 | 0.234 | 0.384 | 0.804 |
| 2.76 | 0.590 | 0.311 | 0.351 | 1.288 |
| 3.68 | 0.597 | 0.395 | 0.316 | 1.394 |
| 4.61 | 0.604 | 0.469 | 0.278 | 1.309 |
| 5.56 | 0.617 | 0.521 | 0.239 | 1.192 |
| 6.50 | 0.608 | 0.535 | 0.222 | 0.661 |
| 7.45 | 0.635 | 0.545 | 0.230 | 0.466 |

Hop 29 takes the ion from the site of atom 20 in cell [0 0 0] to that of atom 10. At the highest image its neighbours are Pb at 2.70, Br at 3.46, Br at 3.65, Br at 3.74, Br at 3.80, Er at 4.03 Å.

| Path (Å) | x | y | z | Energy (eV) |
| --- | --- | --- | --- | --- |
| 0.00 | 0.129 | 0.207 | 0.739 | 1.084 |
| 1.02 | 0.150 | 0.187 | 0.746 | 1.243 |
| 2.04 | 0.138 | 0.183 | 0.731 | 2.094 |
| 3.07 | 0.123 | 0.156 | 0.688 | 2.173 |
| 3.99 | 0.119 | 0.117 | 0.650 | 1.897 |
| 4.91 | 0.075 | 0.067 | 0.619 | 1.324 |
| 5.83 | 0.043 | 0.044 | 0.585 | 0.750 |
| 6.75 | 0.030 | 0.042 | 0.556 | 0.516 |
| 7.68 | 0.020 | 0.040 | 0.537 | 0.444 |

Hop 30 takes the ion from the site of atom 14 in cell [1 0 0] to that of atom 5. At the highest image its neighbours are Li at 2.53, Pb at 2.71, Br at 3.48, Li at 3.58, Br at 3.64, Br at 3.68 Å. The tries that converged had saddles at 0.340, 0.345 and 0.340 eV.

| Path (Å) | x | y | z | Energy (eV) |
| --- | --- | --- | --- | --- |
| 0.00 | 1.108 | 0.354 | 0.301 | 0.033 |
| 0.59 | 1.103 | 0.328 | 0.290 | 0.050 |
| 1.17 | 1.085 | 0.293 | 0.276 | 0.128 |
| 1.74 | 1.050 | 0.251 | 0.262 | 0.258 |
| 2.33 | 1.007 | 0.205 | 0.248 | 0.340 |
| 2.93 | 0.957 | 0.158 | 0.235 | 0.283 |
| 3.54 | 0.904 | 0.120 | 0.227 | 0.141 |
| 4.13 | 0.859 | 0.086 | 0.222 | 0.030 |
| 4.73 | 0.835 | 0.055 | 0.218 | 0.004 |

Hop 31 takes the ion from the site of atom 12 in cell [0 0 0] to that of atom 11. At the highest image its neighbours are Li at 2.56, Li at 2.67, Br at 3.67, Er at 3.68, Br at 3.76, Br at 3.81 Å.

| Path (Å) | x | y | z | Energy (eV) |
| --- | --- | --- | --- | --- |
| 0.00 | 0.725 | 0.686 | 0.438 | 0.465 |
| 0.87 | 0.705 | 0.652 | 0.440 | 0.501 |
| 1.74 | 0.677 | 0.601 | 0.446 | 0.675 |
| 2.61 | 0.654 | 0.532 | 0.453 | 1.127 |
| 3.49 | 0.667 | 0.445 | 0.457 | 1.758 |
| 4.38 | 0.635 | 0.354 | 0.450 | 2.118 |
| 5.43 | 0.584 | 0.255 | 0.452 | 1.529 |
| 6.46 | 0.572 | 0.220 | 0.441 | 1.163 |
| 7.50 | 0.571 | 0.204 | 0.431 | 1.096 |

Hop 32 takes the ion from the site of atom 22 in cell [0 −1 0] to that of atom 6. At the highest image its neighbours are Pb at 3.14, Pb at 3.24, Br at 3.43, Br at 3.44, Br at 4.21, Br at 4.23 Å.

| Path (Å) | x | y | z | Energy (eV) |
| --- | --- | --- | --- | --- |
| 0.00 | 0.786 | -0.361 | 0.993 | 0.448 |
| 1.18 | 0.765 | -0.352 | 1.008 | 0.844 |
| 2.36 | 0.812 | -0.338 | 0.989 | 1.429 |
| 3.55 | 0.833 | -0.238 | 0.962 | 1.863 |
| 4.74 | 0.858 | -0.126 | 0.933 | 2.412 |
| 6.22 | 0.911 | 0.002 | 0.949 | 1.835 |
| 7.70 | 0.964 | 0.125 | 0.969 | 1.355 |
| 9.17 | 1.021 | 0.137 | 0.953 | 0.598 |
| 10.65 | 0.980 | 0.121 | 0.978 | 0.242 |

Hop 33 takes the ion from the site of atom 19 in cell [0 −1 0] to that of atom 11. At the highest image its neighbours are Li at 2.40, Er at 2.61, Br at 3.53, Br at 3.57, Br at 3.58, Li at 3.67 Å. The tries that converged had saddles at 0.871, 0.872 and 0.877 eV.

| Path (Å) | x | y | z | Energy (eV) |
| --- | --- | --- | --- | --- |
| 0.00 | 0.285 | -0.109 | 0.327 | 0.466 |
| 0.59 | 0.301 | -0.086 | 0.335 | 0.497 |
| 1.20 | 0.331 | -0.056 | 0.344 | 0.611 |
| 1.81 | 0.371 | -0.014 | 0.357 | 0.779 |
| 2.43 | 0.413 | 0.036 | 0.373 | 0.871 |
| 3.07 | 0.461 | 0.085 | 0.390 | 0.773 |
| 3.71 | 0.506 | 0.126 | 0.404 | 0.585 |
| 4.35 | 0.539 | 0.157 | 0.416 | 0.457 |
| 5.00 | 0.552 | 0.185 | 0.426 | 0.425 |

Hop 34 takes the ion from the site of atom 12 in cell [0 −1 0] to that of atom 11. At the highest image its neighbours are Li at 2.50, Er at 2.67, Li at 3.45, Br at 3.49, Br at 3.58, Br at 3.68 Å. The tries that converged had saddles at 1.326, 1.326 and 1.328 eV.

| Path (Å) | x | y | z | Energy (eV) |
| --- | --- | --- | --- | --- |
| 0.00 | 0.727 | -0.300 | 0.433 | 0.466 |
| 0.69 | 0.729 | -0.251 | 0.432 | 0.515 |
| 1.37 | 0.727 | -0.190 | 0.435 | 0.662 |
| 2.04 | 0.718 | -0.114 | 0.440 | 0.896 |
| 2.69 | 0.698 | -0.033 | 0.442 | 1.166 |
| 3.34 | 0.669 | 0.037 | 0.434 | 1.326 |
| 3.95 | 0.637 | 0.093 | 0.425 | 1.239 |
| 4.56 | 0.606 | 0.143 | 0.422 | 1.123 |
| 5.18 | 0.584 | 0.180 | 0.426 | 1.095 |

Hop 35 takes the ion from the site of atom 6 in cell [0 0 −1] to that of atom 5. At the highest image its neighbours are Pb at 2.67, Br at 3.66, Br at 3.66, Br at 3.94, Br at 4.14, Br at 4.16 Å. The tries that converged had saddles at 0.960, 0.905 and 0.960 eV.

| Path (Å) | x | y | z | Energy (eV) |
| --- | --- | --- | --- | --- |
| 0.00 | 0.984 | 0.122 | -0.020 | 0.033 |
| 0.99 | 1.005 | 0.137 | -0.030 | 0.117 |
| 1.97 | 1.025 | 0.162 | -0.042 | 0.715 |
| 2.95 | 0.978 | 0.153 | -0.022 | 0.891 |
| 3.91 | 0.948 | 0.144 | 0.013 | 0.871 |
| 4.87 | 0.921 | 0.104 | 0.065 | 0.905 |
| 5.88 | 0.886 | 0.064 | 0.123 | 0.823 |
| 6.90 | 0.853 | 0.040 | 0.180 | 0.585 |
| 7.91 | 0.813 | 0.024 | 0.219 | 0.449 |

Hop 36 takes the ion from the site of atom 20 in cell [0 0 0] to that of atom 13. At the highest image its neighbours are Pb at 2.67, Br at 3.69, Br at 3.72, Br at 3.77, Br at 3.80, Br at 3.82 Å.

| Path (Å) | x | y | z | Energy (eV) |
| --- | --- | --- | --- | --- |
| 0.00 | 0.129 | 0.214 | 0.741 | 0.999 |
| 0.90 | 0.159 | 0.232 | 0.748 | 1.200 |
| 1.79 | 0.154 | 0.248 | 0.734 | 1.932 |
| 2.69 | 0.154 | 0.324 | 0.695 | 2.018 |
| 3.49 | 0.131 | 0.395 | 0.667 | 1.797 |
| 4.27 | 0.130 | 0.462 | 0.634 | 1.423 |
| 5.05 | 0.164 | 0.513 | 0.600 | 0.996 |
| 5.81 | 0.186 | 0.542 | 0.563 | 0.516 |
| 6.57 | 0.187 | 0.546 | 0.536 | 0.442 |

Hop 37 takes the ion from the site of atom 8 in cell [0 −1 0] to that of atom 7. At the highest image its neighbours are Er at 2.94, Pb at 3.24, Br at 3.44, Al at 3.44, Br at 3.72, Br at 3.98 Å.

| Path (Å) | x | y | z | Energy (eV) |
| --- | --- | --- | --- | --- |
| 0.00 | 0.912 | -0.258 | 0.756 | 1.317 |
| 0.76 | 0.871 | -0.228 | 0.764 | 1.359 |
| 1.52 | 0.822 | -0.197 | 0.772 | 1.488 |
| 2.28 | 0.774 | -0.159 | 0.780 | 1.710 |
| 3.04 | 0.728 | -0.103 | 0.782 | 1.993 |
| 3.80 | 0.669 | -0.057 | 0.788 | 2.179 |
| 4.99 | 0.573 | -0.007 | 0.822 | 1.267 |
| 6.18 | 0.533 | 0.006 | 0.851 | 0.815 |
| 7.38 | 0.506 | 0.022 | 0.870 | 0.708 |

Hop 38 takes the ion from the site of atom 19 in cell [0 0 0] to that of atom 17. At the highest image its neighbours are Li at 2.60, Er at 2.73, Li at 2.79, Br at 3.73, Br at 3.77, Br at 3.84 Å. The tries that converged had saddles at 1.394, 1.394 and 1.394 eV.

| Path (Å) | x | y | z | Energy (eV) |
| --- | --- | --- | --- | --- |
| 0.00 | 0.273 | 0.882 | 0.322 | 1.311 |
| 1.50 | 0.278 | 0.877 | 0.319 | 1.394 |
| 3.26 | 0.284 | 0.887 | 0.320 | 0.445 |
| 5.03 | 0.285 | 0.888 | 0.322 | 0.241 |
| 6.80 | 0.324 | 0.849 | 0.306 | 0.659 |
| 8.58 | 0.317 | 0.793 | 0.295 | 1.163 |
| 10.36 | 0.292 | 0.801 | 0.238 | 1.147 |
| 12.14 | 0.261 | 0.773 | 0.169 | 0.681 |
| 13.93 | 0.262 | 0.742 | 0.103 | 0.423 |

Hop 39 takes the ion from the site of atom 10 in cell [1 1 0] to that of atom 8. At the highest image its neighbours are Er at 2.62, Br at 3.56, Br at 3.62, Br at 3.64, Br at 3.70, Er at 3.76 Å. The tries that converged had saddles at 1.467, 1.462 and 1.461 eV.

| Path (Å) | x | y | z | Energy (eV) |
| --- | --- | --- | --- | --- |
| 0.00 | 1.018 | 1.024 | 0.547 | 0.707 |
| 0.80 | 1.012 | 0.993 | 0.571 | 0.746 |
| 1.61 | 1.012 | 0.944 | 0.604 | 0.895 |
| 2.42 | 1.011 | 0.879 | 0.643 | 1.164 |
| 3.25 | 0.974 | 0.824 | 0.684 | 1.461 |
| 3.73 | 0.950 | 0.791 | 0.705 | 1.382 |
| 4.22 | 0.927 | 0.756 | 0.725 | 1.195 |
| 4.72 | 0.910 | 0.738 | 0.741 | 1.102 |
| 5.23 | 0.901 | 0.728 | 0.751 | 1.083 |

Hop 40 takes the ion from the site of atom 18 in cell [−1 0 0] to that of atom 10. At the highest image its neighbours are Er at 2.97, Er at 2.99, Br at 3.55, Br at 3.60, Br at 3.72, Br at 3.73 Å.

| Path (Å) | x | y | z | Energy (eV) |
| --- | --- | --- | --- | --- |
| 0.00 | -0.327 | 0.365 | 0.659 | 1.089 |
| 0.89 | -0.294 | 0.327 | 0.653 | 1.166 |
| 1.78 | -0.253 | 0.288 | 0.643 | 1.469 |
| 2.68 | -0.212 | 0.248 | 0.616 | 1.829 |
| 3.57 | -0.158 | 0.195 | 0.592 | 1.866 |
| 4.46 | -0.091 | 0.137 | 0.570 | 1.751 |
| 5.35 | -0.018 | 0.090 | 0.551 | 1.145 |
| 6.24 | 0.007 | 0.059 | 0.543 | 0.760 |
| 7.12 | 0.018 | 0.040 | 0.538 | 0.670 |

Hop 41 takes the ion from the site of atom 15 in cell [0 −1 0] to that of atom 11. At the highest image its neighbours are Er at 2.62, Li at 3.40, Br at 3.55, Br at 3.57, Br at 3.66, Br at 3.73 Å. The tries that converged had saddles at 1.132, 1.132 and 1.131 eV.

| Path (Å) | x | y | z | Energy (eV) |
| --- | --- | --- | --- | --- |
| 0.00 | 0.491 | -0.092 | 0.626 | 0.466 |
| 0.54 | 0.503 | -0.061 | 0.609 | 0.484 |
| 1.09 | 0.524 | -0.022 | 0.586 | 0.567 |
| 1.65 | 0.548 | 0.020 | 0.559 | 0.743 |
| 2.22 | 0.555 | 0.067 | 0.533 | 1.020 |
| 2.78 | 0.550 | 0.111 | 0.510 | 1.131 |
| 3.33 | 0.556 | 0.144 | 0.484 | 1.075 |
| 3.87 | 0.561 | 0.170 | 0.458 | 0.988 |
| 4.42 | 0.560 | 0.187 | 0.437 | 0.946 |

Hop 42 takes the ion from the site of atom 13 in cell [1 0 0] to that of atom 12. At the highest image its neighbours are Er at 2.63, Li at 3.47, Br at 3.58, Br at 3.61, Br at 3.61, Br at 3.73 Å.

| Path (Å) | x | y | z | Energy (eV) |
| --- | --- | --- | --- | --- |
| 0.00 | 1.168 | 0.545 | 0.526 | 1.095 |
| 0.68 | 1.124 | 0.559 | 0.515 | 1.133 |
| 1.37 | 1.065 | 0.588 | 0.496 | 1.300 |
| 2.07 | 0.993 | 0.618 | 0.478 | 1.607 |
| 2.76 | 0.913 | 0.630 | 0.467 | 1.799 |
| 3.29 | 0.854 | 0.647 | 0.460 | 1.675 |
| 3.81 | 0.795 | 0.668 | 0.456 | 1.351 |
| 4.33 | 0.740 | 0.683 | 0.453 | 1.035 |
| 4.86 | 0.724 | 0.690 | 0.447 | 0.999 |

Hop 43 takes the ion from the site of atom 12 in cell [−1 −1 0] to that of atom 10. At the highest image its neighbours are Li at 2.51, Er at 2.71, Er at 3.48, Br at 3.53, Br at 3.57, Br at 3.66 Å.

| Path (Å) | x | y | z | Energy (eV) |
| --- | --- | --- | --- | --- |
| 0.00 | -0.264 | -0.297 | 0.437 | 1.083 |
| 0.71 | -0.246 | -0.253 | 0.442 | 1.159 |
| 1.41 | -0.224 | -0.198 | 0.450 | 1.355 |
| 2.11 | -0.191 | -0.134 | 0.465 | 1.638 |
| 2.82 | -0.135 | -0.085 | 0.479 | 1.868 |
| 3.46 | -0.074 | -0.057 | 0.489 | 1.628 |
| 4.10 | -0.030 | -0.020 | 0.505 | 1.302 |
| 4.74 | -0.004 | 0.009 | 0.522 | 1.141 |
| 5.36 | 0.014 | 0.030 | 0.535 | 1.095 |

Hop 44 takes the ion from the site of atom 20 in cell [0 0 0] to that of atom 18. At the highest image its neighbours are Er at 2.79, Pb at 2.88, Al at 3.55, Br at 3.83, Br at 3.84, Br at 3.85 Å. The tries that converged had saddles at 1.130, 1.130 and 1.130 eV.

| Path (Å) | x | y | z | Energy (eV) |
| --- | --- | --- | --- | --- |
| 0.00 | 0.129 | 0.216 | 0.737 | 0.668 |
| 1.27 | 0.214 | 0.278 | 0.711 | 0.823 |
| 2.53 | 0.341 | 0.313 | 0.687 | 1.070 |
| 3.80 | 0.467 | 0.348 | 0.673 | 0.962 |
| 5.08 | 0.562 | 0.360 | 0.660 | 0.611 |
| 6.38 | 0.611 | 0.353 | 0.683 | 0.696 |
| 7.66 | 0.657 | 0.372 | 0.674 | 1.130 |
| 9.18 | 0.670 | 0.374 | 0.664 | 0.808 |
| 10.70 | 0.670 | 0.370 | 0.652 | 0.443 |

Hop 45 takes the ion from the site of atom 19 in cell [0 0 0] to that of atom 13. At the highest image its neighbours are Er at 2.62, Li at 3.20, Br at 3.53, Br at 3.53, Br at 3.59, Br at 3.74 Å. The tries that converged had saddles at 1.216, 1.214 and 1.215 eV.

| Path (Å) | x | y | z | Energy (eV) |
| --- | --- | --- | --- | --- |
| 0.00 | 0.276 | 0.869 | 0.332 | 0.998 |
| 0.63 | 0.259 | 0.831 | 0.349 | 1.045 |
| 1.26 | 0.237 | 0.781 | 0.371 | 1.144 |
| 1.87 | 0.220 | 0.734 | 0.397 | 1.214 |
| 2.44 | 0.197 | 0.697 | 0.424 | 1.089 |
| 3.02 | 0.183 | 0.657 | 0.453 | 0.785 |
| 3.59 | 0.184 | 0.614 | 0.479 | 0.563 |
| 4.15 | 0.185 | 0.579 | 0.503 | 0.449 |
| 4.71 | 0.182 | 0.556 | 0.521 | 0.422 |

Hop 46 takes the ion from the site of atom 15 in cell [0 0 0] to that of atom 8. At the highest image its neighbours are Er at 2.62, Br at 3.55, Br at 3.63, Pb at 3.66, Br at 3.69, Br at 3.83 Å. The tries that converged had saddles at 1.352, 1.352 and 1.353 eV.

| Path (Å) | x | y | z | Energy (eV) |
| --- | --- | --- | --- | --- |
| 0.00 | 0.499 | 0.873 | 0.636 | 0.707 |
| 0.53 | 0.517 | 0.862 | 0.640 | 0.740 |
| 1.07 | 0.546 | 0.849 | 0.654 | 0.937 |
| 1.62 | 0.583 | 0.835 | 0.676 | 1.255 |
| 2.17 | 0.625 | 0.817 | 0.696 | 1.352 |
| 2.86 | 0.693 | 0.793 | 0.718 | 1.242 |
| 3.56 | 0.770 | 0.778 | 0.734 | 1.094 |
| 4.26 | 0.844 | 0.759 | 0.746 | 0.984 |
| 4.96 | 0.905 | 0.742 | 0.754 | 0.947 |

Hop 47 takes the ion from the site of atom 13 in cell [0 0 0] to that of atom 10. At the highest image its neighbours are Er at 2.94, Er at 2.96, Li at 3.61, Br at 3.64, Br at 3.70, Br at 3.71 Å.

| Path (Å) | x | y | z | Energy (eV) |
| --- | --- | --- | --- | --- |
| 0.00 | 0.182 | 0.546 | 0.534 | 1.089 |
| 0.97 | 0.187 | 0.529 | 0.528 | 1.144 |
| 1.95 | 0.176 | 0.485 | 0.523 | 1.524 |
| 2.93 | 0.130 | 0.393 | 0.527 | 2.059 |
| 3.91 | 0.099 | 0.299 | 0.528 | 2.079 |
| 4.90 | 0.066 | 0.208 | 0.527 | 2.051 |
| 5.90 | 0.024 | 0.114 | 0.535 | 1.604 |
| 6.89 | 0.010 | 0.056 | 0.539 | 1.091 |
| 7.86 | 0.019 | 0.039 | 0.536 | 0.999 |

Hop 48 takes the ion from the site of atom 15 in cell [0 0 0] to that of atom 13. At the highest image its neighbours are Er at 2.69, Er at 3.49, Er at 3.49, Br at 3.67, Br at 3.69, Br at 3.69 Å. The tries that converged had saddles at 1.478, 1.486 and 1.478 eV.

| Path (Å) | x | y | z | Energy (eV) |
| --- | --- | --- | --- | --- |
| 0.00 | 0.468 | 0.854 | 0.642 | 0.999 |
| 0.61 | 0.443 | 0.814 | 0.637 | 1.018 |
| 1.23 | 0.415 | 0.759 | 0.629 | 1.108 |
| 1.86 | 0.381 | 0.707 | 0.617 | 1.286 |
| 2.49 | 0.322 | 0.677 | 0.608 | 1.478 |
| 3.11 | 0.264 | 0.652 | 0.599 | 1.275 |
| 3.73 | 0.231 | 0.613 | 0.582 | 1.082 |
| 4.35 | 0.209 | 0.578 | 0.562 | 0.978 |
| 4.98 | 0.192 | 0.552 | 0.543 | 0.947 |

A hop's forward barrier is its saddle less its start, and its backward one the saddle less its end. The last column is the furthest that any other atom ends from where it began, which is large when the hop rearranges its surroundings.

| Hop | Length (Å) | Start (eV) | Saddle (eV) | End (eV) | Forward (eV) | Back (eV) | Steps | Others move (Å) |
| --- | --- | --- | --- | --- | --- | --- | --- | --- |
| 1 | 3.66 | 0.484 | 1.214 | 0.310 | 0.729 | 0.903 | 174 | 2.67 |
| 2 | 3.68 | 0.448 | 1.131 | 0.443 | 0.683 | 0.688 | 57 | 2.57 |
| 3 | 3.70 | 0.484 | 1.137 | 0.244 | 0.653 | 0.893 | 85 | 2.41 |
| 4 | 3.70 | 0.986 | 1.038 | 0.444 | 0.052 | 0.595 | 51 | 1.86 |
| 5 | 3.73 | 0.000 | 0.564 | 0.424 | 0.564 | 0.139 | 55 | 0.66 |
| 6 | 3.75 | 0.705 | 1.369 | 0.243 | 0.664 | 1.126 | 88 | 1.49 |
| 7 | 3.76 | 0.310 | 1.123 | 0.243 | 0.813 | 0.881 | 145 | 2.19 |
| 8 | 3.77 | 0.485 | 2.031 | 1.100 | 1.546 | 0.931 | 80 | 1.37 |
| 9 | 3.77 | 0.449 | 1.278 | 0.987 | 0.829 | 0.291 | 56 | 2.14 |
| 10 | 3.77 | 1.317 | 1.638 | 0.987 | 0.320 | 0.650 | 64 | 1.38 |
| 11 | 3.77 | 0.485 | 1.235 | 0.423 | 0.750 | 0.812 | 105 | 1.38 |
| 12 | 3.77 | 0.032 | 1.149 | 0.484 | 1.117 | 0.665 | 83 | 1.33 |
| 13 | 3.77 | 0.947 | 1.380 | 0.442 | 0.433 | 0.937 | 291 | 1.29 |
| 14 | 3.77 | 1.095 | 1.336 | 0.947 | 0.242 | 0.389 | 66 | 0.50 |
| 15 | 3.78 | 0.709 | 1.740 | 0.443 | 1.031 | 1.297 | 95 | 1.28 |
| 16 | 3.78 | 0.031 | 0.567 | 0.467 | 0.535 | 0.100 | 49 | 0.60 |
| 17 | 3.79 | 1.083 | 1.386 | 0.999 | 0.303 | 0.387 | 55 | 0.53 |
| 18 | 3.80 | 1.318 | 1.440 | 0.442 | 0.121 | 0.997 | 63 | 1.55 |
| 19 | 3.80 | 1.309 | 1.646 | 0.310 | 0.337 | 1.336 | 93 | 2.00 |
| 20 | 3.81 | 0.485 | 1.416 | 1.309 | 0.932 | 0.108 | 57 | 1.62 |
| 21 | 3.81 | 0.667 | 1.503 | 0.443 | 0.836 | 1.060 | 213 | 1.32 |
| 22 | 3.82 | 1.086 | 1.264 | 0.430 | 0.177 | 0.834 | 81 | 0.64 |
| 23 | 3.82 | 0.485 | 1.151 | 0.004 | 0.666 | 1.147 | 76 | 1.40 |
| 24 | 3.82 | 0.448 | 1.392 | 1.315 | 0.944 | 0.077 | 79 | 1.93 |
| 25 | 3.83 | 0.031 | 1.180 | 0.312 | 1.149 | 0.867 | 98 | 1.67 |
| 26 | 3.83 | 1.308 | 1.395 | 0.243 | 0.086 | 1.152 | 91 | 1.83 |
| 27 | 3.83 | 0.706 | 0.885 | 0.665 | 0.179 | 0.220 | 68 | 0.54 |
| 28 | 3.83 | 0.484 | 1.394 | 0.466 | 0.910 | 0.928 | 65 | 1.36 |
| 29 | 3.84 | 1.084 | 2.173 | 0.444 | 1.089 | 1.729 | 99 | 1.32 |
| 30 | 3.84 | 0.033 | 0.340 | 0.004 | 0.307 | 0.336 | 44 | 0.64 |
| 31 | 3.85 | 0.465 | 2.118 | 1.096 | 1.653 | 1.022 | 83 | 0.50 |
| 32 | 3.86 | 0.448 | 2.412 | 0.242 | 1.964 | 2.170 | 160 | 1.74 |
| 33 | 3.86 | 0.466 | 0.871 | 0.425 | 0.405 | 0.446 | 51 | 0.65 |
| 34 | 3.87 | 0.466 | 1.326 | 1.095 | 0.860 | 0.231 | 57 | 0.69 |
| 35 | 3.87 | 0.033 | 0.905 | 0.449 | 0.872 | 0.456 | 110 | 1.74 |
| 36 | 3.87 | 0.999 | 2.018 | 0.442 | 1.019 | 1.576 | 94 | 1.28 |
| 37 | 3.87 | 1.317 | 2.179 | 0.708 | 0.862 | 1.471 | 122 | 0.66 |
| 38 | 3.88 | 1.311 | 1.394 | 0.423 | 0.083 | 0.971 | 224 | 0.71 |
| 39 | 3.89 | 0.707 | 1.461 | 1.083 | 0.754 | 0.378 | 78 | 0.59 |
| 40 | 3.89 | 1.089 | 1.866 | 0.670 | 0.777 | 1.196 | 49 | 0.77 |
| 41 | 3.89 | 0.466 | 1.131 | 0.946 | 0.665 | 0.184 | 57 | 0.56 |
| 42 | 3.89 | 1.095 | 1.799 | 0.999 | 0.704 | 0.800 | 65 | 0.66 |
| 43 | 3.91 | 1.083 | 1.868 | 1.095 | 0.785 | 0.773 | 54 | 0.69 |
| 44 | 3.91 | 0.668 | 1.130 | 0.443 | 0.462 | 0.687 | 149 | 1.36 |
| 45 | 3.91 | 0.998 | 1.214 | 0.422 | 0.216 | 0.792 | 55 | 0.59 |
| 46 | 3.92 | 0.707 | 1.352 | 0.947 | 0.645 | 0.405 | 65 | 0.61 |
| 47 | 3.92 | 1.089 | 2.079 | 0.999 | 0.990 | 1.079 | 55 | 0.47 |
| 48 | 3.92 | 0.999 | 1.478 | 0.947 | 0.479 | 0.531 | 50 | 0.58 |

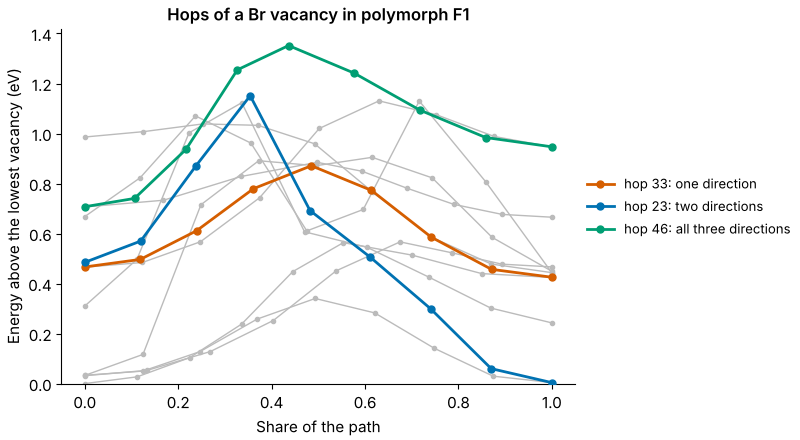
The energy along the ten lowest hops of a Br vacancy in polymorph F1, and 2 more that open a way across, with a point for each image of the band. The coloured ones are those that first open a way across the crystal.

The ends also give a vacancy's energy on each kind of site. Where the lowest and highest differ, the vacancy can relax in more than one way.

| Atoms | Lowest end (eV) | Highest end (eV) |
| --- | --- | --- |
| 14 | 0.000 | 0.004 |
| 5 | 0.031 | 0.033 |
| 22 | 0.242 | 0.244 |
| 21 | 0.310 | 0.312 |
| 19 | 0.422 | 0.430 |
| 20 | 0.442 | 0.444 |
| 6 | 0.448 | 0.449 |
| 11 | 0.465 | 0.467 |
| 9 | 0.484 | 0.485 |
| 18 | 0.665 | 0.670 |
| 8 | 0.705 | 0.709 |
| 15 | 0.946 | 0.947 |
| 16 | 0.986 | 0.987 |
| 13 | 0.998 | 0.999 |
| 10 | 1.083 | 1.089 |
| 12 | 1.095 | 1.100 |
| 17 | 1.308 | 1.311 |
| 7 | 1.315 | 1.318 |

An easy hop may only rattle a vacancy between two sites. So the hops and their copies under the symmetry were added in order of their saddles, until they joined a site to its own image in another cell. That saddle, measured from the lowest vacancy, is the barrier to crossing the crystal.

| Crosses | Barrier (eV) | Set by hop |
| --- | --- | --- |
| along [1 0 0] | 0.871 | 33 |
| within the (0 0 1) planes | 1.151 | 23 |
| in all three directions | 1.352 | 46 |

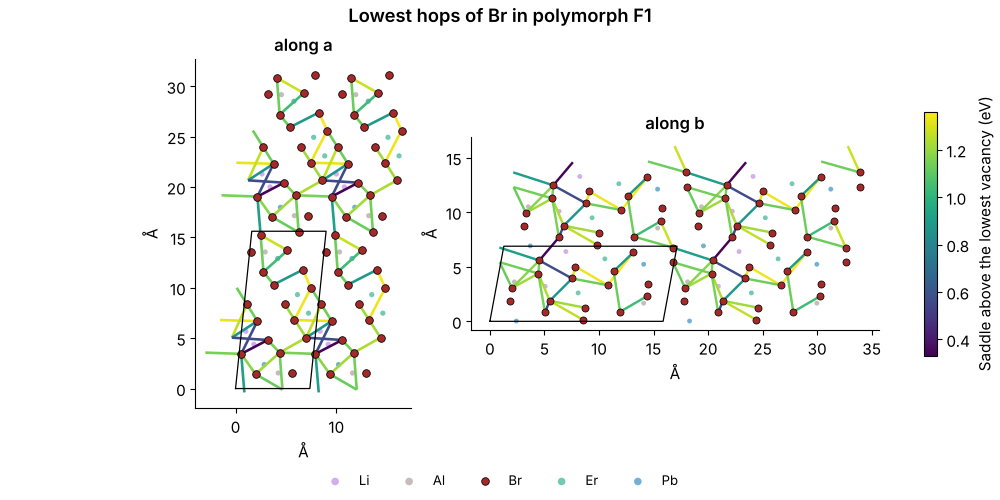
The Br sites of polymorph F1 (outlined) and the hops between them whose saddles lie at most 1.35 eV above the lowest vacancy, drawn as straight lines and coloured by that height. They cross the crystal in all three directions. The black outline is the smallest cell (a, b, c = 7.00, 7.38, 15.96 Å; α, β, γ = 84°, 79°, 89°), whose axes needn't be the conventional cell's. Hops that overlap in projection may lie at different depths.

A vacancy's strain and charge reach its images, so the limiting hops were found again in 3×3×2 cells (468 sites, 20.7 Å wide). The largest of the changes in a hop's forward barrier, its backward barrier and its saddle's height above the band's lowest point is taken as the error, or 0.01 eV if it's less.

| Hop | The band's energies in the larger box (eV) | Forward and back there (eV) | In the first box (eV) |
| --- | --- | --- | --- |
| 23 | 0.000, 0.523, -0.961, -1.203, -1.347, -1.427, -1.449, -1.022, -1.691 | 0.523, 2.214 | 0.666, 1.147 |
| 33 | 0.000, 0.038, 0.147, 0.284, 0.361, 0.277, 0.127, -0.007, -0.043 | 0.361, 0.404 | 0.405, 0.446 |
| 46 | 0.000, 0.075, 0.549, 0.773, 0.708, 0.609, 0.516, 0.450, 0.434 | 0.773, 0.339 | 0.645, 0.405 |

In hops 23 and 46 the difference between the ends, or the band's dip below its start, changes by over 0.1 eV, so the vacancy relaxed differently in the larger box.

A Br vacancy crosses the crystal along [1 0 0] over 0.87 ± 0.04 eV, within the (0 0 1) planes over 1.15 ± 1.07 eV and in all three directions over 1.35 ± 0.13 eV. The error is the change in the limiting hop's own barrier in a larger box,
  though a way in more directions may need an earlier row's hop too, and share its error. It leaves out any change in that hop's height above the lowest vacancy, and the potential's own error.

With no vacancies put in, no diffusion of Br through the framework was resolved in 40 ps at up to 750 K.

### Hops of a Pb vacancy

Taking out one Pb ion leaves a cell of charge -2, by the nominal charges, and that was given to the potential. The box was 2×2×1 cells, with 104 sites and a width of 13.8 Å. All energies are differences at one charge. In P1 the cell's 2 Pb sites are of 2 kinds, with 1 distinct hop of up to 6.5 Å. All were calculated. A longer hop, or a way through another element's sites, can be easier, so the barriers below are upper bounds in that respect.

For each hop both ends were relaxed, and a band of seven images between them was relaxed with its highest image climbing to the saddle, until no nudged force was over 0.03 eV/Å. Each band follows, with the moving ion's fractional coordinates. Energies are measured from the lowest point of all the bands, which is the vacancy's lowest form and can lie between two sites. A band can settle on a ridge or fail to converge, so those that failed, and those within 0.25 eV of the highest crossing, were tried twice more from other starts. The lowest is kept.

Hop 1 takes the ion from the site of atom 26 in cell [−1 0 −1] to that of atom 25. At the highest image its neighbours are Br at 2.74, Br at 2.88, Br at 3.03, Br at 3.12, Br at 3.24, Al at 3.72 Å.

| Path (Å) | x | y | z | Energy (eV) |
| --- | --- | --- | --- | --- |
| 0.00 | -0.241 | 0.388 | -0.165 | 0.375 |
| 1.59 | -0.246 | 0.338 | -0.114 | 0.826 |
| 3.19 | -0.272 | 0.220 | -0.053 | 1.455 |
| 4.79 | -0.258 | 0.114 | 0.008 | 1.438 |
| 6.37 | -0.248 | 0.157 | 0.005 | 1.545 |
| 7.94 | -0.198 | 0.227 | 0.008 | 1.578 |
| 9.54 | -0.061 | 0.287 | 0.055 | 1.201 |
| 11.14 | -0.016 | 0.331 | 0.116 | 0.241 |
| 12.73 | 0.004 | 0.353 | 0.145 | 0.000 |

A hop's forward barrier is its saddle less its start, and its backward one the saddle less its end. The last column is the furthest that any other atom ends from where it began, which is large when the hop rearranges its surroundings.

| Hop | Length (Å) | Start (eV) | Saddle (eV) | End (eV) | Forward (eV) | Back (eV) | Steps | Others move (Å) |
| --- | --- | --- | --- | --- | --- | --- | --- | --- |
| 1 | 5.75 | 0.375 | 1.578 | 0.000 | 1.202 | 1.578 | 297 | 0.76 |

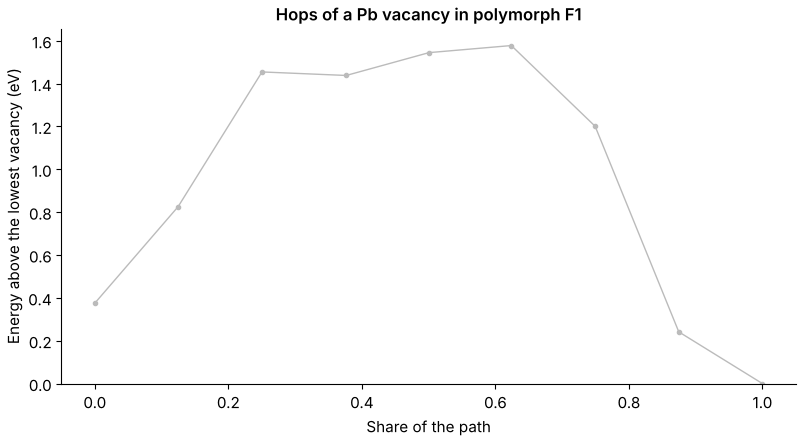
The energy along 1 hop of a Pb vacancy in polymorph F1, with a point for each image of the band.

The ends also give a vacancy's energy on each kind of site. Where the lowest and highest differ, the vacancy can relax in more than one way.

| Atoms | Lowest end (eV) | Highest end (eV) |
| --- | --- | --- |
| 26 | 0.000 | 0.000 |
| 25 | 0.375 | 0.375 |

An easy hop may only rattle a vacancy between two sites. So the hops and their copies under the symmetry were added in order of their saddles, until they joined a site to its own image in another cell. That saddle, measured from the lowest vacancy, is the barrier to crossing the crystal.

Hops of up to 6.5 Å don't join the Pb sites into any path across the crystal. Longer ones weren't tried.

With no vacancies put in, no diffusion of Pb through the framework was resolved in 40 ps at up to 750 K.

### Hops of an Er vacancy

Taking out one Er ion leaves a cell of charge -3, by the nominal charges, and that was given to the potential. The box was 2×2×1 cells, with 104 sites and a width of 13.8 Å. All energies are differences at one charge. In P1 the cell's 2 Er sites are of 2 kinds, with 2 distinct hops of up to 6.5 Å. All were calculated. A longer hop, or a way through another element's sites, can be easier, so the barriers below are upper bounds in that respect.

For each hop both ends were relaxed, and a band of seven images between them was relaxed with its highest image climbing to the saddle, until no nudged force was over 0.03 eV/Å. Each band follows, with the moving ion's fractional coordinates. Energies are measured from the lowest point of all the bands, which is the vacancy's lowest form and can lie between two sites. A band can settle on a ridge or fail to converge, so those that failed, and those within 0.25 eV of the highest crossing, were tried twice more from other starts. The lowest is kept.

Hop 1 takes the ion from the site of atom 24 in cell [−1 0 0] to that of atom 23. At the highest image its neighbours are Br at 2.59, Br at 2.74, Br at 2.83, Br at 2.86, Br at 2.89, Br at 3.23 Å. The tries that converged had saddles at 0.747, 0.745 and 0.746 eV.

| Path (Å) | x | y | z | Energy (eV) |
| --- | --- | --- | --- | --- |
| 0.00 | -0.130 | 0.715 | 0.583 | 0.109 |
| 1.20 | -0.108 | 0.718 | 0.574 | 0.283 |
| 2.43 | -0.048 | 0.724 | 0.552 | 0.487 |
| 3.64 | 0.040 | 0.737 | 0.548 | 0.745 |
| 4.78 | 0.109 | 0.770 | 0.539 | 0.650 |
| 5.90 | 0.139 | 0.789 | 0.534 | 0.726 |
| 7.00 | 0.227 | 0.817 | 0.528 | 0.682 |
| 8.10 | 0.315 | 0.848 | 0.503 | 0.176 |
| 9.20 | 0.348 | 0.861 | 0.487 | 0.000 |

A hop's forward barrier is its saddle less its start, and its backward one the saddle less its end. The last column is the furthest that any other atom ends from where it began, which is large when the hop rearranges its surroundings.

| Hop | Length (Å) | Start (eV) | Saddle (eV) | End (eV) | Forward (eV) | Back (eV) | Steps | Others move (Å) |
| --- | --- | --- | --- | --- | --- | --- | --- | --- |
| 1 | 4.10 | 0.109 | 0.745 | 0.000 | 0.636 | 0.745 | 150 | 2.73 |
| 2 | 4.11 | did not converge |  |  |  |  |  |  |

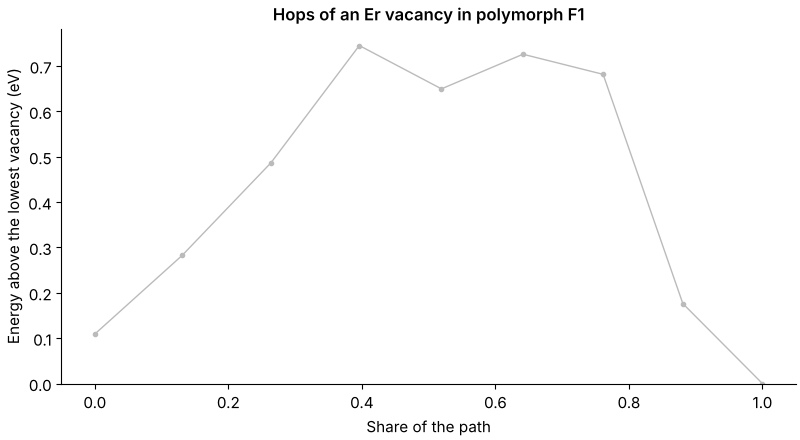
The energy along 1 hop of an Er vacancy in polymorph F1, with a point for each image of the band.

The ends also give a vacancy's energy on each kind of site. Where the lowest and highest differ, the vacancy can relax in more than one way.

| Atoms | Lowest end (eV) | Highest end (eV) |
| --- | --- | --- |
| 24 | 0.000 | 0.000 |
| 23 | 0.109 | 0.109 |

An easy hop may only rattle a vacancy between two sites. So the hops and their copies under the symmetry were added in order of their saddles, until they joined a site to its own image in another cell. That saddle, measured from the lowest vacancy, is the barrier to crossing the crystal.

The bands that converged don't join the Er sites into any path across the crystal. Of the 2, 1 did not converge, so such a path may exist.

With no vacancies put in, no diffusion of Er through the framework was resolved in 40 ps at up to 750 K.

### Diffusion of Li with vacancies

A perfect crystal this small has no vacancies, so 1 of its 18 Li ions was taken out, at random, and the cell was given a charge of -1. That stands for a doped sample whose dopants don't trap the vacancies. Each run had the lattice of the perfect crystal at its temperature, settled for 10 ps and was followed for 120 ps. D is a sixth of the slope of the mean squared displacement, between a tenth and four tenths of the run, with an error from resampling the ions. A hop is a move of over 1.8 Å in 2 ps. A run counts if under a tenth of the other atoms ended over 2 Å from where they began, and either D is over three times its error with ten ions beyond 2 Å, or over twice its error with five beyond 6 Å.

| Time (ps) | 540 K (Å²) | 590 K (Å²) | 640 K (Å²) | 700 K (Å²) | 750 K (Å²) |
| --- | --- | --- | --- | --- | --- |
| 0.1 | 0.507 | 0.549 | 0.659 | 0.694 | 0.792 |
| 0.2 | 0.646 | 0.739 | 0.980 | 1.045 | 1.249 |
| 0.3 | 0.754 | 0.882 | 1.227 | 1.314 | 1.617 |
| 0.6 | 0.827 | 1.029 | 1.661 | 1.747 | 2.317 |
| 1.1 | 0.889 | 1.135 | 2.053 | 2.076 | 2.971 |
| 2.0 | 0.842 | 1.170 | 2.481 | 2.448 | 3.789 |
| 3.6 | 0.899 | 1.381 | 2.985 | 2.956 | 4.811 |
| 6.6 | 0.982 | 1.830 | 3.815 | 3.533 | 6.436 |
| 12.0 | 1.091 | 2.349 | 4.613 | 4.077 | 8.838 |
| 18.0 | 1.126 | 2.903 | 5.260 | 4.329 | 11.460 |
| 24.0 | 1.295 | 3.820 | 5.333 | 5.140 | 14.150 |
| 30.0 | 1.502 | 4.778 | 5.403 | 5.574 | 17.341 |
| 36.0 | 1.424 | 5.538 | 6.470 | 6.101 | 19.393 |
| 42.0 | 1.760 | 6.415 | 6.794 | 6.489 | 22.376 |
| 48.0 | 1.872 | 8.283 | 6.828 | 7.209 | 24.990 |

The Nernst–Einstein conductivity is σ = n q² D / kT, which takes the ions to move independently. The second conductivity uses the displacement of all the ions together over 5 ps, which includes their correlations but is noisier, and counts hops that are later undone. Where under two ions went beyond 6 Å, the motion may be only local, and both are upper limits.

| T (K) | Hops | Ions beyond 2 Å | Beyond 6 Å | Other atoms moved (%) | D (cm²/s) | Principal values of D (cm²/s) | σ, independent (S/cm) | σ, together (S/cm) |
| --- | --- | --- | --- | --- | --- | --- | --- | --- |
| 540 | 8 | 2 | 0 | 0 | not resolved |  |  |  |
| 590 | 27 | 6 | 2 | 0 | not resolved |  |  |  |
| 640 | 117 | 11 | 2 | 0 | 1.08e-6 ± 3.45e-7 | 2.14e-6, 1.09e-6, 0 | 6.68e-3 | 3.81e-2 ± 9.03e-3 |
| 700 | 96 | 10 | 2 | 0 | not resolved |  |  |  |
| 750 | 207 | 15 | 9 | 0 | 7.49e-6 ± 2.05e-6 | 1.36e-5, 8.57e-6, 3.09e-7 | 3.88e-2 | 7.78e-2 ± 1.53e-2 |

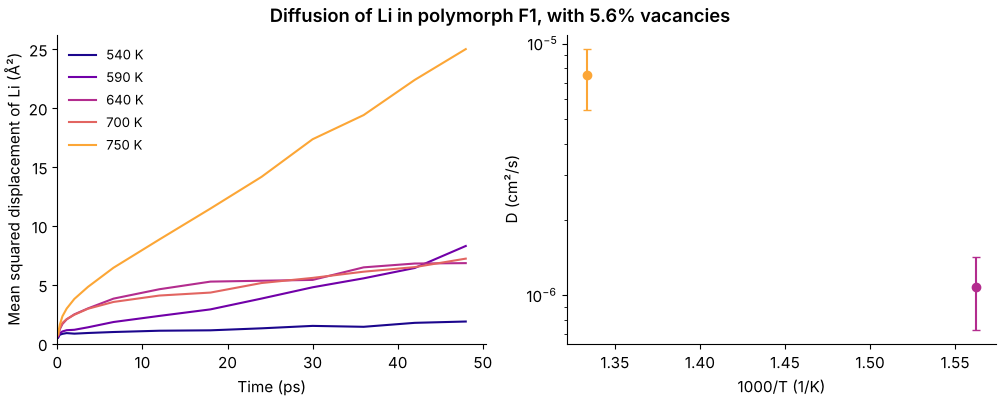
The mean squared displacement of Li in polymorph F1 with 5.6% of its sites empty, and its diffusion coefficient against inverse temperature in the runs with a resolved D and an intact framework.

At 750 K the slope is 0.4496 Å²/ps, so D = 0.4496/6 Å²/ps = 7.49 × 10⁻⁶ cm²/s. There n = 17/8139 Å³ = 2.09 × 10²¹ cm⁻³, q = e and kT = 0.0646 eV. So σ = 2.09 × 10²¹ × 1.602 × 10⁻¹⁹ × 7.49 × 10⁻⁶ / 0.0646 = 3.88 × 10⁻² S/cm.

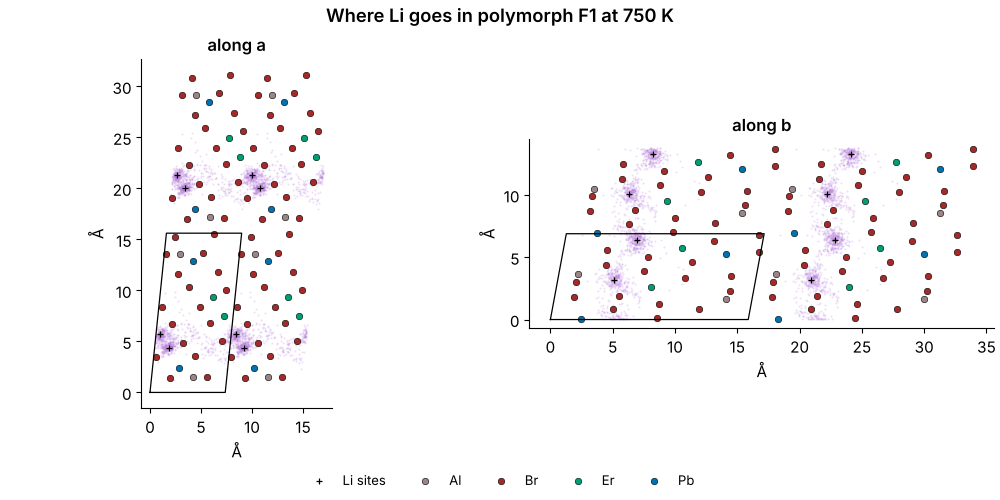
The positions that Li took in polymorph F1 at 750 K (small dots), from 40 frames folded into one cell and repeated. Crosses are its sites at rest, and circles the other atoms.

With 1 vacancy on 18 Li sites (5.6%), Li has a D of 7.5 × 10⁻⁶ cm²/s at 750 K, which by Nernst and Einstein is a conductivity of 3.9 × 10⁻² S/cm. Under three of the runs that count showed ions travelling beyond 6 Å, which is too few for an activation energy. The number of vacancies was chosen and not calculated, and an undoped crystal would usually have far fewer and conduct less.

Further known sources of error: forms, sites, paths or phases that the search missed.

## Core-level photoemission of LiErAlPbBr9, polymorph F1

A core electron's binding energy is the cost of taking it out, and has two parts. The first is the depth of its level in the ground state, which follows the electrostatic potential at the atom. The second is the energy that the other electrons gain as they screen the hole. The second's change between crystals can outweigh the first's, so both are calculated. What the hole adds to the depth is E(hole) − E(ground) + the level in that supercell + the images' correction, or in a metal less the Fermi level in place of that correction. Softer PAW files move the zero of all levels, so a supercell's level differs from that in the crystal's own cell.

The depths come from the crystal's own cell, in r²SCAN at a cutoff of 500 eV, on the structure that r²SCAN+rVV10 relaxed. They are repeated in LAK, a meta-GGA of another design, for an error bar. A level includes exchange and correlation, and feels the potential over its own shell, so its shifts differ from shell to shell, and from those of the electrostatic potential at the core. The holes are made one at a time in supercells, in the same functional at 450 eV with the atoms held, and with softer PAW files for the atoms that only screen. They are made on sites that are picked to differ in depth and in neighbours, and each other site takes the screening of the one that is most like it in both.

Every energy with a hole holds a constant of that atom's PAW file, so the sums below aren't binding energies, and only their differences between crystals or sites have meaning. Each crystal's energies are counted from its own valence top, or from its Fermi level if it has no gap. A spectrometer counts from the Fermi level, whose place in a gap depends on the sample, so a measurement would shift all of one insulator's lines together, and their spacings are the safer test. Spin–orbit partners, multiplets and satellites aren't calculated.

Ordering of polymorph F1: F1-1, P1, 26 atoms, standing for orderings with 100% of the polymorph's weight at 300 K. The 4f shell of Er is frozen in the core, without spin.

For reference, LiAlBr4, ErBr3 and PbBr2 are relaxed in the same way and put through the same calculation. They made up the lowest mixture of competing phases at 0 K in the learned potential of the structure search. DFT may favour another mixture, so a sample that split could hold other phases, with other spectra.

### LiErAlPbBr9, polymorph F1, ordering F1-1

Within 0.02 Å its space group is P1, and its cell of 26 atoms has these vectors in Å, which fix x, y and z: a₁ = (7.0097, -0.0007, 0.0052); a₂ = (0.0769, 7.4263, -0.0048); a₃ = (2.9367, 1.6245, 15.6191). Each atom's number in VASP's tables for this cell (a supercell has its own), its site and its fractional coordinates are:

(This output is printed above, under “Field gradients at the nuclei of LiErAlPbBr9, polymorph F1”.)

(This table is printed above, under “Field gradients at the nuclei of LiErAlPbBr9, polymorph F1”.)

The ground state in r²SCAN, on a 4×3×2 mesh, where the highest filled level is at -0.6986 and the lowest empty one at 3.3899 eV. Its core levels, by atom, are:

```
       N       E                     dE             d eps       ncg     rms          rms(c)
DAV:   8    -0.477564824933E+03    0.64023E-06   -0.60062E-06  2820   0.173E-02
   1 F= -.47756482E+03 E0= -.47756482E+03  d E =-.139331E-20

the core state eigenenergies are
   1-  1s    -48.8074
   2-  1s    -48.8232
   3-  1s  -1531.1222  2s   -110.7021  2p    -71.6559
   4-  1s  -1531.0379  2s   -110.6266  2p    -71.5802
   5-  1s -13386.3456  2s  -1751.8550  2p  -1548.8632  3s   -241.9836  3p   -176.6327
       3d    -68.0492
   6-  1s -13387.1385  2s  -1752.6524  2p  -1549.6597  3s   -242.7963  3p   -177.4459
       3d    -68.8632
   7-  1s -13387.1255  2s  -1752.6379  2p  -1549.6454  3s   -242.7802  3p   -177.4298
       3d    -68.8468
   8-  1s -13386.7868  2s  -1752.2998  2p  -1549.3074  3s   -242.4371  3p   -177.0865
       3d    -68.5035
   9-  1s -13387.3454  2s  -1752.8607  2p  -1549.8678  3s   -243.0095  3p   -177.6592
       3d    -69.0767
  10-  1s -13386.9210  2s  -1752.4384  2p  -1549.4453  3s   -242.5833  3p   -177.2329
       3d    -68.6507
  11-  1s -13386.3333  2s  -1751.8498  2p  -1548.8569  3s   -241.9913  3p   -176.6408
       3d    -68.0585
  12-  1s -13386.9095  2s  -1752.4270  2p  -1549.4339  3s   -242.5724  3p   -177.2220
       3d    -68.6398
  13-  1s -13386.6470  2s  -1752.1648  2p  -1549.1717  3s   -242.3105  3p   -176.9601
       3d    -68.3780
  14-  1s -13386.3854  2s  -1751.8925  2p  -1548.9009  3s   -242.0174  3p   -176.6664
       3d    -68.0825
  15-  1s -13386.6573  2s  -1752.1762  2p  -1549.1829  3s   -242.3237  3p   -176.9734
       3d    -68.3915
  16-  1s -13387.2455  2s  -1752.7572  2p  -1549.7648  3s   -242.8976  3p   -177.5471
       3d    -68.9640
  17-  1s -13386.9885  2s  -1752.5008  2p  -1549.5083  3s   -242.6429  3p   -177.2924
       3d    -68.7094
  18-  1s -13386.8142  2s  -1752.3251  2p  -1549.3330  3s   -242.4589  3p   -177.1082
       3d    -68.5249
  19-  1s -13386.3172  2s  -1751.8358  2p  -1548.8426  3s   -241.9811  3p   -176.6307
       3d    -68.0487
  20-  1s -13387.1438  2s  -1752.6587  2p  -1549.6659  3s   -242.8067  3p   -177.4565
       3d    -68.8739
  21-  1s -13387.3671  2s  -1752.8802  2p  -1549.8876  3s   -243.0231  3p   -177.6726
       3d    -69.0898
  22-  1s -13387.1461  2s  -1752.6604  2p  -1549.6676  3s   -242.8048  3p   -177.4544
       3d    -68.8717
  23-  1s -57530.1674  2s  -9702.8499  2p  -8589.6814  3s  -2192.2286  3p  -1852.3577
       3d  -1427.9752  4s   -443.4702  4p   -330.7672  4d   -179.2796  4f    -12.3071
       5s    -54.6341
  24-  1s -57530.3002  2s  -9702.9820  2p  -8589.8136  3s  -2192.3599  3p  -1852.4890
       3d  -1428.1066  4s   -443.6002  4p   -330.8970  4d   -179.4093  4f    -12.4358
       5s    -54.7608
  25-  1s -88310.7069  2s -15835.9670  2p -13590.7414  3s  -3818.9043  3p  -3173.4644
       3d  -2517.3164  4s   -873.6208  4p   -661.0229  4d   -414.7954  4f   -142.9242
       5p    -87.4984  5p    -87.4984
  26-  1s -88311.0025  2s -15836.2599  2p -13591.0345  3s  -3819.1956  3p  -3173.7557
       3d  -2517.6078  4s   -873.9107  4p   -661.3127  4d   -415.0850  4f   -143.2136
       5p    -87.7876  5p    -87.7876
```

The ground state in LAK, on a 4×3×2 mesh, where the highest filled level is at -0.6585 and the lowest empty one at 3.6142 eV. Its core levels, by atom, are:

```
       N       E                     dE             d eps       ncg     rms          rms(c)
DAV:   8     0.479865645113E+03   -0.10035E-05   -0.24844E-05  3735   0.264E-02
   1 F= 0.47986565E+03 E0= 0.47986565E+03  d E =-.557826E-20

the core state eigenenergies are
   1-  1s    -48.6497
   2-  1s    -48.6503
   3-  1s  -1533.3258  2s   -112.4964  2p    -73.0467
   4-  1s  -1533.2420  2s   -112.4197  2p    -72.9699
   5-  1s -13401.3541  2s  -1759.6075  2p  -1557.4533  3s   -245.6994  3p   -180.0648
       3d    -70.7832
   6-  1s -13402.1827  2s  -1760.4384  2p  -1558.2836  3s   -246.5416  3p   -180.9073
       3d    -71.6261
   7-  1s -13402.1756  2s  -1760.4291  2p  -1558.2745  3s   -246.5294  3p   -180.8950
       3d    -71.6135
   8-  1s -13401.7997  2s  -1760.0574  2p  -1557.9026  3s   -246.1592  3p   -180.5250
       3d    -71.2443
   9-  1s -13402.3640  2s  -1760.6228  2p  -1558.4675  3s   -246.7338  3p   -181.0998
       3d    -71.8192
  10-  1s -13401.9457  2s  -1760.2061  2p  -1558.0509  3s   -246.3125  3p   -180.6781
       3d    -71.3976
  11-  1s -13401.3661  2s  -1759.6241  2p  -1557.4692  3s   -245.7243  3p   -180.0897
       3d    -70.8087
  12-  1s -13401.9364  2s  -1760.1968  2p  -1558.0416  3s   -246.3034  3p   -180.6691
       3d    -71.3886
  13-  1s -13401.6806  2s  -1759.9406  2p  -1557.7855  3s   -246.0464  3p   -180.4121
       3d    -71.1315
  14-  1s -13401.3887  2s  -1759.6402  2p  -1557.4862  3s   -245.7290  3p   -180.0944
       3d    -70.8125
  15-  1s -13401.6918  2s  -1759.9530  2p  -1557.7977  3s   -246.0608  3p   -180.4266
       3d    -71.1461
  16-  1s -13402.2983  2s  -1760.5526  2p  -1558.3980  3s   -246.6536  3p   -181.0192
       3d    -71.7378
  17-  1s -13402.0477  2s  -1760.3004  2p  -1558.1459  3s   -246.3993  3p   -180.7649
       3d    -71.4832
  18-  1s -13401.8241  2s  -1760.0799  2p  -1557.9253  3s   -246.1787  3p   -180.5444
       3d    -71.2633
  19-  1s -13401.3454  2s  -1759.6056  2p  -1557.4505  3s   -245.7101  3p   -180.0757
       3d    -70.7950
  20-  1s -13402.1731  2s  -1760.4307  2p  -1558.2755  3s   -246.5394  3p   -180.9054
       3d    -71.6246
  21-  1s -13402.4140  2s  -1760.6705  2p  -1558.5155  3s   -246.7753  3p   -181.1410
       3d    -71.8600
  22-  1s -13402.1931  2s  -1760.4490  2p  -1558.2942  3s   -246.5526  3p   -180.9183
       3d    -71.6371
  23-  1s -57561.2879  2s  -9721.2462  2p  -8609.7163  3s  -2199.9004  3p  -1860.4398
       3d  -1437.3146  4s   -447.3023  4p   -334.5677  4d   -182.9095  4f    -14.6562
       5s    -55.3175
  24-  1s -57561.4221  2s  -9721.3797  2p  -8609.8498  3s  -2200.0329  3p  -1860.5723
       3d  -1437.4472  4s   -447.4335  4p   -334.6987  4d   -183.0403  4f    -14.7860
       5s    -55.4449
  25-  1s -88345.3678  2s -15858.3869  2p -13615.4001  3s  -3829.1386  3p  -3184.2958
       3d  -2529.4840  4s   -878.4906  4p   -665.8266  4d   -419.7118  4f   -147.3605
       5p    -89.0686  5p    -89.0686
  26-  1s -88345.6809  2s -15858.6976  2p -13615.7110  3s  -3829.4472  3p  -3184.6043
       3d  -2529.7927  4s   -878.7967  4p   -666.1325  4d   -420.0175  4f   -147.6658
       5p    -89.3692  5p    -89.3692
```

A level's depth is the highest filled level less its own energy:

| Site | Shell | Depth in r²SCAN (eV) | Depth in LAK (eV) |
| --- | --- | --- | --- |
| Li1 | 1s | 48.109 | 47.991 |
| Li2 | 1s | 48.125 | 47.992 |
| Al1 | 2p | 70.957 | 72.388 |
| Al2 | 2p | 70.882 | 72.311 |
| Br1 | 3d | 67.351 | 70.125 |
| Br2 | 3d | 68.165 | 70.968 |
| Br3 | 3d | 68.148 | 70.955 |
| Br4 | 3d | 67.805 | 70.586 |
| Br5 | 3d | 68.378 | 71.161 |
| Br6 | 3d | 67.952 | 70.739 |
| Br7 | 3d | 67.360 | 70.150 |
| Br8 | 3d | 67.941 | 70.730 |
| Br9 | 3d | 67.679 | 70.473 |
| Br10 | 3d | 67.384 | 70.154 |
| Br11 | 3d | 67.693 | 70.488 |
| Br12 | 3d | 68.265 | 71.079 |
| Br13 | 3d | 68.011 | 70.825 |
| Br14 | 3d | 67.826 | 70.605 |
| Br15 | 3d | 67.350 | 70.136 |
| Br16 | 3d | 68.175 | 70.966 |
| Br17 | 3d | 68.391 | 71.201 |
| Br18 | 3d | 68.173 | 70.979 |
| Er1 | 3d | 1427.277 | 1436.656 |
| Er2 | 3d | 1427.408 | 1436.789 |
| Pb1 | 4f | 142.226 | 146.702 |
| Pb2 | 4f | 142.515 | 147.007 |

Its holes are made in a supercell of 52 atoms, in which a hole's images lie at least 10.2 Å away. The electron leaves the cell, whose charge a uniform background cancels.

The charge's images are screened by the electrons' permittivity, which r²SCAN gives, for independent particles and at zero frequency, as:

```
  frequency dependent      REAL DIELECTRIC FUNCTION (independent particle, no local field effects) density-density
     E(ev)        X           Y           Z
  ------------------------------------------------
    0.000000    3.844893    3.737539    3.808723
```

Only the diagonal is shown and used.

With it, Ewald's sum for a point charge in this supercell gives 0.427 eV, which the images have taken off the hole's energy and is added back.

A hole in Li1's 1s shell, on a 2×2×1 mesh. The settings with the hole are below, and then the last cycles without it and with it.

```
ENCUT = 450
LREAL = Auto
NBANDS = 168
ISMEAR = 0
SIGMA = 0.03
METAGGA = R2SCAN
ICORELEVEL = 2
CLNT = 1
CLN = 1
CLL = 0
CLZ = 1
NELECT = 320.0

       N       E                     dE             d eps       ncg     rms          rms(c)
DAV:   6    -0.956292520380E+03    0.25718E-03   -0.10491E-03  2130   0.880E-02    0.129E-01
DAV:   7    -0.956292518231E+03    0.21488E-05   -0.31493E-04  1560   0.559E-02
   1 F= -.95629252E+03 E0= -.95629252E+03  d E =-.301018E-17
the core state eigenenergies are
   1-  1s    -48.5935

       N       E                     dE             d eps       ncg     rms          rms(c)
DAV:  25    -0.948130791514E+03    0.15477E-03   -0.12567E-03  1905   0.652E-02    0.293E-02
DAV:  26    -0.948130796125E+03   -0.46113E-05   -0.68341E-05  1170   0.272E-02
   1 F= -.94813080E+03 E0= -.94813080E+03  d E =-.753949E-16
```

VASP's list of core levels for the supercell without the hole has it at -48.5935 eV. So the hole adds (-948.131) − (-956.293) + (-48.593) + 0.427 = -40.004 eV to the level's depth.

A hole in Li2's 1s shell, on a 2×2×1 mesh. The settings with the hole are below, and then the last cycles without it and with it.

```
ENCUT = 450
LREAL = Auto
NBANDS = 168
ISMEAR = 0
SIGMA = 0.03
METAGGA = R2SCAN
ICORELEVEL = 2
CLNT = 1
CLN = 1
CLL = 0
CLZ = 1
NELECT = 320.0

       N       E                     dE             d eps       ncg     rms          rms(c)
DAV:   6    -0.956292155914E+03    0.22061E-03   -0.98637E-04  2115   0.851E-02    0.131E-01
DAV:   7    -0.956292146774E+03    0.91403E-05   -0.27107E-04  1425   0.558E-02
   1 F= -.95629215E+03 E0= -.95629215E+03  d E =-.133853E-15
the core state eigenenergies are
   1-  1s    -48.6085

       N       E                     dE             d eps       ncg     rms          rms(c)
DAV:  14    -0.948070776061E+03   -0.83973E-04   -0.12271E-03  2310   0.104E-01    0.170E-01
DAV:  15    -0.948070759856E+03    0.16205E-04   -0.20787E-05  1080   0.307E-02
   1 F= -.94807076E+03 E0= -.94807076E+03  d E =-.232990E-17
```

VASP's list of core levels for the supercell without the hole has it at -48.6085 eV. So the hole adds (-948.071) − (-956.292) + (-48.608) + 0.427 = -39.960 eV to the level's depth.

A hole in Al1's 2p shell, on a 2×2×1 mesh. The settings with the hole are below, and then the last cycles without it and with it.

```
ENCUT = 450
LREAL = Auto
NBANDS = 168
ISMEAR = 0
SIGMA = 0.03
METAGGA = R2SCAN
ICORELEVEL = 2
CLNT = 2
CLN = 2
CLL = 1
CLZ = 1
NELECT = 320.0

       N       E                     dE             d eps       ncg     rms          rms(c)
DAV:   6    -0.956278116087E+03    0.31980E-03   -0.13565E-03  2175   0.938E-02    0.105E-01
DAV:   7    -0.956278120869E+03   -0.47816E-05   -0.23298E-04  1365   0.564E-02
   1 F= -.95627812E+03 E0= -.95627812E+03  d E =-.145454E-19
the core state eigenenergies are
   5-  1s  -1530.9025  2s   -110.4817  2p    -71.4356

       N       E                     dE             d eps       ncg     rms          rms(c)
DAV:  15    -0.957219411735E+03   -0.79522E-04   -0.30833E-03  2175   0.111E-01    0.114E-01
DAV:  16    -0.957219425911E+03   -0.14176E-04   -0.22416E-04  1545   0.553E-02
   1 F= -.95721943E+03 E0= -.95721943E+03  d E =-.611416E-12
```

VASP's list of core levels for the supercell without the hole has it at -71.4356 eV. So the hole adds (-957.219) − (-956.278) + (-71.436) + 0.427 = -71.949 eV to the level's depth.

A hole in Br2's 3d shell, on a 2×2×1 mesh. The settings with the hole are below, and then the last cycles without it and with it.

```
ENCUT = 450
LREAL = Auto
NBANDS = 168
ISMEAR = 0
SIGMA = 0.03
METAGGA = R2SCAN
ICORELEVEL = 2
CLNT = 3
CLN = 3
CLL = 2
CLZ = 1
NELECT = 320.0

       N       E                     dE             d eps       ncg     rms          rms(c)
DAV:   6    -0.956304724648E+03    0.21549E-03   -0.99184E-04  2115   0.861E-02    0.122E-01
DAV:   7    -0.956304718568E+03    0.60800E-05   -0.25640E-04  1380   0.554E-02
   1 F= -.95630472E+03 E0= -.95630472E+03  d E =-.131525E-16
the core state eigenenergies are
   9-  1s -13386.9042  2s  -1752.4171  2p  -1549.4246  3s   -242.5595  3p   -177.2090
       3d    -68.6262

       N       E                     dE             d eps       ncg     rms          rms(c)
DAV:  14    -0.102192070832E+04    0.17384E-03   -0.96839E-04  2220   0.115E-01    0.115E-01
DAV:  15    -0.102192066409E+04    0.44223E-04   -0.38082E-04  1845   0.496E-02
   1 F= -.10219207E+04 E0= -.10219207E+04  d E =-.186594E-12
```

VASP's list of core levels for the supercell without the hole has it at -68.6262 eV. So the hole adds (-1021.921) − (-956.305) + (-68.626) + 0.427 = -133.815 eV to the level's depth.

A hole in Br6's 3d shell, on a 2×2×1 mesh. The settings with the hole are below, and then the last cycles without it and with it.

```
ENCUT = 450
LREAL = Auto
NBANDS = 168
ISMEAR = 0
SIGMA = 0.03
METAGGA = R2SCAN
ICORELEVEL = 2
CLNT = 3
CLN = 3
CLL = 2
CLZ = 1
NELECT = 320.0

       N       E                     dE             d eps       ncg     rms          rms(c)
DAV:   6    -0.956304120496E+03    0.25008E-03   -0.96951E-04  2070   0.852E-02    0.134E-01
DAV:   7    -0.956304107949E+03    0.12547E-04   -0.31555E-04  1515   0.565E-02
   1 F= -.95630411E+03 E0= -.95630411E+03  d E =-.292412E-15
the core state eigenenergies are
   9-  1s -13386.6815  2s  -1752.1987  2p  -1549.2057  3s   -242.3435  3p   -176.9931
       3d    -68.4109

       N       E                     dE             d eps       ncg     rms          rms(c)
DAV:  15    -0.102211961691E+04    0.76521E-04   -0.14078E-04  1080   0.612E-02    0.760E-02
DAV:  16    -0.102211962793E+04   -0.11024E-04   -0.43950E-04  1590   0.895E-02
   1 F= -.10221196E+04 E0= -.10221196E+04  d E =-.259573E-14
```

VASP's list of core levels for the supercell without the hole has it at -68.4109 eV. So the hole adds (-1022.120) − (-956.304) + (-68.411) + 0.427 = -133.799 eV to the level's depth.

A hole in Br9's 3d shell, on a 2×2×1 mesh. The settings with the hole are below, and then the last cycles without it and with it.

```
ENCUT = 450
LREAL = Auto
NBANDS = 168
ISMEAR = 0
SIGMA = 0.03
METAGGA = R2SCAN
ICORELEVEL = 2
CLNT = 3
CLN = 3
CLL = 2
CLZ = 1
NELECT = 320.0

       N       E                     dE             d eps       ncg     rms          rms(c)
DAV:   6    -0.956304236288E+03    0.28537E-03   -0.11984E-03  2130   0.898E-02    0.116E-01
DAV:   7    -0.956304231351E+03    0.49372E-05   -0.27447E-04  1365   0.566E-02
   1 F= -.95630423E+03 E0= -.95630423E+03  d E =-.441258E-21
the core state eigenenergies are
   9-  1s -13386.4099  2s  -1751.9272  2p  -1548.9342  3s   -242.0721  3p   -176.7217
       3d    -68.1395

       N       E                     dE             d eps       ncg     rms          rms(c)
DAV:  15    -0.102238402745E+04    0.15898E-03   -0.72750E-04  2220   0.986E-02    0.697E-02
DAV:  16    -0.102238405680E+04   -0.29357E-04   -0.44620E-04  1875   0.594E-02
   1 F= -.10223841E+04 E0= -.10223841E+04  d E =-.345683E-17
```

VASP's list of core levels for the supercell without the hole has it at -68.1395 eV. So the hole adds (-1022.384) − (-956.304) + (-68.139) + 0.427 = -133.792 eV to the level's depth.

A hole in Br10's 3d shell, on a 2×2×1 mesh. The settings with the hole are below, and then the last cycles without it and with it.

```
ENCUT = 450
LREAL = Auto
NBANDS = 168
ISMEAR = 0
SIGMA = 0.03
METAGGA = R2SCAN
ICORELEVEL = 2
CLNT = 3
CLN = 3
CLL = 2
CLZ = 1
NELECT = 320.0

       N       E                     dE             d eps       ncg     rms          rms(c)
DAV:   6    -0.956303336930E+03    0.20385E-03   -0.87043E-04  2115   0.838E-02    0.140E-01
DAV:   7    -0.956303325859E+03    0.11071E-04   -0.26769E-04  1440   0.538E-02
   1 F= -.95630333E+03 E0= -.95630333E+03  d E =-.192719E-13
the core state eigenenergies are
   9-  1s -13386.1473  2s  -1751.6538  2p  -1548.6624  3s   -241.7772  3p   -176.4262
       3d    -67.8422

       N       E                     dE             d eps       ncg     rms          rms(c)
DAV:  17    -0.102284878511E+04   -0.93044E-05   -0.89230E-04  1950   0.854E-02    0.157E-01
DAV:  18    -0.102284878164E+04    0.34714E-05   -0.18151E-05  1080   0.265E-02
   1 F= -.10228488E+04 E0= -.10228488E+04  d E =-.104608E-16
```

VASP's list of core levels for the supercell without the hole has it at -67.8422 eV. So the hole adds (-1022.849) − (-956.303) + (-67.842) + 0.427 = -133.960 eV to the level's depth.

A hole in Br13's 3d shell, on a 2×2×1 mesh. The settings with the hole are below, and then the last cycles without it and with it.

```
ENCUT = 450
LREAL = Auto
NBANDS = 168
ISMEAR = 0
SIGMA = 0.03
METAGGA = R2SCAN
ICORELEVEL = 2
CLNT = 3
CLN = 3
CLL = 2
CLZ = 1
NELECT = 320.0

       N       E                     dE             d eps       ncg     rms          rms(c)
DAV:   6    -0.956304589061E+03    0.24987E-03   -0.10747E-03  2175   0.908E-02    0.127E-01
DAV:   7    -0.956304588599E+03    0.46170E-06   -0.24394E-04  1410   0.543E-02
   1 F= -.95630459E+03 E0= -.95630459E+03  d E =-.338156E-21
the core state eigenenergies are
   9-  1s -13386.7531  2s  -1752.2644  2p  -1549.2720  3s   -242.4049  3p   -177.0543
       3d    -68.4712

       N       E                     dE             d eps       ncg     rms          rms(c)
DAV:  15    -0.102197844593E+04    0.16001E-03   -0.44346E-04  1860   0.650E-02    0.801E-02
DAV:  16    -0.102197842328E+04    0.22652E-04   -0.44096E-04  1935   0.569E-02
   1 F= -.10219784E+04 E0= -.10219784E+04  d E =-.169252E-16
```

VASP's list of core levels for the supercell without the hole has it at -68.4712 eV. So the hole adds (-1021.978) − (-956.305) + (-68.471) + 0.427 = -133.718 eV to the level's depth.

A hole in Br14's 3d shell, on a 2×2×1 mesh. The settings with the hole are below, and then the last cycles without it and with it.

```
ENCUT = 450
LREAL = Auto
NBANDS = 168
ISMEAR = 0
SIGMA = 0.03
METAGGA = R2SCAN
ICORELEVEL = 2
CLNT = 3
CLN = 3
CLL = 2
CLZ = 1
NELECT = 320.0

       N       E                     dE             d eps       ncg     rms          rms(c)
DAV:   6    -0.956304229973E+03    0.22734E-03   -0.10705E-03  2130   0.888E-02    0.119E-01
DAV:   7    -0.956304226346E+03    0.36263E-05   -0.23167E-04  1335   0.552E-02
   1 F= -.95630423E+03 E0= -.95630423E+03  d E =-.686709E-17
the core state eigenenergies are
   9-  1s -13386.5809  2s  -1752.0909  2p  -1549.0989  3s   -242.2228  3p   -176.8721
       3d    -68.2887

       N       E                     dE             d eps       ncg     rms          rms(c)
DAV:  16    -0.102243596078E+04    0.32406E-04   -0.17370E-03  2460   0.107E-01    0.783E-02
DAV:  17    -0.102243597690E+04   -0.16122E-04   -0.30230E-04  1755   0.470E-02
   1 F= -.10224360E+04 E0= -.10224360E+04  d E =-.952714E-23
```

VASP's list of core levels for the supercell without the hole has it at -68.2887 eV. So the hole adds (-1022.436) − (-956.304) + (-68.289) + 0.427 = -133.993 eV to the level's depth.

A hole in Br15's 3d shell, on a 2×2×1 mesh. The settings with the hole are below, and then the last cycles without it and with it.

```
ENCUT = 450
LREAL = Auto
NBANDS = 168
ISMEAR = 0
SIGMA = 0.03
METAGGA = R2SCAN
ICORELEVEL = 2
CLNT = 3
CLN = 3
CLL = 2
CLZ = 1
NELECT = 320.0

       N       E                     dE             d eps       ncg     rms          rms(c)
DAV:   6    -0.956304063697E+03    0.21009E-03   -0.94942E-04  2100   0.845E-02    0.135E-01
DAV:   7    -0.956304057500E+03    0.61968E-05   -0.23147E-04  1320   0.539E-02
   1 F= -.95630406E+03 E0= -.95630406E+03  d E =-.245712E-14
the core state eigenenergies are
   9-  1s -13386.0786  2s  -1751.5966  2p  -1548.6035  3s   -241.7410  3p   -176.3906
       3d    -67.8085

       N       E                     dE             d eps       ncg     rms          rms(c)
DAV:  14    -0.102266272885E+04    0.52723E-04   -0.13064E-03  2070   0.113E-01    0.245E-01
DAV:  15    -0.102266272595E+04    0.29011E-05   -0.33324E-05  1080   0.428E-02
   1 F= -.10226627E+04 E0= -.10226627E+04  d E =-.125531E-26
```

VASP's list of core levels for the supercell without the hole has it at -67.8085 eV. So the hole adds (-1022.663) − (-956.304) + (-67.808) + 0.427 = -133.740 eV to the level's depth.

A hole in Br17's 3d shell, on a 2×2×1 mesh. The settings with the hole are below, and then the last cycles without it and with it.

```
ENCUT = 450
LREAL = Auto
NBANDS = 168
ISMEAR = 0
SIGMA = 0.03
METAGGA = R2SCAN
ICORELEVEL = 2
CLNT = 3
CLN = 3
CLL = 2
CLZ = 1
NELECT = 320.0

       N       E                     dE             d eps       ncg     rms          rms(c)
DAV:   6    -0.956304195233E+03    0.23523E-03   -0.11677E-03  2130   0.892E-02    0.102E-01
DAV:   7    -0.956304194467E+03    0.76547E-06   -0.23532E-04  1365   0.557E-02
   1 F= -.95630419E+03 E0= -.95630419E+03  d E =-.159142E-17
the core state eigenenergies are
   9-  1s -13387.1286  2s  -1752.6412  2p  -1549.6487  3s   -242.7832  3p   -177.4327
       3d    -68.8498

       N       E                     dE             d eps       ncg     rms          rms(c)
DAV:  14    -0.102171878414E+04   -0.61324E-04   -0.11623E-03  2445   0.898E-02    0.146E-01
DAV:  15    -0.102171877372E+04    0.10422E-04   -0.24919E-05  1080   0.264E-02
   1 F= -.10217188E+04 E0= -.10217188E+04  d E =-.211100E-17
```

VASP's list of core levels for the supercell without the hole has it at -68.8498 eV. So the hole adds (-1021.719) − (-956.304) + (-68.850) + 0.427 = -133.837 eV to the level's depth.

A hole in Er1's 3d shell, on a 2×2×1 mesh. The settings with the hole are below, and then the last cycles without it and with it.

```
ENCUT = 450
LREAL = Auto
NBANDS = 168
ISMEAR = 0
SIGMA = 0.03
METAGGA = R2SCAN
ICORELEVEL = 2
CLNT = 4
CLN = 3
CLL = 2
CLZ = 1
NELECT = 320.0

       N       E                     dE             d eps       ncg     rms          rms(c)
DAV:   6    -0.956298202916E+03    0.26244E-03   -0.10813E-03  2100   0.870E-02    0.128E-01
DAV:   7    -0.956298205757E+03   -0.28410E-05   -0.29863E-04  1485   0.569E-02
   1 F= -.95629821E+03 E0= -.95629821E+03  d E =-.634219E-14
the core state eigenenergies are
  45-  1s -57529.9259  2s  -9702.6087  2p  -8589.4402  3s  -2191.9878  3p  -1852.1169
       3d  -1427.7343  4s   -443.2301  4p   -330.5271  4d   -179.0397  4f    -12.0676
       5s    -54.3957

       N       E                     dE             d eps       ncg     rms          rms(c)
DAV:  16    -0.942470827435E+03   -0.10351E-03   -0.12313E-03  1755   0.657E-02    0.588E-02
DAV:  17    -0.942470828899E+03   -0.14645E-05   -0.26413E-05   870   0.433E-02
   1 F= -.94247083E+03 E0= -.94247083E+03  d E =-.515261E-14
```

VASP's list of core levels for the supercell without the hole has it at -1427.7343 eV. So the hole adds (-942.471) − (-956.298) + (-1427.734) + 0.427 = -1413.479 eV to the level's depth.

A hole in Er2's 3d shell, on a 2×2×1 mesh. The settings with the hole are below, and then the last cycles without it and with it.

```
ENCUT = 450
LREAL = Auto
NBANDS = 168
ISMEAR = 0
SIGMA = 0.03
METAGGA = R2SCAN
ICORELEVEL = 2
CLNT = 4
CLN = 3
CLL = 2
CLZ = 1
NELECT = 320.0

       N       E                     dE             d eps       ncg     rms          rms(c)
DAV:   6    -0.956298202916E+03    0.26244E-03   -0.10812E-03  2100   0.870E-02    0.128E-01
DAV:   7    -0.956298205757E+03   -0.28404E-05   -0.29862E-04  1485   0.569E-02
   1 F= -.95629821E+03 E0= -.95629821E+03  d E =-.633398E-14
the core state eigenenergies are
  45-  1s -57530.0598  2s  -9702.7418  2p  -8589.5734  3s  -2192.1201  3p  -1852.2492
       3d  -1427.8667  4s   -443.3609  4p   -330.6578  4d   -179.1702  4f    -12.1970
       5s    -54.5230

       N       E                     dE             d eps       ncg     rms          rms(c)
DAV:  16    -0.942386919718E+03   -0.10212E-03   -0.18505E-03  2085   0.853E-02    0.764E-02
DAV:  17    -0.942386916831E+03    0.28868E-05   -0.69255E-05   930   0.395E-02
   1 F= -.94238692E+03 E0= -.94238692E+03  d E =-.402787E-22
```

VASP's list of core levels for the supercell without the hole has it at -1427.8667 eV. So the hole adds (-942.387) − (-956.298) + (-1427.867) + 0.427 = -1413.528 eV to the level's depth.

A hole in Pb1's 4f shell, on a 2×2×1 mesh. The settings with the hole are below, and then the last cycles without it and with it.

```
ENCUT = 450
LREAL = Auto
NBANDS = 174
ISMEAR = 0
SIGMA = 0.03
NELECT = 332.0
METAGGA = R2SCAN
ICORELEVEL = 2
CLNT = 5
CLN = 4
CLL = 3
CLZ = 1

       N       E                     dE             d eps       ncg     rms          rms(c)
DAV:   7    -0.955995786016E+03   -0.23372E-04   -0.14247E-03  2415   0.822E-02    0.697E-02
DAV:   8    -0.955995801487E+03   -0.15471E-04   -0.51701E-05   960   0.433E-02
   1 F= -.95599580E+03 E0= -.95599580E+03  d E =-.123896E-28
the core state eigenenergies are
  49-  1s -88310.4709  2s -15835.7336  2p -13590.5077  3s  -3818.6745  3p  -3173.2347
       3d  -2517.0863  4s   -873.3967  4p   -660.7993  4d   -414.5723  4f   -142.7016
       5p    -87.2839  5p    -87.2839

       N       E                     dE             d eps       ncg     rms          rms(c)
DAV:  16    -0.122496289505E+04   -0.46907E-04   -0.64738E-04  1830   0.580E-02    0.411E-02
DAV:  17    -0.122496289764E+04   -0.25916E-05   -0.18711E-05   900   0.366E-02
   1 F= -.12249629E+04 E0= -.12249629E+04  d E =-.455962E-41
```

VASP's list of core levels for the supercell without the hole has it at -142.7016 eV. So the hole adds (-1224.963) − (-955.996) + (-142.702) + 0.427 = -411.241 eV to the level's depth.

A hole in Pb2's 4f shell, on a 2×2×1 mesh. The settings with the hole are below, and then the last cycles without it and with it.

```
ENCUT = 450
LREAL = Auto
NBANDS = 174
ISMEAR = 0
SIGMA = 0.03
NELECT = 332.0
METAGGA = R2SCAN
ICORELEVEL = 2
CLNT = 5
CLN = 4
CLL = 3
CLZ = 1

       N       E                     dE             d eps       ncg     rms          rms(c)
DAV:   7    -0.955991109609E+03    0.11921E-04   -0.17115E-03  2475   0.909E-02    0.752E-02
DAV:   8    -0.955991124461E+03   -0.14853E-04   -0.61949E-05   990   0.363E-02
   1 F= -.95599112E+03 E0= -.95599112E+03  d E =-.175436E-41
the core state eigenenergies are
  49-  1s -88310.7662  2s -15836.0262  2p -13590.8006  3s  -3818.9657  3p  -3173.5259
       3d  -2517.3775  4s   -873.6865  4p   -661.0890  4d   -414.8619  4f   -142.9909
       5p    -87.5731  5p    -87.5731

       N       E                     dE             d eps       ncg     rms          rms(c)
DAV:  13    -0.122470238612E+04   -0.26876E-03   -0.38294E-03  1995   0.132E-01    0.121E-01
DAV:  14    -0.122470233903E+04    0.47087E-04   -0.22920E-04  1380   0.744E-02
   1 F= -.12247023E+04 E0= -.12247023E+04  d E =-.764128E-12
```

VASP's list of core levels for the supercell without the hole has it at -142.9909 eV. So the hole adds (-1224.702) − (-955.991) + (-142.991) + 0.427 = -411.275 eV to the level's depth.

| Site | Depth (eV) | Hole taken from | What it adds (eV) | Sum (eV) |
| --- | --- | --- | --- | --- |
| Li1 | 48.109 | Li1 | -40.004 | 8.104 |
| Li2 | 48.125 | Li2 | -39.960 | 8.165 |
| Al1 | 70.957 | Al1 | -71.949 | -0.992 |
| Al2 | 70.882 | Al1 | -71.949 | -1.068 |
| Br1 | 67.351 | Br10 | -133.960 | -66.610 |
| Br2 | 68.165 | Br2 | -133.815 | -65.650 |
| Br3 | 68.148 | Br13 | -133.718 | -65.569 |
| Br4 | 67.805 | Br14 | -133.993 | -66.188 |
| Br5 | 68.378 | Br17 | -133.837 | -65.459 |
| Br6 | 67.952 | Br6 | -133.799 | -65.847 |
| Br7 | 67.360 | Br15 | -133.740 | -66.380 |
| Br8 | 67.941 | Br6 | -133.799 | -65.858 |
| Br9 | 67.679 | Br9 | -133.792 | -66.112 |
| Br10 | 67.384 | Br10 | -133.960 | -66.576 |
| Br11 | 67.693 | Br9 | -133.792 | -66.099 |
| Br12 | 68.265 | Br13 | -133.718 | -65.452 |
| Br13 | 68.011 | Br13 | -133.718 | -65.707 |
| Br14 | 67.826 | Br14 | -133.993 | -66.167 |
| Br15 | 67.350 | Br15 | -133.740 | -66.390 |
| Br16 | 68.175 | Br13 | -133.718 | -65.542 |
| Br17 | 68.391 | Br17 | -133.837 | -65.446 |
| Br18 | 68.173 | Br13 | -133.718 | -65.544 |
| Er1 | 1427.277 | Er1 | -1413.479 | 13.797 |
| Er2 | 1427.408 | Er2 | -1413.528 | 13.880 |
| Pb1 | 142.226 | Pb1 | -411.241 | -269.016 |
| Pb2 | 142.515 | Pb2 | -411.275 | -268.760 |

### LiAlBr4, a competing phase

Within 0.02 Å its space group is P21/c, and its cell of 24 atoms has these vectors in Å, which fix x, y and z: a₁ = (0.0000, -6.7780, 0.0000); a₂ = (-7.3744, 0.0000, -0.0060); a₃ = (0.6912, 0.0000, -13.4716). Each atom's number in VASP's tables for this cell (a supercell has its own), its site and its fractional coordinates are:

(This output is printed above, under “Field gradients at the nuclei of LiErAlPbBr9, polymorph F1”.)

(This table is printed above, under “Field gradients at the nuclei of LiErAlPbBr9, polymorph F1”.)

The ground state in r²SCAN, on a 4×3×2 mesh, where the highest filled level is at -1.0558 and the lowest empty one at 4.0589 eV. Its core levels, by atom, are:

```
       N       E                     dE             d eps       ncg     rms          rms(c)
DAV:   7    -0.283512957014E+03   -0.32635E-05   -0.11731E-05  1704   0.121E-02
   1 F= -.28351296E+03 E0= -.28351296E+03  d E =-.400170E-16

the core state eigenenergies are
   1-  1s    -49.2973
   2-  1s    -49.2972
   3-  1s    -49.2972
   4-  1s    -49.2973
   5-  1s  -1530.9751  2s   -110.5465  2p    -71.5006
   6-  1s  -1530.9751  2s   -110.5465  2p    -71.5006
   7-  1s  -1530.9751  2s   -110.5465  2p    -71.5006
   8-  1s  -1530.9751  2s   -110.5465  2p    -71.5006
   9-  1s -13386.8340  2s  -1752.3513  2p  -1549.3582  3s   -242.5017  3p   -177.1514
       3d    -68.5693
  10-  1s -13387.0669  2s  -1752.5837  2p  -1549.5906  3s   -242.7330  3p   -177.3828
       3d    -68.8005
  11-  1s -13387.0669  2s  -1752.5837  2p  -1549.5906  3s   -242.7330  3p   -177.3828
       3d    -68.8005
  12-  1s -13387.0669  2s  -1752.5837  2p  -1549.5906  3s   -242.7330  3p   -177.3828
       3d    -68.8005
  13-  1s -13387.0669  2s  -1752.5837  2p  -1549.5906  3s   -242.7330  3p   -177.3828
       3d    -68.8005
  14-  1s -13387.1035  2s  -1752.6203  2p  -1549.6272  3s   -242.7673  3p   -177.4169
       3d    -68.8346
  15-  1s -13387.1035  2s  -1752.6203  2p  -1549.6272  3s   -242.7673  3p   -177.4169
       3d    -68.8346
  16-  1s -13387.1035  2s  -1752.6203  2p  -1549.6272  3s   -242.7673  3p   -177.4169
       3d    -68.8346
  17-  1s -13386.8785  2s  -1752.3973  2p  -1549.4040  3s   -242.5485  3p   -177.1983
       3d    -68.6162
  18-  1s -13386.8785  2s  -1752.3973  2p  -1549.4040  3s   -242.5485  3p   -177.1983
       3d    -68.6162
  19-  1s -13386.8785  2s  -1752.3973  2p  -1549.4040  3s   -242.5485  3p   -177.1983
       3d    -68.6162
  20-  1s -13386.8785  2s  -1752.3973  2p  -1549.4040  3s   -242.5485  3p   -177.1983
       3d    -68.6162
  21-  1s -13386.8340  2s  -1752.3513  2p  -1549.3582  3s   -242.5017  3p   -177.1514
       3d    -68.5693
  22-  1s -13386.8340  2s  -1752.3513  2p  -1549.3582  3s   -242.5017  3p   -177.1514
       3d    -68.5693
  23-  1s -13386.8340  2s  -1752.3513  2p  -1549.3582  3s   -242.5017  3p   -177.1514
       3d    -68.5693
  24-  1s -13387.1035  2s  -1752.6203  2p  -1549.6272  3s   -242.7673  3p   -177.4169
       3d    -68.8346
```

The ground state in LAK, on a 4×3×2 mesh, where the highest filled level is at -1.0283 and the lowest empty one at 4.3082 eV. Its core levels, by atom, are:

```
       N       E                     dE             d eps       ncg     rms          rms(c)
DAV:   9     0.224841813253E+03    0.36245E-06   -0.16394E-06  1304   0.553E-03
   1 F= 0.22484181E+03 E0= 0.22484181E+03  d E =-.180010E-14

the core state eigenenergies are
   1-  1s    -49.1409
   2-  1s    -49.1409
   3-  1s    -49.1409
   4-  1s    -49.1409
   5-  1s  -1533.1895  2s   -112.3512  2p    -72.9016
   6-  1s  -1533.1895  2s   -112.3512  2p    -72.9016
   7-  1s  -1533.1895  2s   -112.3512  2p    -72.9016
   8-  1s  -1533.1895  2s   -112.3512  2p    -72.9016
   9-  1s -13401.9180  2s  -1760.1749  2p  -1558.0199  3s   -246.2806  3p   -180.6462
       3d    -71.3650
  10-  1s -13402.1376  2s  -1760.3954  2p  -1558.2403  3s   -246.5025  3p   -180.8681
       3d    -71.5872
  11-  1s -13402.1376  2s  -1760.3954  2p  -1558.2403  3s   -246.5025  3p   -180.8681
       3d    -71.5872
  12-  1s -13402.1376  2s  -1760.3954  2p  -1558.2403  3s   -246.5025  3p   -180.8681
       3d    -71.5872
  13-  1s -13402.1376  2s  -1760.3954  2p  -1558.2403  3s   -246.5025  3p   -180.8681
       3d    -71.5872
  14-  1s -13402.1823  2s  -1760.4391  2p  -1558.2842  3s   -246.5419  3p   -180.9074
       3d    -71.6260
  15-  1s -13402.1823  2s  -1760.4391  2p  -1558.2842  3s   -246.5419  3p   -180.9074
       3d    -71.6260
  16-  1s -13402.1823  2s  -1760.4391  2p  -1558.2842  3s   -246.5419  3p   -180.9074
       3d    -71.6260
  17-  1s -13401.9619  2s  -1760.2200  2p  -1558.0649  3s   -246.3262  3p   -180.6918
       3d    -71.4106
  18-  1s -13401.9619  2s  -1760.2200  2p  -1558.0649  3s   -246.3262  3p   -180.6918
       3d    -71.4106
  19-  1s -13401.9619  2s  -1760.2200  2p  -1558.0649  3s   -246.3262  3p   -180.6918
       3d    -71.4106
  20-  1s -13401.9619  2s  -1760.2200  2p  -1558.0649  3s   -246.3262  3p   -180.6918
       3d    -71.4106
  21-  1s -13401.9180  2s  -1760.1749  2p  -1558.0199  3s   -246.2806  3p   -180.6462
       3d    -71.3650
  22-  1s -13401.9180  2s  -1760.1749  2p  -1558.0199  3s   -246.2806  3p   -180.6462
       3d    -71.3650
  23-  1s -13401.9180  2s  -1760.1749  2p  -1558.0199  3s   -246.2806  3p   -180.6462
       3d    -71.3650
  24-  1s -13402.1823  2s  -1760.4391  2p  -1558.2842  3s   -246.5419  3p   -180.9074
       3d    -71.6260
```

A level's depth is the highest filled level less its own energy:

| Site | Shell | Depth in r²SCAN (eV) | Depth in LAK (eV) |
| --- | --- | --- | --- |
| Li1 | 1s | 48.241 | 48.113 |
| Al1 | 2p | 70.445 | 71.873 |
| Br1 | 3d | 67.513 | 70.337 |
| Br2 | 3d | 67.745 | 70.559 |
| Br3 | 3d | 67.779 | 70.598 |
| Br4 | 3d | 67.560 | 70.382 |

Its holes are made in a supercell of 48 atoms, in which a hole's images lie at least 10.0 Å away. The electron leaves the cell, whose charge a uniform background cancels.

The charge's images are screened by the electrons' permittivity, which r²SCAN gives, for independent particles and at zero frequency, as:

```
  frequency dependent      REAL DIELECTRIC FUNCTION (independent particle, no local field effects) density-density
     E(ev)        X           Y           Z          XY          YZ          ZX
  --------------------------------------------------------------------------------------------------------------
    0.000000    3.317187    3.241767    3.309106    0.000000    0.000000    0.024946
```

With it, Ewald's sum for a point charge in this supercell gives 0.546 eV, which the images have taken off the hole's energy and is added back.

A hole in Li1's 1s shell, on a 2×2×2 mesh. The settings with the hole are below, and then the last cycles without it and with it.

```
ENCUT = 450
LREAL = Auto
NBANDS = 136
ISMEAR = 0
SIGMA = 0.03
METAGGA = R2SCAN
ICORELEVEL = 2
CLNT = 1
CLN = 1
CLL = 0
CLZ = 1
NELECT = 256.0

       N       E                     dE             d eps       ncg     rms          rms(c)
DAV:   6    -0.567096484251E+03   -0.52553E-04   -0.83919E-04  2730   0.588E-02    0.530E-02
DAV:   7    -0.567096491825E+03   -0.75745E-05   -0.45906E-05  1695   0.149E-02
   1 F= -.56709649E+03 E0= -.56709649E+03  d E =-.880593E-12
the core state eigenenergies are
   1-  1s    -48.9671

       N       E                     dE             d eps       ncg     rms          rms(c)
DAV:  15    -0.558536339803E+03    0.51620E-03   -0.61664E-03  2640   0.150E-01    0.543E-02
DAV:  16    -0.558536338671E+03    0.11324E-05   -0.41568E-05  1845   0.128E-02
   1 F= -.55853634E+03 E0= -.55853634E+03  d E =-.111572E-11
```

VASP's list of core levels for the supercell without the hole has it at -48.9671 eV. So the hole adds (-558.536) − (-567.096) + (-48.967) + 0.546 = -39.861 eV to the level's depth.

A hole in Al1's 2p shell, on a 2×2×2 mesh. The settings with the hole are below, and then the last cycles without it and with it.

```
ENCUT = 450
LREAL = Auto
NBANDS = 136
ISMEAR = 0
SIGMA = 0.03
METAGGA = R2SCAN
ICORELEVEL = 2
CLNT = 2
CLN = 2
CLL = 1
CLZ = 1
NELECT = 256.0

       N       E                     dE             d eps       ncg     rms          rms(c)
DAV:   6    -0.567082346050E+03   -0.46232E-04   -0.87624E-04  2760   0.598E-02    0.507E-02
DAV:   7    -0.567082355861E+03   -0.98110E-05   -0.38829E-05  1815   0.141E-02
   1 F= -.56708236E+03 E0= -.56708236E+03  d E =-.925182E-11
the core state eigenenergies are
   9-  1s  -1530.6285  2s   -110.2014  2p    -71.1555

       N       E                     dE             d eps       ncg     rms          rms(c)
DAV:  15    -0.568294219184E+03   -0.14463E-04   -0.50000E-04  2745   0.500E-02    0.440E-02
DAV:  16    -0.568294198911E+03    0.20272E-04   -0.36922E-05  1755   0.239E-02
   1 F= -.56829420E+03 E0= -.56829420E+03  d E =-.431446E-22
```

VASP's list of core levels for the supercell without the hole has it at -71.1555 eV. So the hole adds (-568.294) − (-567.082) + (-71.156) + 0.546 = -71.821 eV to the level's depth.

A hole in Br1's 3d shell, on a 2×2×2 mesh. The settings with the hole are below, and then the last cycles without it and with it.

```
ENCUT = 450
LREAL = Auto
NBANDS = 136
ISMEAR = 0
SIGMA = 0.03
METAGGA = R2SCAN
ICORELEVEL = 2
CLNT = 3
CLN = 3
CLL = 2
CLZ = 1
NELECT = 256.0

       N       E                     dE             d eps       ncg     rms          rms(c)
DAV:   6    -0.567109301465E+03   -0.54624E-04   -0.77067E-04  2700   0.567E-02    0.539E-02
DAV:   7    -0.567109312964E+03   -0.11499E-04   -0.48743E-05  1665   0.151E-02
   1 F= -.56710931E+03 E0= -.56710931E+03  d E =-.111432E-11
the core state eigenenergies are
  17-  1s -13386.4771  2s  -1751.9935  2p  -1549.0005  3s   -242.1425  3p   -176.7922
       3d    -68.2099

       N       E                     dE             d eps       ncg     rms          rms(c)
DAV:  14    -0.632980456898E+03   -0.58779E-04   -0.18855E-03  3030   0.109E-01    0.715E-02
DAV:  15    -0.632980462162E+03   -0.52638E-05   -0.37702E-04  2685   0.443E-02
   1 F= -.63298046E+03 E0= -.63298046E+03  d E =-.504458E-22
```

VASP's list of core levels for the supercell without the hole has it at -68.2099 eV. So the hole adds (-632.980) − (-567.109) + (-68.210) + 0.546 = -133.535 eV to the level's depth.

A hole in Br3's 3d shell, on a 2×2×2 mesh. The settings with the hole are below, and then the last cycles without it and with it.

```
ENCUT = 450
LREAL = Auto
NBANDS = 136
ISMEAR = 0
SIGMA = 0.03
METAGGA = R2SCAN
ICORELEVEL = 2
CLNT = 3
CLN = 3
CLL = 2
CLZ = 1
NELECT = 256.0

       N       E                     dE             d eps       ncg     rms          rms(c)
DAV:   6    -0.567108943826E+03   -0.49341E-04   -0.78623E-04  2685   0.570E-02    0.540E-02
DAV:   7    -0.567108954245E+03   -0.10419E-04   -0.48172E-05  1710   0.151E-02
   1 F= -.56710895E+03 E0= -.56710895E+03  d E =-.126392E-11
the core state eigenenergies are
  17-  1s -13386.7484  2s  -1752.2644  2p  -1549.2714  3s   -242.4099  3p   -177.0594
       3d    -68.4770

       N       E                     dE             d eps       ncg     rms          rms(c)
DAV:  17    -0.632752415687E+03   -0.34916E-03   -0.32421E-03  2820   0.121E-01    0.214E-01
DAV:  18    -0.632752430846E+03   -0.15159E-04   -0.38987E-04  2760   0.462E-02
   1 F= -.63275243E+03 E0= -.63275243E+03  d E =-.124366E-18
```

VASP's list of core levels for the supercell without the hole has it at -68.4770 eV. So the hole adds (-632.752) − (-567.109) + (-68.477) + 0.546 = -133.574 eV to the level's depth.

| Site | Depth (eV) | Hole taken from | What it adds (eV) | Sum (eV) |
| --- | --- | --- | --- | --- |
| Li1 | 48.241 | Li1 | -39.861 | 8.381 |
| Al1 | 70.445 | Al1 | -71.821 | -1.376 |
| Br1 | 67.513 | Br1 | -133.535 | -66.021 |
| Br2 | 67.745 | Br3 | -133.574 | -65.830 |
| Br3 | 67.779 | Br3 | -133.574 | -65.796 |
| Br4 | 67.560 | Br1 | -133.535 | -65.975 |

### ErBr3, a competing phase

Within 0.02 Å its space group is C2/m, and its cell of 8 atoms has these vectors in Å, which fix x, y and z: a₁ = (-2.3183, 0.0000, 6.3618); a₂ = (3.4953, -6.0412, 0.0007); a₃ = (3.4953, 6.0412, 0.0007). Each atom's number in VASP's tables for this cell (a supercell has its own), its site and its fractional coordinates are:

```
  1 Br1   0.75413 0.41857 0.06996
  2 Br1   0.75413 0.06996 0.41857
  3 Br2   0.25147 0.22982 0.22982
  4 Br2   0.74853 0.77018 0.77018
  5 Br1   0.24587 0.93004 0.58143
  6 Br1   0.24587 0.58143 0.93004
  7 Er1   0.00000 0.83358 0.16642
  8 Er1   0.00000 0.16641 0.83358
```

(This table is printed above, under “Field gradients at the nuclei of LiErAlPbBr9, polymorph F1”.)

The ground state in r²SCAN, on a 4×4×4 mesh, where the highest filled level is at -1.0668 and the lowest empty one at 3.2150 eV. Its core levels, by atom, are:

```
       N       E                     dE             d eps       ncg     rms          rms(c)
DAV:   8    -0.164566081352E+03   -0.48660E-06   -0.10994E-06  1360   0.173E-02
   1 F= -.16456608E+03 E0= -.16456608E+03  d E =-.312550E-14

the core state eigenenergies are
   1-  1s -13386.9021  2s  -1752.4211  2p  -1549.4278  3s   -242.5691  3p   -177.2188
       3d    -68.6369
   2-  1s -13386.9021  2s  -1752.4211  2p  -1549.4278  3s   -242.5691  3p   -177.2188
       3d    -68.6369
   3-  1s -13386.9063  2s  -1752.4239  2p  -1549.4309  3s   -242.5696  3p   -177.2192
       3d    -68.6371
   4-  1s -13386.9063  2s  -1752.4239  2p  -1549.4309  3s   -242.5696  3p   -177.2192
       3d    -68.6371
   5-  1s -13386.9021  2s  -1752.4211  2p  -1549.4278  3s   -242.5691  3p   -177.2188
       3d    -68.6369
   6-  1s -13386.9021  2s  -1752.4211  2p  -1549.4278  3s   -242.5691  3p   -177.2188
       3d    -68.6369
   7-  1s -57530.4229  2s  -9703.1056  2p  -8589.9371  3s  -2192.4846  3p  -1852.6138
       3d  -1428.2312  4s   -443.7267  4p   -331.0237  4d   -179.5362  4f    -12.5642
       5s    -54.8918
   8-  1s -57530.4229  2s  -9703.1056  2p  -8589.9371  3s  -2192.4846  3p  -1852.6138
       3d  -1428.2312  4s   -443.7267  4p   -331.0237  4d   -179.5362  4f    -12.5642
       5s    -54.8918
```

The ground state in LAK, on a 4×4×4 mesh, where the highest filled level is at -1.0312 and the lowest empty one at 3.3988 eV. Its core levels, by atom, are:

```
       N       E                     dE             d eps       ncg     rms          rms(c)
DAV:  14     0.195163070546E+03   -0.11246E-06   -0.13253E-06  1348   0.172E-02
   1 F= 0.19516307E+03 E0= 0.19516307E+03  d E =-.544561E-13

the core state eigenenergies are
   1-  1s -13401.9476  2s  -1760.2085  2p  -1558.0532  3s   -246.3161  3p   -180.6819
       3d    -71.4014
   2-  1s -13401.9476  2s  -1760.2085  2p  -1558.0532  3s   -246.3161  3p   -180.6819
       3d    -71.4014
   3-  1s -13401.9518  2s  -1760.2111  2p  -1558.0560  3s   -246.3160  3p   -180.6816
       3d    -71.4010
   4-  1s -13401.9518  2s  -1760.2111  2p  -1558.0560  3s   -246.3160  3p   -180.6816
       3d    -71.4010
   5-  1s -13401.9476  2s  -1760.2085  2p  -1558.0532  3s   -246.3161  3p   -180.6819
       3d    -71.4014
   6-  1s -13401.9476  2s  -1760.2085  2p  -1558.0532  3s   -246.3161  3p   -180.6819
       3d    -71.4014
   7-  1s -57561.5484  2s  -9721.5071  2p  -8609.9772  3s  -2200.1617  3p  -1860.7012
       3d  -1437.5759  4s   -447.5645  4p   -334.8299  4d   -183.1719  4f    -14.9192
       5s    -55.5819
   8-  1s -57561.5484  2s  -9721.5071  2p  -8609.9772  3s  -2200.1617  3p  -1860.7012
       3d  -1437.5759  4s   -447.5645  4p   -334.8299  4d   -183.1719  4f    -14.9192
       5s    -55.5819
```

A level's depth is the highest filled level less its own energy:

| Site | Shell | Depth in r²SCAN (eV) | Depth in LAK (eV) |
| --- | --- | --- | --- |
| Br1 | 3d | 67.570 | 70.370 |
| Br2 | 3d | 67.570 | 70.370 |
| Er1 | 3d | 1427.164 | 1436.545 |

Its holes are made in a supercell of 32 atoms, in which a hole's images lie at least 10.5 Å away. The electron leaves the cell, whose charge a uniform background cancels.

The charge's images are screened by the electrons' permittivity, which r²SCAN gives, for independent particles and at zero frequency, as:

```
  frequency dependent      REAL DIELECTRIC FUNCTION (independent particle, no local field effects) density-density
     E(ev)        X           Y           Z          XY          YZ          ZX
  --------------------------------------------------------------------------------------------------------------
    0.000000    3.700487    3.707953    3.590901    0.000000    0.000000   -0.003614
```

With it, Ewald's sum for a point charge in this supercell gives 0.551 eV, which the images have taken off the hole's energy and is added back.

A hole in Br1's 3d shell, on a 2×2×2 mesh. The settings with the hole are below, and then the last cycles without it and with it.

```
ENCUT = 450
LREAL = Auto
NBANDS = 128
ISMEAR = 0
SIGMA = 0.03
METAGGA = R2SCAN
ICORELEVEL = 2
CLNT = 1
CLN = 3
CLL = 2
CLZ = 1
NELECT = 240.0

       N       E                     dE             d eps       ncg     rms          rms(c)
DAV:   6    -0.658184335764E+03    0.35545E-03   -0.12640E-03  2952   0.178E-01    0.642E-02
DAV:   7    -0.658184340628E+03   -0.48636E-05   -0.51032E-05  1224   0.638E-02
   1 F= -.65818434E+03 E0= -.65818434E+03  d E =-.488239E-24
the core state eigenenergies are
   1-  1s -13386.9042  2s  -1752.4227  2p  -1549.4295  3s   -242.5700  3p   -177.2197
       3d    -68.6377

       N       E                     dE             d eps       ncg     rms          rms(c)
DAV:  14    -0.723882750396E+03   -0.16510E-03   -0.62638E-04  2608   0.791E-02    0.366E-02
DAV:  15    -0.723882759945E+03   -0.95487E-05   -0.35970E-05  1216   0.872E-02
   1 F= -.72388276E+03 E0= -.72388276E+03  d E =-.817018E-20
```

VASP's list of core levels for the supercell without the hole has it at -68.6377 eV. So the hole adds (-723.883) − (-658.184) + (-68.638) + 0.551 = -133.785 eV to the level's depth.

A hole in Er1's 3d shell, on a 2×2×2 mesh. The settings with the hole are below, and then the last cycles without it and with it.

```
ENCUT = 450
LREAL = Auto
NBANDS = 128
ISMEAR = 0
SIGMA = 0.03
METAGGA = R2SCAN
ICORELEVEL = 2
CLNT = 2
CLN = 3
CLL = 2
CLZ = 1
NELECT = 240.0

       N       E                     dE             d eps       ncg     rms          rms(c)
DAV:   5    -0.658178649811E+03   -0.28038E-03   -0.11367E-03  2544   0.192E-01    0.538E-02
DAV:   6    -0.658178632735E+03    0.17076E-04   -0.35441E-05   912   0.792E-02
   1 F= -.65817863E+03 E0= -.65817863E+03  d E =-.232935E-18
the core state eigenenergies are
  25-  1s -57530.4213  2s  -9703.1041  2p  -8589.9356  3s  -2192.4834  3p  -1852.6125
       3d  -1428.2299  4s   -443.7258  4p   -331.0228  4d   -179.5354  4f    -12.5636
       5s    -54.8919

       N       E                     dE             d eps       ncg     rms          rms(c)
DAV:  12    -0.643962315958E+03   -0.13313E-04   -0.71777E-04  2240   0.102E-01    0.158E-01
DAV:  13    -0.643962316850E+03   -0.89134E-06   -0.31136E-05   912   0.747E-02
   1 F= -.64396232E+03 E0= -.64396232E+03  d E =-.572590E-22
```

VASP's list of core levels for the supercell without the hole has it at -1428.2299 eV. So the hole adds (-643.962) − (-658.179) + (-1428.230) + 0.551 = -1413.462 eV to the level's depth.

| Site | Depth (eV) | Hole taken from | What it adds (eV) | Sum (eV) |
| --- | --- | --- | --- | --- |
| Br1 | 67.570 | Br1 | -133.785 | -66.215 |
| Br2 | 67.570 | Br1 | -133.785 | -66.215 |
| Er1 | 1427.164 | Er1 | -1413.462 | 13.702 |

### PbBr2, a competing phase

Within 0.02 Å its space group is Pnma, and its cell of 12 atoms has these vectors in Å, which fix x, y and z: a₁ = (0.0000, -4.7357, 0.0000); a₂ = (-8.0110, 0.0000, 0.0000); a₃ = (0.0000, 0.0000, -9.5830). Each atom's number in VASP's tables for this cell (a supercell has its own), its site and its fractional coordinates are:

(This output is printed above, under “Field gradients at the nuclei of LiErAlPbBr9, polymorph F1”.)

(This table is printed above, under “Field gradients at the nuclei of LiErAlPbBr9, polymorph F1”.)

The ground state in r²SCAN, on a 5×3×3 mesh, where the highest filled level is at 0.5333 and the lowest empty one at 4.1628 eV. Its core levels, by atom, are:

```
       N       E                     dE             d eps       ncg     rms          rms(c)
DAV:   7    -0.343004781494E+03   -0.23396E-05   -0.18923E-05  1848   0.324E-02
   1 F= -.34300478E+03 E0= -.34300478E+03  d E =-.353113E-52

the core state eigenenergies are
   1-  1s -13385.5776  2s  -1751.0832  2p  -1548.0919  3s   -241.2058  3p   -175.8548
       3d    -67.2706
   2-  1s -13385.5776  2s  -1751.0832  2p  -1548.0919  3s   -241.2058  3p   -175.8548
       3d    -67.2706
   3-  1s -13385.5776  2s  -1751.0832  2p  -1548.0919  3s   -241.2058  3p   -175.8548
       3d    -67.2706
   4-  1s -13385.5776  2s  -1751.0832  2p  -1548.0919  3s   -241.2058  3p   -175.8548
       3d    -67.2706
   5-  1s -13385.5509  2s  -1751.0654  2p  -1548.0729  3s   -241.2048  3p   -175.8543
       3d    -67.2715
   6-  1s -13385.5509  2s  -1751.0654  2p  -1548.0729  3s   -241.2048  3p   -175.8543
       3d    -67.2715
   7-  1s -13385.5509  2s  -1751.0654  2p  -1548.0729  3s   -241.2048  3p   -175.8543
       3d    -67.2715
   8-  1s -13385.5509  2s  -1751.0654  2p  -1548.0729  3s   -241.2048  3p   -175.8543
       3d    -67.2715
   9-  1s -88309.6733  2s -15834.9265  2p -13589.7013  3s  -3817.8589  3p  -3172.4190
       3d  -2516.2713  4s   -872.5698  4p   -659.9712  4d   -413.7431  4f   -141.8712
       5p    -86.4377  5p    -86.4377
  10-  1s -88309.6733  2s -15834.9265  2p -13589.7013  3s  -3817.8589  3p  -3172.4190
       3d  -2516.2713  4s   -872.5698  4p   -659.9712  4d   -413.7431  4f   -141.8712
       5p    -86.4377  5p    -86.4377
  11-  1s -88309.6733  2s -15834.9265  2p -13589.7013  3s  -3817.8589  3p  -3172.4190
       3d  -2516.2713  4s   -872.5698  4p   -659.9712  4d   -413.7431  4f   -141.8712
       5p    -86.4377  5p    -86.4377
  12-  1s -88309.6733  2s -15834.9265  2p -13589.7013  3s  -3817.8589  3p  -3172.4190
       3d  -2516.2713  4s   -872.5698  4p   -659.9712  4d   -413.7431  4f   -141.8712
       5p    -86.4377  5p    -86.4377
```

The ground state in LAK, on a 5×3×3 mesh, where the highest filled level is at 0.6495 and the lowest empty one at 4.5084 eV. Its core levels, by atom, are:

```
       N       E                     dE             d eps       ncg     rms          rms(c)
DAV:   9     0.343863302132E+03    0.17747E-05   -0.18796E-06   864   0.208E-02
   1 F= 0.34386330E+03 E0= 0.34386330E+03  d E =-.264748-114

the core state eigenenergies are
   1-  1s -13400.4333  2s  -1758.6903  2p  -1556.5356  3s   -244.7888  3p   -179.1546
       3d    -69.8738
   2-  1s -13400.4333  2s  -1758.6903  2p  -1556.5356  3s   -244.7888  3p   -179.1546
       3d    -69.8738
   3-  1s -13400.4333  2s  -1758.6903  2p  -1556.5356  3s   -244.7888  3p   -179.1546
       3d    -69.8738
   4-  1s -13400.4333  2s  -1758.6903  2p  -1556.5356  3s   -244.7888  3p   -179.1546
       3d    -69.8738
   5-  1s -13400.3762  2s  -1758.6431  2p  -1556.4871  3s   -244.7602  3p   -179.1265
       3d    -69.8474
   6-  1s -13400.3762  2s  -1758.6431  2p  -1556.4871  3s   -244.7602  3p   -179.1265
       3d    -69.8474
   7-  1s -13400.3762  2s  -1758.6431  2p  -1556.4871  3s   -244.7602  3p   -179.1265
       3d    -69.8474
   8-  1s -13400.3762  2s  -1758.6431  2p  -1556.4871  3s   -244.7602  3p   -179.1265
       3d    -69.8474
   9-  1s -88344.2761  2s -15857.2885  2p -13614.3022  3s  -3828.0345  3p  -3183.1916
       3d  -2528.3802  4s   -877.3790  4p   -664.7143  4d   -418.5987  4f   -146.2465
       5p    -87.9382  5p    -87.9382
  10-  1s -88344.2761  2s -15857.2885  2p -13614.3022  3s  -3828.0345  3p  -3183.1916
       3d  -2528.3802  4s   -877.3790  4p   -664.7143  4d   -418.5987  4f   -146.2465
       5p    -87.9382  5p    -87.9382
  11-  1s -88344.2761  2s -15857.2885  2p -13614.3022  3s  -3828.0345  3p  -3183.1916
       3d  -2528.3802  4s   -877.3790  4p   -664.7143  4d   -418.5987  4f   -146.2465
       5p    -87.9382  5p    -87.9382
  12-  1s -88344.2761  2s -15857.2885  2p -13614.3022  3s  -3828.0345  3p  -3183.1916
       3d  -2528.3802  4s   -877.3790  4p   -664.7143  4d   -418.5987  4f   -146.2465
       5p    -87.9382  5p    -87.9382
```

A level's depth is the highest filled level less its own energy:

| Site | Shell | Depth in r²SCAN (eV) | Depth in LAK (eV) |
| --- | --- | --- | --- |
| Br1 | 3d | 67.804 | 70.523 |
| Br2 | 3d | 67.805 | 70.497 |
| Pb1 | 4f | 142.404 | 146.896 |

Its holes are made in a supercell of 48 atoms, in which a hole's images lie at least 12.4 Å away. The electron leaves the cell, whose charge a uniform background cancels.

The charge's images are screened by the electrons' permittivity, which r²SCAN gives, for independent particles and at zero frequency, as:

```
  frequency dependent      REAL DIELECTRIC FUNCTION (independent particle, no local field effects) density-density
     E(ev)        X           Y           Z          XY          YZ          ZX
  --------------------------------------------------------------------------------------------------------------
    0.000000    5.622168    5.846803    5.633657   -0.000000    0.000000    0.000000
```

With it, Ewald's sum for a point charge in this supercell gives 0.322 eV, which the images have taken off the hole's energy and is added back.

A hole in Br1's 3d shell, on a 2×2×2 mesh. The settings with the hole are below, and then the last cycles without it and with it.

```
ENCUT = 450
LREAL = Auto
NBANDS = 152
ISMEAR = 0
SIGMA = 0.03
METAGGA = R2SCAN
ICORELEVEL = 2
CLNT = 1
CLN = 3
CLL = 2
CLZ = 1
NELECT = 288.0

       N       E                     dE             d eps       ncg     rms          rms(c)
DAV:   6    -0.137674530907E+04    0.13549E-02   -0.55918E-03  2445   0.142E-01    0.199E-01
DAV:   7    -0.137674534928E+04   -0.40212E-04   -0.43889E-04  2265   0.381E-02
   1 F= -.13767453E+04 E0= -.13767453E+04  d E =-.195907E-12
the core state eigenenergies are
   1-  1s -13385.1795  2s  -1750.6847  2p  -1547.6935  3s   -240.8063  3p   -175.4552
       3d    -66.8710

       N       E                     dE             d eps       ncg     rms          rms(c)
DAV:   4    -0.144464633778E+04    0.36046E-06   -0.48029E-07  1275   0.169E-03    0.587E-03
DAV:   5    -0.144464633698E+04    0.79859E-06   -0.11757E-06  1260   0.333E-03
   1 F= -.14446463E+04 E0= -.14446463E+04  d E =-.441637E-18
```

VASP's list of core levels for the supercell without the hole has it at -66.8710 eV. So the hole adds (-1444.646) − (-1376.745) + (-66.871) + 0.322 = -134.450 eV to the level's depth.

A hole in Br2's 3d shell, on a 2×2×2 mesh. The settings with the hole are below, and then the last cycles without it and with it.

```
ENCUT = 450
LREAL = Auto
NBANDS = 152
ISMEAR = 0
SIGMA = 0.03
METAGGA = R2SCAN
ICORELEVEL = 2
CLNT = 1
CLN = 3
CLL = 2
CLZ = 1
NELECT = 288.0

       N       E                     dE             d eps       ncg     rms          rms(c)
DAV:   6    -0.137674587283E+04    0.14551E-02   -0.58952E-03  2415   0.145E-01    0.202E-01
DAV:   7    -0.137674591689E+04   -0.44056E-04   -0.45928E-04  2265   0.390E-02
   1 F= -.13767459E+04 E0= -.13767459E+04  d E =-.196473E-12
the core state eigenenergies are
   1-  1s -13385.1563  2s  -1750.6699  2p  -1547.6775  3s   -240.8074  3p   -175.4568
       3d    -66.8738

       N       E                     dE             d eps       ncg     rms          rms(c)
DAV:  11    -0.144468037117E+04   -0.28353E-03   -0.23514E-03  2265   0.980E-02    0.373E-01
DAV:  12    -0.144468038688E+04   -0.15714E-04   -0.23686E-04  2085   0.334E-02
   1 F= -.14446804E+04 E0= -.14446804E+04  d E =-.409227E-17
```

VASP's list of core levels for the supercell without the hole has it at -66.8738 eV. So the hole adds (-1444.680) − (-1376.746) + (-66.874) + 0.322 = -134.486 eV to the level's depth.

A hole in Pb1's 4f shell, on a 2×2×2 mesh. The settings with the hole are below, and then the last cycles without it and with it.

```
ENCUT = 450
LREAL = Auto
NBANDS = 158
ISMEAR = 0
SIGMA = 0.03
NELECT = 300.0
METAGGA = R2SCAN
ICORELEVEL = 2
CLNT = 2
CLN = 4
CLL = 3
CLZ = 1

       N       E                     dE             d eps       ncg     rms          rms(c)
DAV:   7    -0.137643463899E+04   -0.61971E-04   -0.57355E-04  2475   0.469E-02    0.231E-01
DAV:   8    -0.137643463802E+04    0.97128E-06   -0.49773E-05  1260   0.254E-02
   1 F= -.13764346E+04 E0= -.13764346E+04  d E =-.330699E-33
the core state eigenenergies are
  33-  1s -88309.2818  2s -15834.5375  2p -13589.3122  3s  -3817.4735  3p  -3172.0337
       3d  -2515.8855  4s   -872.1897  4p   -659.5918  4d   -413.3641  4f   -141.4926
       5p    -86.0667  5p    -86.0667

       N       E                     dE             d eps       ncg     rms          rms(c)
DAV:  10    -0.164679076667E+04   -0.22241E-04   -0.60499E-04  2670   0.713E-02    0.105E-01
DAV:  11    -0.164679079354E+04   -0.26876E-04   -0.44067E-04  2475   0.605E-02
   1 F= -.16467908E+04 E0= -.16467908E+04  d E =-.102234E-55
```

VASP's list of core levels for the supercell without the hole has it at -141.4926 eV. So the hole adds (-1646.791) − (-1376.435) + (-141.493) + 0.322 = -411.527 eV to the level's depth.

| Site | Depth (eV) | Hole taken from | What it adds (eV) | Sum (eV) |
| --- | --- | --- | --- | --- |
| Br1 | 67.804 | Br1 | -134.450 | -66.646 |
| Br2 | 67.805 | Br2 | -134.486 | -66.681 |
| Pb1 | 142.404 | Pb1 | -411.527 | -269.122 |

### Shifts

The mean of Li's sums in LiAlBr4, weighted by atoms, is 8.381 eV. So Li1's line lies at 8.104 − (8.381) = -0.28 eV from it. The column without the hole is the same difference of the depths alone, and the error bar is how much that changes in LAK.

| Element | Reference | Mean of its sums (eV) |
| --- | --- | --- |
| Li | LiAlBr4 | 8.381 |
| Al | LiAlBr4 | -1.376 |
| Br | LiAlBr4 | -65.905 |
| Er | ErBr3 | 13.702 |
| Pb | PbBr2 | -269.122 |

| Line | Phase | Site | Atoms | Reference | Shift (eV) | That shell's level, without the hole (eV) | Own hole |
| --- | --- | --- | --- | --- | --- | --- | --- |
| Li 1s | F1-1 | Li1 | 1 | LiAlBr4 | -0.28 ± 0.01 | -0.13 | yes |
| Li 1s | F1-1 | Li2 | 1 | LiAlBr4 | -0.22 ± <0.01 | -0.12 | yes |
| Al 2p | F1-1 | Al1 | 1 | LiAlBr4 | +0.38 ± <0.01 | +0.51 | yes |
| Al 2p | F1-1 | Al2 | 1 | LiAlBr4 | +0.31 ± <0.01 | +0.44 | no |
| Br 3d | F1-1 | Br1 | 1 | LiAlBr4 | -0.70 ± 0.05 | -0.30 | no |
| Br 3d | F1-1 | Br2 | 1 | LiAlBr4 | +0.26 ± 0.02 | +0.52 | yes |
| Br 3d | F1-1 | Br3 | 1 | LiAlBr4 | +0.34 ± 0.01 | +0.50 | no |
| Br 3d | F1-1 | Br4 | 1 | LiAlBr4 | -0.28 ± 0.04 | +0.16 | no |
| Br 3d | F1-1 | Br5 | 1 | LiAlBr4 | +0.45 ± 0.04 | +0.73 | no |
| Br 3d | F1-1 | Br6 | 1 | LiAlBr4 | +0.06 ± 0.03 | +0.30 | yes |
| Br 3d | F1-1 | Br7 | 1 | LiAlBr4 | -0.47 ± 0.03 | -0.29 | no |
| Br 3d | F1-1 | Br8 | 1 | LiAlBr4 | +0.05 ± 0.03 | +0.29 | no |
| Br 3d | F1-1 | Br9 | 1 | LiAlBr4 | -0.21 ± 0.03 | +0.03 | yes |
| Br 3d | F1-1 | Br10 | 1 | LiAlBr4 | -0.67 ± 0.05 | -0.27 | yes |
| Br 3d | F1-1 | Br11 | 1 | LiAlBr4 | -0.19 ± 0.02 | +0.04 | no |
| Br 3d | F1-1 | Br12 | 1 | LiAlBr4 | +0.45 ± 0.01 | +0.62 | no |
| Br 3d | F1-1 | Br13 | 1 | LiAlBr4 | +0.20 ± 0.01 | +0.36 | yes |
| Br 3d | F1-1 | Br14 | 1 | LiAlBr4 | -0.26 ± 0.04 | +0.18 | yes |
| Br 3d | F1-1 | Br15 | 1 | LiAlBr4 | -0.48 ± 0.03 | -0.30 | yes |
| Br 3d | F1-1 | Br16 | 1 | LiAlBr4 | +0.36 ± 0.03 | +0.53 | no |
| Br 3d | F1-1 | Br17 | 1 | LiAlBr4 | +0.46 ± 0.01 | +0.74 | yes |
| Br 3d | F1-1 | Br18 | 1 | LiAlBr4 | +0.36 ± 0.01 | +0.52 | no |
| Br 3d | LiAlBr4 | Br1 | 4 | LiAlBr4 | -0.12 ± <0.01 | -0.14 | yes |
| Br 3d | LiAlBr4 | Br2 | 4 | LiAlBr4 | +0.08 ± 0.01 | +0.10 | no |
| Br 3d | LiAlBr4 | Br3 | 4 | LiAlBr4 | +0.11 ± <0.01 | +0.13 | yes |
| Br 3d | LiAlBr4 | Br4 | 4 | LiAlBr4 | -0.07 ± <0.01 | -0.09 | no |
| Br 3d | ErBr3 | Br1 | 4 | LiAlBr4 | -0.31 ± 0.02 | -0.08 | yes |
| Br 3d | ErBr3 | Br2 | 2 | LiAlBr4 | -0.31 ± 0.02 | -0.08 | no |
| Br 3d | PbBr2 | Br1 | 4 | LiAlBr4 | -0.74 ± 0.10 | +0.15 | yes |
| Br 3d | PbBr2 | Br2 | 4 | LiAlBr4 | -0.78 ± 0.13 | +0.16 | yes |
| Er 3d | F1-1 | Er1 | 1 | ErBr3 | +0.10 ± <0.01 | +0.11 | yes |
| Er 3d | F1-1 | Er2 | 1 | ErBr3 | +0.18 ± <0.01 | +0.24 | yes |
| Pb 4f | F1-1 | Pb1 | 1 | PbBr2 | +0.11 ± 0.02 | -0.18 | yes |
| Pb 4f | F1-1 | Pb2 | 1 | PbBr2 | +0.36 ± <0.01 | +0.11 | yes |

The spacing of two elements' lines needs no valence top, and no correction for images while both holes stay compact, so its change from a competing phase is the surer mark. Its error bar is how much the same change, taken from the depths alone, differs in LAK.

| Lines | Phase | Competing phase | Difference of the mean sums (eV) | The same in the competing phase (eV) | Change (eV) |
| --- | --- | --- | --- | --- | --- |
| Al 2p − Li 1s | F1-1 | LiAlBr4 | -9.165 | -9.757 | +0.59 ± <0.01 |
| Br 3d − Li 1s | F1-1 | LiAlBr4 | -74.057 | -74.286 | +0.23 ± 0.03 |
| Br 3d − Al 2p | F1-1 | LiAlBr4 | -64.892 | -64.529 | -0.36 ± 0.03 |
| Er 3d − Br 3d | F1-1 | ErBr3 | 79.761 | 79.917 | -0.16 ± 0.01 |
| Pb 4f − Br 3d | F1-1 | PbBr2 | -202.966 | -202.458 | -0.51 ± 0.09 |

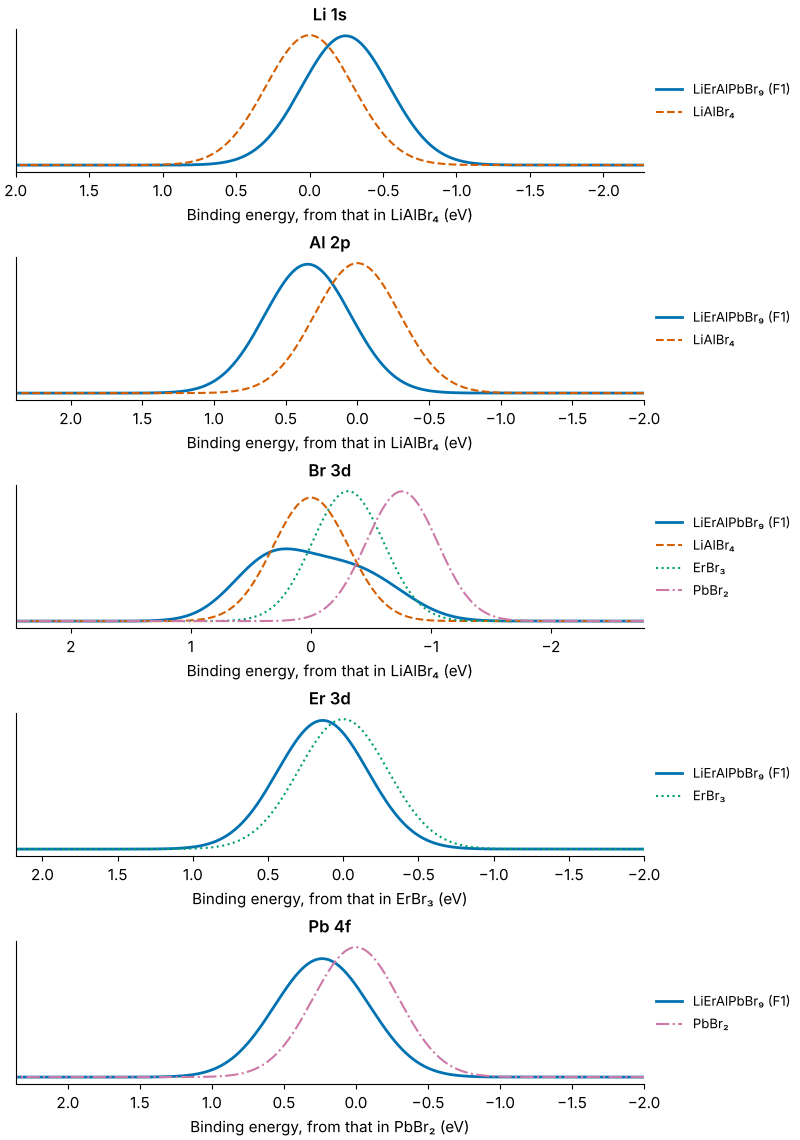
The core-level photoemission lines of LiErAlPbBr9 (F1) and of its competing phases, with a core hole, in r²SCAN. Each crystal's energies are counted from its own valence top, or Fermi level if it has no gap, so unless both are metals, an offset between two crystals' lines includes the difference between those zeros. Each panel's zero is the mean line of the phase that its axis names. Lines are drawn 0.7 eV wide, without spin–orbit partners or satellites.


Each is the whole time from the start to the converged result. Like runs can differ several times over from one machine to another.

```
```

## Valence photoemission of LiErAlPbBr9, polymorph F1

An X-ray ejects a valence electron from close to a nucleus, where its orbital is much as in the free atom. So the spectrum is the density of filled states, with each element's s, p, d and f parts weighted by that atomic shell's cross-section: I(E) = Σ (σ/s) × D(E), with s the share that is explained below. The weights fall at different rates as the photons harden, so two photon energies tell the orbitals apart.

The states are from r²SCAN, at a cutoff of 500 eV, on the structure that r²SCAN+rVV10 relaxed, and are repeated in LAK, a meta-GGA of another design, for an error bar. Their energies are Kohn–Sham levels, which put localised bands at too small a binding energy. Spin–orbit splitting, satellites, lifetimes and the angle of emission are left out. Spectra are broadened to 0.6 eV at half height.

A cross-section is for a whole electron, while D(E) counts only the part of each state that lies inside the atoms' spheres. So each cross-section is divided by the share of the free atom's orbital that lies inside the same sphere. That is rough where the share is small, as for a cation's empty outer shells.

Nothing bound by more than 34 eV is shown. The line of Er 4f is missing too, since that shell is frozen, though it would lie among these bands and could be the tallest.

Ordering of polymorph F1: F1-1, P1, 26 atoms, standing for orderings with 100% of the polymorph's weight at 300 K. The 4f shell of Er is frozen in the core, without spin.

For reference, LiAlBr4, ErBr3 and PbBr2 are relaxed in the same way and put through the same calculation. They made up the lowest mixture of competing phases at 0 K in the learned potential of the structure search. DFT may favour another mixture, so a sample that split could hold other phases, with other spectra.

The cross-sections are calculated for free atoms in their ground configurations, in the Hartree–Fock–Slater model, without relativity. For each electron of a shell l they are σ = (4π²αω/3)[l R(l − 1)² + (l + 1) R(l + 1)²]/(2l + 1), with R the radial dipole integral to the continuum. Each orbital is given the cross-section of the element's outermost shell of that kind. Where the filled s or p shell beneath is in the valence too, states within 6 eV of that deep band's peak are given the deep shell's cross-section instead. A d or f part with no such shell in the valence is mostly the neighbours' tails, and gets no weight.

| Shell | Level in the free atom (eV) | Barns per electron at 1.5 keV | Barns per electron at 6 keV | Radius set for the sphere (Å) | Share inside it |
| --- | --- | --- | --- | --- | --- |
| Li 2s | -5.5 | 10.7 | 0.123 | 1.28 | 0.203 |
| Li 2p | -3.5 | 0.0302 | 0.0000921 | 1.28 | 0.132 |
| Al 3s | -10.1 | 357 | 10.2 | 1.21 | 0.498 |
| Al 3p | -4.9 | 43.9 | 0.338 | 1.21 | 0.254 |
| Br 4s | -23.4 | 1240 | 75.1 | 1.2 | 0.854 |
| Br 4p | -11.2 | 868 | 23.5 | 1.2 | 0.684 |
| Er 6s | -5.1 | 170 | 12.6 | 1.45 | 0.146 |
| Er 6p | -2.9 | 71.7 | 4.4 | 1.45 | 0.0349 |
| Er 5p | -29.9 | 1940 | 119 | 1.45 | 0.973 |
| Er 5d | -4.1 | 707 | 18.3 | 1.45 | 0.619 |
| Pb 6s | -12.1 | 567 | 44.1 | 1.45 | 0.658 |
| Pb 6p | -5.8 | 339 | 24.6 | 1.45 | 0.385 |
| Pb 5d | -30.8 | 3830 | 153 | 1.45 | 0.992 |

### LiErAlPbBr9, polymorph F1, ordering F1-1

In r²SCAN, on a 4×4×2 mesh, the highest filled level is at -0.5606 eV. The settings and the last cycles are below, and then, as a sample of VASP's projections, those of the highest filled band at the first k-point. The atoms are 2 Li, 2 Al, 18 Br, 2 Er, 2 Pb, in that order.

```
ENCUT = 500
ISMEAR = 0
SIGMA = 0.03
METAGGA = R2SCAN
LORBIT = 1
RWIGS = 1.28 1.21 1.2 1.45 1.45

       N       E                     dE             d eps       ncg     rms          rms(c)
DAV:   7    -0.481229561712E+03   -0.27405E-04   -0.18272E-04  5985   0.491E-02    0.156E-02
DAV:   8    -0.481229552693E+03    0.90197E-05   -0.15156E-05  3225   0.278E-02
   1 F= -.48122955E+03 E0= -.48122955E+03  d E =-.598322E-59

band    94 # energy   -0.56063268 # occ.  2.00000000
ion      s     py     pz     px    dxy    dyz    dz2    dxz  x2-y2  fy3x2   fxyz   fyz2    fz3   fxz2   fzx2    fx3    tot
    1  0.000  0.004  0.000  0.000  0.001  0.000  0.000  0.000  0.000  0.000  0.000  0.000  0.000  0.000  0.000  0.000  0.006
    2  0.000  0.003  0.000  0.000  0.000  0.000  0.000  0.000  0.000  0.000  0.000  0.000  0.000  0.000  0.000  0.000  0.006
    3  0.000  0.000  0.000  0.000  0.000  0.000  0.000  0.000  0.000  0.000  0.000  0.000  0.000  0.000  0.000  0.000  0.000
    4  0.000  0.000  0.000  0.000  0.000  0.000  0.000  0.000  0.000  0.000  0.000  0.000  0.000  0.000  0.000  0.000  0.000
    5  0.000  0.018  0.026  0.006  0.000  0.000  0.000  0.000  0.000  0.000  0.000  0.000  0.000  0.000  0.000  0.000  0.049
    6  0.000  0.001  0.000  0.000  0.000  0.000  0.000  0.000  0.000  0.000  0.000  0.000  0.000  0.000  0.000  0.000  0.001
    7  0.000  0.000  0.000  0.000  0.000  0.000  0.000  0.000  0.000  0.000  0.000  0.000  0.000  0.000  0.000  0.000  0.001
    8  0.000  0.000  0.001  0.000  0.000  0.000  0.000  0.000  0.000  0.000  0.000  0.000  0.000  0.000  0.000  0.000  0.001
    9  0.000  0.014  0.003  0.005  0.000  0.000  0.000  0.000  0.000  0.000  0.000  0.000  0.000  0.000  0.000  0.000  0.021
   10  0.000  0.010  0.008  0.000  0.000  0.000  0.000  0.000  0.000  0.000  0.000  0.000  0.000  0.000  0.000  0.000  0.018
   11  0.000  0.033  0.021  0.001  0.000  0.000  0.000  0.000  0.000  0.000  0.000  0.000  0.000  0.000  0.000  0.000  0.056
   12  0.000  0.016  0.002  0.001  0.000  0.000  0.000  0.000  0.000  0.000  0.000  0.000  0.000  0.000  0.000  0.000  0.020
   13  0.000  0.016  0.001  0.001  0.000  0.000  0.000  0.000  0.000  0.000  0.000  0.000  0.000  0.000  0.000  0.000  0.018
   14  0.000  0.207  0.007  0.001  0.000  0.000  0.000  0.000  0.000  0.000  0.000  0.000  0.000  0.000  0.000  0.000  0.215
   15  0.000  0.003  0.005  0.000  0.000  0.000  0.000  0.000  0.000  0.000  0.000  0.000  0.000  0.000  0.000  0.000  0.009
   16  0.000  0.000  0.003  0.000  0.000  0.000  0.000  0.000  0.000  0.000  0.000  0.000  0.000  0.000  0.000  0.000  0.003
   17  0.000  0.003  0.000  0.000  0.000  0.000  0.000  0.000  0.000  0.000  0.000  0.000  0.000  0.000  0.000  0.000  0.003
   18  0.000  0.005  0.001  0.000  0.000  0.000  0.000  0.000  0.000  0.000  0.000  0.000  0.000  0.000  0.000  0.000  0.006
   19  0.000  0.193  0.003  0.000  0.000  0.000  0.000  0.000  0.000  0.000  0.000  0.000  0.000  0.000  0.000  0.000  0.196
   20  0.000  0.004  0.000  0.000  0.000  0.000  0.000  0.000  0.000  0.000  0.000  0.000  0.000  0.000  0.000  0.000  0.004
   21  0.000  0.000  0.004  0.001  0.000  0.000  0.000  0.000  0.000  0.000  0.000  0.000  0.000  0.000  0.000  0.000  0.005
   22  0.000  0.000  0.000  0.000  0.000  0.000  0.000  0.000  0.000  0.000  0.000  0.000  0.000  0.000  0.000  0.000  0.000
   23  0.000  0.000  0.000  0.000  0.001  0.001  0.000  0.000  0.000  0.000  0.000  0.000  0.000  0.000  0.000  0.000  0.004
   24  0.000  0.000  0.000  0.000  0.000  0.000  0.000  0.000  0.000  0.000  0.000  0.000  0.000  0.000  0.000  0.000  0.001
   25  0.002  0.000  0.001  0.000  0.000  0.000  0.000  0.000  0.000  0.000  0.000  0.000  0.000  0.000  0.000  0.000  0.004
   26  0.000  0.000  0.000  0.000  0.000  0.000  0.000  0.000  0.000  0.000  0.000  0.000  0.000  0.000  0.000  0.000  0.001
tot    0.003  0.530  0.087  0.018  0.002  0.001  0.000  0.001  0.001  0.000  0.001  0.000  0.000  0.001  0.001  0.001  0.649
```

In LAK, on a 4×4×2 mesh, the highest filled level is at -0.5197 eV. The settings and the last cycles are below, and then, as a sample of VASP's projections, those of the highest filled band at the first k-point. The atoms are 2 Li, 2 Al, 18 Br, 2 Er, 2 Pb, in that order.

```
ENCUT = 500
ISMEAR = 0
SIGMA = 0.03
METAGGA = LAK
LORBIT = 1
RWIGS = 1.28 1.21 1.2 1.45 1.45

       N       E                     dE             d eps       ncg     rms          rms(c)
DAV:   8     0.476183230608E+03   -0.29683E-04   -0.18314E-05  3180   0.241E-02    0.151E-02
DAV:   9     0.476183236624E+03    0.60157E-05   -0.66198E-06  2985   0.347E-02
   1 F= 0.47618324E+03 E0= 0.47618324E+03  d E =-.178814E-84

band    94 # energy   -0.51970434 # occ.  2.00000000
ion      s     py     pz     px    dxy    dyz    dz2    dxz  x2-y2  fy3x2   fxyz   fyz2    fz3   fxz2   fzx2    fx3    tot
    1  0.000  0.004  0.000  0.000  0.001  0.000  0.000  0.000  0.000  0.000  0.000  0.000  0.000  0.000  0.000  0.000  0.006
    2  0.000  0.003  0.000  0.000  0.000  0.000  0.000  0.000  0.000  0.000  0.000  0.000  0.000  0.000  0.000  0.000  0.005
    3  0.000  0.000  0.000  0.000  0.000  0.000  0.000  0.000  0.000  0.000  0.000  0.000  0.000  0.000  0.000  0.000  0.000
    4  0.000  0.000  0.000  0.000  0.000  0.000  0.000  0.000  0.000  0.000  0.000  0.000  0.000  0.000  0.000  0.000  0.000
    5  0.000  0.016  0.025  0.005  0.000  0.000  0.000  0.000  0.000  0.000  0.000  0.000  0.000  0.000  0.000  0.000  0.046
    6  0.000  0.001  0.000  0.000  0.000  0.000  0.000  0.000  0.000  0.000  0.000  0.000  0.000  0.000  0.000  0.000  0.001
    7  0.000  0.001  0.000  0.000  0.000  0.000  0.000  0.000  0.000  0.000  0.000  0.000  0.000  0.000  0.000  0.000  0.001
    8  0.000  0.000  0.001  0.000  0.000  0.000  0.000  0.000  0.000  0.000  0.000  0.000  0.000  0.000  0.000  0.000  0.001
    9  0.000  0.014  0.003  0.005  0.000  0.000  0.000  0.000  0.000  0.000  0.000  0.000  0.000  0.000  0.000  0.000  0.022
   10  0.000  0.009  0.008  0.000  0.000  0.000  0.000  0.000  0.000  0.000  0.000  0.000  0.000  0.000  0.000  0.000  0.018
   11  0.000  0.032  0.021  0.001  0.000  0.000  0.000  0.000  0.000  0.000  0.000  0.000  0.000  0.000  0.000  0.000  0.054
   12  0.000  0.016  0.002  0.001  0.000  0.000  0.000  0.000  0.000  0.000  0.000  0.000  0.000  0.000  0.000  0.000  0.020
   13  0.000  0.016  0.001  0.001  0.000  0.000  0.000  0.000  0.000  0.000  0.000  0.000  0.000  0.000  0.000  0.000  0.018
   14  0.000  0.205  0.009  0.001  0.000  0.000  0.000  0.000  0.000  0.000  0.000  0.000  0.000  0.000  0.000  0.000  0.215
   15  0.000  0.003  0.005  0.000  0.000  0.000  0.000  0.000  0.000  0.000  0.000  0.000  0.000  0.000  0.000  0.000  0.009
   16  0.000  0.000  0.003  0.000  0.000  0.000  0.000  0.000  0.000  0.000  0.000  0.000  0.000  0.000  0.000  0.000  0.003
   17  0.000  0.004  0.000  0.000  0.000  0.000  0.000  0.000  0.000  0.000  0.000  0.000  0.000  0.000  0.000  0.000  0.004
   18  0.000  0.005  0.001  0.000  0.000  0.000  0.000  0.000  0.000  0.000  0.000  0.000  0.000  0.000  0.000  0.000  0.006
   19  0.000  0.193  0.003  0.000  0.000  0.000  0.000  0.000  0.000  0.000  0.000  0.000  0.000  0.000  0.000  0.000  0.198
   20  0.000  0.004  0.000  0.000  0.000  0.000  0.000  0.000  0.000  0.000  0.000  0.000  0.000  0.000  0.000  0.000  0.004
   21  0.000  0.000  0.004  0.001  0.000  0.000  0.000  0.000  0.000  0.000  0.000  0.000  0.000  0.000  0.000  0.000  0.005
   22  0.000  0.000  0.000  0.000  0.000  0.000  0.000  0.000  0.000  0.000  0.000  0.000  0.000  0.000  0.000  0.000  0.000
   23  0.000  0.000  0.000  0.000  0.001  0.001  0.000  0.000  0.000  0.000  0.000  0.000  0.000  0.000  0.000  0.000  0.004
   24  0.000  0.000  0.000  0.000  0.000  0.000  0.000  0.000  0.000  0.000  0.000  0.000  0.000  0.000  0.000  0.000  0.001
   25  0.003  0.000  0.001  0.000  0.000  0.000  0.000  0.000  0.000  0.000  0.000  0.000  0.000  0.000  0.000  0.000  0.005
   26  0.000  0.000  0.000  0.000  0.000  0.000  0.000  0.000  0.000  0.000  0.000  0.000  0.000  0.000  0.000  0.000  0.001
tot    0.004  0.525  0.089  0.018  0.002  0.002  0.000  0.001  0.001  0.000  0.001  0.000  0.000  0.001  0.001  0.001  0.646
```

The filled states of r²SCAN, per eV and atom, summed from VASP's projections with a Gaussian of standard deviation 0.15 eV, and the two spectra in barns per eV and atom, are below. Rows with next to no filled states are left out.

| Binding energy (eV) | Li s | Li p | Al s | Al p | Al d | Br s | Br p | Er s | Er p | Er d | Pb s | Pb p | Pb d | At 1.5 keV | At 6 keV |
| --- | --- | --- | --- | --- | --- | --- | --- | --- | --- | --- | --- | --- | --- | --- | --- |
| -0.4 | 0.000 | 0.000 | 0.000 | 0.000 | 0.000 | 0.000 | 0.001 | 0.000 | 0.000 | 0.000 | 0.000 | 0.000 | 0.000 | 26.7 | 0.785 |
| -0.2 | 0.000 | 0.000 | 0.000 | 0.000 | 0.000 | 0.000 | 0.024 | 0.000 | 0.000 | 0.000 | 0.001 | 0.000 | 0.000 | 118 | 3.45 |
| 0.0 | 0.000 | 0.001 | 0.000 | 0.000 | 0.000 | 0.000 | 0.183 | 0.000 | 0.000 | 0.001 | 0.010 | 0.003 | 0.000 | 331 | 9.61 |
| 0.2 | 0.000 | 0.003 | 0.000 | 0.000 | 0.001 | 0.001 | 0.506 | 0.000 | 0.001 | 0.002 | 0.020 | 0.006 | 0.001 | 638 | 18.3 |
| 0.4 | 0.000 | 0.004 | 0.000 | 0.001 | 0.001 | 0.001 | 0.758 | 0.000 | 0.002 | 0.004 | 0.021 | 0.005 | 0.001 | 920 | 26.2 |
| 0.6 | 0.001 | 0.005 | 0.000 | 0.001 | 0.002 | 0.002 | 0.864 | 0.000 | 0.003 | 0.006 | 0.018 | 0.004 | 0.002 | 1110 | 31.2 |
| 0.8 | 0.001 | 0.005 | 0.000 | 0.001 | 0.003 | 0.002 | 0.948 | 0.000 | 0.004 | 0.009 | 0.010 | 0.005 | 0.003 | 1200 | 33.6 |
| 1.0 | 0.001 | 0.005 | 0.000 | 0.001 | 0.004 | 0.003 | 0.951 | 0.001 | 0.005 | 0.010 | 0.006 | 0.006 | 0.003 | 1200 | 33.5 |
| 1.2 | 0.002 | 0.005 | 0.000 | 0.002 | 0.004 | 0.003 | 0.842 | 0.001 | 0.006 | 0.011 | 0.005 | 0.007 | 0.003 | 1110 | 31.3 |
| 1.4 | 0.002 | 0.005 | 0.000 | 0.002 | 0.004 | 0.003 | 0.731 | 0.001 | 0.006 | 0.016 | 0.004 | 0.008 | 0.002 | 1010 | 28.5 |
| 1.6 | 0.002 | 0.004 | 0.000 | 0.004 | 0.005 | 0.004 | 0.660 | 0.001 | 0.006 | 0.024 | 0.003 | 0.008 | 0.002 | 932 | 26.4 |
| 1.8 | 0.004 | 0.003 | 0.000 | 0.006 | 0.005 | 0.004 | 0.638 | 0.001 | 0.005 | 0.029 | 0.002 | 0.011 | 0.001 | 901 | 25.6 |
| 2.0 | 0.004 | 0.003 | 0.000 | 0.008 | 0.006 | 0.005 | 0.664 | 0.001 | 0.005 | 0.033 | 0.002 | 0.015 | 0.001 | 885 | 25.3 |
| 2.2 | 0.004 | 0.003 | 0.000 | 0.009 | 0.005 | 0.005 | 0.633 | 0.001 | 0.006 | 0.030 | 0.001 | 0.017 | 0.001 | 821 | 23.6 |
| 2.4 | 0.004 | 0.002 | 0.000 | 0.008 | 0.004 | 0.004 | 0.509 | 0.001 | 0.005 | 0.020 | 0.001 | 0.017 | 0.001 | 685 | 19.8 |
| 2.6 | 0.002 | 0.001 | 0.000 | 0.008 | 0.002 | 0.003 | 0.319 | 0.004 | 0.002 | 0.010 | 0.001 | 0.011 | 0.001 | 555 | 16.3 |
| 2.8 | 0.001 | 0.001 | 0.000 | 0.022 | 0.002 | 0.007 | 0.336 | 0.014 | 0.001 | 0.006 | 0.001 | 0.005 | 0.000 | 524 | 15.4 |
| 3.0 | 0.000 | 0.001 | 0.001 | 0.042 | 0.003 | 0.008 | 0.465 | 0.014 | 0.001 | 0.005 | 0.001 | 0.008 | 0.001 | 531 | 15.6 |
| 3.2 | 0.000 | 0.001 | 0.001 | 0.040 | 0.002 | 0.006 | 0.378 | 0.005 | 0.000 | 0.002 | 0.001 | 0.010 | 0.001 | 442 | 12.9 |
| 3.4 | 0.000 | 0.000 | 0.000 | 0.019 | 0.001 | 0.003 | 0.162 | 0.001 | 0.000 | 0.001 | 0.000 | 0.006 | 0.000 | 262 | 7.59 |
| 3.6 | 0.000 | 0.000 | 0.000 | 0.004 | 0.000 | 0.001 | 0.032 | 0.000 | 0.000 | 0.000 | 0.000 | 0.001 | 0.000 | 105 | 3.05 |
| 3.8 | 0.000 | 0.000 | 0.000 | 0.000 | 0.000 | 0.000 | 0.002 | 0.000 | 0.000 | 0.000 | 0.000 | 0.000 | 0.000 | 27.7 | 0.802 |
| 4.4 | 0.000 | 0.000 | 0.000 | 0.000 | 0.000 | 0.000 | 0.000 | 0.000 | 0.000 | 0.000 | 0.000 | 0.000 | 0.000 | 16.6 | 0.52 |
| 4.6 | 0.000 | 0.000 | 0.006 | 0.000 | 0.000 | 0.002 | 0.012 | 0.000 | 0.000 | 0.000 | 0.000 | 0.000 | 0.000 | 63 | 1.97 |
| 4.8 | 0.000 | 0.000 | 0.047 | 0.000 | 0.000 | 0.013 | 0.088 | 0.000 | 0.000 | 0.000 | 0.000 | 0.000 | 0.000 | 132 | 4.13 |
| 5.0 | 0.000 | 0.000 | 0.070 | 0.000 | 0.000 | 0.019 | 0.130 | 0.000 | 0.000 | 0.000 | 0.000 | 0.000 | 0.000 | 152 | 4.77 |
| 5.2 | 0.000 | 0.000 | 0.020 | 0.000 | 0.000 | 0.005 | 0.038 | 0.000 | 0.000 | 0.000 | 0.000 | 0.000 | 0.000 | 96.7 | 3.02 |
| 5.4 | 0.000 | 0.000 | 0.001 | 0.000 | 0.000 | 0.000 | 0.002 | 0.000 | 0.000 | 0.000 | 0.000 | 0.000 | 0.000 | 33.7 | 1.05 |
| 6.4 | 0.000 | 0.000 | 0.000 | 0.000 | 0.000 | 0.000 | 0.000 | 0.000 | 0.000 | 0.000 | 0.003 | 0.000 | 0.000 | 22.5 | 1.55 |
| 6.6 | 0.000 | 0.000 | 0.000 | 0.000 | 0.000 | 0.003 | 0.005 | 0.000 | 0.000 | 0.000 | 0.042 | 0.000 | 0.000 | 66.5 | 4.61 |
| 6.8 | 0.000 | 0.000 | 0.000 | 0.000 | 0.000 | 0.009 | 0.017 | 0.000 | 0.000 | 0.000 | 0.137 | 0.000 | 0.000 | 118 | 8.16 |
| 7.0 | 0.000 | 0.000 | 0.000 | 0.000 | 0.000 | 0.010 | 0.019 | 0.000 | 0.000 | 0.000 | 0.157 | 0.000 | 0.000 | 129 | 8.99 |
| 7.2 | 0.000 | 0.000 | 0.000 | 0.000 | 0.000 | 0.005 | 0.010 | 0.000 | 0.000 | 0.000 | 0.083 | 0.000 | 0.000 | 89.2 | 6.2 |
| 7.4 | 0.000 | 0.000 | 0.000 | 0.000 | 0.000 | 0.001 | 0.001 | 0.000 | 0.000 | 0.000 | 0.010 | 0.000 | 0.000 | 37.4 | 2.6 |
| 12.6 | 0.000 | 0.000 | 0.000 | 0.000 | 0.000 | 0.001 | 0.000 | 0.000 | 0.000 | 0.000 | 0.000 | 0.000 | 0.000 | 33.8 | 2 |
| 12.8 | 0.000 | 0.000 | 0.000 | 0.000 | 0.000 | 0.026 | 0.000 | 0.000 | 0.000 | 0.000 | 0.000 | 0.000 | 0.001 | 143 | 8.49 |
| 13.0 | 0.000 | 0.001 | 0.000 | 0.000 | 0.000 | 0.209 | 0.000 | 0.000 | 0.001 | 0.000 | 0.000 | 0.000 | 0.005 | 372 | 22.1 |
| 13.2 | 0.000 | 0.001 | 0.000 | 0.000 | 0.000 | 0.479 | 0.001 | 0.000 | 0.003 | 0.001 | 0.001 | 0.001 | 0.006 | 646 | 38.5 |
| 13.4 | 0.001 | 0.001 | 0.000 | 0.000 | 0.000 | 0.579 | 0.001 | 0.000 | 0.004 | 0.002 | 0.002 | 0.001 | 0.006 | 853 | 50.9 |
| 13.6 | 0.000 | 0.000 | 0.000 | 0.000 | 0.000 | 0.682 | 0.001 | 0.001 | 0.005 | 0.003 | 0.002 | 0.001 | 0.007 | 968 | 57.8 |
| 13.8 | 0.000 | 0.000 | 0.000 | 0.002 | 0.001 | 0.625 | 0.001 | 0.001 | 0.004 | 0.002 | 0.001 | 0.000 | 0.005 | 1040 | 62.1 |
| 14.0 | 0.000 | 0.000 | 0.001 | 0.008 | 0.003 | 0.807 | 0.002 | 0.001 | 0.002 | 0.001 | 0.001 | 0.000 | 0.005 | 1090 | 64.9 |
| 14.2 | 0.000 | 0.000 | 0.001 | 0.009 | 0.003 | 0.796 | 0.003 | 0.001 | 0.000 | 0.000 | 0.002 | 0.000 | 0.005 | 976 | 58.4 |
| 14.4 | 0.000 | 0.000 | 0.003 | 0.003 | 0.001 | 0.372 | 0.002 | 0.000 | 0.000 | 0.000 | 0.001 | 0.000 | 0.003 | 700 | 41.7 |
| 14.6 | 0.000 | 0.000 | 0.010 | 0.001 | 0.000 | 0.272 | 0.002 | 0.000 | 0.000 | 0.000 | 0.001 | 0.000 | 0.003 | 447 | 26.5 |
| 14.8 | 0.000 | 0.000 | 0.008 | 0.000 | 0.000 | 0.185 | 0.002 | 0.000 | 0.000 | 0.000 | 0.001 | 0.000 | 0.002 | 264 | 15.6 |
| 15.0 | 0.000 | 0.000 | 0.001 | 0.000 | 0.000 | 0.032 | 0.000 | 0.000 | 0.000 | 0.000 | 0.000 | 0.000 | 0.000 | 118 | 6.94 |
| 15.2 | 0.000 | 0.000 | 0.000 | 0.000 | 0.000 | 0.001 | 0.000 | 0.000 | 0.000 | 0.000 | 0.000 | 0.000 | 0.000 | 46.9 | 2.48 |
| 15.6 | 0.000 | 0.000 | 0.000 | 0.000 | 0.000 | 0.000 | 0.000 | 0.000 | 0.000 | 0.000 | 0.000 | 0.000 | 0.027 | 635 | 25.3 |
| 15.8 | 0.000 | 0.000 | 0.000 | 0.000 | 0.000 | 0.002 | 0.000 | 0.000 | 0.000 | 0.000 | 0.000 | 0.000 | 0.349 | 1840 | 73.2 |
| 16.0 | 0.000 | 0.000 | 0.000 | 0.000 | 0.000 | 0.009 | 0.000 | 0.000 | 0.000 | 0.000 | 0.000 | 0.000 | 1.047 | 3290 | 131 |
| 16.2 | 0.000 | 0.000 | 0.000 | 0.000 | 0.000 | 0.011 | 0.001 | 0.000 | 0.000 | 0.000 | 0.000 | 0.000 | 1.271 | 3790 | 151 |
| 16.4 | 0.000 | 0.000 | 0.000 | 0.000 | 0.000 | 0.007 | 0.000 | 0.000 | 0.000 | 0.000 | 0.000 | 0.000 | 0.833 | 2830 | 113 |
| 16.6 | 0.000 | 0.000 | 0.000 | 0.000 | 0.000 | 0.002 | 0.000 | 0.000 | 0.000 | 0.000 | 0.000 | 0.000 | 0.148 | 1320 | 52.6 |
| 16.8 | 0.000 | 0.000 | 0.000 | 0.000 | 0.000 | 0.000 | 0.000 | 0.000 | 0.000 | 0.000 | 0.000 | 0.000 | 0.005 | 365 | 14.5 |
| 23.8 | 0.000 | 0.000 | 0.000 | 0.000 | 0.000 | 0.000 | 0.000 | 0.000 | 0.008 | 0.000 | 0.000 | 0.000 | 0.000 | 200 | 12.3 |
| 24.0 | 0.000 | 0.000 | 0.000 | 0.000 | 0.000 | 0.000 | 0.000 | 0.000 | 0.178 | 0.000 | 0.000 | 0.000 | 0.000 | 654 | 40.2 |
| 24.2 | 0.000 | 0.000 | 0.000 | 0.000 | 0.000 | 0.002 | 0.001 | 0.000 | 0.833 | 0.000 | 0.000 | 0.000 | 0.000 | 1210 | 74.1 |
| 24.4 | 0.000 | 0.000 | 0.000 | 0.000 | 0.000 | 0.003 | 0.001 | 0.000 | 0.928 | 0.000 | 0.000 | 0.000 | 0.000 | 1260 | 77.2 |
| 24.6 | 0.000 | 0.000 | 0.000 | 0.000 | 0.000 | 0.001 | 0.000 | 0.000 | 0.241 | 0.000 | 0.000 | 0.000 | 0.000 | 739 | 45.4 |
| 24.8 | 0.000 | 0.000 | 0.000 | 0.000 | 0.000 | 0.000 | 0.000 | 0.000 | 0.013 | 0.000 | 0.000 | 0.000 | 0.000 | 244 | 15 |

The peaks at 1.5 keV are below. A peak's place in LAK is the energy that has the same share of the electrons above it.

| Phase | Binding energy (eV) | In LAK (eV) | Height (b/eV per atom) | Made of |
| --- | --- | --- | --- | --- |
| F1-1 | 0.9 ± <0.1 | 0.9 | 1210 | Br p 96% |
| F1-1 | 4.9 ± <0.1 | 4.9 | 153 | Br p 68%, Al s 20%, Br s 11% |
| F1-1 | 6.9 ± 0.1 | 6.8 | 131 | Pb s 78%, Br p 14% |
| F1-1 | 14.0 ± <0.1 | 14.0 | 1090 | Br s 97% |
| F1-1 | 16.2 ± 0.1 | 16.3 | 3790 | Pb d 100% |
| F1-1 | 24.3 ± 0.1 | 24.2 | 1320 | Er p 100% |

### LiAlBr4, a competing phase

In r²SCAN, on a 4×4×2 mesh, the highest filled level is at -0.7144 eV. The settings and the last cycles are below, and then, as a sample of VASP's projections, those of the highest filled band at the first k-point. The atoms are 4 Li, 4 Al, 16 Br, in that order.

```
ENCUT = 500
ISMEAR = 0
SIGMA = 0.03
METAGGA = R2SCAN
LORBIT = 1
RWIGS = 1.28 1.21 1.2

       N       E                     dE             d eps       ncg     rms          rms(c)
DAV:   7    -0.290847977194E+03   -0.40630E-04   -0.33651E-05  2716   0.203E-02    0.668E-03
DAV:   8    -0.290847975786E+03    0.14077E-05   -0.36048E-06  2152   0.954E-03
   1 F= -.29084798E+03 E0= -.29084798E+03  d E =-.126253E-45

band    68 # energy   -0.74363099 # occ.  2.00000000
ion      s     py     pz     px    dxy    dyz    dz2    dxz  x2-y2    tot
    1  0.000  0.001  0.000  0.000  0.000  0.000  0.000  0.000  0.000  0.001
    2  0.000  0.001  0.000  0.000  0.000  0.000  0.000  0.000  0.000  0.001
    3  0.000  0.001  0.000  0.000  0.000  0.000  0.000  0.000  0.000  0.001
    4  0.000  0.001  0.000  0.000  0.000  0.000  0.000  0.000  0.000  0.001
    5  0.000  0.000  0.000  0.000  0.000  0.001  0.000  0.000  0.000  0.001
    6  0.000  0.000  0.000  0.000  0.000  0.001  0.000  0.000  0.000  0.001
    7  0.000  0.000  0.000  0.000  0.000  0.001  0.000  0.000  0.000  0.001
    8  0.000  0.000  0.000  0.000  0.000  0.001  0.000  0.000  0.000  0.001
    9  0.000  0.024  0.012  0.010  0.000  0.000  0.000  0.000  0.000  0.046
   10  0.000  0.000  0.011  0.003  0.000  0.000  0.000  0.000  0.000  0.015
   11  0.000  0.000  0.011  0.003  0.000  0.000  0.000  0.000  0.000  0.015
   12  0.000  0.000  0.011  0.003  0.000  0.000  0.000  0.000  0.000  0.015
   13  0.000  0.000  0.011  0.003  0.000  0.000  0.000  0.000  0.000  0.015
   14  0.000  0.018  0.013  0.001  0.000  0.000  0.000  0.000  0.000  0.031
   15  0.000  0.018  0.013  0.001  0.000  0.000  0.000  0.000  0.000  0.031
   16  0.000  0.018  0.013  0.001  0.000  0.000  0.000  0.000  0.000  0.031
   17  0.000  0.057  0.006  0.002  0.000  0.000  0.000  0.000  0.000  0.065
   18  0.000  0.057  0.006  0.002  0.000  0.000  0.000  0.000  0.000  0.065
   19  0.000  0.057  0.006  0.002  0.000  0.000  0.000  0.000  0.000  0.065
   20  0.000  0.057  0.006  0.002  0.000  0.000  0.000  0.000  0.000  0.065
   21  0.000  0.024  0.012  0.010  0.000  0.000  0.000  0.000  0.000  0.046
   22  0.000  0.024  0.012  0.010  0.000  0.000  0.000  0.000  0.000  0.046
   23  0.000  0.024  0.012  0.010  0.000  0.000  0.000  0.000  0.000  0.046
   24  0.000  0.018  0.013  0.001  0.000  0.000  0.000  0.000  0.000  0.031
tot    0.000  0.400  0.167  0.065  0.001  0.003  0.001  0.001  0.000  0.638
```

In LAK, on a 4×4×2 mesh, the highest filled level is at -0.6854 eV. The settings and the last cycles are below, and then, as a sample of VASP's projections, those of the highest filled band at the first k-point. The atoms are 4 Li, 4 Al, 16 Br, in that order.

```
ENCUT = 500
ISMEAR = 0
SIGMA = 0.03
METAGGA = LAK
LORBIT = 1
RWIGS = 1.28 1.21 1.2

       N       E                     dE             d eps       ncg     rms          rms(c)
DAV:   7     0.217465955715E+03   -0.39674E-04   -0.73632E-05  3168   0.427E-02    0.120E-02
DAV:   8     0.217465956055E+03    0.33955E-06   -0.84462E-06  2240   0.154E-02
   1 F= 0.21746596E+03 E0= 0.21746596E+03  d E =-.449985E-16

band    68 # energy   -0.71469262 # occ.  2.00000000
ion      s     py     pz     px    dxy    dyz    dz2    dxz  x2-y2    tot
    1  0.000  0.001  0.000  0.000  0.000  0.000  0.000  0.000  0.000  0.001
    2  0.000  0.001  0.000  0.000  0.000  0.000  0.000  0.000  0.000  0.001
    3  0.000  0.001  0.000  0.000  0.000  0.000  0.000  0.000  0.000  0.001
    4  0.000  0.001  0.000  0.000  0.000  0.000  0.000  0.000  0.000  0.001
    5  0.000  0.000  0.000  0.000  0.000  0.001  0.000  0.000  0.000  0.001
    6  0.000  0.000  0.000  0.000  0.000  0.001  0.000  0.000  0.000  0.001
    7  0.000  0.000  0.000  0.000  0.000  0.001  0.000  0.000  0.000  0.001
    8  0.000  0.000  0.000  0.000  0.000  0.001  0.000  0.000  0.000  0.001
    9  0.000  0.024  0.011  0.010  0.000  0.000  0.000  0.000  0.000  0.045
   10  0.000  0.000  0.010  0.003  0.000  0.000  0.000  0.000  0.000  0.014
   11  0.000  0.000  0.010  0.003  0.000  0.000  0.000  0.000  0.000  0.014
   12  0.000  0.000  0.010  0.003  0.000  0.000  0.000  0.000  0.000  0.014
   13  0.000  0.000  0.010  0.003  0.000  0.000  0.000  0.000  0.000  0.014
   14  0.000  0.018  0.012  0.001  0.000  0.000  0.000  0.000  0.000  0.030
   15  0.000  0.018  0.012  0.001  0.000  0.000  0.000  0.000  0.000  0.030
   16  0.000  0.018  0.012  0.001  0.000  0.000  0.000  0.000  0.000  0.030
   17  0.000  0.059  0.006  0.003  0.000  0.000  0.000  0.000  0.000  0.068
   18  0.000  0.059  0.006  0.003  0.000  0.000  0.000  0.000  0.000  0.068
   19  0.000  0.059  0.006  0.003  0.000  0.000  0.000  0.000  0.000  0.068
   20  0.000  0.059  0.006  0.003  0.000  0.000  0.000  0.000  0.000  0.068
   21  0.000  0.024  0.011  0.010  0.000  0.000  0.000  0.000  0.000  0.045
   22  0.000  0.024  0.011  0.010  0.000  0.000  0.000  0.000  0.000  0.045
   23  0.000  0.024  0.011  0.010  0.000  0.000  0.000  0.000  0.000  0.045
   24  0.000  0.018  0.012  0.001  0.000  0.000  0.000  0.000  0.000  0.030
tot    0.000  0.407  0.160  0.063  0.001  0.003  0.001  0.001  0.000  0.635
```

The filled states of r²SCAN, per eV and atom, summed from VASP's projections with a Gaussian of standard deviation 0.15 eV, and the two spectra in barns per eV and atom, are below. Rows with next to no filled states are left out.

| Binding energy (eV) | Li s | Li p | Li d | Al s | Al p | Al d | Br s | Br p | Br d | At 1.5 keV | At 6 keV |
| --- | --- | --- | --- | --- | --- | --- | --- | --- | --- | --- | --- |
| -0.4 | 0.000 | 0.000 | 0.000 | 0.000 | 0.000 | 0.000 | 0.000 | 0.003 | 0.000 | 64.6 | 1.75 |
| -0.2 | 0.000 | 0.000 | 0.000 | 0.000 | 0.000 | 0.000 | 0.000 | 0.072 | 0.000 | 256 | 6.93 |
| 0.0 | 0.000 | 0.002 | 0.001 | 0.000 | 0.001 | 0.003 | 0.000 | 0.461 | 0.000 | 625 | 16.9 |
| 0.2 | 0.001 | 0.004 | 0.004 | 0.000 | 0.002 | 0.007 | 0.001 | 0.941 | 0.000 | 1020 | 27.6 |
| 0.4 | 0.001 | 0.007 | 0.005 | 0.000 | 0.003 | 0.009 | 0.002 | 1.070 | 0.000 | 1210 | 32.8 |
| 0.6 | 0.001 | 0.008 | 0.004 | 0.001 | 0.004 | 0.010 | 0.002 | 0.948 | 0.001 | 1180 | 31.9 |
| 0.8 | 0.001 | 0.010 | 0.003 | 0.001 | 0.006 | 0.010 | 0.003 | 0.800 | 0.001 | 1050 | 28.5 |
| 1.0 | 0.002 | 0.011 | 0.002 | 0.001 | 0.009 | 0.011 | 0.003 | 0.713 | 0.001 | 935 | 25.4 |
| 1.2 | 0.002 | 0.012 | 0.001 | 0.001 | 0.011 | 0.011 | 0.004 | 0.667 | 0.001 | 852 | 23.2 |
| 1.4 | 0.003 | 0.011 | 0.001 | 0.001 | 0.012 | 0.011 | 0.004 | 0.613 | 0.001 | 769 | 21 |
| 1.6 | 0.004 | 0.009 | 0.001 | 0.001 | 0.012 | 0.010 | 0.004 | 0.533 | 0.001 | 667 | 18.2 |
| 1.8 | 0.006 | 0.006 | 0.001 | 0.001 | 0.011 | 0.007 | 0.003 | 0.397 | 0.001 | 573 | 15.6 |
| 2.0 | 0.009 | 0.003 | 0.000 | 0.001 | 0.024 | 0.006 | 0.005 | 0.375 | 0.001 | 551 | 15.1 |
| 2.2 | 0.006 | 0.004 | 0.001 | 0.001 | 0.051 | 0.007 | 0.007 | 0.473 | 0.003 | 601 | 16.4 |
| 2.4 | 0.005 | 0.005 | 0.001 | 0.001 | 0.064 | 0.006 | 0.008 | 0.519 | 0.003 | 648 | 17.7 |
| 2.6 | 0.005 | 0.006 | 0.001 | 0.002 | 0.063 | 0.005 | 0.008 | 0.511 | 0.003 | 642 | 17.5 |
| 2.8 | 0.005 | 0.007 | 0.001 | 0.001 | 0.060 | 0.003 | 0.007 | 0.477 | 0.002 | 556 | 15.2 |
| 3.0 | 0.005 | 0.005 | 0.000 | 0.001 | 0.039 | 0.002 | 0.005 | 0.312 | 0.001 | 383 | 10.4 |
| 3.2 | 0.002 | 0.001 | 0.000 | 0.000 | 0.011 | 0.000 | 0.001 | 0.087 | 0.000 | 187 | 5.1 |
| 3.4 | 0.000 | 0.000 | 0.000 | 0.000 | 0.001 | 0.000 | 0.000 | 0.008 | 0.000 | 59.6 | 1.63 |
| 4.0 | 0.000 | 0.000 | 0.000 | 0.003 | 0.000 | 0.000 | 0.001 | 0.005 | 0.000 | 65.2 | 2.02 |
| 4.2 | 0.000 | 0.000 | 0.000 | 0.038 | 0.000 | 0.000 | 0.010 | 0.071 | 0.001 | 190 | 5.89 |
| 4.4 | 0.001 | 0.001 | 0.000 | 0.134 | 0.000 | 0.000 | 0.034 | 0.255 | 0.004 | 315 | 9.75 |
| 4.6 | 0.001 | 0.001 | 0.000 | 0.114 | 0.000 | 0.000 | 0.029 | 0.218 | 0.004 | 294 | 9.09 |
| 4.8 | 0.000 | 0.000 | 0.000 | 0.021 | 0.000 | 0.000 | 0.005 | 0.040 | 0.001 | 154 | 4.76 |
| 5.0 | 0.000 | 0.000 | 0.000 | 0.001 | 0.000 | 0.000 | 0.000 | 0.001 | 0.000 | 45 | 1.39 |
| 13.0 | 0.000 | 0.000 | 0.000 | 0.000 | 0.000 | 0.000 | 0.003 | 0.000 | 0.000 | 122 | 7.32 |
| 13.2 | 0.000 | 0.000 | 0.000 | 0.000 | 0.001 | 0.001 | 0.105 | 0.000 | 0.000 | 494 | 29.7 |
| 13.4 | 0.000 | 0.001 | 0.000 | 0.001 | 0.011 | 0.004 | 0.808 | 0.003 | 0.000 | 1160 | 70 |
| 13.6 | 0.001 | 0.002 | 0.001 | 0.003 | 0.021 | 0.008 | 1.604 | 0.005 | 0.000 | 1650 | 99.1 |
| 13.8 | 0.001 | 0.002 | 0.000 | 0.005 | 0.013 | 0.005 | 1.090 | 0.003 | 0.000 | 1510 | 90.8 |
| 14.0 | 0.001 | 0.001 | 0.000 | 0.017 | 0.003 | 0.001 | 0.580 | 0.004 | 0.000 | 1070 | 63.8 |
| 14.2 | 0.001 | 0.001 | 0.000 | 0.021 | 0.001 | 0.000 | 0.508 | 0.004 | 0.000 | 676 | 40.3 |
| 14.4 | 0.001 | 0.000 | 0.000 | 0.007 | 0.000 | 0.000 | 0.175 | 0.001 | 0.000 | 352 | 20.9 |
| 14.6 | 0.000 | 0.000 | 0.000 | 0.001 | 0.000 | 0.000 | 0.017 | 0.000 | 0.000 | 123 | 7.33 |

The peaks at 1.5 keV are below. A peak's place in LAK is the energy that has the same share of the electrons above it.

| Phase | Binding energy (eV) | In LAK (eV) | Height (b/eV per atom) | Made of |
| --- | --- | --- | --- | --- |
| LiAlBr4 | 0.5 ± <0.1 | 0.5 | 1210 | Br p 100% |
| LiAlBr4 | 2.5 ± <0.1 | 2.5 | 653 | Br p 96% |
| LiAlBr4 | 4.5 ± <0.1 | 4.5 | 327 | Br p 69%, Al s 20%, Br s 11% |
| LiAlBr4 | 13.7 ± <0.1 | 13.7 | 1650 | Br s 99% |

### ErBr3, a competing phase

In r²SCAN, on a 4×5×5 mesh, the highest filled level is at -1.0656 eV. The settings and the last cycles are below, and then, as a sample of VASP's projections, those of the highest filled band at the first k-point. The atoms are 6 Br, 2 Er, in that order.

```
ENCUT = 500
ISMEAR = 0
SIGMA = 0.03
METAGGA = R2SCAN
LORBIT = 1
RWIGS = 1.2 1.45

       N       E                     dE             d eps       ncg     rms          rms(c)
DAV:   5    -0.164566107021E+03    0.13372E-03   -0.73578E-04  4536   0.175E-01    0.222E-02
DAV:   6    -0.164566109160E+03   -0.21385E-05   -0.50211E-05  3560   0.556E-02
   1 F= -.16456611E+03 E0= -.16456611E+03  d E =-.193150E-26

band    30 # energy   -1.06563807 # occ.  2.00000000
ion      s     py     pz     px    dxy    dyz    dz2    dxz  x2-y2    tot
    1  0.000  0.001  0.116  0.000  0.000  0.000  0.000  0.000  0.000  0.118
    2  0.000  0.001  0.116  0.000  0.000  0.000  0.000  0.000  0.000  0.118
    3  0.000  0.000  0.084  0.004  0.000  0.000  0.000  0.000  0.000  0.088
    4  0.000  0.000  0.084  0.004  0.000  0.000  0.000  0.000  0.000  0.088
    5  0.000  0.001  0.116  0.000  0.000  0.000  0.000  0.000  0.000  0.118
    6  0.000  0.001  0.116  0.000  0.000  0.000  0.000  0.000  0.000  0.118
    7  0.000  0.000  0.001  0.000  0.000  0.000  0.000  0.000  0.000  0.002
    8  0.000  0.000  0.001  0.000  0.000  0.000  0.000  0.000  0.000  0.002
tot    0.001  0.004  0.636  0.009  0.000  0.000  0.001  0.000  0.000  0.651
```

In LAK, on a 4×5×5 mesh, the highest filled level is at -1.0310 eV. The settings and the last cycles are below, and then, as a sample of VASP's projections, those of the highest filled band at the first k-point. The atoms are 6 Br, 2 Er, in that order.

```
ENCUT = 500
ISMEAR = 0
SIGMA = 0.03
METAGGA = LAK
LORBIT = 1
RWIGS = 1.2 1.45

       N       E                     dE             d eps       ncg     rms          rms(c)
DAV:   8     0.195163043045E+03   -0.13841E-04   -0.45317E-06  1824   0.299E-02    0.264E-02
DAV:   9     0.195163035337E+03   -0.77079E-05   -0.46223E-06  1776   0.377E-02
   1 F= 0.19516304E+03 E0= 0.19516304E+03  d E =-.254669E-13

band    30 # energy   -1.03098850 # occ.  2.00000000
ion      s     py     pz     px    dxy    dyz    dz2    dxz  x2-y2    tot
    1  0.000  0.001  0.116  0.000  0.000  0.000  0.000  0.000  0.000  0.118
    2  0.000  0.001  0.116  0.000  0.000  0.000  0.000  0.000  0.000  0.118
    3  0.000  0.000  0.082  0.005  0.000  0.000  0.000  0.000  0.000  0.087
    4  0.000  0.000  0.082  0.005  0.000  0.000  0.000  0.000  0.000  0.087
    5  0.000  0.001  0.116  0.000  0.000  0.000  0.000  0.000  0.000  0.118
    6  0.000  0.001  0.116  0.000  0.000  0.000  0.000  0.000  0.000  0.118
    7  0.000  0.000  0.001  0.000  0.000  0.000  0.000  0.000  0.000  0.002
    8  0.000  0.000  0.001  0.000  0.000  0.000  0.000  0.000  0.000  0.002
tot    0.001  0.005  0.630  0.010  0.000  0.000  0.001  0.000  0.000  0.648
```

The filled states of r²SCAN, per eV and atom, summed from VASP's projections with a Gaussian of standard deviation 0.15 eV, and the two spectra in barns per eV and atom, are below. Rows with next to no filled states are left out.

| Binding energy (eV) | Br s | Br p | Br d | Er s | Er p | Er d | At 1.5 keV | At 6 keV |
| --- | --- | --- | --- | --- | --- | --- | --- | --- |
| -0.4 | 0.000 | 0.001 | 0.000 | 0.000 | 0.000 | 0.000 | 33 | 0.903 |
| -0.2 | 0.000 | 0.026 | 0.000 | 0.000 | 0.000 | 0.000 | 160 | 4.39 |
| 0.0 | 0.000 | 0.240 | 0.000 | 0.000 | 0.001 | 0.002 | 489 | 13.4 |
| 0.2 | 0.001 | 0.821 | 0.001 | 0.000 | 0.005 | 0.010 | 975 | 26.8 |
| 0.4 | 0.002 | 1.225 | 0.001 | 0.001 | 0.010 | 0.018 | 1360 | 37.5 |
| 0.6 | 0.003 | 1.169 | 0.002 | 0.001 | 0.014 | 0.023 | 1460 | 40.6 |
| 0.8 | 0.004 | 1.027 | 0.002 | 0.001 | 0.017 | 0.029 | 1370 | 38.4 |
| 1.0 | 0.005 | 0.888 | 0.002 | 0.002 | 0.017 | 0.036 | 1230 | 34.6 |
| 1.2 | 0.006 | 0.761 | 0.002 | 0.002 | 0.015 | 0.044 | 1120 | 31.8 |
| 1.4 | 0.006 | 0.720 | 0.002 | 0.002 | 0.016 | 0.060 | 1130 | 32 |
| 1.6 | 0.006 | 0.843 | 0.004 | 0.003 | 0.018 | 0.098 | 1240 | 35.2 |
| 1.8 | 0.006 | 1.016 | 0.005 | 0.003 | 0.023 | 0.132 | 1330 | 37.8 |
| 2.0 | 0.005 | 0.888 | 0.003 | 0.002 | 0.025 | 0.098 | 1260 | 36.1 |
| 2.2 | 0.004 | 0.791 | 0.002 | 0.004 | 0.023 | 0.080 | 1050 | 30.3 |
| 2.4 | 0.005 | 0.448 | 0.001 | 0.013 | 0.009 | 0.043 | 788 | 23.3 |
| 2.6 | 0.011 | 0.367 | 0.002 | 0.037 | 0.002 | 0.018 | 610 | 18.9 |
| 2.8 | 0.010 | 0.401 | 0.002 | 0.048 | 0.001 | 0.014 | 491 | 15.7 |
| 3.0 | 0.004 | 0.220 | 0.001 | 0.027 | 0.000 | 0.007 | 320 | 10.3 |
| 3.2 | 0.001 | 0.038 | 0.000 | 0.005 | 0.000 | 0.001 | 139 | 4.49 |
| 3.4 | 0.000 | 0.002 | 0.000 | 0.000 | 0.000 | 0.000 | 37.1 | 1.2 |
| 12.8 | 0.001 | 0.000 | 0.000 | 0.000 | 0.000 | 0.000 | 117 | 7.06 |
| 13.0 | 0.068 | 0.000 | 0.000 | 0.000 | 0.001 | 0.000 | 550 | 33.1 |
| 13.2 | 0.831 | 0.001 | 0.000 | 0.000 | 0.013 | 0.004 | 1460 | 87.9 |
| 13.4 | 2.232 | 0.004 | 0.000 | 0.002 | 0.029 | 0.015 | 2240 | 135 |
| 13.6 | 1.615 | 0.003 | 0.000 | 0.005 | 0.016 | 0.012 | 2050 | 124 |
| 13.8 | 0.617 | 0.002 | 0.000 | 0.006 | 0.004 | 0.002 | 1210 | 72.8 |
| 14.0 | 0.183 | 0.001 | 0.000 | 0.003 | 0.001 | 0.000 | 495 | 29.9 |
| 14.2 | 0.020 | 0.000 | 0.000 | 0.000 | 0.000 | 0.000 | 146 | 8.79 |
| 14.4 | 0.001 | 0.000 | 0.000 | 0.000 | 0.000 | 0.000 | 29.1 | 1.76 |
| 23.6 | 0.000 | 0.000 | 0.000 | 0.000 | 0.007 | 0.000 | 462 | 28.4 |
| 23.8 | 0.001 | 0.000 | 0.000 | 0.000 | 0.293 | 0.000 | 1790 | 110 |
| 24.0 | 0.005 | 0.003 | 0.000 | 0.000 | 2.359 | 0.000 | 3770 | 231 |
| 24.2 | 0.010 | 0.005 | 0.000 | 0.000 | 3.492 | 0.000 | 4330 | 266 |
| 24.4 | 0.003 | 0.001 | 0.000 | 0.000 | 0.952 | 0.000 | 2720 | 167 |
| 24.6 | 0.000 | 0.000 | 0.000 | 0.000 | 0.047 | 0.000 | 933 | 57.3 |

The peaks at 1.5 keV are below. A peak's place in LAK is the energy that has the same share of the electrons above it.

| Phase | Binding energy (eV) | In LAK (eV) | Height (b/eV per atom) | Made of |
| --- | --- | --- | --- | --- |
| ErBr3 | 0.6 ± <0.1 | 0.6 | 1460 | Br p 96% |
| ErBr3 | 1.8 ± <0.1 | 1.8 | 1330 | Br p 87% |
| ErBr3 | 13.5 ± <0.1 | 13.5 | 2280 | Br s 98% |
| ErBr3 | 24.1 ± 0.1 | 24.0 | 4360 | Er p 100% |

### PbBr2, a competing phase

In r²SCAN, on a 6×4×3 mesh, the highest filled level is at 0.5542 eV. The settings and the last cycles are below, and then, as a sample of VASP's projections, those of the highest filled band at the first k-point. The atoms are 8 Br, 4 Pb, in that order.

```
ENCUT = 500
ISMEAR = 0
SIGMA = 0.03
METAGGA = R2SCAN
LORBIT = 1
RWIGS = 1.2 1.45

       N       E                     dE             d eps       ncg     rms          rms(c)
DAV:   5    -0.343004806327E+03   -0.31091E-03   -0.67841E-04  4872   0.233E-01    0.157E-02
DAV:   6    -0.343004804303E+03    0.20235E-05   -0.21184E-05  2872   0.769E-02
   1 F= -.34300480E+03 E0= -.34300480E+03  d E =-.576645E-23

band    60 # energy    0.35277367 # occ.  2.00000000
ion      s     py     pz     px    dxy    dyz    dz2    dxz  x2-y2  fy3x2   fxyz   fyz2    fz3   fxz2   fzx2    fx3    tot
    1  0.000  0.000  0.028  0.004  0.000  0.000  0.000  0.000  0.000  0.000  0.000  0.000  0.000  0.000  0.000  0.000  0.032
    2  0.000  0.000  0.028  0.004  0.000  0.000  0.000  0.000  0.000  0.000  0.000  0.000  0.000  0.000  0.000  0.000  0.032
    3  0.000  0.000  0.028  0.004  0.000  0.000  0.000  0.000  0.000  0.000  0.000  0.000  0.000  0.000  0.000  0.000  0.032
    4  0.000  0.000  0.028  0.004  0.000  0.000  0.000  0.000  0.000  0.000  0.000  0.000  0.000  0.000  0.000  0.000  0.032
    5  0.000  0.000  0.103  0.000  0.000  0.000  0.000  0.000  0.000  0.000  0.000  0.000  0.000  0.000  0.000  0.000  0.104
    6  0.000  0.000  0.103  0.000  0.000  0.000  0.000  0.000  0.000  0.000  0.000  0.000  0.000  0.000  0.000  0.000  0.104
    7  0.000  0.000  0.103  0.000  0.000  0.000  0.000  0.000  0.000  0.000  0.000  0.000  0.000  0.000  0.000  0.000  0.104
    8  0.000  0.000  0.103  0.000  0.000  0.000  0.000  0.000  0.000  0.000  0.000  0.000  0.000  0.000  0.000  0.000  0.104
    9  0.028  0.000  0.001  0.000  0.000  0.000  0.000  0.000  0.000  0.000  0.000  0.000  0.000  0.000  0.000  0.000  0.031
   10  0.028  0.000  0.001  0.000  0.000  0.000  0.000  0.000  0.000  0.000  0.000  0.000  0.000  0.000  0.000  0.000  0.031
   11  0.028  0.000  0.001  0.000  0.000  0.000  0.000  0.000  0.000  0.000  0.000  0.000  0.000  0.000  0.000  0.000  0.031
   12  0.028  0.000  0.001  0.000  0.000  0.000  0.000  0.000  0.000  0.000  0.000  0.000  0.000  0.000  0.000  0.000  0.031
tot    0.114  0.000  0.532  0.018  0.000  0.000  0.000  0.000  0.000  0.000  0.000  0.000  0.002  0.001  0.000  0.001  0.668
```

In LAK, on a 6×4×3 mesh, the highest filled level is at 0.6701 eV. The settings and the last cycles are below, and then, as a sample of VASP's projections, those of the highest filled band at the first k-point. The atoms are 8 Br, 4 Pb, in that order.

```
ENCUT = 500
ISMEAR = 0
SIGMA = 0.03
METAGGA = LAK
LORBIT = 1
RWIGS = 1.2 1.45

       N       E                     dE             d eps       ncg     rms          rms(c)
DAV:   6     0.343863295892E+03   -0.15928E-04   -0.27617E-04  5024   0.128E-01    0.221E-02
DAV:   7     0.343863295068E+03   -0.82413E-06   -0.64822E-05  3744   0.606E-02
   1 F= 0.34386330E+03 E0= 0.34386330E+03  d E =-.916684E-67

band    60 # energy    0.47374377 # occ.  2.00000000
ion      s     py     pz     px    dxy    dyz    dz2    dxz  x2-y2  fy3x2   fxyz   fyz2    fz3   fxz2   fzx2    fx3    tot
    1  0.000  0.000  0.028  0.004  0.000  0.000  0.000  0.000  0.000  0.000  0.000  0.000  0.000  0.000  0.000  0.000  0.032
    2  0.000  0.000  0.028  0.004  0.000  0.000  0.000  0.000  0.000  0.000  0.000  0.000  0.000  0.000  0.000  0.000  0.032
    3  0.000  0.000  0.028  0.004  0.000  0.000  0.000  0.000  0.000  0.000  0.000  0.000  0.000  0.000  0.000  0.000  0.032
    4  0.000  0.000  0.028  0.004  0.000  0.000  0.000  0.000  0.000  0.000  0.000  0.000  0.000  0.000  0.000  0.000  0.032
    5  0.000  0.000  0.104  0.000  0.000  0.000  0.000  0.000  0.000  0.000  0.000  0.000  0.000  0.000  0.000  0.000  0.104
    6  0.000  0.000  0.104  0.000  0.000  0.000  0.000  0.000  0.000  0.000  0.000  0.000  0.000  0.000  0.000  0.000  0.104
    7  0.000  0.000  0.104  0.000  0.000  0.000  0.000  0.000  0.000  0.000  0.000  0.000  0.000  0.000  0.000  0.000  0.104
    8  0.000  0.000  0.104  0.000  0.000  0.000  0.000  0.000  0.000  0.000  0.000  0.000  0.000  0.000  0.000  0.000  0.104
    9  0.028  0.000  0.001  0.000  0.000  0.000  0.000  0.000  0.000  0.000  0.000  0.000  0.000  0.000  0.000  0.000  0.030
   10  0.028  0.000  0.001  0.000  0.000  0.000  0.000  0.000  0.000  0.000  0.000  0.000  0.000  0.000  0.000  0.000  0.030
   11  0.028  0.000  0.001  0.000  0.000  0.000  0.000  0.000  0.000  0.000  0.000  0.000  0.000  0.000  0.000  0.000  0.030
   12  0.028  0.000  0.001  0.000  0.000  0.000  0.000  0.000  0.000  0.000  0.000  0.000  0.000  0.000  0.000  0.000  0.030
tot    0.112  0.000  0.530  0.019  0.000  0.000  0.000  0.000  0.000  0.000  0.000  0.000  0.002  0.001  0.000  0.001  0.665
```

The filled states of r²SCAN, per eV and atom, summed from VASP's projections with a Gaussian of standard deviation 0.15 eV, and the two spectra in barns per eV and atom, are below. Rows with next to no filled states are left out.

| Binding energy (eV) | Br s | Br p | Pb s | Pb p | Pb d | At 1.5 keV | At 6 keV |
| --- | --- | --- | --- | --- | --- | --- | --- |
| -0.4 | 0.000 | 0.003 | 0.000 | 0.000 | 0.000 | 65.2 | 2 |
| -0.2 | 0.000 | 0.069 | 0.007 | 0.001 | 0.000 | 253 | 7.76 |
| 0.0 | 0.000 | 0.417 | 0.042 | 0.004 | 0.002 | 613 | 18.8 |
| 0.2 | 0.001 | 0.821 | 0.078 | 0.010 | 0.005 | 1020 | 31.2 |
| 0.4 | 0.002 | 1.005 | 0.076 | 0.017 | 0.008 | 1320 | 39.9 |
| 0.6 | 0.002 | 1.145 | 0.064 | 0.024 | 0.011 | 1440 | 43.3 |
| 0.8 | 0.002 | 1.078 | 0.051 | 0.027 | 0.011 | 1370 | 40.8 |
| 1.0 | 0.002 | 0.817 | 0.037 | 0.024 | 0.009 | 1150 | 34.2 |
| 1.2 | 0.002 | 0.613 | 0.027 | 0.027 | 0.007 | 910 | 27.4 |
| 1.4 | 0.003 | 0.491 | 0.018 | 0.030 | 0.005 | 757 | 23.1 |
| 1.6 | 0.004 | 0.486 | 0.014 | 0.038 | 0.005 | 689 | 21.2 |
| 1.8 | 0.005 | 0.461 | 0.012 | 0.041 | 0.005 | 656 | 20.3 |
| 2.0 | 0.005 | 0.433 | 0.009 | 0.042 | 0.005 | 629 | 19.6 |
| 2.2 | 0.005 | 0.429 | 0.006 | 0.046 | 0.004 | 609 | 19 |
| 2.4 | 0.004 | 0.403 | 0.004 | 0.046 | 0.003 | 605 | 18.9 |
| 2.6 | 0.005 | 0.435 | 0.004 | 0.052 | 0.004 | 618 | 19.4 |
| 2.8 | 0.005 | 0.468 | 0.004 | 0.058 | 0.004 | 607 | 19.1 |
| 3.0 | 0.004 | 0.406 | 0.003 | 0.054 | 0.003 | 505 | 15.9 |
| 3.2 | 0.002 | 0.210 | 0.001 | 0.030 | 0.001 | 318 | 10 |
| 3.4 | 0.000 | 0.048 | 0.000 | 0.007 | 0.000 | 139 | 4.4 |
| 3.6 | 0.000 | 0.004 | 0.000 | 0.001 | 0.000 | 40 | 1.27 |
| 5.6 | 0.000 | 0.000 | 0.001 | 0.000 | 0.000 | 5.51 | 0.397 |
| 5.8 | 0.001 | 0.000 | 0.008 | 0.000 | 0.000 | 20.3 | 1.46 |
| 6.0 | 0.005 | 0.002 | 0.039 | 0.000 | 0.000 | 51.5 | 3.69 |
| 6.2 | 0.009 | 0.005 | 0.085 | 0.000 | 0.000 | 101 | 7.19 |
| 6.4 | 0.012 | 0.010 | 0.133 | 0.000 | 0.000 | 177 | 12.5 |
| 6.6 | 0.018 | 0.023 | 0.249 | 0.000 | 0.000 | 291 | 20.6 |
| 6.8 | 0.021 | 0.044 | 0.419 | 0.000 | 0.000 | 415 | 29.2 |
| 7.0 | 0.018 | 0.065 | 0.571 | 0.000 | 0.000 | 449 | 31.5 |
| 7.2 | 0.007 | 0.041 | 0.346 | 0.000 | 0.000 | 330 | 23.2 |
| 7.4 | 0.001 | 0.008 | 0.067 | 0.000 | 0.000 | 153 | 10.7 |
| 7.6 | 0.000 | 0.000 | 0.003 | 0.000 | 0.000 | 42.8 | 2.99 |
| 13.0 | 0.016 | 0.000 | 0.000 | 0.000 | 0.001 | 225 | 13.2 |
| 13.2 | 0.262 | 0.000 | 0.000 | 0.000 | 0.009 | 722 | 42.3 |
| 13.4 | 1.078 | 0.000 | 0.002 | 0.002 | 0.039 | 1400 | 81.9 |
| 13.6 | 1.369 | 0.000 | 0.004 | 0.004 | 0.046 | 1730 | 101 |
| 13.8 | 0.998 | 0.001 | 0.007 | 0.004 | 0.024 | 1500 | 88.8 |
| 14.0 | 0.641 | 0.001 | 0.010 | 0.003 | 0.010 | 1030 | 61.2 |
| 14.2 | 0.333 | 0.000 | 0.009 | 0.001 | 0.003 | 582 | 34.8 |
| 14.4 | 0.116 | 0.000 | 0.004 | 0.000 | 0.001 | 264 | 15.8 |
| 14.6 | 0.017 | 0.000 | 0.001 | 0.000 | 0.000 | 88.1 | 5.31 |
| 14.8 | 0.001 | 0.000 | 0.000 | 0.000 | 0.000 | 19.9 | 1.2 |
| 15.6 | 0.000 | 0.000 | 0.000 | 0.000 | 0.006 | 1480 | 58.9 |
| 15.8 | 0.001 | 0.000 | 0.000 | 0.000 | 0.367 | 6420 | 255 |
| 16.0 | 0.015 | 0.001 | 0.000 | 0.000 | 4.167 | 15100 | 601 |
| 16.2 | 0.042 | 0.002 | 0.000 | 0.000 | 8.332 | 19300 | 768 |
| 16.4 | 0.020 | 0.001 | 0.000 | 0.000 | 2.970 | 13400 | 534 |
| 16.6 | 0.002 | 0.000 | 0.000 | 0.000 | 0.191 | 5060 | 202 |
| 16.8 | 0.000 | 0.000 | 0.000 | 0.000 | 0.002 | 1040 | 41.4 |

The peaks at 1.5 keV are below. A peak's place in LAK is the energy that has the same share of the electrons above it.

| Phase | Binding energy (eV) | In LAK (eV) | Height (b/eV per atom) | Made of |
| --- | --- | --- | --- | --- |
| PbBr2 | 0.6 ± <0.1 | 0.6 | 1440 | Br p 92% |
| PbBr2 | 6.9 ± 0.1 | 6.8 | 450 | Pb s 81%, Br p 13% |
| PbBr2 | 13.6 ± <0.1 | 13.6 | 1730 | Br s 92% |
| PbBr2 | 16.2 ± 0.1 | 16.3 | 19300 | Pb d 100% |

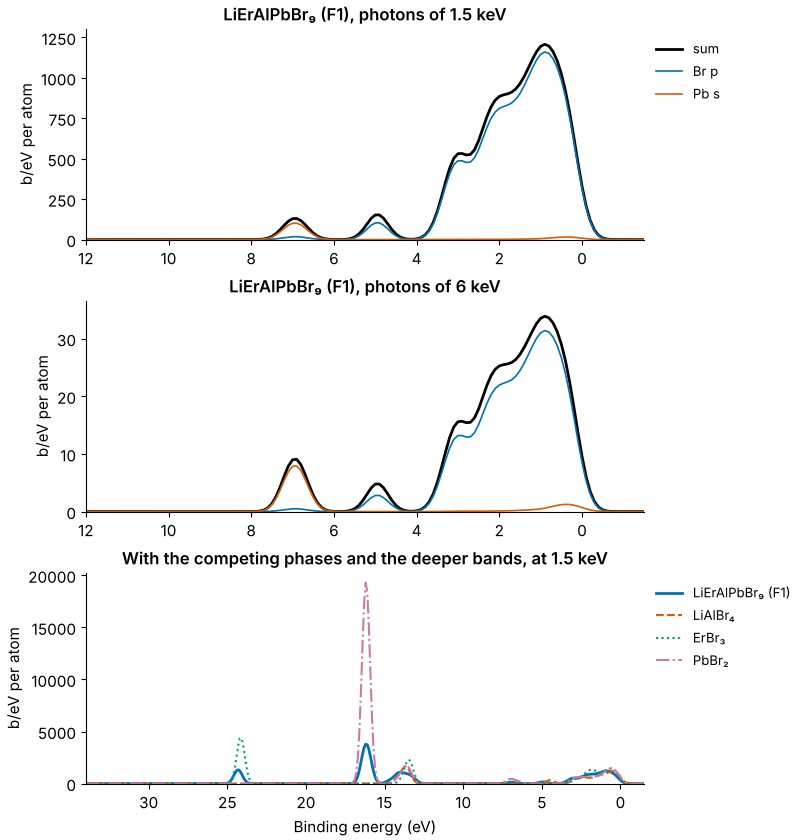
The valence photoemission of LiErAlPbBr9 (F1) in r²SCAN without spin–orbit coupling, by orbital at two photon energies, and beside its competing phases. Each crystal's energies are counted from its own valence top, or Fermi level if it has no gap, and lines are drawn 0.6 eV wide. The first two panels are scaled to the upper band, so a deeper peak may run off them.


Each is the whole time from the start to the converged result. Like runs can differ several times over from one machine to another.

```
```

## X-ray absorption at the K edges of LiErAlPbBr9, polymorph F1

At a K edge an X-ray lifts a 1s electron into the empty states that have p character at the same atom. The edge's place follows the atom's charge, and its shape the neighbours' arrangement, so it is a fingerprint of the site that needs no long-range order. An electron-loss spectrum at small angles has the same shape.

The hole pulls those states down, so it is put in. For each absorbing site a supercell is converged in r²SCAN at a cutoff of 450 eV, with the atoms held and one electron taken from that atom's 1s shell. With that density held, many more bands are found on a mesh at least as fine, and VASP sums the dipole transitions into the imaginary permittivity ε₂. It prints that multiplied by the factor CH_AMPLIFICATION, and the cross-section is σ = ωε₂V/c, with V the supercell's volume.

A transition's energy is the cost of making the hole, plus the empty level's own energy, which in a metal is counted from the Fermi level. That holds a constant of the absorber's PAW file, so only differences between crystals have meaning. The absorbing atom can have a fuller PAW file than the others, with its hole or without, so one supercell's energy and count of electrons can differ from one absorbing element to the next. The holes are made on sites that are picked to differ in the ground state's core levels and in neighbours, and each stands for the sites that are most like it in both. Quadrupole transitions, spin–orbit coupling, vibrations, multiplets and the hole's lifetime are left out.

Ordering of polymorph F1: F1-1, P1, 26 atoms, standing for orderings with 100% of the polymorph's weight at 300 K. The 4f shell of Er is frozen in the core, without spin.

For reference, LiAlBr4, ErBr3 and PbBr2 are relaxed in the same way and put through the same calculation. They made up the lowest mixture of competing phases at 0 K in the learned potential of the structure search. DFT may favour another mixture, so a sample that split could hold other phases, with other spectra.

### LiErAlPbBr9, polymorph F1, ordering F1-1

Within 0.02 Å its space group is P1, and its cell of 26 atoms has these vectors in Å, which fix x, y and z: a₁ = (7.0097, -0.0007, 0.0052); a₂ = (0.0769, 7.4263, -0.0048); a₃ = (2.9367, 1.6245, 15.6191). Each atom's number in VASP's tables for this cell (a supercell has its own), its site and its fractional coordinates are:

(This output is printed above, under “Field gradients at the nuclei of LiErAlPbBr9, polymorph F1”.)

(This table is printed above, under “Field gradients at the nuclei of LiErAlPbBr9, polymorph F1”.)

Its holes are made in a supercell of 52 atoms, in which a hole's images lie at least 10.2 Å away. The electron leaves the cell, whose charge a uniform background cancels.

With this electronic permittivity, from r²SCAN for independent particles, the images' energy is 0.427 eV.

```
  frequency dependent      REAL DIELECTRIC FUNCTION (independent particle, no local field effects) density-density
     E(ev)        X           Y           Z
  ------------------------------------------------
    0.000000    3.844893    3.737539    3.808723
```

Only the diagonal is shown and used.

A hole in Li1's 1s shell, on a 2×2×1 mesh. The settings with the hole are below, and then the last cycles without it and with it.

(This output is printed above, under “Core-level photoemission of LiErAlPbBr9, polymorph F1”.)

The transitions use 1080 bands on a 3×3×2 mesh, and are amplified 90 times. These are VASP's rows round the strongest, with the energy in eV on its own scale and ε₂ along xx, yy and zz, cut of the off-diagonal columns, which aren't used:

```
     57.555205993896      0.681883654235      1.611868338791      2.627737073133
     57.574804126770      0.743905055654      2.043191276811      3.015453404900
     57.594402259643      0.796905239056      2.180333532147      2.781679626122
     57.614000392517      1.015356127294      2.111126050622      2.058936680924
     57.633598525390      1.603549946327      2.180086116468      1.265595013800
     57.653196658264      2.494223782522      2.540634915156      0.731183376996
     57.672794791138      3.234914461665      2.903207449688      0.486326525485
     57.692392924011      3.337563781173      2.867247638752      0.382188225740
     57.711991056885      2.742753460573      2.362750116064      0.297924605801
     57.731589189759      1.829222624563      1.642681624134      0.209760388651
     57.751187322632      1.022650529495      0.990764423697      0.140486010238
     57.770785455506      0.506111509784      0.542405188769      0.103155834645
     57.790383588379      0.240092273706      0.288229499002      0.088203329812
```

In the strongest row the mean of xx, yy and zz is 2.21, so before any further broadening σ = 57.7 eV × (2.21/90) × 1626 Å³/(ħc = 1973.3 eV Å) = 117 Mb, as 1 Å² is 100 Mb. The table's scale differs from the bands' by a constant, and on theirs that row is at 5.46 eV.

With the PAW file's arbitrary constant, the hole changes the energy by (-948.131) − (-956.293) = 8.162 eV, and the lowest empty level is at 3.402 eV. So on the scale with that constant, which isn't the photon's energy, the transitions begin at 11.563 eV. This site stands for Li1.

A hole in Li2's 1s shell, on a 2×2×1 mesh. The settings with the hole are below, and then the last cycles without it and with it.

(This output is printed above, under “Core-level photoemission of LiErAlPbBr9, polymorph F1”.)

The transitions use 1080 bands on a 3×3×2 mesh, and are amplified 90 times. These are VASP's rows round the strongest, with the energy in eV on its own scale and ε₂ along xx, yy and zz, cut of the off-diagonal columns, which aren't used:

```
     57.501752291037      0.722223102492      2.450924293152      2.937732813888
     57.521360387895      0.729201074845      1.964427689405      3.122088151597
     57.540968484753      0.868720907913      1.418364141087      2.944153003879
     57.560576581611      1.380466442966      0.998358447855      2.587329326764
     57.580184678470      2.464967811479      0.836569668346      2.199297467724
     57.599792775328      3.985326991171      0.911850195386      1.814495914170
     57.619400872186      5.284138443939      1.055179088573      1.403137756768
     57.639008969044      5.543369375490      1.060974070402      0.971477428784
     57.658617065902      4.541420867009      0.852059928714      0.596291004162
     57.678225162761      2.910162603249      0.531976251321      0.355410212411
     57.697833259619      1.509389318989      0.257925388657      0.261447402050
     57.717441356477      0.728053802567      0.101104097295      0.270641752228
     57.737049453335      0.442089000648      0.038249514122      0.321166458435
```

In the strongest row the mean of xx, yy and zz is 2.58, so before any further broadening σ = 57.6 eV × (2.58/90) × 1626 Å³/(ħc = 1973.3 eV Å) = 136 Mb, as 1 Å² is 100 Mb. The table's scale differs from the bands' by a constant, and on theirs that row is at 5.41 eV.

With the PAW file's arbitrary constant, the hole changes the energy by (-948.071) − (-956.292) = 8.221 eV, and the lowest empty level is at 3.326 eV. So on the scale with that constant, which isn't the photon's energy, the transitions begin at 11.547 eV. This site stands for Li2.

A hole in Al1's 1s shell, on a 2×2×1 mesh. The settings with the hole are below, and then the last cycles without it and with it.

```
ENCUT = 450
LREAL = Auto
NBANDS = 172
ISMEAR = 0
SIGMA = 0.03
NELECT = 328.0
METAGGA = R2SCAN
ICORELEVEL = 2
CLNT = 2
CLN = 1
CLL = 0
CLZ = 1

       N       E                     dE             d eps       ncg     rms          rms(c)
DAV:   8    -0.956268985193E+03    0.34818E-04   -0.13041E-03  2085   0.892E-02    0.662E-02
DAV:   9    -0.956269023215E+03   -0.38022E-04   -0.23375E-04  1350   0.571E-02
   1 F= -.95626902E+03 E0= -.95626902E+03  d E =-.893115E-28
the core state eigenenergies are
   5-  1s  -1530.3195

       N       E                     dE             d eps       ncg     rms          rms(c)
DAV:   4    -0.134141654128E+04    0.12538E-03   -0.17824E-04  1530   0.477E-02    0.306E-01
DAV:   5    -0.134141655503E+04   -0.13744E-04   -0.43147E-05  1275   0.243E-02
   1 F= -.13414166E+04 E0= -.13414166E+04  d E =-.195657E-17
```

The transitions use 1080 bands on a 3×3×2 mesh, and are amplified 90000 times. These are VASP's rows round the strongest, with the energy in eV on its own scale and ε₂ along xx, yy and zz, cut of the off-diagonal columns, which aren't used:

```
   1514.913593320349      0.038077658416      3.744684861204      0.083990687368
   1514.949214540281      0.026280986491      2.211193651654      0.060674439934
   1514.984835760213      0.051790258147      0.594469567434      0.135415453925
   1515.020456980146      0.319067028100      0.425303268785      0.721484056459
   1515.056078200078      1.046805986421      0.915354638883      1.917255476490
   1515.091699420010      2.048923763493      1.062222681942      2.596262319702
   1515.127320639942      3.036434619413      0.732076420716      2.040782100006
   1515.162941859874      3.001833862504      0.434148631060      1.179370719358
   1515.198563079806      1.968136018917      0.277226835452      0.763811813734
   1515.234184299739      1.003408526954      0.162599478542      0.870229405742
   1515.269805519671      0.338137407240      0.064624935425      2.156835950330
   1515.305426739603      0.169146726826      0.037801530810      3.848298690444
   1515.341047959535      0.168289227148      0.033418823795      3.410421653475
```

In the strongest row the mean of xx, yy and zz is 1.94, so before any further broadening σ = 1515.1 eV × (1.94/90000) × 1626 Å³/(ħc = 1973.3 eV Å) = 2.69 Mb, as 1 Å² is 100 Mb. The table's scale differs from the bands' by a constant, and on theirs that row is at 3.58 eV.

With the PAW file's arbitrary constant, the hole changes the energy by (-1341.417) − (-956.269) = -385.148 eV, and the lowest empty level is at 1.873 eV. So on the scale with that constant, which isn't the photon's energy, the transitions begin at -383.274 eV. This site stands for Al1, Al2.

A hole in Br2's 1s shell, on a 2×2×1 mesh. The settings with the hole are below, and then the last cycles without it and with it.

```
ENCUT = 450
LREAL = Auto
NBANDS = 168
ISMEAR = 0
SIGMA = 0.03
METAGGA = R2SCAN
ICORELEVEL = 2
CLNT = 3
CLN = 1
CLL = 0
CLZ = 1
NELECT = 320.0

       N       E                     dE             d eps       ncg     rms          rms(c)
DAV:   6    -0.956304724647E+03    0.21549E-03   -0.99184E-04  2115   0.861E-02    0.122E-01
DAV:   7    -0.956304718567E+03    0.60797E-05   -0.25640E-04  1380   0.554E-02
   1 F= -.95630472E+03 E0= -.95630472E+03  d E =-.131001E-16
the core state eigenenergies are
   9-  1s -13386.9042  2s  -1752.4171  2p  -1549.4246  3s   -242.5595  3p   -177.2090
       3d    -68.6262

       N       E                     dE             d eps       ncg     rms          rms(c)
DAV:  16    -0.662510185454E+03    0.54376E-04   -0.32679E-04  1590   0.685E-02    0.319E-02
DAV:  17    -0.662510200915E+03   -0.15461E-04   -0.13934E-04  1185   0.704E-02
   1 F= -.66251020E+03 E0= -.66251020E+03  d E =-.237949E-19
```

The transitions use 1080 bands on a 3×3×2 mesh, and are amplified 7e+06 times. These are VASP's rows round the strongest, with the energy in eV on its own scale and ε₂ along xx, yy and zz, cut of the off-diagonal columns, which aren't used:

```
  13319.653809868771      0.001705038314      0.000991570588      0.002193664982
  13319.678281118682      0.014891120104      0.000312621514      0.005696211365
  13319.702752368592      0.092031460229      0.001427020115      0.033374634883
  13319.727223618504      0.383887733602      0.005330706531      0.133687768242
  13319.751694868415      1.092828076530      0.013570420015      0.365550666256
  13319.776166118327      2.138885256953      0.024061676300      0.689403461463
  13319.800637368236      2.891277316557      0.030224711287      0.901733720207
  13319.825108618148      2.703825203616      0.027048780718      0.819109854241
  13319.849579868060      1.742563022422      0.017105525144      0.514678140594
  13319.874051117969      0.765130149734      0.007494556993      0.221266351553
  13319.898522367881      0.224925659094      0.002243239136      0.064228055149
  13319.922993617793      0.043593402716      0.000672839485      0.014516351397
  13319.947464867702      0.006605765429      0.001405516267      0.014647307810
```

In the strongest row the mean of xx, yy and zz is 1.27, so before any further broadening σ = 13319.8 eV × (1.27/7e+06) × 1626 Å³/(ħc = 1973.3 eV Å) = 0.2 Mb, as 1 Å² is 100 Mb. The table's scale differs from the bands' by a constant, and on theirs that row is at 3.44 eV.

With the PAW file's arbitrary constant, the hole changes the energy by (-662.510) − (-956.305) = 293.795 eV, and the lowest empty level is at 3.140 eV. So on the scale with that constant, which isn't the photon's energy, the transitions begin at 296.934 eV. This site stands for Br2.

A hole in Br6's 1s shell, on a 2×2×1 mesh. The settings with the hole are below, and then the last cycles without it and with it.

```
ENCUT = 450
LREAL = Auto
NBANDS = 168
ISMEAR = 0
SIGMA = 0.03
METAGGA = R2SCAN
ICORELEVEL = 2
CLNT = 3
CLN = 1
CLL = 0
CLZ = 1
NELECT = 320.0

       N       E                     dE             d eps       ncg     rms          rms(c)
DAV:   6    -0.956304120494E+03    0.25008E-03   -0.96951E-04  2070   0.852E-02    0.134E-01
DAV:   7    -0.956304107950E+03    0.12544E-04   -0.31554E-04  1515   0.565E-02
   1 F= -.95630411E+03 E0= -.95630411E+03  d E =-.291814E-15
the core state eigenenergies are
   9-  1s -13386.6815  2s  -1752.1987  2p  -1549.2057  3s   -242.3435  3p   -176.9931
       3d    -68.4109

       N       E                     dE             d eps       ncg     rms          rms(c)
DAV:  16    -0.662725172306E+03   -0.41883E-05   -0.57975E-04  2010   0.616E-02    0.585E-02
DAV:  17    -0.662725175709E+03   -0.34027E-05   -0.87851E-05  1230   0.365E-02
   1 F= -.66272518E+03 E0= -.66272518E+03  d E =-.934730E-20
```

The transitions use 1080 bands on a 3×3×2 mesh, and are amplified 7e+06 times. These are VASP's rows round the strongest, with the energy in eV on its own scale and ε₂ along xx, yy and zz, cut of the off-diagonal columns, which aren't used:

```
  13321.478822943393      0.003796404706      0.025456847822      0.005365395837
  13321.503324504427      0.012109327418      0.050079145126      0.009611499065
  13321.527826065463      0.060905290530      0.076423846312      0.020102024354
  13321.552327626498      0.287218218332      0.082307360460      0.067863763507
  13321.576829187534      0.937366893220      0.090417248935      0.211976214752
  13321.601330748570      2.009550782697      0.142601765268      0.455931897795
  13321.625832309604      2.825977900652      0.225434703103      0.646948238923
  13321.650333870641      2.629834277861      0.276518070176      0.609946792306
  13321.674835431675      1.656017111765      0.265333184906      0.394993431826
  13321.699336992711      0.748918189682      0.213489694065      0.191493241509
  13321.723838553746      0.277658606347      0.156622014252      0.081544857357
  13321.748340114782      0.102785246478      0.120391973747      0.036801809628
  13321.772841675818      0.052320570475      0.111006512319      0.024367399806
```

In the strongest row the mean of xx, yy and zz is 1.23, so before any further broadening σ = 13321.6 eV × (1.23/7e+06) × 1626 Å³/(ħc = 1973.3 eV Å) = 0.193 Mb, as 1 Å² is 100 Mb. The table's scale differs from the bands' by a constant, and on theirs that row is at 5.27 eV.

With the PAW file's arbitrary constant, the hole changes the energy by (-662.725) − (-956.304) = 293.579 eV, and the lowest empty level is at 3.241 eV. So on the scale with that constant, which isn't the photon's energy, the transitions begin at 296.820 eV. This site stands for Br6, Br8.

A hole in Br9's 1s shell, on a 2×2×1 mesh. The settings with the hole are below, and then the last cycles without it and with it.

```
ENCUT = 450
LREAL = Auto
NBANDS = 168
ISMEAR = 0
SIGMA = 0.03
METAGGA = R2SCAN
ICORELEVEL = 2
CLNT = 3
CLN = 1
CLL = 0
CLZ = 1
NELECT = 320.0

       N       E                     dE             d eps       ncg     rms          rms(c)
DAV:   6    -0.956304236288E+03    0.28536E-03   -0.11984E-03  2130   0.898E-02    0.116E-01
DAV:   7    -0.956304231352E+03    0.49359E-05   -0.27447E-04  1365   0.566E-02
   1 F= -.95630423E+03 E0= -.95630423E+03  d E =-.438349E-21
the core state eigenenergies are
   9-  1s -13386.4099  2s  -1751.9272  2p  -1548.9342  3s   -242.0721  3p   -176.7217
       3d    -68.1395

       N       E                     dE             d eps       ncg     rms          rms(c)
DAV:  15    -0.662990607290E+03    0.86010E-05   -0.19798E-03  2355   0.108E-01    0.967E-02
DAV:  16    -0.662990564120E+03    0.43170E-04   -0.43989E-04  2010   0.598E-02
   1 F= -.66299056E+03 E0= -.66299056E+03  d E =-.103577E-19
```

The transitions use 1080 bands on a 3×3×2 mesh, and are amplified 7e+06 times. These are VASP's rows round the strongest, with the energy in eV on its own scale and ε₂ along xx, yy and zz, cut of the off-diagonal columns, which aren't used:

```
  13321.608978989638      0.059826591883      0.123153299451      0.010711270615
  13321.633475303390      0.163855682192      0.130839481666      0.032086254894
  13321.657971617142      0.362602026951      0.153469135183      0.075836397040
  13321.682467930894      0.658429422431      0.174336885876      0.149370511248
  13321.706964244646      1.013215944971      0.191599005142      0.255597807138
  13321.731460558398      1.298814573191      0.210592725135      0.362161930013
  13321.755956872150      1.328203789580      0.219582238441      0.399078244509
  13321.780453185902      1.073343432500      0.201469855484      0.341249967699
  13321.804949499654      0.729748148877      0.171109292254      0.246589002002
  13321.829445813406      0.492324515322      0.163010969601      0.182270577776
  13321.853942127158      0.419089981636      0.191731458816      0.171904609581
  13321.878438440910      0.442026095468      0.232410137166      0.193147908974
  13321.902934754662      0.437280240477      0.246263150085      0.200253190911
```

In the strongest row the mean of xx, yy and zz is 0.649, so before any further broadening σ = 13321.8 eV × (0.649/7e+06) × 1626 Å³/(ħc = 1973.3 eV Å) = 0.102 Mb, as 1 Å² is 100 Mb. The table's scale differs from the bands' by a constant, and on theirs that row is at 5.40 eV.

With the PAW file's arbitrary constant, the hole changes the energy by (-662.991) − (-956.304) = 293.314 eV, and the lowest empty level is at 3.194 eV. So on the scale with that constant, which isn't the photon's energy, the transitions begin at 296.508 eV. This site stands for Br9, Br11.

A hole in Br10's 1s shell, on a 2×2×1 mesh. The settings with the hole are below, and then the last cycles without it and with it.

```
ENCUT = 450
LREAL = Auto
NBANDS = 168
ISMEAR = 0
SIGMA = 0.03
METAGGA = R2SCAN
ICORELEVEL = 2
CLNT = 3
CLN = 1
CLL = 0
CLZ = 1
NELECT = 320.0

       N       E                     dE             d eps       ncg     rms          rms(c)
DAV:   6    -0.956303336931E+03    0.20384E-03   -0.87043E-04  2115   0.838E-02    0.140E-01
DAV:   7    -0.956303325858E+03    0.11073E-04   -0.26769E-04  1440   0.538E-02
   1 F= -.95630333E+03 E0= -.95630333E+03  d E =-.192974E-13
the core state eigenenergies are
   9-  1s -13386.1473  2s  -1751.6538  2p  -1548.6624  3s   -241.7772  3p   -176.4262
       3d    -67.8422

       N       E                     dE             d eps       ncg     rms          rms(c)
DAV:  17    -0.663454661013E+03    0.22815E-03   -0.77568E-04  2160   0.749E-02    0.158E-01
DAV:  18    -0.663454657129E+03    0.38838E-05   -0.15366E-04  1320   0.427E-02
   1 F= -.66345466E+03 E0= -.66345466E+03  d E =-.146096E-16
```

The transitions use 1080 bands on a 3×3×2 mesh, and are amplified 7e+06 times. These are VASP's rows round the strongest, with the energy in eV on its own scale and ε₂ along xx, yy and zz, cut of the off-diagonal columns, which aren't used:

```
  13319.113975114828      0.000046307128      0.000007761375      0.000263227481
  13319.138447684229      0.000746962900      0.000124888178      0.004230540721
  13319.162920253628      0.007523049130      0.001254856510      0.042450358346
  13319.187392823029      0.047314751279      0.007874712333      0.265996032561
  13319.211865392430      0.185833562012      0.030865412163      1.040921973982
  13319.236337961831      0.455770765412      0.075558807294      2.543917297576
  13319.260810531232      0.697892190223      0.115505995855      3.882173246096
  13319.285283100631      0.667013222266      0.110234542677      3.698586257418
  13319.309755670032      0.397773580026      0.065656122665      2.199124162343
  13319.334228239433      0.147951113381      0.024394906521      0.815738733891
  13319.358700808834      0.034307511417      0.005651863579      0.188691402162
  13319.383173378235      0.004957320925      0.000816100386      0.027205181505
  13319.407645947636      0.000446156479      0.000073407767      0.002443669741
```

In the strongest row the mean of xx, yy and zz is 1.57, so before any further broadening σ = 13319.3 eV × (1.57/7e+06) × 1626 Å³/(ħc = 1973.3 eV Å) = 0.245 Mb, as 1 Å² is 100 Mb. The table's scale differs from the bands' by a constant, and on theirs that row is at 2.90 eV.

With the PAW file's arbitrary constant, the hole changes the energy by (-663.455) − (-956.303) = 292.849 eV, and the lowest empty level is at 2.905 eV. So on the scale with that constant, which isn't the photon's energy, the transitions begin at 295.753 eV. This site stands for Br1, Br10.

A hole in Br13's 1s shell, on a 2×2×1 mesh. The settings with the hole are below, and then the last cycles without it and with it.

```
ENCUT = 450
LREAL = Auto
NBANDS = 168
ISMEAR = 0
SIGMA = 0.03
METAGGA = R2SCAN
ICORELEVEL = 2
CLNT = 3
CLN = 1
CLL = 0
CLZ = 1
NELECT = 320.0

       N       E                     dE             d eps       ncg     rms          rms(c)
DAV:   6    -0.956304589061E+03    0.24988E-03   -0.10747E-03  2175   0.908E-02    0.127E-01
DAV:   7    -0.956304588598E+03    0.46298E-06   -0.24393E-04  1410   0.543E-02
   1 F= -.95630459E+03 E0= -.95630459E+03  d E =-.338138E-21
the core state eigenenergies are
   9-  1s -13386.7531  2s  -1752.2644  2p  -1549.2720  3s   -242.4049  3p   -177.0543
       3d    -68.4712

       N       E                     dE             d eps       ncg     rms          rms(c)
DAV:  16    -0.662556504476E+03    0.35312E-04   -0.53379E-04  2010   0.571E-02    0.930E-02
DAV:  17    -0.662556478056E+03    0.26420E-04   -0.76886E-05  1200   0.383E-02
   1 F= -.66255648E+03 E0= -.66255648E+03  d E =-.169704E-12
```

The transitions use 1080 bands on a 3×3×2 mesh, and are amplified 7e+06 times. These are VASP's rows round the strongest, with the energy in eV on its own scale and ε₂ along xx, yy and zz, cut of the off-diagonal columns, which aren't used:

```
  13319.335921952272      0.002007919916      0.001894124952      0.000023275775
  13319.360390963255      0.020682094610      0.019667855894      0.000246170550
  13319.384859974236      0.136188686211      0.130541948161      0.001661359747
  13319.409328985217      0.577779735311      0.557833227734      0.007192499719
  13319.433797996200      1.593239624617      1.547083099502      0.020093005244
  13319.458267007181      2.879407381480      2.805826441771      0.036428451931
  13319.482736018163      3.429361316326      3.344568604620      0.043045492326
  13319.507205029146      2.693257157867      2.622178607674      0.033203167175
  13319.531674040127      1.388134152426      1.346577102294      0.016687010993
  13319.556143051108      0.465493243508      0.449424910790      0.005436981780
  13319.580612062091      0.100536711245      0.096576970047      0.001140549099
  13319.605081073072      0.013852466805      0.013242314608      0.000152904598
  13319.629550084053      0.001208128742      0.001149823011      0.000013010679
```

In the strongest row the mean of xx, yy and zz is 2.27, so before any further broadening σ = 13319.5 eV × (2.27/7e+06) × 1626 Å³/(ħc = 1973.3 eV Å) = 0.356 Mb, as 1 Å² is 100 Mb. The table's scale differs from the bands' by a constant, and on theirs that row is at 3.12 eV.

With the PAW file's arbitrary constant, the hole changes the energy by (-662.556) − (-956.305) = 293.748 eV, and the lowest empty level is at 3.099 eV. So on the scale with that constant, which isn't the photon's energy, the transitions begin at 296.848 eV. This site stands for Br3, Br12, Br13, Br16, Br18.

A hole in Br14's 1s shell, on a 2×2×1 mesh. The settings with the hole are below, and then the last cycles without it and with it.

```
ENCUT = 450
LREAL = Auto
NBANDS = 168
ISMEAR = 0
SIGMA = 0.03
METAGGA = R2SCAN
ICORELEVEL = 2
CLNT = 3
CLN = 1
CLL = 0
CLZ = 1
NELECT = 320.0

       N       E                     dE             d eps       ncg     rms          rms(c)
DAV:   6    -0.956304229972E+03    0.22734E-03   -0.10705E-03  2130   0.888E-02    0.119E-01
DAV:   7    -0.956304226346E+03    0.36258E-05   -0.23168E-04  1335   0.552E-02
   1 F= -.95630423E+03 E0= -.95630423E+03  d E =-.686622E-17
the core state eigenenergies are
   9-  1s -13386.5809  2s  -1752.0909  2p  -1549.0989  3s   -242.2228  3p   -176.8721
       3d    -68.2887

       N       E                     dE             d eps       ncg     rms          rms(c)
DAV:  21    -0.663043779972E+03    0.38324E-04   -0.89073E-04  2220   0.888E-02    0.471E-02
DAV:  22    -0.663043790799E+03   -0.10827E-04   -0.16418E-04  1050   0.463E-02
   1 F= -.66304379E+03 E0= -.66304379E+03  d E =-.481486E-19
```

The transitions use 1080 bands on a 3×3×2 mesh, and are amplified 7e+06 times. These are VASP's rows round the strongest, with the energy in eV on its own scale and ε₂ along xx, yy and zz, cut of the off-diagonal columns, which aren't used:

```
  13318.978273210552      0.000102801401      0.000029747126      0.000594698837
  13319.002767998922      0.001438868702      0.000416557264      0.008317605779
  13319.027262787291      0.012533129478      0.003629725780      0.072393220980
  13319.051757575660      0.067922380400      0.019676416578      0.392013320149
  13319.076252364028      0.228965613555      0.066341564304      1.320389755877
  13319.100747152397      0.479969478056      0.139085097722      2.765601017912
  13319.125241940767      0.625490407918      0.181265049514      3.601187783965
  13319.149736729136      0.506602338215      0.146813996669      2.914413451720
  13319.174231517503      0.254934929236      0.073879172376      1.465499173359
  13319.198726305873      0.079686605597      0.023091951345      0.457752001179
  13319.223221094242      0.015467385771      0.004481972472      0.088791066438
  13319.247715882610      0.001863848342      0.000540054586      0.010692782804
  13319.272210670979      0.000139398547      0.000040388799      0.000799259248
```

In the strongest row the mean of xx, yy and zz is 1.47, so before any further broadening σ = 13319.1 eV × (1.47/7e+06) × 1626 Å³/(ħc = 1973.3 eV Å) = 0.23 Mb, as 1 Å² is 100 Mb. The table's scale differs from the bands' by a constant, and on theirs that row is at 2.77 eV.

With the PAW file's arbitrary constant, the hole changes the energy by (-663.044) − (-956.304) = 293.260 eV, and the lowest empty level is at 2.760 eV. So on the scale with that constant, which isn't the photon's energy, the transitions begin at 296.020 eV. This site stands for Br4, Br14.

A hole in Br15's 1s shell, on a 2×2×1 mesh. The settings with the hole are below, and then the last cycles without it and with it.

```
ENCUT = 450
LREAL = Auto
NBANDS = 168
ISMEAR = 0
SIGMA = 0.03
METAGGA = R2SCAN
ICORELEVEL = 2
CLNT = 3
CLN = 1
CLL = 0
CLZ = 1
NELECT = 320.0

       N       E                     dE             d eps       ncg     rms          rms(c)
DAV:   6    -0.956304063697E+03    0.21008E-03   -0.94941E-04  2100   0.845E-02    0.135E-01
DAV:   7    -0.956304057499E+03    0.61980E-05   -0.23146E-04  1320   0.539E-02
   1 F= -.95630406E+03 E0= -.95630406E+03  d E =-.246668E-14
the core state eigenenergies are
   9-  1s -13386.0786  2s  -1751.5966  2p  -1548.6035  3s   -241.7410  3p   -176.3906
       3d    -67.8085

       N       E                     dE             d eps       ncg     rms          rms(c)
DAV:  19    -0.663272862438E+03   -0.62449E-04   -0.57155E-04  1740   0.922E-02    0.535E-02
DAV:  20    -0.663272895131E+03   -0.32693E-04   -0.31706E-04  1425   0.520E-02
   1 F= -.66327290E+03 E0= -.66327290E+03  d E =-.468451E-21
```

The transitions use 1080 bands on a 3×3×2 mesh, and are amplified 7e+06 times. These are VASP's rows round the strongest, with the energy in eV on its own scale and ε₂ along xx, yy and zz, cut of the off-diagonal columns, which aren't used:

```
  13321.638200816580      0.026685517177      0.015306910230      0.103408093548
  13321.662695421654      0.034582451819      0.020811747936      0.156394209093
  13321.687190026725      0.054961252690      0.029041865235      0.273195887806
  13321.711684631797      0.102642713285      0.042465364940      0.525859921528
  13321.736179236870      0.189788192205      0.064939794690      0.974792335882
  13321.760673841942      0.274333719150      0.084543837048      1.409289175478
  13321.785168447013      0.277962439431      0.079491661669      1.423261471255
  13321.809663052087      0.195485330383      0.051204320892      0.976419999594
  13321.834157657158      0.106763418884      0.023075135198      0.469329718980
  13321.858652262232      0.069759778597      0.008793683862      0.200453353113
  13321.883146867303      0.073303654928      0.005018275735      0.135995770353
  13321.907641472375      0.080280014638      0.004739463653      0.128131668835
  13321.932136077448      0.074664559538      0.004972875908      0.105590469088
```

In the strongest row the mean of xx, yy and zz is 0.594, so before any further broadening σ = 13321.8 eV × (0.594/7e+06) × 1626 Å³/(ħc = 1973.3 eV Å) = 0.0931 Mb, as 1 Å² is 100 Mb. The table's scale differs from the bands' by a constant, and on theirs that row is at 5.43 eV.

With the PAW file's arbitrary constant, the hole changes the energy by (-663.273) − (-956.304) = 293.031 eV, and the lowest empty level is at 3.457 eV. So on the scale with that constant, which isn't the photon's energy, the transitions begin at 296.488 eV. This site stands for Br7, Br15.

A hole in Br17's 1s shell, on a 2×2×1 mesh. The settings with the hole are below, and then the last cycles without it and with it.

```
ENCUT = 450
LREAL = Auto
NBANDS = 168
ISMEAR = 0
SIGMA = 0.03
METAGGA = R2SCAN
ICORELEVEL = 2
CLNT = 3
CLN = 1
CLL = 0
CLZ = 1
NELECT = 320.0

       N       E                     dE             d eps       ncg     rms          rms(c)
DAV:   6    -0.956304195235E+03    0.23523E-03   -0.11678E-03  2130   0.892E-02    0.102E-01
DAV:   7    -0.956304194468E+03    0.76737E-06   -0.23533E-04  1365   0.557E-02
   1 F= -.95630419E+03 E0= -.95630419E+03  d E =-.158893E-17
the core state eigenenergies are
   9-  1s -13387.1286  2s  -1752.6412  2p  -1549.6487  3s   -242.7832  3p   -177.4327
       3d    -68.8498

       N       E                     dE             d eps       ncg     rms          rms(c)
DAV:  16    -0.662311346036E+03    0.14844E-05   -0.60485E-04  2010   0.740E-02    0.797E-02
DAV:  17    -0.662311364869E+03   -0.18833E-04   -0.16237E-04  1185   0.534E-02
   1 F= -.66231136E+03 E0= -.66231136E+03  d E =-.826508E-16
```

The transitions use 1080 bands on a 3×3×2 mesh, and are amplified 7e+06 times. These are VASP's rows round the strongest, with the energy in eV on its own scale and ε₂ along xx, yy and zz, cut of the off-diagonal columns, which aren't used:

```
  13319.593750765696      0.000169626039      0.000697888183      0.000000903882
  13319.618218671972      0.002337236122      0.009470043863      0.000012661088
  13319.642686578249      0.020417461055      0.081398807451      0.000112388690
  13319.667154484525      0.113378811475      0.444254968951      0.000633734785
  13319.691622390801      0.401477335576      1.544070396023      0.002280525776
  13319.716090297077      0.909726893118      3.429229373232      0.005263573002
  13319.740558203353      1.323752345435      4.884259551848      0.007828299190
  13319.765026109630      1.240596226210      4.476654638203      0.007527289735
  13319.789494015906      0.750118957041      2.647002964327      0.004684495434
  13319.813961922180      0.292604001692      1.010676629469      0.001883864153
  13319.838429828456      0.073485242401      0.248926031503      0.000487612048
  13319.862897734733      0.011837976641      0.039429389015      0.000080791472
  13319.887365641009      0.001221560755      0.004000286811      0.000008621364
```

In the strongest row the mean of xx, yy and zz is 2.07, so before any further broadening σ = 13319.7 eV × (2.07/7e+06) × 1626 Å³/(ħc = 1973.3 eV Å) = 0.325 Mb, as 1 Å² is 100 Mb. The table's scale differs from the bands' by a constant, and on theirs that row is at 3.38 eV.

With the PAW file's arbitrary constant, the hole changes the energy by (-662.311) − (-956.304) = 293.993 eV, and the lowest empty level is at 3.000 eV. So on the scale with that constant, which isn't the photon's energy, the transitions begin at 296.993 eV. This site stands for Br5, Br17.

### LiAlBr4, a competing phase

Within 0.02 Å its space group is P21/c, and its cell of 24 atoms has these vectors in Å, which fix x, y and z: a₁ = (0.0000, -6.7780, 0.0000); a₂ = (-7.3744, 0.0000, -0.0060); a₃ = (0.6912, 0.0000, -13.4716). Each atom's number in VASP's tables for this cell (a supercell has its own), its site and its fractional coordinates are:

(This output is printed above, under “Field gradients at the nuclei of LiErAlPbBr9, polymorph F1”.)

(This table is printed above, under “Field gradients at the nuclei of LiErAlPbBr9, polymorph F1”.)

Its holes are made in a supercell of 48 atoms, in which a hole's images lie at least 10.0 Å away. The electron leaves the cell, whose charge a uniform background cancels.

With this electronic permittivity, from r²SCAN for independent particles, the images' energy is 0.546 eV.

(This output is printed above, under “Core-level photoemission of LiErAlPbBr9, polymorph F1”.)

A hole in Li1's 1s shell, on a 2×2×2 mesh. The settings with the hole are below, and then the last cycles without it and with it.

(This output is printed above, under “Core-level photoemission of LiErAlPbBr9, polymorph F1”.)

The transitions use 900 bands on a 3×3×2 mesh, and are amplified 90 times. These are VASP's rows round the strongest, with the energy in eV on its own scale and ε₂ along xx, yy and zz, cut of the off-diagonal columns, which aren't used:

```
     56.623169172554      0.038520913813      0.013302927849      0.224693717187
     56.640095985907      0.086671202663      0.043654013933      0.636839059454
     56.657022799259      0.172752954102      0.116764638534      1.548240755252
     56.673949612612      0.304393992886      0.252559812099      3.152905881523
     56.690876425964      0.466510462778      0.441076411690      5.280311834599
     56.707803239317      0.613927524526      0.627355590030      7.188329779389
     56.724730052669      0.706093773998      0.751797159724      7.908114505603
     56.741656866022      0.775960216318      0.834220888177      7.027742016164
     56.758583679374      0.956972245437      1.010650266513      5.084140148456
     56.775510492726      1.400386446815      1.449359971601      3.072871751159
     56.792437306079      2.120903322705      2.190160122607      1.662199338605
     56.809364119431      2.903750878456      3.037941395035      0.923714085376
     56.826290932784      3.388626253724      3.621995819433      0.603686019505
```

In the strongest row the mean of xx, yy and zz is 3.12, so before any further broadening σ = 56.7 eV × (3.12/90) × 1347 Å³/(ħc = 1973.3 eV Å) = 134 Mb, as 1 Å² is 100 Mb. The table's scale differs from the bands' by a constant, and on theirs that row is at 4.51 eV.

With the PAW file's arbitrary constant, the hole changes the energy by (-558.536) − (-567.096) = 8.560 eV, and the lowest empty level is at 3.338 eV. So on the scale with that constant, which isn't the photon's energy, the transitions begin at 11.899 eV. This site stands for Li1.

A hole in Al1's 1s shell, on a 2×2×2 mesh. The settings with the hole are below, and then the last cycles without it and with it.

```
ENCUT = 450
LREAL = Auto
NBANDS = 140
ISMEAR = 0
SIGMA = 0.03
NELECT = 264.0
METAGGA = R2SCAN
ICORELEVEL = 2
CLNT = 2
CLN = 1
CLL = 0
CLZ = 1

       N       E                     dE             d eps       ncg     rms          rms(c)
DAV:  13    -0.567075848591E+03   -0.11314E-03   -0.10338E-05  1800   0.123E-02    0.467E-03
DAV:  14    -0.567075854513E+03   -0.59221E-05   -0.28840E-06  1560   0.710E-03
   1 F= -.56707585E+03 E0= -.56707585E+03  d E =-.507614E-14
the core state eigenenergies are
   9-  1s  -1530.0963

       N       E                     dE             d eps       ncg     rms          rms(c)
DAV:   7    -0.952492691603E+03   -0.62058E-04   -0.18767E-06  1560   0.651E-03    0.199E-02
DAV:   8    -0.952492711126E+03   -0.19523E-04   -0.17309E-06  1560   0.355E-03
   1 F= -.95249271E+03 E0= -.95249271E+03  d E =-.120872E-29
```

The transitions use 900 bands on a 3×3×2 mesh, and are amplified 90000 times. These are VASP's rows round the strongest, with the energy in eV on its own scale and ε₂ along xx, yy and zz, cut of the off-diagonal columns, which aren't used:

```
   1515.236429899881      0.000000094067      0.000000869931      0.000000111744
   1515.272100871696      0.000016042273      0.000148586000      0.000019167506
   1515.307771843510      0.001017718193      0.009438196592      0.001222829929
   1515.343442815324      0.024176926139      0.224352056716      0.029190652957
   1515.379113787138      0.218039779669      2.022025069038      0.264160432945
   1515.414784758952      0.767793333261      7.102378173157      0.931746967980
   1515.450455730766      1.108794138033     10.216482808351      1.346551017742
   1515.486126702581      0.696701102725      6.403922371961      0.848142435469
   1515.521797674395      0.204512169834      1.807830319019      0.242375913143
   1515.557468646209      0.223945049045      0.281688494664      0.086182372734
   1515.593139618023      1.665885308854      0.509197090756      0.475517266181
   1515.628810589837      5.310398006638      1.581002103708      1.536992220294
   1515.664481561651      7.174018594621      2.096074584297      2.166796693144
```

In the strongest row the mean of xx, yy and zz is 4.22, so before any further broadening σ = 1515.5 eV × (4.22/90000) × 1347 Å³/(ħc = 1973.3 eV Å) = 4.85 Mb, as 1 Å² is 100 Mb. The table's scale differs from the bands' by a constant, and on theirs that row is at 3.91 eV.

With the PAW file's arbitrary constant, the hole changes the energy by (-952.493) − (-567.076) = -385.417 eV, and the lowest empty level is at 2.138 eV. So on the scale with that constant, which isn't the photon's energy, the transitions begin at -383.279 eV. This site stands for Al1.

A hole in Br1's 1s shell, on a 2×2×2 mesh. The settings with the hole are below, and then the last cycles without it and with it.

```
ENCUT = 450
LREAL = Auto
NBANDS = 136
ISMEAR = 0
SIGMA = 0.03
METAGGA = R2SCAN
ICORELEVEL = 2
CLNT = 3
CLN = 1
CLL = 0
CLZ = 1
NELECT = 256.0

       N       E                     dE             d eps       ncg     rms          rms(c)
DAV:   6    -0.567109301465E+03   -0.54624E-04   -0.77067E-04  2700   0.567E-02    0.539E-02
DAV:   7    -0.567109312963E+03   -0.11498E-04   -0.48743E-05  1665   0.151E-02
   1 F= -.56710931E+03 E0= -.56710931E+03  d E =-.111432E-11
the core state eigenenergies are
  17-  1s -13386.4771  2s  -1751.9935  2p  -1549.0005  3s   -242.1425  3p   -176.7922
       3d    -68.2099

       N       E                     dE             d eps       ncg     rms          rms(c)
DAV:  15    -0.273563305741E+03   -0.14354E-04   -0.61507E-04  2835   0.536E-02    0.763E-02
DAV:  16    -0.273563289074E+03    0.16667E-04   -0.80373E-05  2055   0.255E-02
   1 F= -.27356329E+03 E0= -.27356329E+03  d E =-.193032E-16
```

The transitions use 900 bands on a 3×3×2 mesh, and are amplified 7e+06 times. These are VASP's rows round the strongest, with the energy in eV on its own scale and ε₂ along xx, yy and zz, cut of the off-diagonal columns, which aren't used:

```
  13319.824466893564      0.000587717173      0.019561507300      0.084566779575
  13319.848877728788      0.001937692705      0.065547261222      0.283549976389
  13319.873288564011      0.005051074039      0.176660393578      0.763354258016
  13319.897699399236      0.011836197321      0.431469275947      1.856449495534
  13319.922110234460      0.024115159020      0.906533274324      3.879017322559
  13319.946521069685      0.037450237764      1.434135294219      6.108076074342
  13319.970931904909      0.040592481592      1.573716414106      6.679857054488
  13319.995342740132      0.029584678280      1.157941189417      4.903728492459
  13320.019753575358      0.014260529428      0.562588975879      2.379067554865
  13320.044164410581      0.004497434543      0.178607834645      0.754708700383
  13320.068575245807      0.000919395293      0.036714088268      0.155089090447
  13320.092986081030      0.000120809576      0.004846347952      0.020472437541
  13320.117396916256      0.000010130680      0.000407946720      0.001723644888
```

In the strongest row the mean of xx, yy and zz is 2.76, so before any further broadening σ = 13320.0 eV × (2.76/7e+06) × 1347 Å³/(ħc = 1973.3 eV Å) = 0.359 Mb, as 1 Å² is 100 Mb. The table's scale differs from the bands' by a constant, and on theirs that row is at 3.61 eV.

With the PAW file's arbitrary constant, the hole changes the energy by (-273.563) − (-567.109) = 293.546 eV, and the lowest empty level is at 3.530 eV. So on the scale with that constant, which isn't the photon's energy, the transitions begin at 297.076 eV. This site stands for Br1, Br4.

A hole in Br3's 1s shell, on a 2×2×2 mesh. The settings with the hole are below, and then the last cycles without it and with it.

```
ENCUT = 450
LREAL = Auto
NBANDS = 136
ISMEAR = 0
SIGMA = 0.03
METAGGA = R2SCAN
ICORELEVEL = 2
CLNT = 3
CLN = 1
CLL = 0
CLZ = 1
NELECT = 256.0

       N       E                     dE             d eps       ncg     rms          rms(c)
DAV:   6    -0.567108943825E+03   -0.49340E-04   -0.78623E-04  2685   0.570E-02    0.540E-02
DAV:   7    -0.567108954245E+03   -0.10419E-04   -0.48172E-05  1710   0.151E-02
   1 F= -.56710895E+03 E0= -.56710895E+03  d E =-.126392E-11
the core state eigenenergies are
  17-  1s -13386.7484  2s  -1752.2644  2p  -1549.2714  3s   -242.4099  3p   -177.0594
       3d    -68.4770

       N       E                     dE             d eps       ncg     rms          rms(c)
DAV:  15    -0.273341409399E+03   -0.21694E-03   -0.36092E-03  2760   0.119E-01    0.159E-01
DAV:  16    -0.273341366603E+03    0.42796E-04   -0.26818E-04  2670   0.453E-02
   1 F= -.27334137E+03 E0= -.27334137E+03  d E =-.426123E-18
```

The transitions use 900 bands on a 3×3×2 mesh, and are amplified 7e+06 times. These are VASP's rows round the strongest, with the energy in eV on its own scale and ε₂ along xx, yy and zz, cut of the off-diagonal columns, which aren't used:

```
  13319.790053827082      0.085578613888      0.021566080315      0.025146287818
  13319.814466711276      0.252616086033      0.063418455053      0.074440943576
  13319.838879595469      0.620148420131      0.154725632996      0.183808753114
  13319.863292479662      1.443096656046      0.358559552160      0.430910089732
  13319.887705363853      2.943112711931      0.731940113386      0.884314200889
  13319.912118248047      4.492539177483      1.121424692836      1.356272410057
  13319.936531132240      4.696098513203      1.177188224233      1.423107515711
  13319.960944016433      3.246763454349      0.816945449747      0.986952885952
  13319.985356900626      1.463484069516      0.369339877908      0.445974660716
  13320.009769784818      0.426551222640      0.107881187924      0.130233869283
  13320.034182669011      0.079869168054      0.020228673967      0.024420252696
  13320.058595553204      0.009551708372      0.002421154941      0.002923472904
  13320.083008437397      0.000725767703      0.000184033956      0.000222296534
```

In the strongest row the mean of xx, yy and zz is 2.43, so before any further broadening σ = 13319.9 eV × (2.43/7e+06) × 1347 Å³/(ħc = 1973.3 eV Å) = 0.316 Mb, as 1 Å² is 100 Mb. The table's scale differs from the bands' by a constant, and on theirs that row is at 3.58 eV.

With the PAW file's arbitrary constant, the hole changes the energy by (-273.341) − (-567.109) = 293.768 eV, and the lowest empty level is at 3.488 eV. So on the scale with that constant, which isn't the photon's energy, the transitions begin at 297.256 eV. This site stands for Br2, Br3.

### ErBr3, a competing phase

Within 0.02 Å its space group is C2/m, and its cell of 8 atoms has these vectors in Å, which fix x, y and z: a₁ = (-2.3183, 0.0000, 6.3618); a₂ = (3.4953, -6.0412, 0.0007); a₃ = (3.4953, 6.0412, 0.0007). Each atom's number in VASP's tables for this cell (a supercell has its own), its site and its fractional coordinates are:

```
  1 Br1   0.75413 0.41857 0.06996
  2 Br1   0.75413 0.06996 0.41857
  3 Br2   0.25147 0.22982 0.22982
  4 Br2   0.74853 0.77018 0.77018
  5 Br1   0.24587 0.93004 0.58143
  6 Br1   0.24587 0.58143 0.93004
  7 Er1   0.00000 0.83358 0.16642
  8 Er1   0.00000 0.16641 0.83358
```

(This table is printed above, under “Field gradients at the nuclei of LiErAlPbBr9, polymorph F1”.)

Its holes are made in a supercell of 32 atoms, in which a hole's images lie at least 10.5 Å away. The electron leaves the cell, whose charge a uniform background cancels.

With this electronic permittivity, from r²SCAN for independent particles, the images' energy is 0.551 eV.

(This output is printed above, under “Core-level photoemission of LiErAlPbBr9, polymorph F1”.)

A hole in Br1's 1s shell, on a 2×2×2 mesh. The settings with the hole are below, and then the last cycles without it and with it.

```
ENCUT = 450
LREAL = Auto
NBANDS = 128
ISMEAR = 0
SIGMA = 0.03
METAGGA = R2SCAN
ICORELEVEL = 2
CLNT = 1
CLN = 1
CLL = 0
CLZ = 1
NELECT = 240.0

       N       E                     dE             d eps       ncg     rms          rms(c)
DAV:   7    -0.658184396721E+03   -0.12994E-03   -0.13342E-03  3435   0.135E-01    0.355E-01
DAV:   8    -0.658184373856E+03    0.22865E-04   -0.12111E-04  1920   0.691E-02
   1 F= -.65818437E+03 E0= -.65818437E+03  d E =-.215823E-15
the core state eigenenergies are
   1-  1s -13386.9070  2s  -1752.4252  2p  -1549.4321  3s   -242.5721  3p   -177.2218
       3d    -68.6397

       N       E                     dE             d eps       ncg     rms          rms(c)
DAV:  13    -0.364484967909E+03   -0.41207E-03   -0.96319E-04  3000   0.973E-02    0.506E-02
DAV:  14    -0.364484976214E+03   -0.83049E-05   -0.85266E-05  1860   0.708E-02
   1 F= -.36448498E+03 E0= -.36448498E+03  d E =-.200394E-27
```

The transitions use 780 bands on a 3×3×3 mesh, and are amplified 7e+06 times. These are VASP's rows round the strongest, with the energy in eV on its own scale and ε₂ along xx, yy and zz, cut of the off-diagonal columns, which aren't used:

```
  13321.372207789324      0.495319103918      0.289355622579      0.242545228660
  13321.396750130947      0.710092600296      0.397755451896      0.207075167192
  13321.421292472571      0.926914706365      0.503876927010      0.174495631091
  13321.445834814194      1.162950019274      0.574951755499      0.153646428649
  13321.470377155816      1.518283050248      0.633711478404      0.136078233537
  13321.494919497440      1.968455702593      0.706811372098      0.118219138608
  13321.519461839063      2.216355613392      0.761307499455      0.099410965692
  13321.544004180685      1.975332726511      0.723811094747      0.077511382467
  13321.568546522309      1.340999849372      0.560838227020      0.053863480712
  13321.593088863932      0.683317992926      0.332937134683      0.031634762606
  13321.617631205554      0.258668667948      0.145009112527      0.016418090329
  13321.642173547178      0.073799829567      0.047847298386      0.015857006913
  13321.666715888801      0.021747953728      0.019970971906      0.032561928071
```

In the strongest row the mean of xx, yy and zz is 1.03, so before any further broadening σ = 13321.5 eV × (1.03/7e+06) × 1075 Å³/(ħc = 1973.3 eV Å) = 0.106 Mb, as 1 Å² is 100 Mb. The table's scale differs from the bands' by a constant, and on theirs that row is at 5.16 eV.

With the PAW file's arbitrary constant, the hole changes the energy by (-364.485) − (-658.184) = 293.699 eV, and the lowest empty level is at 2.921 eV. So on the scale with that constant, which isn't the photon's energy, the transitions begin at 296.620 eV. This site stands for Br1, Br2.

### PbBr2, a competing phase

Within 0.02 Å its space group is Pnma, and its cell of 12 atoms has these vectors in Å, which fix x, y and z: a₁ = (0.0000, -4.7357, 0.0000); a₂ = (-8.0110, 0.0000, 0.0000); a₃ = (0.0000, 0.0000, -9.5830). Each atom's number in VASP's tables for this cell (a supercell has its own), its site and its fractional coordinates are:

(This output is printed above, under “Field gradients at the nuclei of LiErAlPbBr9, polymorph F1”.)

(This table is printed above, under “Field gradients at the nuclei of LiErAlPbBr9, polymorph F1”.)

Its holes are made in a supercell of 48 atoms, in which a hole's images lie at least 12.4 Å away. The electron leaves the cell, whose charge a uniform background cancels.

With this electronic permittivity, from r²SCAN for independent particles, the images' energy is 0.322 eV.

(This output is printed above, under “Core-level photoemission of LiErAlPbBr9, polymorph F1”.)

A hole in Br1's 1s shell, on a 2×2×2 mesh. The settings with the hole are below, and then the last cycles without it and with it.

```
ENCUT = 450
LREAL = Auto
NBANDS = 152
ISMEAR = 0
SIGMA = 0.03
METAGGA = R2SCAN
ICORELEVEL = 2
CLNT = 1
CLN = 1
CLL = 0
CLZ = 1
NELECT = 288.0

       N       E                     dE             d eps       ncg     rms          rms(c)
DAV:   6    -0.137674530907E+04    0.13549E-02   -0.55918E-03  2445   0.142E-01    0.199E-01
DAV:   7    -0.137674534928E+04   -0.40213E-04   -0.43889E-04  2265   0.381E-02
   1 F= -.13767453E+04 E0= -.13767453E+04  d E =-.195907E-12
the core state eigenenergies are
   1-  1s -13385.1795  2s  -1750.6847  2p  -1547.6935  3s   -240.8063  3p   -175.4552
       3d    -66.8710

       N       E                     dE             d eps       ncg     rms          rms(c)
DAV:  13    -0.108526201015E+04   -0.58992E-04   -0.31924E-04  2160   0.330E-02    0.161E-01
DAV:  14    -0.108526201429E+04   -0.41409E-05   -0.80029E-05  1710   0.244E-02
   1 F= -.10852620E+04 E0= -.10852620E+04  d E =-.145997E-19
```

The transitions use 960 bands on a 3×3×3 mesh, and are amplified 7e+06 times. These are VASP's rows round the strongest, with the energy in eV on its own scale and ε₂ along xx, yy and zz, cut of the off-diagonal columns, which aren't used:

```
  13321.095743169308      0.188771378217      0.377570986869      0.168772772111
  13321.120073597287      0.188902317130      0.355906265766      0.179213243164
  13321.144404025266      0.205480992264      0.338819636513      0.180160886972
  13321.168734453246      0.240052066130      0.329050205149      0.197479065626
  13321.193064881225      0.286536110149      0.340339374983      0.245706591114
  13321.217395309204      0.320242689569      0.374237377094      0.296181408040
  13321.241725737184      0.319564660726      0.379409263845      0.313666176163
  13321.266056165163      0.291120068437      0.355858137942      0.303932275587
  13321.290386593142      0.262990450996      0.383719310843      0.285755213046
  13321.314717021121      0.253575594545      0.469153347571      0.257195397717
  13321.339047449101      0.270802886497      0.517734958154      0.222624510948
  13321.363377877080      0.305503492193      0.475363767623      0.194481067656
  13321.387708305059      0.338684023322      0.403513854096      0.169637737451
```

In the strongest row the mean of xx, yy and zz is 0.338, so before any further broadening σ = 13321.2 eV × (0.338/7e+06) × 1454 Å³/(ħc = 1973.3 eV Å) = 0.0473 Mb, as 1 Å² is 100 Mb. The table's scale differs from the bands' by a constant, and on theirs that row is at 4.88 eV.

With the PAW file's arbitrary constant, the hole changes the energy by (-1085.262) − (-1376.745) = 291.483 eV, and the lowest empty level is at 4.362 eV. So on the scale with that constant, which isn't the photon's energy, the transitions begin at 295.845 eV. This site stands for Br1.

A hole in Br2's 1s shell, on a 2×2×2 mesh. The settings with the hole are below, and then the last cycles without it and with it.

```
ENCUT = 450
LREAL = Auto
NBANDS = 152
ISMEAR = 0
SIGMA = 0.03
METAGGA = R2SCAN
ICORELEVEL = 2
CLNT = 1
CLN = 1
CLL = 0
CLZ = 1
NELECT = 288.0

       N       E                     dE             d eps       ncg     rms          rms(c)
DAV:   6    -0.137674587283E+04    0.14551E-02   -0.58952E-03  2415   0.145E-01    0.202E-01
DAV:   7    -0.137674591689E+04   -0.44055E-04   -0.45928E-04  2265   0.390E-02
   1 F= -.13767459E+04 E0= -.13767459E+04  d E =-.196473E-12
the core state eigenenergies are
   1-  1s -13385.1563  2s  -1750.6699  2p  -1547.6775  3s   -240.8074  3p   -175.4568
       3d    -66.8738

       N       E                     dE             d eps       ncg     rms          rms(c)
DAV:  21    -0.108532161283E+04    0.36926E-03   -0.24504E-04  2025   0.475E-02    0.250E-01
DAV:  22    -0.108532161655E+04   -0.37283E-05   -0.15132E-04  1680   0.253E-02
   1 F= -.10853216E+04 E0= -.10853216E+04  d E =-.352013E-17
```

The transitions use 960 bands on a 3×3×3 mesh, and are amplified 7e+06 times. These are VASP's rows round the strongest, with the energy in eV on its own scale and ε₂ along xx, yy and zz, cut of the off-diagonal columns, which aren't used:

```
  13321.005630753978      0.256472959263      0.658757639621      0.205025628569
  13321.029961313221      0.286176553883      0.641377410060      0.168002320178
  13321.054291872464      0.293592819149      0.516557952307      0.173450624696
  13321.078622431709      0.299416198854      0.378813754663      0.223662100318
  13321.102952990952      0.335340294707      0.334108370500      0.292376774520
  13321.127283550195      0.385562175164      0.377658874252      0.338109073514
  13321.151614109440      0.402067293667      0.406152122897      0.356691635511
  13321.175944668683      0.369390763239      0.366726270302      0.357613981947
  13321.200275227928      0.327352532528      0.315447509020      0.338977089911
  13321.224605787171      0.310882754213      0.297471253556      0.324448588660
  13321.248936346414      0.296207263818      0.287180494486      0.324251511728
  13321.273266905659      0.258585468819      0.276910589852      0.311719787424
  13321.297597464902      0.220715595248      0.314735522865      0.286270262391
```

In the strongest row the mean of xx, yy and zz is 0.388, so before any further broadening σ = 13321.2 eV × (0.388/7e+06) × 1454 Å³/(ħc = 1973.3 eV Å) = 0.0545 Mb, as 1 Å² is 100 Mb. The table's scale differs from the bands' by a constant, and on theirs that row is at 4.79 eV.

With the PAW file's arbitrary constant, the hole changes the energy by (-1085.322) − (-1376.746) = 291.424 eV, and the lowest empty level is at 4.378 eV. So on the scale with that constant, which isn't the photon's energy, the transitions begin at 295.803 eV. This site stands for Br2.

### The spectra

Each is the mean over directions and sites, broadened by a Gaussian of 0.7 eV and a Lorentzian of 0.4 eV. Energies are counted from where the reference's curve first reaches half its greatest height. Two crystals' maxima need not be the same features. So the reference's whole curve is moved, in steps of 0.01 eV up to 4 either way, and scaled, until it fits the other best by least squares, leaving out the last 4 eV. The misfit is the root mean square of what is left, as a share of the curve's own, and the shift is given only where that is under 15%. Transitions are kept up to 20 eV above the lowest empty level, or until bands run out, so an edge with weak low states ends soon after its main peak. A charged cell's images would raise a tightly bound final state by their energy and lower a free one by as much, so they aren't corrected for. The error bar is the largest of the difference between two crystals' image energies, the fit's own uncertainty, taken as half the range of shifts whose misfit is within a tenth of the best, and the spectra's step of 0.05 eV. Er's edge in LiErAlPbBr9 wasn't calculated. Pb's edge in LiErAlPbBr9 wasn't calculated. In F1-1 these sites' edges stand in for their element's other sites: Al1 (of 2 sites); Br2, Br6, Br9, Br10, Br13, Br14, Br15 and Br17 (of 18 sites).

#### Li

The curves' zero, the half height of LiAlBr4's, lies at 12.75 eV on the scale with the file's constant. The cross-sections are in Mb per atom.

| Energy (eV) | LiErAlPbBr9 (F1) | LiAlBr4 |
| --- | --- | --- |
| -4.20 | 0.142 | 0.13 |
| -3.95 | 0.161 | 0.148 |
| -3.70 | 0.184 | 0.169 |
| -3.45 | 0.212 | 0.195 |
| -3.20 | 0.245 | 0.226 |
| -2.95 | 0.288 | 0.263 |
| -2.70 | 0.346 | 0.309 |
| -2.45 | 0.427 | 0.367 |
| -2.20 | 0.554 | 0.443 |
| -1.95 | 0.786 | 0.551 |
| -1.70 | 1.25 | 0.716 |
| -1.45 | 2.05 | 0.995 |
| -1.20 | 3.08 | 1.46 |
| -0.95 | 4.03 | 2.13 |
| -0.70 | 4.82 | 3.08 |
| -0.45 | 5.76 | 5.07 |
| -0.20 | 7.63 | 9.93 |
| +0.05 | 12 | 18.8 |
| +0.30 | 20.1 | 28.1 |
| +0.55 | 29.3 | 30.8 |
| +0.80 | 32.3 | 25.4 |
| +1.05 | 26.1 | 17.7 |
| +1.30 | 16.5 | 12.3 |
| +1.55 | 9.84 | 9.37 |
| +1.80 | 6.76 | 7.85 |
| +2.05 | 5.2 | 7.11 |
| +2.30 | 4.09 | 6.73 |
| +2.55 | 3.34 | 6.28 |
| +2.80 | 3.06 | 5.49 |
| +3.05 | 3.13 | 4.46 |
| +3.30 | 3.26 | 3.56 |
| +3.55 | 3.23 | 3 |
| +3.80 | 3.04 | 2.73 |
| +4.05 | 2.8 | 2.63 |
| +4.30 | 2.58 | 2.61 |
| +4.55 | 2.39 | 2.64 |
| +4.80 | 2.27 | 2.7 |
| +5.05 | 2.21 | 2.75 |
| +5.30 | 2.23 | 2.75 |
| +5.55 | 2.29 | 2.67 |
| +5.80 | 2.38 | 2.55 |
| +6.05 | 2.48 | 2.46 |
| +6.30 | 2.59 | 2.46 |
| +6.55 | 2.7 | 2.56 |
| +6.80 | 2.83 | 2.71 |
| +7.05 | 3.01 | 2.89 |
| +7.30 | 3.25 | 3.11 |
| +7.55 | 3.48 | 3.35 |
| +7.80 | 3.66 | 3.6 |
| +8.05 | 3.76 | 3.84 |
| +8.30 | 3.84 | 4.04 |
| +8.55 | 3.92 | 4.11 |
| +8.80 | 3.99 | 3.99 |
| +9.05 | 3.99 | 3.71 |
| +9.30 | 3.88 | 3.39 |
| +9.55 | 3.71 | 3.15 |
| +9.80 | 3.54 | 3.01 |
| +10.05 | 3.45 | 2.92 |
| +10.30 | 3.41 | 2.88 |
| +10.55 | 3.39 | 2.9 |
| +10.80 | 3.34 | 2.99 |
| +11.05 | 3.31 | 3.07 |
| +11.30 | 3.3 | 3.13 |
| +11.55 | 3.32 | 3.18 |
| +11.80 | 3.37 | 3.26 |
| +12.05 | 3.44 | 3.4 |
| +12.30 | 3.49 | 3.55 |
| +12.55 | 3.51 | 3.64 |
| +12.80 | 3.52 | 3.63 |
| +13.05 | 3.57 | 3.57 |
| +13.30 | 3.61 | 3.5 |
| +13.55 | 3.59 | 3.47 |
| +13.80 | 3.54 | 3.48 |
| +14.05 | 3.51 | 3.49 |
| +14.30 | 3.48 | 3.47 |
| +14.55 | 3.44 | 3.45 |
| +14.80 | 3.4 | 3.49 |
| +15.05 | 3.36 | 3.53 |
| +15.30 | 3.32 | 3.51 |
| +15.55 | 3.3 | 3.45 |
| +15.80 | 3.3 | 3.42 |
| +16.05 | 3.29 | 3.43 |
| +16.30 | 3.27 | 3.44 |
| +16.55 | 3.24 | 3.4 |
| +16.80 | 3.22 | 3.3 |
| +17.05 | 3.2 | 3.21 |
| +17.30 | 3.17 | 3.15 |
| +17.55 | 3.11 | 3.09 |
| +17.80 |  | 3.04 |

#### Al

The curves' zero, the half height of LiAlBr4's, lies at -381.79 eV on the scale with the file's constant. The cross-sections are in Mb per atom.

| Energy (eV) | LiErAlPbBr9 (F1) | LiAlBr4 |
| --- | --- | --- |
| -4.50 | 0.0037 | 0.00366 |
| -4.25 | 0.00422 | 0.00407 |
| -4.00 | 0.00475 | 0.00456 |
| -3.75 | 0.00537 | 0.00514 |
| -3.50 | 0.00609 | 0.00584 |
| -3.25 | 0.00696 | 0.00671 |
| -3.00 | 0.00807 | 0.00779 |
| -2.75 | 0.00946 | 0.00914 |
| -2.50 | 0.0113 | 0.0109 |
| -2.25 | 0.0137 | 0.0132 |
| -2.00 | 0.0171 | 0.0164 |
| -1.75 | 0.022 | 0.0209 |
| -1.50 | 0.029 | 0.0271 |
| -1.25 | 0.0399 | 0.0359 |
| -1.00 | 0.0604 | 0.0506 |
| -0.75 | 0.106 | 0.08 |
| -0.50 | 0.212 | 0.149 |
| -0.25 | 0.412 | 0.31 |
| +0.00 | 0.665 | 0.612 |
| +0.25 | 0.83 | 0.959 |
| +0.50 | 0.817 | 1.09 |
| +0.75 | 0.693 | 0.887 |
| +1.00 | 0.562 | 0.53 |
| +1.25 | 0.448 | 0.266 |
| +1.50 | 0.324 | 0.141 |
| +1.75 | 0.203 | 0.0951 |
| +2.00 | 0.117 | 0.0792 |
| +2.25 | 0.073 | 0.0777 |
| +2.50 | 0.0556 | 0.0853 |
| +2.75 | 0.0522 | 0.0947 |
| +3.00 | 0.0544 | 0.099 |
| +3.25 | 0.0581 | 0.0975 |
| +3.50 | 0.0639 | 0.0957 |
| +3.75 | 0.0756 | 0.1 |
| +4.00 | 0.0953 | 0.114 |
| +4.25 | 0.118 | 0.134 |
| +4.50 | 0.138 | 0.155 |
| +4.75 | 0.15 | 0.169 |
| +5.00 | 0.156 | 0.17 |
| +5.25 | 0.156 | 0.159 |
| +5.50 | 0.152 | 0.144 |
| +5.75 | 0.144 | 0.13 |
| +6.00 | 0.13 | 0.119 |
| +6.25 | 0.116 | 0.112 |
| +6.50 | 0.104 | 0.105 |
| +6.75 | 0.095 | 0.101 |
| +7.00 | 0.0896 | 0.0988 |
| +7.25 | 0.0891 | 0.0982 |
| +7.50 | 0.0923 | 0.0987 |
| +7.75 | 0.097 | 0.0994 |
| +8.00 | 0.101 | 0.1 |
| +8.25 | 0.105 | 0.102 |
| +8.50 | 0.108 | 0.103 |
| +8.75 | 0.11 | 0.104 |
| +9.00 | 0.113 | 0.104 |
| +9.25 | 0.115 | 0.103 |
| +9.50 | 0.115 | 0.1 |
| +9.75 | 0.112 | 0.0983 |
| +10.00 | 0.108 | 0.0966 |
| +10.25 | 0.104 | 0.096 |
| +10.50 | 0.102 | 0.0961 |
| +10.75 | 0.102 | 0.0964 |
| +11.00 | 0.102 | 0.0967 |
| +11.25 | 0.102 | 0.0965 |
| +11.50 | 0.1 | 0.096 |
| +11.75 | 0.0973 | 0.0961 |
| +12.00 | 0.0958 | 0.0966 |
| +12.25 | 0.0961 | 0.0968 |
| +12.50 | 0.0971 | 0.0971 |
| +12.75 | 0.0975 | 0.0977 |
| +13.00 | 0.0977 | 0.0979 |
| +13.25 | 0.0976 | 0.0977 |
| +13.50 | 0.0965 | 0.0976 |
| +13.75 | 0.0941 | 0.0976 |
| +14.00 | 0.0922 | 0.097 |
| +14.25 | 0.0917 | 0.096 |
| +14.50 | 0.0916 | 0.0947 |
| +14.75 | 0.091 | 0.093 |
| +15.00 | 0.0897 | 0.0906 |
| +15.25 | 0.0885 | 0.0888 |
| +15.50 | 0.0887 | 0.0887 |
| +15.75 | 0.0906 | 0.0893 |
| +16.00 | 0.0927 | 0.0899 |
| +16.25 | 0.0936 | 0.091 |
| +16.50 | 0.0925 | 0.0923 |
| +16.75 | 0.0897 | 0.093 |
| +17.00 | 0.087 | 0.0938 |
| +17.25 | 0.0864 | 0.0951 |

#### Br

The curves' zero, the half height of LiAlBr4's, lies at 296.77 eV on the scale with the file's constant. The cross-sections are in Mb per atom.

| Energy (eV) | LiErAlPbBr9 (F1) | LiAlBr4 | ErBr3 | PbBr2 |
| --- | --- | --- | --- | --- |
| -4.00 | 0.000169 | 0.000131 | 0.000106 | 0.000269 |
| -3.75 | 0.000206 | 0.000159 | 0.000146 | 0.000311 |
| -3.50 | 0.000244 | 0.000187 | 0.000172 | 0.000363 |
| -3.25 | 0.000288 | 0.000219 | 0.000201 | 0.00043 |
| -3.00 | 0.000344 | 0.000256 | 0.000237 | 0.000518 |
| -2.75 | 0.000418 | 0.000302 | 0.000281 | 0.000639 |
| -2.50 | 0.000519 | 0.00036 | 0.000335 | 0.000813 |
| -2.25 | 0.00067 | 0.000433 | 0.000403 | 0.00108 |
| -2.00 | 0.000921 | 0.000529 | 0.000495 | 0.00153 |
| -1.75 | 0.00141 | 0.000656 | 0.000627 | 0.00243 |
| -1.50 | 0.00242 | 0.00083 | 0.000822 | 0.00442 |
| -1.25 | 0.0041 | 0.00109 | 0.00115 | 0.00862 |
| -1.00 | 0.00603 | 0.0015 | 0.00181 | 0.0155 |
| -0.75 | 0.00774 | 0.00227 | 0.00332 | 0.0232 |
| -0.50 | 0.0101 | 0.00396 | 0.00641 | 0.0285 |
| -0.25 | 0.0144 | 0.008 | 0.0107 | 0.0295 |
| +0.00 | 0.019 | 0.016 | 0.0137 | 0.0268 |
| +0.25 | 0.0211 | 0.0258 | 0.0134 | 0.0225 |
| +0.50 | 0.02 | 0.0297 | 0.0115 | 0.0183 |
| +0.75 | 0.0177 | 0.0241 | 0.0108 | 0.0148 |
| +1.00 | 0.0154 | 0.0156 | 0.0124 | 0.0116 |
| +1.25 | 0.0145 | 0.0114 | 0.0159 | 0.00875 |
| +1.50 | 0.0155 | 0.0127 | 0.0205 | 0.00624 |
| +1.75 | 0.0174 | 0.0166 | 0.0251 | 0.00428 |
| +2.00 | 0.0184 | 0.0191 | 0.0267 | 0.00293 |
| +2.25 | 0.0173 | 0.0186 | 0.0236 | 0.0022 |
| +2.50 | 0.0155 | 0.0168 | 0.0191 | 0.00199 |
| +2.75 | 0.0146 | 0.0159 | 0.0167 | 0.00222 |
| +3.00 | 0.015 | 0.0164 | 0.016 | 0.00296 |
| +3.25 | 0.0161 | 0.0177 | 0.0159 | 0.00445 |
| +3.50 | 0.0174 | 0.0192 | 0.0163 | 0.00706 |
| +3.75 | 0.0185 | 0.0207 | 0.0177 | 0.011 |
| +4.00 | 0.0192 | 0.0217 | 0.0195 | 0.0156 |
| +4.25 | 0.0201 | 0.0224 | 0.0208 | 0.0196 |
| +4.50 | 0.0213 | 0.0237 | 0.0216 | 0.0217 |
| +4.75 | 0.0225 | 0.0258 | 0.0223 | 0.0222 |
| +5.00 | 0.0234 | 0.0275 | 0.0224 | 0.0217 |
| +5.25 | 0.0239 | 0.0281 | 0.0224 | 0.0207 |
| +5.50 | 0.0242 | 0.0279 | 0.0235 | 0.0196 |
| +5.75 | 0.0243 | 0.0276 | 0.0263 | 0.0182 |
| +6.00 | 0.024 | 0.0273 | 0.0292 | 0.0168 |
| +6.25 | 0.0232 | 0.0266 | 0.0298 | 0.0158 |
| +6.50 | 0.0221 | 0.0254 | 0.0277 | 0.0157 |
| +6.75 | 0.0208 | 0.024 | 0.0248 | 0.0163 |
| +7.00 | 0.0194 | 0.0226 | 0.0226 | 0.0172 |
| +7.25 | 0.018 | 0.0212 | 0.0213 | 0.0177 |
| +7.50 | 0.0166 | 0.0195 | 0.0206 | 0.0176 |
| +7.75 | 0.0155 | 0.0177 | 0.0195 | 0.017 |
| +8.00 | 0.0144 | 0.0158 | 0.0177 | 0.0163 |
| +8.25 | 0.0135 | 0.014 | 0.0157 | 0.0157 |
| +8.50 | 0.0127 | 0.0126 | 0.0142 | 0.0155 |
| +8.75 | 0.0123 | 0.0116 | 0.0131 | 0.0158 |
| +9.00 | 0.0122 | 0.0111 | 0.0121 | 0.0164 |
| +9.25 | 0.0123 | 0.011 | 0.0111 | 0.0168 |
| +9.50 | 0.0125 | 0.0111 | 0.0104 | 0.017 |
| +9.75 | 0.0128 | 0.0115 | 0.0103 | 0.017 |
| +10.00 | 0.0132 | 0.0121 | 0.0105 | 0.0173 |
| +10.25 | 0.0136 | 0.0127 | 0.0107 | 0.0176 |
| +10.50 | 0.0139 | 0.0132 | 0.0109 | 0.0179 |
| +10.75 | 0.0141 | 0.0138 | 0.0111 | 0.018 |
| +11.00 | 0.0143 | 0.0144 | 0.0115 | 0.0183 |
| +11.25 | 0.0145 | 0.0148 | 0.0117 | 0.0185 |
| +11.50 | 0.0149 | 0.0149 | 0.0118 | 0.0187 |
| +11.75 | 0.0153 | 0.0148 | 0.0119 | 0.0188 |
| +12.00 | 0.0157 | 0.0148 | 0.0121 | 0.0189 |
| +12.25 | 0.0161 | 0.0149 | 0.0126 | 0.0189 |
| +12.50 | 0.0166 | 0.015 | 0.0137 | 0.0189 |
| +12.75 | 0.0172 | 0.0151 | 0.015 | 0.0187 |
| +13.00 | 0.018 | 0.0157 | 0.0161 | 0.0182 |
| +13.25 | 0.0186 | 0.0166 | 0.0166 | 0.0177 |
| +13.50 | 0.0193 | 0.0176 | 0.0167 | 0.0173 |
| +13.75 | 0.0199 | 0.0184 | 0.0166 | 0.0173 |
| +14.00 | 0.0203 | 0.019 | 0.017 | 0.0178 |
| +14.25 | 0.0207 | 0.0196 | 0.0181 | 0.0185 |
| +14.50 | 0.0211 | 0.0201 | 0.0195 | 0.0193 |
| +14.75 | 0.0217 | 0.0205 | 0.0203 | 0.02 |
| +15.00 | 0.0223 | 0.021 | 0.0208 | 0.0209 |
| +15.25 | 0.0226 | 0.0214 | 0.0212 | 0.0218 |
| +15.50 | 0.0226 | 0.0217 | 0.0218 | 0.0221 |
| +15.75 | 0.0224 | 0.0219 | 0.0225 | 0.0217 |
| +16.00 | 0.0223 | 0.0222 | 0.0233 | 0.0211 |
| +16.25 | 0.0223 | 0.0223 | 0.0238 | 0.0209 |
| +16.50 | 0.0223 | 0.0223 | 0.0239 | 0.0207 |
| +16.75 | 0.0222 | 0.0222 | 0.0238 | 0.0204 |
| +17.00 | 0.0219 | 0.0223 | 0.0239 | 0.0204 |
| +17.25 | 0.0217 | 0.0224 | 0.0243 | 0.0206 |
| +17.50 | 0.0214 | 0.0226 | 0.0248 | 0.0207 |
| +17.75 | 0.0212 | 0.0227 | 0.025 | 0.0205 |
| +18.00 |  | 0.0228 | 0.0248 |  |
| +18.25 |  | 0.0228 | 0.024 |  |
| +18.50 |  | 0.0228 | 0.0223 |  |
| +18.75 |  | 0.023 | 0.0202 |  |
| +19.00 |  | 0.0231 |  |  |

| Element | Phase | Fitted shift (eV) | The fit's uncertainty (eV) | Difference of image energies (eV) |
| --- | --- | --- | --- | --- |
| Li | LiErAlPbBr9 (F1) | +0.20 | 0.05 | 0.12 |
| Br | LiErAlPbBr9 (F1) | -0.23 | 0.15 | 0.12 |

| Element | Phase | Reference | Up to five most prominent maxima, in eV (height in Mb) | Misfit to the reference (%) | Shift that aligns them (eV) |
| --- | --- | --- | --- | --- | --- |
| Li | LiErAlPbBr9 (F1) | LiAlBr4 | +0.7 (32.5) | 14.6 | +0.20 ± 0.12 |
| Li | LiAlBr4 | LiAlBr4 | +0.5 (31), +8.5 (4.11) | the reference |  |
| Al | LiErAlPbBr9 (F1) | LiAlBr4 | +0.3 (0.845), +5.1 (0.157), +9.3 (0.115) | 22.8 | shapes differ |
| Al | LiAlBr4 | LiAlBr4 | +0.4 (1.09), +4.9 (0.171) | the reference |  |
| Br | LiErAlPbBr9 (F1) | LiAlBr4 | +0.2 (0.0211), +2.0 (0.0184), +5.7 (0.0243), +15.3 (0.0227) | 12.5 | -0.23 ± 0.15 |
| Br | LiAlBr4 | LiAlBr4 | +0.4 (0.0297), +2.0 (0.0192), +5.2 (0.0281) | the reference |  |
| Br | ErBr3 | LiAlBr4 | +0.1 (0.014), +1.9 (0.0268), +6.1 (0.0299), +17.8 (0.025) | 22.5 | shapes differ |
| Br | PbBr2 | LiAlBr4 | -0.3 (0.0296), +4.7 (0.0222), +7.3 (0.0178), +12.4 (0.019), +15.4 (0.0221) | 38.4 | shapes differ |

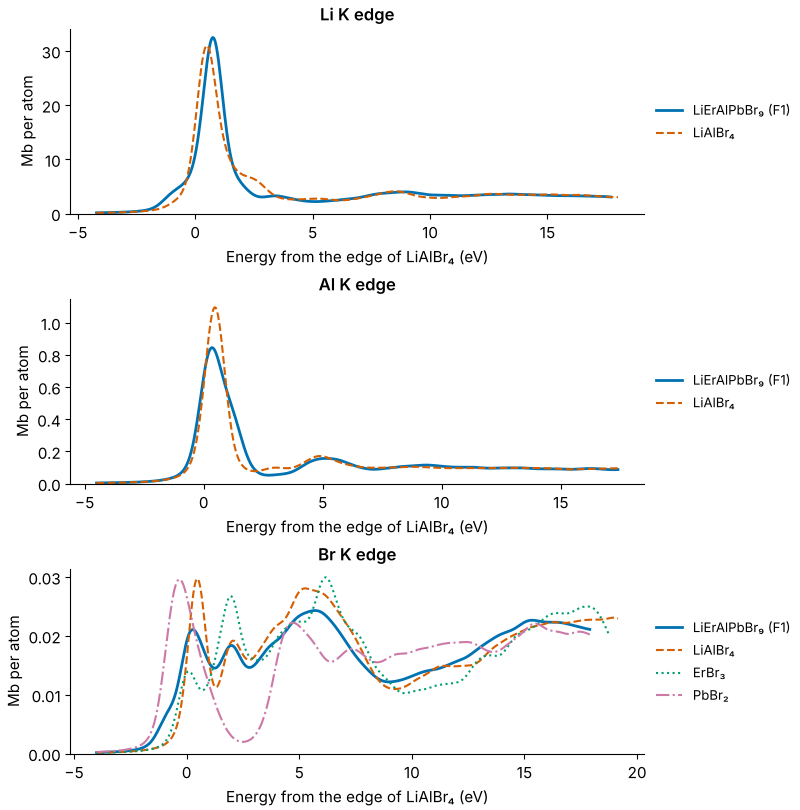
The K edges of a powder of LiErAlPbBr9 (F1) and of its competing phases, with a whole core hole, in r²SCAN. Lines are broadened by a Gaussian of 0.7 eV and a Lorentzian of 0.4 eV. The hole's lifetime isn't included, and would blur a heavy element's edge much more.

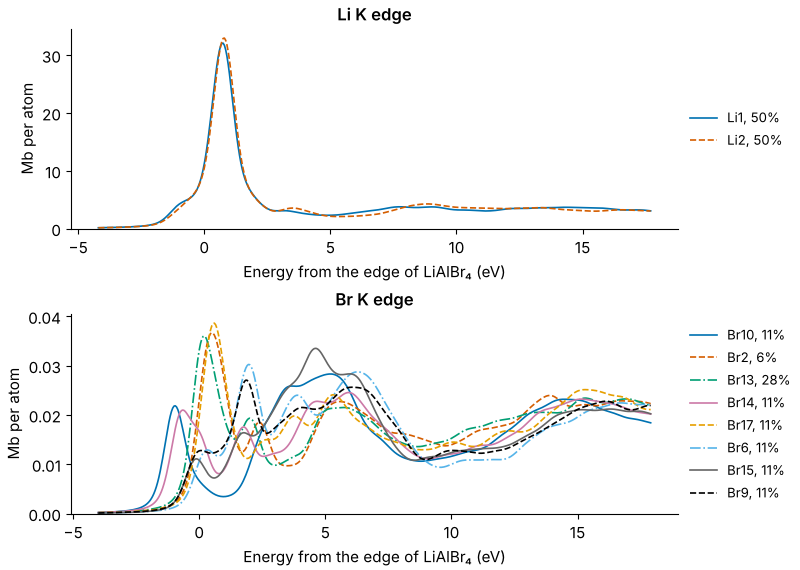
The K edges of single sites of LiErAlPbBr9 (F1-1), each with the share of the element's atoms that it stands for.


Each is the whole time from the start to the converged result. Like runs can differ several times over from one machine to another.

```
```
